# Simulated properties of BaReMo5, polymorph F1

BaReMo5 is treated as an alloy, with no charges. A structure search gave the polymorphs and their orderings their names. “The learned potential” is the interatomic potential of that search. PET-MAD and PET-OMat are open learned potentials, and are named wherever they're used. Our DFT code, like VASP, is a plane-wave DFT code. These logs supplement a report on the compound, whose other calculations supply the inputs that aren't derived here.

F1-1, one ordering of polymorph F1, as relaxed in r²SCAN+rVV10 with no U, in fractional coordinates:
P4mm; a 4.424, b 4.424, c 46.574, α 90.0, β 90.0, γ 90.0
Ba 1b 0.500 0.500 0.006
Ba 1b 0.500 0.500 0.145
Ba 1b 0.500 0.500 0.278
Ba 1a 0.000 0.000 0.942
Ba 1a 0.000 0.000 0.075
Ba 1a 0.000 0.000 0.214
Re 1a 0.000 0.000 0.848
Re 1a 0.000 0.000 0.712
Re 1a 0.000 0.000 0.576
Re 1a 0.000 0.000 0.312
Re 1b 0.500 0.500 0.907
Re 1b 0.500 0.500 0.371
Mo 2c 0.500 0.000 0.812
Mo 2c 0.500 0.000 0.880
Mo 2c 0.500 0.000 0.745
Mo 1a 0.000 0.000 0.779
Mo 2c 0.500 0.000 0.610
Mo 1a 0.000 0.000 0.644
Mo 2c 0.500 0.000 0.677
Mo 1a 0.000 0.000 0.509
Mo 2c 0.500 0.000 0.542
Mo 2c 0.500 0.000 0.407
Mo 1a 0.000 0.000 0.442
Mo 2c 0.500 0.000 0.475
Mo 2c 0.000 0.500 0.339
Mo 1a 0.000 0.000 0.375
Mo 1b 0.500 0.500 0.845
Mo 1b 0.500 0.500 0.711
Mo 1b 0.500 0.500 0.778
Mo 1b 0.500 0.500 0.643
Mo 1b 0.500 0.500 0.508
Mo 1b 0.500 0.500 0.576
Mo 1b 0.500 0.500 0.440
Ba has 12 or 16 neighbours at 3.51–4.53 Å (uncounted ones from 4.36); Re has 9 to 14 neighbours at 2.55–3.51 Å; Mo has 8 to 14 neighbours at 2.55–3.62 Å (uncounted ones from 3.13).

F1-345, an ordering of polymorph F1, as partly relaxed in r²SCAN+rVV10 with no U, in fractional coordinates:
Pmm2; a 4.418, b 4.419, c 47.001, α 90.0, β 90.0, γ 90.0
Ba 1a 0.000 0.000 0.994
Ba 1a 0.000 0.000 0.854
Ba 1a 0.000 0.000 0.720
Ba 1d 0.500 0.500 0.060
Ba 1d 0.500 0.500 0.924
Ba 1d 0.500 0.500 0.785
Re 1d 0.500 0.500 0.154
Re 1d 0.500 0.500 0.424
Re 1c 0.500 0.000 0.524
Re 1a 0.000 0.000 0.224
Re 1d 0.500 0.500 0.685
Re 1a 0.000 0.000 0.626
Mo 1c 0.500 0.000 0.189
Mo 1c 0.500 0.000 0.123
Mo 1d 0.500 0.500 0.289
Mo 1c 0.500 0.000 0.256
Mo 1d 0.500 0.500 0.222
Mo 1c 0.500 0.000 0.391
Mo 1d 0.500 0.500 0.356
Mo 1c 0.500 0.000 0.323
Mo 1d 0.500 0.500 0.491
Mo 1c 0.500 0.000 0.457
Mo 1c 0.500 0.000 0.591
Mo 1d 0.500 0.500 0.557
Mo 1b 0.000 0.500 0.659
Mo 1c 0.500 0.000 0.658
Mo 1d 0.500 0.500 0.623
Mo 1b 0.000 0.500 0.189
Mo 1a 0.000 0.000 0.157
Mo 1b 0.000 0.500 0.123
Mo 1a 0.000 0.000 0.290
Mo 1b 0.000 0.500 0.256
Mo 1b 0.000 0.500 0.390
Mo 1a 0.000 0.000 0.357
Mo 1b 0.000 0.500 0.323
Mo 1a 0.000 0.000 0.491
Mo 1b 0.000 0.500 0.457
Mo 1a 0.000 0.000 0.424
Mo 1b 0.000 0.500 0.591
Mo 1a 0.000 0.000 0.559
Mo 1b 0.000 0.500 0.524
Mo 1a 0.000 0.000 0.093
Ba has 12 or 16 neighbours at 3.48–4.55 Å (uncounted ones from 4.39); Re has 9 to 14 neighbours at 2.55–3.52 Å; Mo has 8 to 14 neighbours at 2.55–3.67 Å (uncounted ones from 3.12).

A calculation below may use another cell or other axes, or relax the structure again.

## Charges and bonding of BaReMo5 in polymorph F1

Values are weighted means over 3 orderings of this polymorph, ordering F1-1 (P4mm) (65%), ordering F1-345 (Pmm2) (33%) and ordering F1-1470 (Pmm2) (1%), which together stand for 100% of its weight at 300 K. Each one's share includes the orderings that it stands for, which have no DFT of their own.

Bader's analysis divides space at the surfaces across which the electron density has no gradient, so that each nucleus has a basin. The basins were found in the density of all electrons, rebuilt from the projector-augmented waves, with the weights of Yu and Trinkle in critic2. The smooth valence density was then added up in them, since a grid can't resolve the cusps at the nuclei.

### Ordering F1-1 (P4mm)

The cell has 42 atoms, and these vectors in Å, which fix the axes x, y and z and all fractional coordinates: a₁ = (4.4244, 0.0000, 0.0000); a₂ = (0.0000, 4.4244, 0.0000); a₃ = (0.0000, 0.0000, 46.5737). The density is that of r²SCAN+rVV10 in VASP at 600 eV, on an 8×8×1 mesh of k-points, and is tabulated on a grid of 64×64×720 points.

```
       N       E                     dE             d eps       ncg     rms          rms(c)
DAV:   1    -0.172918447302E+04   -0.17292E+04   -0.79668E+02 16296   0.119E+02    0.117E+02
DAV:   2    -0.169382843280E+04    0.35356E+02   -0.32720E+03 16768   0.926E+01    0.129E+02
DAV:   3    -0.137142785436E+04    0.32240E+03   -0.15736E+03 17040   0.151E+02    0.717E+01
DAV:   4    -0.128125526271E+04    0.90173E+02   -0.49984E+02 17216   0.608E+01    0.630E+01
DAV:   5    -0.129785820911E+04   -0.16603E+02   -0.25746E+02 16840   0.498E+01    0.680E+01
DAV:   6    -0.129706709769E+04    0.79111E+00   -0.10327E+02 17040   0.276E+01    0.727E+01
DAV:   7    -0.130156892829E+04   -0.45018E+01   -0.35789E+01 16712   0.163E+01    0.689E+01
DAV:   8    -0.129955027958E+04    0.20186E+01   -0.14630E+01 17720   0.987E+00    0.667E+01
DAV:   9    -0.129892737250E+04    0.62291E+00   -0.53918E+00 16968   0.572E+00    0.636E+01
DAV:  10    -0.128887495216E+04    0.10052E+02   -0.22228E+01 15920   0.107E+01    0.435E+01
DAV:  11    -0.128650340628E+04    0.23715E+01   -0.50648E+01 16880   0.142E+01    0.318E+01
DAV:  12    -0.128713173182E+04   -0.62833E+00   -0.31694E+01 16024   0.127E+01    0.314E+01
DAV:  13    -0.128802499930E+04   -0.89327E+00   -0.92205E+00 16496   0.689E+00    0.327E+01
DAV:  14    -0.128716648229E+04    0.85852E+00   -0.35356E+00 16928   0.378E+00    0.308E+01
DAV:  15    -0.128422331713E+04    0.29432E+01   -0.99170E+00 15936   0.672E+00    0.146E+01
DAV:  16    -0.128327323115E+04    0.95009E+00   -0.11235E+01 16520   0.654E+00    0.115E+01
DAV:  17    -0.128320138101E+04    0.71850E-01   -0.25882E+00 17176   0.411E+00    0.103E+01
DAV:  18    -0.128324983795E+04   -0.48457E-01   -0.58002E-01 17528   0.192E+00    0.104E+01
DAV:  19    -0.128326563275E+04   -0.15795E-01   -0.18297E-01 18488   0.676E-01    0.104E+01
DAV:  20    -0.128320880909E+04    0.56824E-01   -0.15527E+00 15960   0.313E+00    0.103E+01
DAV:  21    -0.128321395848E+04   -0.51494E-02   -0.28311E-01 15840   0.141E+00    0.107E+01
DAV:  22    -0.128320463164E+04    0.93268E-02   -0.73244E-02 18496   0.547E-01    0.107E+01
DAV:  23    -0.128332611334E+04   -0.12148E+00   -0.19879E-01 15584   0.123E+00    0.110E+01
DAV:  24    -0.128328625843E+04    0.39855E-01   -0.10096E+00 15944   0.209E+00    0.108E+01
DAV:  25    -0.128433571568E+04   -0.10495E+01   -0.23279E+00 15536   0.444E+00    0.135E+01
DAV:  26    -0.128475920221E+04   -0.42349E+00   -0.93775E-01 17280   0.272E+00    0.158E+01
DAV:  27    -0.128517454277E+04   -0.41534E+00   -0.34967E-01 18600   0.145E+00    0.169E+01
DAV:  28    -0.128418221329E+04    0.99233E+00   -0.26916E-01 15056   0.193E+00    0.150E+01
DAV:  29    -0.128299211825E+04    0.11901E+01   -0.83995E+00 15864   0.854E+00    0.980E+00
DAV:  30    -0.128288514586E+04    0.10697E+00   -0.24898E+00 16744   0.424E+00    0.749E+00
DAV:  31    -0.128301848843E+04   -0.13334E+00   -0.57393E-01 17224   0.205E+00    0.708E+00
DAV:  32    -0.128303047215E+04   -0.11984E-01   -0.24883E-01 18064   0.124E+00    0.696E+00
DAV:  33    -0.128300026013E+04    0.30212E-01   -0.68016E-02 15880   0.795E-01    0.674E+00
DAV:  34    -0.128296711540E+04    0.33145E-01   -0.19289E-02 17816   0.394E-01    0.664E+00
DAV:  35    -0.128273384747E+04    0.23327E+00   -0.10517E-01 16000   0.113E+00    0.571E+00
DAV:  36    -0.128247668980E+04    0.25716E+00   -0.94641E-01 15616   0.334E+00    0.390E+00
DAV:  37    -0.128253526926E+04   -0.58579E-01   -0.20353E-01 16312   0.185E+00    0.414E+00
DAV:  38    -0.128249138995E+04    0.43879E-01   -0.10022E-01 15664   0.905E-01    0.336E+00
DAV:  39    -0.128248664316E+04    0.47468E-02   -0.20794E-02 15528   0.570E-01    0.316E+00
DAV:  40    -0.128247306663E+04    0.13577E-01   -0.53693E-02 16144   0.773E-01    0.222E+00
DAV:  41    -0.128248861963E+04   -0.15553E-01   -0.93872E-02 16624   0.900E-01    0.214E+00
DAV:  42    -0.128249062318E+04   -0.20035E-02   -0.20997E-02 15672   0.455E-01    0.229E+00
DAV:  43    -0.128247547740E+04    0.15146E-01   -0.10270E-02 14648   0.454E-01    0.231E+00
DAV:  44    -0.128248613093E+04   -0.10654E-01   -0.11666E-02 16760   0.218E-01    0.208E+00
DAV:  45    -0.128246318956E+04    0.22941E-01   -0.22194E-02 14888   0.593E-01    0.133E+00
DAV:  46    -0.128245991242E+04    0.32771E-02   -0.11544E-02 17744   0.315E-01    0.106E+00
DAV:  47    -0.128245780962E+04    0.21028E-02   -0.53843E-03 17720   0.249E-01    0.952E-01
DAV:  48    -0.128245834100E+04   -0.53138E-03   -0.15821E-03 16496   0.129E-01    0.941E-01
DAV:  49    -0.128245847806E+04   -0.13706E-03   -0.22624E-04  9824   0.439E-02    0.946E-01
DAV:  50    -0.128245837890E+04    0.99155E-04   -0.78587E-05  7704   0.228E-02    0.962E-01
DAV:  51    -0.128245758135E+04    0.79756E-03   -0.68247E-04 13688   0.100E-01    0.927E-01
DAV:  52    -0.128246382202E+04   -0.62407E-02   -0.22427E-02 14456   0.568E-01    0.984E-01
DAV:  53    -0.128246915539E+04   -0.53334E-02   -0.12009E-02 16152   0.347E-01    0.141E+00
DAV:  54    -0.128246952676E+04   -0.37137E-03   -0.29184E-03 17904   0.148E-01    0.156E+00
DAV:  55    -0.128246651025E+04    0.30165E-02   -0.88515E-04 14640   0.127E-01    0.156E+00
DAV:  56    -0.128246246100E+04    0.40493E-02   -0.34496E-03 15208   0.149E-01    0.152E+00
DAV:  57    -0.128245692523E+04    0.55358E-02   -0.88245E-03 15824   0.283E-01    0.120E+00
DAV:  58    -0.128245643881E+04    0.48642E-03   -0.33414E-03 17680   0.158E-01    0.998E-01
DAV:  59    -0.128245638504E+04    0.53772E-04   -0.18450E-03 16552   0.112E-01    0.986E-01
DAV:  60    -0.128245647415E+04   -0.89112E-04   -0.25993E-03 14232   0.148E-01    0.903E-01
DAV:  61    -0.128245642128E+04    0.52867E-04   -0.99291E-04 15696   0.806E-02    0.815E-01
DAV:  62    -0.128245758576E+04   -0.11645E-02   -0.49722E-03 14328   0.383E-01    0.115E+00
DAV:  63    -0.128245770676E+04   -0.12100E-03   -0.14318E-03 17296   0.117E-01    0.118E+00
DAV:  64    -0.128245706310E+04    0.64366E-03   -0.63861E-04 14544   0.988E-02    0.100E+00
DAV:  65    -0.128245695052E+04    0.11258E-03   -0.17546E-04 14120   0.485E-02    0.971E-01
DAV:  66    -0.128245683414E+04    0.11638E-03   -0.58040E-05  8176   0.273E-02    0.937E-01
DAV:  67    -0.128245638416E+04    0.44998E-03   -0.72364E-04 14688   0.804E-02    0.791E-01
DAV:  68    -0.128245640384E+04   -0.19680E-04   -0.23667E-04 11928   0.529E-02    0.820E-01
DAV:  69    -0.128245589908E+04    0.50477E-03   -0.35749E-04 13944   0.873E-02    0.724E-01
DAV:  70    -0.128245578387E+04    0.11521E-03   -0.15528E-04 15288   0.427E-02    0.661E-01
DAV:  71    -0.128245543090E+04    0.35296E-03   -0.35046E-04 14088   0.828E-02    0.566E-01
DAV:  72    -0.128245518387E+04    0.24704E-03   -0.81508E-04 15896   0.110E-01    0.353E-01
DAV:  73    -0.128245514440E+04    0.39463E-04   -0.30059E-04 12400   0.675E-02    0.324E-01
DAV:  74    -0.128245508272E+04    0.61686E-04   -0.28255E-04 12736   0.658E-02    0.251E-01
DAV:  75    -0.128245501787E+04    0.64848E-04   -0.39804E-04 16368   0.739E-02    0.144E-01
DAV:  76    -0.128245502199E+04   -0.41264E-05   -0.52548E-05  8608   0.298E-02
   1 F= -.12824550E+04 E0= -.12823549E+04  d E =-.200328E+00
```

This is critic2's table, with the atoms in order of atomic number. Volumes are in bohr³, each of 0.14818 Å³. The last column has the valence electrons in each basin, and the columns cp, ncp and mult, which label the sites, aren't used. Nor are Pop and Lap, the sums of the whole density and its Laplacian, which the cusps spoil.

```
* Integrated atomic properties
# Integrable properties 1 to 4
# Id   cp   ncp   Name  Z   mult     Volume            Pop             Lap          electrons
  1    1    1      Mo   42  --   1.00729689E+02  6.70799031E+01 -1.93566301E+00  1.38574189E+01
  2    2    2      Mo   42  --   1.09463637E+02  4.23762936E+01 -1.82750003E+00  1.36435498E+01
  3    3    3      Mo   42  --   1.00256406E+02  4.17858327E+01  2.85184656E+00  1.38375233E+01
  4    4    4      Mo   42  --   1.02768859E+02  4.81318819E+01 -8.18507805E-01  1.39618329E+01
  5    5    5      Mo   42  --   1.00382659E+02  6.73429750E+01 -3.98434331E+00  1.38425071E+01
  6    6    6      Mo   42  --   1.02633296E+02  4.29788764E+01  1.02381458E+01  1.39585291E+01
  7    7    7      Mo   42  --   1.00384663E+02  4.71687559E+01  2.22896174E+00  1.38485543E+01
  8    8    8      Mo   42  --   1.03350287E+02  4.09079550E+01 -2.58519120E+00  1.39774416E+01
  9    9    9      Mo   42  --   1.00677512E+02  4.08056607E+01  2.10579895E-01  1.38528721E+01
  10   10   10     Mo   42  --   1.01057023E+02  5.50712701E+01 -5.25219801E-02  1.38634147E+01
  11   11   11     Mo   42  --   1.03298301E+02  1.31724722E+02 -7.52808947E-02  1.39847086E+01
  12   12   12     Mo   42  --   1.03685084E+02  4.88746014E+01  5.28586315E-01  1.39841012E+01
  13   13   13     Mo   42  --   1.09374651E+02  4.19839095E+01 -1.39634754E+00  1.36426634E+01
  14   14   13     Mo   42  --   1.09374651E+02  4.19839095E+01 -1.39634753E+00  1.36426634E+01
  15   15   14     Mo   42  --   9.86385034E+01  4.62031443E+01 -3.24114457E+00  1.37897276E+01
  16   16   1      Mo   42  --   1.00729689E+02  6.70799031E+01 -1.93566300E+00  1.38574189E+01
  17   17   15     Mo   42  --   9.84759487E+01  4.41233102E+01 -7.97370051E-02  1.37857535E+01
  18   18   2      Mo   42  --   1.09463637E+02  4.23762936E+01 -1.82750009E+00  1.36435498E+01
  19   19   16     Mo   42  --   1.00435264E+02  4.34819926E+01  8.58462391E-01  1.38573257E+01
  20   20   3      Mo   42  --   1.00256406E+02  4.17858327E+01  2.85184656E+00  1.38375233E+01
  21   21   17     Mo   42  --   1.02889433E+02  6.58303454E+01 -2.23512097E-02  1.39756095E+01
  22   22   5      Mo   42  --   1.00382659E+02  6.73429750E+01 -3.98434334E+00  1.38425071E+01
  23   23   18     Mo   42  --   1.03498346E+02  5.33354713E+01 -7.33858552E-01  1.39903659E+01
  24   24   7      Mo   42  --   1.00384663E+02  4.71687559E+01  2.22896174E+00  1.38485543E+01
  25   25   19     Mo   42  --   1.04022785E+02  4.40719486E+01  4.26648620E-01  1.39967559E+01
  26   26   9      Mo   42  --   1.00677512E+02  4.08056607E+01  2.10579934E-01  1.38528721E+01
  27   27   20     Mo   42  --   1.00673181E+02  4.07760829E+01  2.32214085E-01  1.38615877E+01
  28   28   10     Mo   42  --   1.01057023E+02  5.50712701E+01 -5.25220137E-02  1.38634147E+01
  29   29   21     Mo   42  --   1.03484642E+02  5.90955007E+01 -3.65573246E-01  1.39789084E+01
  30   30   12     Mo   42  --   1.03685084E+02  4.88746014E+01  5.28586349E-01  1.39841012E+01
  31   31   22     Ba   56  --   4.17153034E+02  1.01455018E+02  2.63656880E+00  9.99058759E+00
  32   32   23     Ba   56  --   4.13130331E+02  5.95021695E+01 -1.30897810E+00  9.91373174E+00
  33   33   24     Ba   56  --   2.32253191E+02  2.71838890E+02 -1.98617745E+00  9.07795766E+00
  34   34   25     Ba   56  --   2.32111317E+02  2.96826784E+02 -3.03839342E+00  9.07772627E+00
  35   35   26     Ba   56  --   4.13122080E+02  5.77920154E+01 -6.12111073E-01  9.91300830E+00
  36   36   27     Ba   56  --   4.16761125E+02  8.72705163E+01 -3.02047506E-01  9.98697522E+00
  37   37   28     Re   75  --   1.27082097E+02  7.66103644E+01  6.90392824E+00  1.57943376E+01
  38   38   29     Re   75  --   1.22788619E+02  7.89139121E+01 -3.50675770E-01  1.58090363E+01
  39   39   30     Re   75  --   1.22574631E+02  3.91106404E+02  2.90943370E-01  1.58050132E+01
  40   40   31     Re   75  --   2.23409762E+02  8.24565361E+01 -2.70593377E+00  1.64720253E+01
  41   41   32     Re   75  --   2.23187859E+02  8.09593052E+01 -3.79275125E+00  1.64709241E+01
  42   42   33     Re   75  --   1.27126142E+02  7.76970997E+01  7.28775044E+00  1.57890284E+01
  43    --   --    ??   --  --   2.04350352E+00  1.31898063E-02  1.18970678E+00  1.31755422E-02
  44    --   --    ??   --  --   6.81167911E-01  4.39660254E-03  3.96568765E-01  4.39184784E-03
  45    --   --    ??   --  --   2.12757200E+00  1.37396549E-02 -1.26706637E+00  1.37421090E-02
  46    --   --    ??   --  --   7.09190692E-01  4.57988515E-03 -4.22355381E-01  4.58070318E-03
------------------------------------------------------------------------------------------------
  Sum                            6.15245311E+03  3.22810456E+03  5.17167753E-10  5.69999998E+02
```

critic2 took 7.7 s, reading the grids included, with 16 threads (Intel(R) Xeon(R) Processor @ 2.80GHz).

The basins hold 570.000 of the cell's 570 valence electrons, and fill 911.70 of its 911.70 Å³. An atom's charge is the valence count that the calculation gives it, less the electrons N in its basin. Its radius is that of a sphere of the basin's volume.

| Site | Atoms | Fractional position | Valence | N | Charge (e) | Volume (Å³) | Radius (Å) |
| --- | --- | --- | --- | --- | --- | --- | --- |
| Ba1 | 1 | 0.500 0.500 0.006 | 10 | 9.991 | +0.009 | 61.82 | 2.45 |
| Ba2 | 1 | 0.500 0.500 0.145 | 10 | 9.914 | +0.086 | 61.22 | 2.44 |
| Ba3 | 1 | 0.500 0.500 0.278 | 10 | 9.078 | +0.922 | 34.42 | 2.02 |
| Ba4 | 1 | 0.000 0.000 0.942 | 10 | 9.078 | +0.922 | 34.40 | 2.02 |
| Ba5 | 1 | 0.000 0.000 0.075 | 10 | 9.913 | +0.087 | 61.22 | 2.44 |
| Ba6 | 1 | 0.000 0.000 0.214 | 10 | 9.987 | +0.013 | 61.76 | 2.45 |
| Re1 | 1 | 0.000 0.000 0.848 | 15 | 15.794 | -0.794 | 18.83 | 1.65 |
| Re2 | 1 | 0.000 0.000 0.712 | 15 | 15.809 | -0.809 | 18.20 | 1.63 |
| Re3 | 1 | 0.000 0.000 0.576 | 15 | 15.805 | -0.805 | 18.16 | 1.63 |
| Re4 | 1 | 0.000 0.000 0.312 | 15 | 16.472 | -1.472 | 33.11 | 1.99 |
| Re5 | 1 | 0.500 0.500 0.907 | 15 | 16.471 | -1.471 | 33.07 | 1.99 |
| Re6 | 1 | 0.500 0.500 0.371 | 15 | 15.789 | -0.789 | 18.84 | 1.65 |
| Mo1 | 2 | 0.500 0.000 0.812 | 14 | 13.857 | +0.143 | 14.93 | 1.53 |
| Mo2 | 2 | 0.500 0.000 0.880 | 14 | 13.643 | +0.357 | 16.22 | 1.57 |
| Mo3 | 2 | 0.500 0.000 0.745 | 14 | 13.838 | +0.162 | 14.86 | 1.53 |
| Mo4 | 1 | 0.000 0.000 0.779 | 14 | 13.962 | +0.038 | 15.23 | 1.54 |
| Mo5 | 2 | 0.500 0.000 0.610 | 14 | 13.842 | +0.158 | 14.88 | 1.53 |
| Mo6 | 1 | 0.000 0.000 0.644 | 14 | 13.959 | +0.041 | 15.21 | 1.54 |
| Mo7 | 2 | 0.500 0.000 0.677 | 14 | 13.849 | +0.151 | 14.88 | 1.53 |
| Mo8 | 1 | 0.000 0.000 0.509 | 14 | 13.977 | +0.023 | 15.31 | 1.54 |
| Mo9 | 2 | 0.500 0.000 0.542 | 14 | 13.853 | +0.147 | 14.92 | 1.53 |
| Mo10 | 2 | 0.500 0.000 0.407 | 14 | 13.863 | +0.137 | 14.98 | 1.53 |
| Mo11 | 1 | 0.000 0.000 0.442 | 14 | 13.985 | +0.015 | 15.31 | 1.54 |
| Mo12 | 2 | 0.500 0.000 0.475 | 14 | 13.984 | +0.016 | 15.36 | 1.54 |
| Mo13 | 2 | 0.000 0.500 0.339 | 14 | 13.643 | +0.357 | 16.21 | 1.57 |
| Mo14 | 1 | 0.000 0.000 0.375 | 14 | 13.790 | +0.210 | 14.62 | 1.52 |
| Mo15 | 1 | 0.500 0.500 0.845 | 14 | 13.786 | +0.214 | 14.59 | 1.52 |
| Mo16 | 1 | 0.500 0.500 0.711 | 14 | 13.857 | +0.143 | 14.88 | 1.53 |
| Mo17 | 1 | 0.500 0.500 0.778 | 14 | 13.976 | +0.024 | 15.25 | 1.54 |
| Mo18 | 1 | 0.500 0.500 0.643 | 14 | 13.990 | +0.010 | 15.34 | 1.54 |
| Mo19 | 1 | 0.500 0.500 0.508 | 14 | 13.997 | +0.003 | 15.41 | 1.54 |
| Mo20 | 1 | 0.500 0.500 0.576 | 14 | 13.862 | +0.138 | 14.92 | 1.53 |
| Mo21 | 1 | 0.500 0.500 0.440 | 14 | 13.979 | +0.021 | 15.33 | 1.54 |

The density also has 4 maxima away from the nuclei, whose 0.04 electrons a cell belong to no atom here. The largest holds 0.01.

For an error bar the charges were found again in r²SCAN with lighter settings: 500 eV, a 5×5×1 mesh, a grid of 54×54×576 points and no rVV10.

```
* Integrated atomic properties
# Integrable properties 1 to 4
# Id   cp   ncp   Name  Z   mult     Volume            Pop             Lap          electrons
  1    1    1      Mo   42  --   1.01027435E+02  8.78040460E+01 -2.77986117E+00  1.38685011E+01
  2    2    2      Mo   42  --   1.10211519E+02  1.21249973E+02  1.64415818E+00  1.36545804E+01
  3    3    3      Mo   42  --   1.00538777E+02  9.53449122E+01  4.54897051E+00  1.38478295E+01
  4    4    4      Mo   42  --   1.02849368E+02  2.67044092E+02 -2.10291777E+01  1.39644454E+01
  5    5    5      Mo   42  --   1.00641552E+02  4.28110488E+01  9.94906308E-01  1.38524337E+01
  6    6    6      Mo   42  --   1.02676992E+02  1.31185609E+02  1.33222055E+01  1.39600373E+01
  7    7    7      Mo   42  --   1.00648965E+02  5.24766891E+01 -3.31008740E+00  1.38582808E+01
  8    8    8      Mo   42  --   1.03433482E+02  5.56129322E+01  3.75999055E+01  1.39821988E+01
  9    9    9      Mo   42  --   1.00936420E+02  4.07732901E+01  8.67530542E-01  1.38620718E+01
  10   10   10     Mo   42  --   1.01339606E+02  4.06507256E+01  3.78874259E-01  1.38741097E+01
  11   11   11     Mo   42  --   1.03360802E+02  4.13453931E+01 -1.12185673E+00  1.39890706E+01
  12   12   12     Mo   42  --   1.03726094E+02  4.09435519E+01 -1.07615116E-01  1.39864102E+01
  13   13   13     Mo   42  --   1.10095176E+02  4.03688589E+01  7.69530876E-01  1.36522783E+01
  14   14   13     Mo   42  --   1.10095176E+02  4.03688589E+01  7.69530990E-01  1.36522783E+01
  15   15   14     Mo   42  --   9.87353340E+01  5.11140551E+01  3.87348063E+00  1.37938389E+01
  16   16   1      Mo   42  --   1.01027435E+02  8.78040460E+01 -2.77986117E+00  1.38685011E+01
  17   17   15     Mo   42  --   9.85420431E+01  4.12943170E+01 -2.70654960E+00  1.37887116E+01
  18   18   2      Mo   42  --   1.10211519E+02  1.21249973E+02  1.64415819E+00  1.36545804E+01
  19   19   16     Mo   42  --   1.00650152E+02  4.16015817E+01 -2.97087778E+00  1.38676296E+01
  20   20   3      Mo   42  --   1.00538777E+02  9.53449122E+01  4.54897055E+00  1.38478295E+01
  21   21   17     Mo   42  --   1.02954585E+02  8.55122683E+01  4.99322159E+00  1.39803851E+01
  22   22   5      Mo   42  --   1.00641552E+02  4.28110488E+01  9.94906432E-01  1.38524337E+01
  23   23   18     Mo   42  --   1.03462074E+02  4.07971755E+01  2.25130649E-01  1.39886372E+01
  24   24   7      Mo   42  --   1.00648965E+02  5.24766891E+01 -3.31008742E+00  1.38582808E+01
  25   25   19     Mo   42  --   1.03993623E+02  4.08109601E+01  3.04866786E-01  1.39942295E+01
  26   26   9      Mo   42  --   1.00936420E+02  4.07732901E+01  8.67530403E-01  1.38620718E+01
  27   27   20     Mo   42  --   1.00817077E+02  4.09538385E+01  6.07102486E-01  1.38671676E+01
  28   28   10     Mo   42  --   1.01339606E+02  4.06507256E+01  3.78874260E-01  1.38741097E+01
  29   29   21     Mo   42  --   1.03499126E+02  4.07149539E+01 -2.36807611E+00  1.39784690E+01
  30   30   12     Mo   42  --   1.03726094E+02  4.09435519E+01 -1.07615117E-01  1.39864102E+01
  31   31   22     Ba   56  --   4.17308439E+02  5.82063037E+01  1.43046483E-01  9.99247440E+00
  32   32   23     Ba   56  --   4.14014042E+02  5.59799351E+01 -7.28614775E+00  9.91955949E+00
  33   33   24     Ba   56  --   2.31263052E+02  4.39453572E+02  9.09365033E+00  9.06697833E+00
  34   34   25     Ba   56  --   2.31182926E+02  5.55272107E+01  4.32447458E+00  9.06770008E+00
  35   35   26     Ba   56  --   4.13727221E+02  3.44487183E+02 -6.43422402E-01  9.91744209E+00
  36   36   27     Ba   56  --   4.17020712E+02  1.72481364E+02  8.94440512E+00  9.98932656E+00
  37   37   28     Re   75  --   1.26152773E+02  7.52039730E+01  1.32284302E+01  1.37570422E+01
  38   38   29     Re   75  --   1.21460463E+02  1.47658932E+02  5.50616751E+00  1.37579365E+01
  39   39   30     Re   75  --   1.21315056E+02  6.34935087E+02 -5.57780453E+01  1.37580973E+01
  40   40   31     Re   75  --   2.22386128E+02  9.13569480E+01 -4.29781366E+00  1.44611272E+01
  41   41   32     Re   75  --   2.22311440E+02  7.97950764E+01  8.06255367E-01  1.44600224E+01
  42   42   33     Re   75  --   1.26241349E+02  2.46417396E+02 -4.86226202E+00  1.37538419E+01
  43    --   --    ??   --  --   2.20753175E+00  1.42054491E-02 -4.61921084E+00  1.41985265E-02
  44    --   --    ??   --  --   2.55623751E+00  1.64372732E-02 -1.30171698E+00  1.64363512E-02
------------------------------------------------------------------------------------------------
  Sum                            6.15245311E+03  4.40436699E+03 -2.35785391E-10  5.57999995E+02
```

critic2 took 4.2 s, reading the grids included, with 16 threads (Intel(R) Xeon(R) Processor).

The error bar is the size of the change in each element's mean. It covers the settings, but neither the functional nor the choice of how to divide space.

| Element | First run (e) | Lighter settings (e) | ± |
| --- | --- | --- | --- |
| Ba | +0.340 | +0.341 | 0.001 |
| Re | -1.023 | -0.991 | 0.032 |
| Mo | +0.138 | +0.131 | 0.007 |

Hirshfeld's rule divides space otherwise. It shares the density at each point among the atoms in proportion to their free, neutral densities, and usually gives smaller charges. Here it was applied to the smooth valence density of the first run.

```
* Integrated atomic properties
# Integrable properties 1 to 4
# Id   cp   ncp   Name  Z   mult     Volume            Pop             Lap          electrons
  1    1    1      Mo   42  --   1.02750973E+02  6.71808881E+01  7.84208165E-02  1.39516911E+01
  2    2    2      Mo   42  --   1.14831217E+02  4.26004884E+01  1.25618887E-01  1.38489877E+01
  3    3    3      Mo   42  --   1.02496977E+02  4.18999897E+01  1.15792090E-01  1.39440802E+01
  4    4    4      Mo   42  --   1.03401197E+02  4.81628385E+01  4.62296318E-02  1.39900642E+01
  5    5    5      Mo   42  --   1.02528709E+02  6.74530578E+01  1.40968013E-01  1.39451289E+01
  6    6    6      Mo   42  --   1.03318232E+02  4.30138065E+01  6.64716361E-02  1.39904821E+01
  7    7    7      Mo   42  --   1.02470488E+02  4.72752122E+01  9.72153101E-02  1.39477734E+01
  8    8    8      Mo   42  --   1.03757190E+02  4.09284896E+01  4.09546496E-02  1.39964970E+01
  9    9    9      Mo   42  --   1.02645620E+02  4.09068060E+01  1.57560780E-01  1.39467133E+01
  10   10   10     Mo   42  --   1.02939219E+02  5.51654714E+01  1.03477150E-01  1.39510059E+01
  11   11   11     Mo   42  --   1.03759394E+02  1.31745208E+02 -7.28709869E-02  1.40050680E+01
  12   12   12     Mo   42  --   1.04016808E+02  4.88905540E+01  2.56237394E-02  1.40000435E+01
  13   13   13     Mo   42  --   1.14776491E+02  4.22089167E+01  1.22445160E-01  1.38489371E+01
  14   14   13     Mo   42  --   1.14776491E+02  4.22089167E+01  1.22445160E-01  1.38489371E+01
  15   15   14     Mo   42  --   1.01859839E+02  4.63558269E+01  1.62603787E-01  1.39340253E+01
  16   16   1      Mo   42  --   1.02750973E+02  6.71808881E+01  7.84208163E-02  1.39516911E+01
  17   17   15     Mo   42  --   1.01777959E+02  4.42796374E+01  1.70382452E-01  1.39339565E+01
  18   18   2      Mo   42  --   1.14831217E+02  4.26004884E+01  1.25618887E-01  1.38489877E+01
  19   19   16     Mo   42  --   1.02579325E+02  4.35925321E+01  1.08883666E-01  1.39619362E+01
  20   20   3      Mo   42  --   1.02496977E+02  4.18999897E+01  1.15792090E-01  1.39440802E+01
  21   21   17     Mo   42  --   1.03605502E+02  6.58643380E+01  1.65301563E-02  1.40090765E+01
  22   22   5      Mo   42  --   1.02528709E+02  6.74530578E+01  1.40968013E-01  1.39451289E+01
  23   23   18     Mo   42  --   1.03894830E+02  5.33561805E+01  3.24795297E-02  1.40104422E+01
  24   24   7      Mo   42  --   1.02470488E+02  4.72752122E+01  9.72153100E-02  1.39477734E+01
  25   25   19     Mo   42  --   1.04201913E+02  4.40815889E+01  1.71969779E-02  1.40060715E+01
  26   26   9      Mo   42  --   1.02645620E+02  4.09068060E+01  1.57560780E-01  1.39467133E+01
  27   27   20     Mo   42  --   1.02709902E+02  4.08814084E+01  1.62180151E-01  1.39609839E+01
  28   28   10     Mo   42  --   1.02939219E+02  5.51654714E+01  1.03477150E-01  1.39510059E+01
  29   29   21     Mo   42  --   1.03843787E+02  5.91123561E+01  2.20486333E-02  1.39945093E+01
  30   30   12     Mo   42  --   1.04016808E+02  4.88905540E+01  2.56237393E-02  1.40000435E+01
  31   31   22     Ba   56  --   4.02795046E+02  1.01405556E+02  1.51146028E-01  9.94088282E+00
  32   32   23     Ba   56  --   4.27015063E+02  5.95888821E+01  9.24163664E-03  1.00003140E+01
  33   33   24     Ba   56  --   2.97120758E+02  2.72740547E+02  7.84797509E-01  9.97010783E+00
  34   34   25     Ba   56  --   2.96947843E+02  2.97728043E+02  7.61987494E-01  9.97012767E+00
  35   35   26     Ba   56  --   4.26979913E+02  5.78787053E+01  1.56134510E-02  9.99983643E+00
  36   36   27     Ba   56  --   4.02967003E+02  8.72249896E+01  1.51595504E-01  9.94083759E+00
  37   37   28     Re   75  --   1.14433848E+02  7.60316395E+01 -5.70823988E-01  1.52532005E+01
  38   38   29     Re   75  --   1.11137510E+02  7.83177126E+01 -5.76098197E-01  1.52518208E+01
  39   39   30     Re   75  --   1.11029943E+02  3.90513527E+02 -8.74504832E-01  1.52512647E+01
  40   40   31     Re   75  --   1.54931993E+02  8.12551378E+01 -9.98534916E-01  1.53036842E+01
  41   41   32     Re   75  --   1.54941519E+02  7.97602077E+01 -9.88752484E-01  1.53039949E+01
  42   42   33     Re   75  --   1.14530603E+02  7.71226284E+01 -5.73001617E-01  1.52520918E+01
------------------------------------------------------------------------------------------------
  Sum                            6.15245311E+03  3.22810456E+03 -2.35236306E-07  5.69999998E+02
```

critic2 took 29.1 s, reading the grids included, with 16 threads (Intel(R) Xeon(R) Processor @ 2.80GHz).

| Element | Valence | Mean N | Hirshfeld charge (e) | Bader charge (e) |
| --- | --- | --- | --- | --- |
| Ba | 10 | 9.970 | +0.030 | +0.340 |
| Re | 15 | 15.269 | -0.269 | -1.023 |
| Mo | 14 | 13.952 | +0.048 | +0.138 |

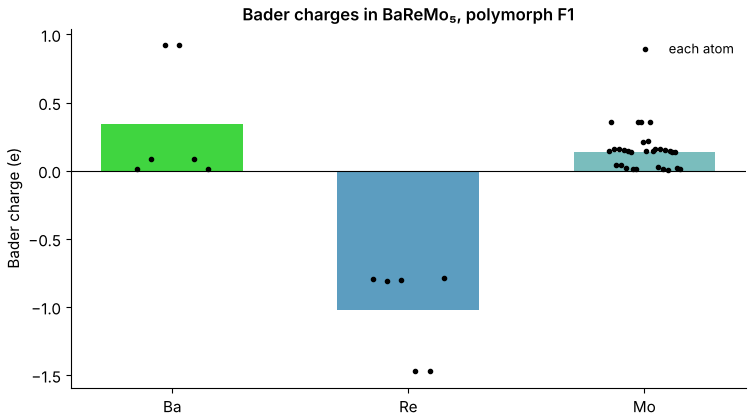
Ordering F1-1 (P4mm). The Bader charge of each atom (dots) and each element's mean (bars).

Neighbours are pairs with no third atom in the sphere that they span, and within 1.2 times either atom's nearest distance, with each distance scaled by the two covalent radii. A contact with under a fifth of the density of the densest one between the same elements is left out, as is one whose line dips twice. Along each pair's straight line the density of all electrons was interpolated, and its least value found. That lies close to the bond critical point of an unbent bond. It is low where closed shells touch, and higher where electrons are shared. Its place divides the distance into two radii.

| Pair | Distance (Å) | In the cell | Least density (e/Å³) | First radius (Å) | Second radius (Å) |
| --- | --- | --- | --- | --- | --- |
| Re4–Mo13 | 2.551 | 4 | 0.582 | 1.30 | 1.25 |
| Re5–Mo2 | 2.551 | 4 | 0.581 | 1.30 | 1.25 |
| Re6–Mo13 | 2.667 | 4 | 0.483 | 1.36 | 1.31 |
| Re1–Mo2 | 2.671 | 4 | 0.480 | 1.36 | 1.31 |
| Re2–Mo3 | 2.703 | 4 | 0.432 | 1.38 | 1.32 |
| Re3–Mo5 | 2.706 | 4 | 0.430 | 1.38 | 1.33 |
| Re3–Mo9 | 2.722 | 4 | 0.414 | 1.39 | 1.33 |
| Re2–Mo7 | 2.725 | 4 | 0.411 | 1.39 | 1.34 |
| Re1–Mo1 | 2.766 | 4 | 0.376 | 1.41 | 1.36 |
| Re6–Mo10 | 2.771 | 4 | 0.373 | 1.41 | 1.36 |
| Re4–Mo14 | 2.912 | 1 | 0.332 | 1.54 | 1.37 |
| Re5–Mo15 | 2.912 | 1 | 0.332 | 1.54 | 1.37 |
| Re2–Mo16 | 3.129 | 4 | 0.267 | 1.66 | 1.47 |
| Re3–Mo20 | 3.129 | 4 | 0.267 | 1.66 | 1.47 |
| Re1–Mo15 | 3.132 | 4 | 0.263 | 1.66 | 1.47 |
| Re6–Mo14 | 3.132 | 4 | 0.263 | 1.66 | 1.47 |
| Re3–Mo8 | 3.142 | 1 | 0.262 | 1.70 | 1.45 |
| Re3–Mo6 | 3.145 | 1 | 0.263 | 1.70 | 1.45 |
| Re2–Mo6 | 3.149 | 1 | 0.262 | 1.70 | 1.45 |
| Re2–Mo4 | 3.162 | 1 | 0.259 | 1.71 | 1.45 |
| Re1–Mo4 | 3.189 | 1 | 0.252 | 1.72 | 1.47 |
| Re6–Mo21 | 3.198 | 1 | 0.249 | 1.73 | 1.47 |
| Mo1–Mo15 | 2.682 | 4 | 0.417 | 1.34 | 1.34 |
| Mo10–Mo14 | 2.682 | 4 | 0.416 | 1.34 | 1.34 |
| Mo1–Mo4 | 2.689 | 4 | 0.407 | 1.34 | 1.34 |
| Mo10–Mo21 | 2.690 | 4 | 0.407 | 1.34 | 1.34 |
| Mo17–Mo3 | 2.694 | 4 | 0.405 | 1.35 | 1.35 |
| Mo11–Mo12 | 2.695 | 4 | 0.402 | 1.35 | 1.35 |
| Mo12–Mo19 | 2.700 | 4 | 0.398 | 1.35 | 1.35 |
| Mo16–Mo7 | 2.700 | 4 | 0.397 | 1.35 | 1.35 |
| Mo20–Mo9 | 2.702 | 4 | 0.396 | 1.35 | 1.35 |
| Mo8–Mo9 | 2.704 | 4 | 0.392 | 1.35 | 1.35 |
| Mo18–Mo5 | 2.705 | 4 | 0.396 | 1.35 | 1.35 |
| Mo6–Mo7 | 2.706 | 4 | 0.391 | 1.35 | 1.35 |
| Mo5–Mo6 | 2.723 | 4 | 0.376 | 1.36 | 1.36 |
| Mo18–Mo7 | 2.723 | 4 | 0.379 | 1.36 | 1.36 |
| Mo20–Mo5 | 2.726 | 4 | 0.375 | 1.36 | 1.36 |
| Mo16–Mo3 | 2.728 | 4 | 0.374 | 1.36 | 1.36 |
| Mo12–Mo8 | 2.729 | 4 | 0.373 | 1.36 | 1.36 |
| Mo1–Mo17 | 2.730 | 4 | 0.372 | 1.36 | 1.36 |
| Mo10–Mo11 | 2.732 | 4 | 0.370 | 1.37 | 1.37 |
| Mo19–Mo9 | 2.734 | 4 | 0.372 | 1.37 | 1.37 |
| Mo3–Mo4 | 2.735 | 4 | 0.366 | 1.37 | 1.37 |
| Mo12–Mo21 | 2.738 | 4 | 0.366 | 1.37 | 1.37 |
| Mo15–Mo2 | 2.754 | 4 | 0.346 | 1.38 | 1.38 |
| Mo13–Mo14 | 2.755 | 4 | 0.346 | 1.38 | 1.38 |
| Mo15–Mo17 | 3.115 | 1 | 0.258 | 1.59 | 1.53 |
| Mo11–Mo14 | 3.120 | 1 | 0.257 | 1.53 | 1.59 |
| Mo1–Mo1 | 3.128 | 4 | 0.253 | 1.56 | 1.56 |
| Mo3–Mo3 | 3.128 | 4 | 0.253 | 1.56 | 1.56 |
| Mo5–Mo5 | 3.128 | 4 | 0.253 | 1.56 | 1.56 |
| Mo7–Mo7 | 3.128 | 4 | 0.253 | 1.56 | 1.56 |
| Mo9–Mo9 | 3.128 | 4 | 0.252 | 1.56 | 1.56 |
| Mo10–Mo10 | 3.128 | 4 | 0.252 | 1.56 | 1.56 |
| Mo12–Mo12 | 3.128 | 4 | 0.256 | 1.56 | 1.56 |
| Mo11–Mo21 | 3.129 | 4 | 0.254 | 1.56 | 1.56 |
| Mo17–Mo4 | 3.129 | 4 | 0.255 | 1.56 | 1.56 |
| Mo18–Mo6 | 3.129 | 4 | 0.255 | 1.56 | 1.56 |
| Mo19–Mo8 | 3.129 | 4 | 0.254 | 1.56 | 1.56 |
| Mo16–Mo17 | 3.134 | 1 | 0.255 | 1.57 | 1.57 |
| Mo1–Mo3 | 3.137 | 2 | 0.258 | 1.57 | 1.57 |
| Mo16–Mo18 | 3.137 | 1 | 0.254 | 1.57 | 1.57 |
| Mo11–Mo8 | 3.138 | 1 | 0.256 | 1.57 | 1.57 |
| Mo10–Mo12 | 3.143 | 2 | 0.255 | 1.60 | 1.54 |
| Mo5–Mo9 | 3.144 | 2 | 0.244 | 1.57 | 1.57 |
| Mo3–Mo7 | 3.145 | 2 | 0.245 | 1.57 | 1.57 |
| Mo5–Mo7 | 3.145 | 2 | 0.257 | 1.57 | 1.57 |
| Mo18–Mo20 | 3.150 | 1 | 0.252 | 1.57 | 1.57 |
| Mo12–Mo9 | 3.154 | 2 | 0.254 | 1.58 | 1.58 |
| Mo1–Mo2 | 3.156 | 2 | 0.240 | 1.55 | 1.61 |
| Mo19–Mo20 | 3.157 | 1 | 0.251 | 1.58 | 1.58 |
| Mo10–Mo13 | 3.159 | 2 | 0.239 | 1.55 | 1.61 |
| Mo19–Mo21 | 3.161 | 1 | 0.252 | 1.58 | 1.58 |
| Ba3–Re4 | 3.512 | 4 | 0.117 | 1.72 | 1.79 |
| Ba4–Re5 | 3.512 | 4 | 0.117 | 1.72 | 1.79 |
| Ba3–Mo13 | 3.621 | 4 | 0.101 | 1.77 | 1.85 |
| Ba4–Mo2 | 3.621 | 4 | 0.101 | 1.77 | 1.85 |
| Ba1–Ba4 | 4.324 | 4 | 0.035 | 2.16 | 2.16 |
| Ba3–Ba6 | 4.326 | 4 | 0.035 | 2.16 | 2.16 |
| Ba1–Ba1 | 4.424 | 2 | 0.040 | 2.21 | 2.21 |
| Ba2–Ba2 | 4.424 | 2 | 0.036 | 2.21 | 2.21 |
| Ba3–Ba3 | 4.424 | 2 | 0.043 | 2.21 | 2.21 |
| Ba4–Ba4 | 4.424 | 2 | 0.043 | 2.21 | 2.21 |
| Ba5–Ba5 | 4.424 | 2 | 0.036 | 2.21 | 2.21 |
| Ba6–Ba6 | 4.424 | 2 | 0.040 | 2.21 | 2.21 |
| Ba1–Ba5 | 4.480 | 4 | 0.038 | 2.24 | 2.24 |
| Ba2–Ba6 | 4.481 | 4 | 0.038 | 2.24 | 2.24 |
| Ba2–Ba5 | 4.526 | 4 | 0.037 | 2.26 | 2.26 |

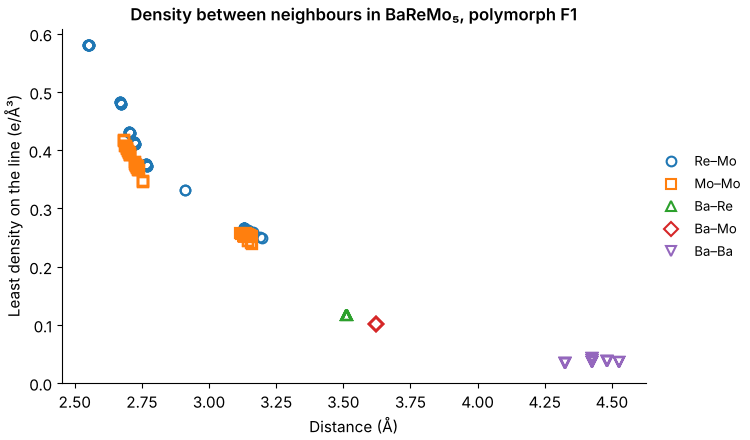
Ordering F1-1 (P4mm). The least electron density on the straight line between each pair of neighbours, against their distance.

This is the density in e/Å³ along the densest contact of each pair of elements, against the share of the way from the first atom to the second.

| Share | Re–Mo, 2.55 Å | Mo–Mo, 2.68 Å | Ba–Re, 3.51 Å | Ba–Mo, 3.62 Å | Ba–Ba, 4.42 Å |
| --- | --- | --- | --- | --- | --- |
| 0.15 | 30.8 | 11.1 | 8.14 | 7.03 | 2.99 |
| 0.20 | 10.6 | 6.16 | 2.47 | 2.25 | 1.25 |
| 0.25 | 4.92 | 3.39 | 1.27 | 1.16 | 0.537 |
| 0.30 | 2.4 | 1.73 | 0.663 | 0.578 | 0.216 |
| 0.35 | 1.3 | 0.929 | 0.335 | 0.282 | 0.0961 |
| 0.40 | 0.84 | 0.583 | 0.183 | 0.154 | 0.0569 |
| 0.45 | 0.646 | 0.451 | 0.127 | 0.108 | 0.0453 |
| 0.50 | 0.583 | 0.417 | 0.118 | 0.102 | 0.0428 |
| 0.55 | 0.613 | 0.452 | 0.138 | 0.114 | 0.0453 |
| 0.60 | 0.772 | 0.586 | 0.183 | 0.145 | 0.0569 |
| 0.65 | 1.19 | 0.933 | 0.276 | 0.21 | 0.0961 |
| 0.70 | 2.11 | 1.73 | 0.506 | 0.382 | 0.216 |
| 0.75 | 3.92 | 3.4 | 1.18 | 0.915 | 0.537 |
| 0.80 | 6.68 | 6.16 | 3.29 | 2.48 | 1.25 |
| 0.85 | 12.9 | 11.1 | 9.57 | 5.97 | 2.99 |

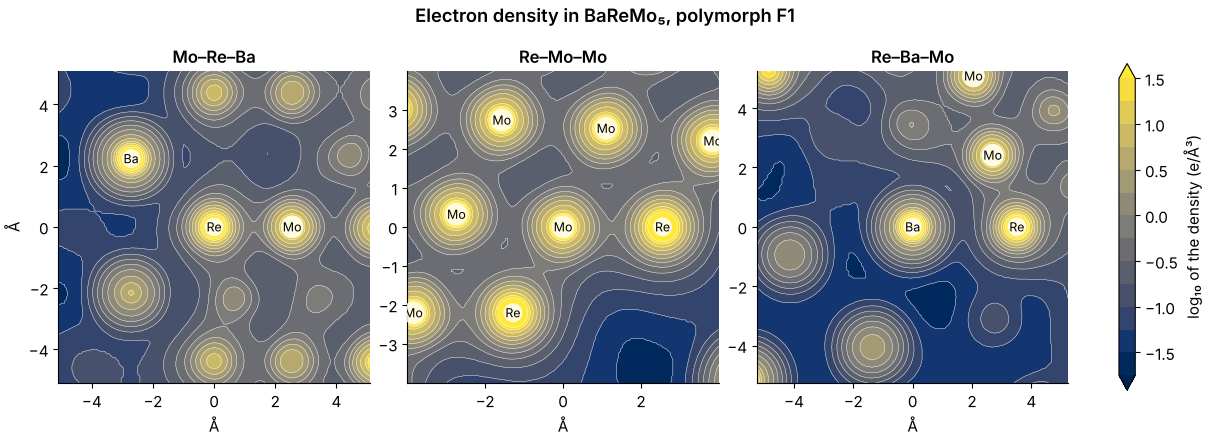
Ordering F1-1 (P4mm). The density of all electrons in planes through Mo–Re–Ba, Re–Mo–Mo and Re–Ba–Mo, with contours a quarter of a decade apart. Atoms within 0.35 Å of a plane are labelled.

The electron localisation function, ELF, is near 1 where electrons pair, 0.5 in a uniform gas, and near 0 between closed shells. It was found from the smooth valence orbitals on a grid of 28×28×280 points, so it is only qualitative near a nucleus, and means nothing inside the cores. These are its values along the same lines.

| Share | Re–Mo | Mo–Mo | Ba–Re | Ba–Mo | Ba–Ba |
| --- | --- | --- | --- | --- | --- |
| 0.25 | 0.71 | 0.78 | 0.88 | 0.88 | 0.77 |
| 0.30 | 0.54 | 0.62 | 0.79 | 0.76 | 0.43 |
| 0.35 | 0.40 | 0.42 | 0.51 | 0.43 | 0.12 |
| 0.40 | 0.36 | 0.31 | 0.20 | 0.15 | 0.06 |
| 0.45 | 0.38 | 0.30 | 0.10 | 0.09 | 0.08 |
| 0.50 | 0.39 | 0.32 | 0.13 | 0.12 | 0.10 |
| 0.55 | 0.36 | 0.31 | 0.20 | 0.17 | 0.08 |
| 0.60 | 0.35 | 0.31 | 0.20 | 0.15 | 0.06 |
| 0.65 | 0.46 | 0.42 | 0.18 | 0.13 | 0.12 |
| 0.70 | 0.65 | 0.63 | 0.22 | 0.18 | 0.43 |
| 0.75 | 0.78 | 0.78 | 0.37 | 0.42 | 0.77 |

| Pair | Mean ELF where the density is least |
| --- | --- |
| Re–Mo | 0.35 |
| Mo–Mo | 0.32 |
| Ba–Re | 0.12 |
| Ba–Mo | 0.11 |
| Ba–Ba | 0.12 |

Its maxima above 0.6 that lie over 0.45 Å from every nucleus mark bonding pairs, lone pairs, or the closed outer shell of an anion or a cation. One this close to a heavy atom can lie inside its core. In a void with almost no density the function is unreliable. This is the highest beside each site.

| Nearest site | ELF | Fractional position | Distance (Å) | Next nearest | Its distance (Å) |
| --- | --- | --- | --- | --- | --- |
| Ba6 | 0.91 | 0.000 0.000 0.196 | 0.80 | Ba2 | 3.95 |
| Ba1 | 0.91 | 0.536 0.464 0.021 | 0.76 | Ba5 | 3.82 |
| Ba4 | 0.91 | 0.000 0.000 0.925 | 0.77 | Mo2 | 3.04 |
| Ba3 | 0.90 | 0.607 0.607 0.268 | 0.82 | Re4 | 3.21 |
| Ba2 | 0.90 | 0.536 0.536 0.129 | 0.79 | Ba5 | 3.84 |
| Ba5 | 0.90 | 0.893 0.857 0.071 | 0.80 | Ba1 | 3.86 |
| Mo13 | 0.84 | 0.393 0.000 0.346 | 0.58 | Mo14 | 2.18 |
| Mo2 | 0.84 | 0.393 0.000 0.886 | 0.54 | Re1 | 2.47 |
| Mo15 | 0.83 | 0.500 0.607 0.850 | 0.53 | Mo2 | 2.23 |
| Mo14 | 0.83 | 0.000 0.107 0.368 | 0.57 | Mo13 | 2.19 |
| Mo1 | 0.83 | 0.000 0.393 0.818 | 0.54 | Re1 | 2.23 |
| Mo21 | 0.83 | 0.607 0.500 0.446 | 0.56 | Mo12 | 2.18 |
| Mo20 | 0.83 | 0.500 0.607 0.582 | 0.56 | Mo5 | 2.17 |
| Mo3 | 0.83 | 0.500 0.893 0.739 | 0.54 | Mo16 | 2.19 |
| Mo8 | 0.83 | 0.000 0.107 0.504 | 0.54 | Mo12 | 2.20 |
| Mo11 | 0.83 | 0.107 0.000 0.436 | 0.55 | Mo10 | 2.19 |
| Mo5 | 0.83 | 0.107 0.500 0.604 | 0.56 | Mo20 | 2.17 |
| Mo6 | 0.83 | 0.107 0.000 0.650 | 0.55 | Mo7 | 2.16 |
| Mo12 | 0.82 | 0.500 0.893 0.468 | 0.57 | Mo21 | 2.17 |
| Mo10 | 0.82 | 0.393 0.000 0.414 | 0.58 | Mo11 | 2.15 |
| Mo19 | 0.82 | 0.393 0.500 0.514 | 0.56 | Mo9 | 2.18 |
| Mo16 | 0.82 | 0.607 0.500 0.718 | 0.58 | Mo3 | 2.15 |
| Mo4 | 0.82 | 0.000 0.107 0.775 | 0.52 | Mo3 | 2.23 |
| Mo7 | 0.82 | 0.393 0.000 0.671 | 0.55 | Mo6 | 2.16 |
| Mo18 | 0.82 | 0.500 0.393 0.650 | 0.57 | Mo7 | 2.16 |
| Mo9 | 0.82 | 0.893 0.500 0.536 | 0.57 | Mo19 | 2.17 |
| Mo17 | 0.82 | 0.607 0.500 0.771 | 0.56 | Mo3 | 2.13 |
| Re4 | 0.73 | 0.000 0.000 0.268 | 2.06 | Ba6 | 2.52 |
| Re5 | 0.73 | 0.500 0.500 0.954 | 2.15 | Ba1 | 2.43 |

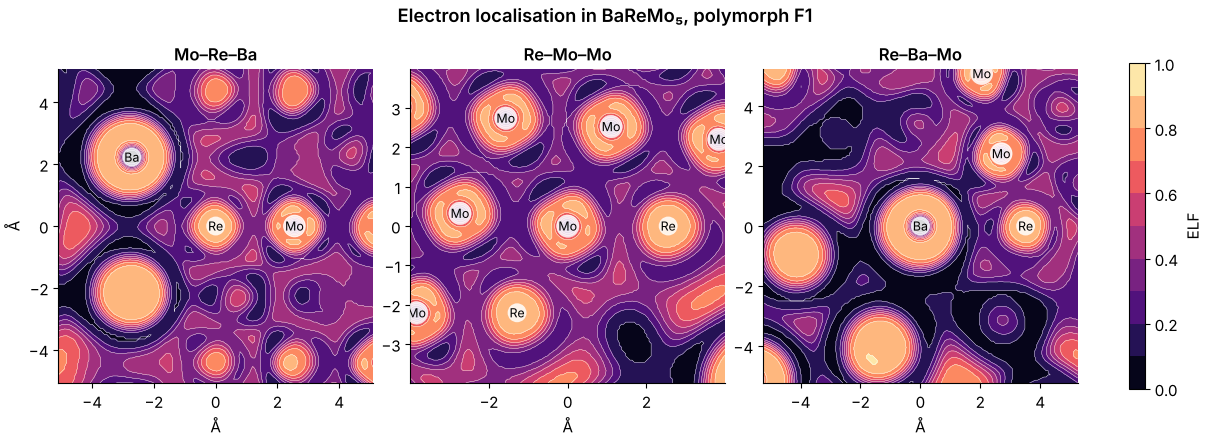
Ordering F1-1 (P4mm). The electron localisation function of the valence electrons in planes through Mo–Re–Ba, Re–Mo–Mo and Re–Ba–Mo. Atoms within 0.35 Å of a plane are labelled, and values inside their cores mean nothing. Any specks or ragged edges where the density is low are numerical noise.

VASP averages an electron's electrostatic energy in the smooth density over a small sphere round each nucleus. Between atoms of one element, a lower energy tends to bind the core electrons more tightly. It isn't a core level, which also feels exchange and correlation, and the true shape of the atom's own shells inside its sphere. So calculated core levels can split by more or less. These are VASP's values in eV, with the atoms in order of atomic number.

```
 average (electrostatic) potential at core
       1-104.3181       2-104.2956       3-104.3574       4-104.2415       5-104.3504
       6-104.2144       7-104.3430       8-104.1785       9-104.3304      10-104.3087
      11-104.1977      12-104.2161      13-104.2923      14-104.2923      15-104.2916
      16-104.3181      17-104.2954      18-104.2956      19-104.2728      20-104.3574
      21-104.2273      22-104.3504      23-104.2230      24-104.3430      25-104.1924
      26-104.3304      27-104.2866      28-104.3087      29-104.2275      30-104.2161
      31 -85.3750      32 -85.2971      33 -84.0357      34 -84.0300      35 -85.2992
      36 -85.3747      37 -95.9305      38 -96.0167      39 -96.0188      40 -95.3009
      41 -95.3026      42 -95.9345
```

| Site | Energy at the core (eV) | Below the element's mean (eV) | Madelung potential of the Bader charges (V) |
| --- | --- | --- | --- |
| Ba1 | -85.375 | +0.47 | +7.27 |
| Ba2 | -85.297 | +0.40 | +9.08 |
| Ba3 | -84.036 | -0.87 | -5.31 |
| Ba4 | -84.030 | -0.87 | -5.38 |
| Ba5 | -85.299 | +0.40 | +9.04 |
| Ba6 | -85.375 | +0.47 | +7.32 |
| Re1 | -95.930 | +0.18 | +0.85 |
| Re2 | -96.017 | +0.27 | +1.78 |
| Re3 | -96.019 | +0.27 | +1.72 |
| Re4 | -95.301 | -0.45 | +7.61 |
| Re5 | -95.303 | -0.45 | +7.56 |
| Re6 | -95.934 | +0.18 | +0.85 |
| Mo1 | -104.318 | +0.04 | -5.40 |
| Mo2 | -104.296 | +0.01 | -10.11 |
| Mo3 | -104.357 | +0.07 | -5.37 |
| Mo4 | -104.242 | -0.04 | -3.49 |
| Mo5 | -104.350 | +0.07 | -5.35 |
| Mo6 | -104.214 | -0.07 | -3.46 |
| Mo7 | -104.343 | +0.06 | -5.25 |
| Mo8 | -104.178 | -0.10 | -2.74 |
| Mo9 | -104.330 | +0.05 | -5.16 |
| Mo10 | -104.309 | +0.03 | -5.27 |
| Mo11 | -104.198 | -0.08 | -2.48 |
| Mo12 | -104.216 | -0.07 | -2.27 |
| Mo13 | -104.292 | +0.01 | -10.08 |
| Mo14 | -104.292 | +0.01 | -7.19 |
| Mo15 | -104.295 | +0.01 | -7.26 |
| Mo16 | -104.273 | -0.01 | -5.31 |
| Mo17 | -104.227 | -0.06 | -2.82 |
| Mo18 | -104.223 | -0.06 | -2.65 |
| Mo19 | -104.192 | -0.09 | -2.30 |
| Mo20 | -104.287 | 0.00 | -5.31 |
| Mo21 | -104.228 | -0.05 | -2.83 |

The Madelung potentials are Ewald sums over point charges at the other nuclei. A higher one binds electrons more tightly, but it leaves out the atom's own charge and the shapes of its neighbours, so it need not follow small shifts. Their energy, E = ½ Σ qV, is -0.76 eV per atom with the Bader charges.

### Ordering F1-345 (Pmm2)

The cell has 42 atoms, and these vectors in Å, which fix the axes x, y and z and all fractional coordinates: a₁ = (4.4187, 0.0000, 0.0007); a₂ = (0.0000, 4.4176, 0.0000); a₃ = (-0.0105, 0.0000, 47.0014). The density is that of r²SCAN+rVV10 in VASP at 600 eV, on an 8×8×1 mesh of k-points, and is tabulated on a grid of 64×64×720 points.

```
       N       E                     dE             d eps       ncg     rms          rms(c)
DAV:   1     0.125703489065E+05    0.12570E+05   -0.31715E+05 17025   0.216E+03
DAV:   2     0.111154906309E+04   -0.11459E+05   -0.11154E+05 19065   0.112E+03
DAV:   3    -0.134882792765E+04   -0.24604E+04   -0.24156E+04 26895   0.401E+02
DAV:   4    -0.161555510520E+04   -0.26673E+03   -0.23732E+03 31185   0.169E+02
DAV:   5    -0.165877624690E+04   -0.43221E+02   -0.38289E+02 29820   0.500E+01
DAV:   6    -0.166660946699E+04   -0.78332E+01   -0.71792E+01 32850   0.184E+01    0.136E+02
DAV:   7    -0.129272303640E+04    0.37389E+03   -0.53311E+01 23175   0.301E+01    0.110E+02
DAV:   8    -0.128820229805E+04    0.45207E+01   -0.32348E+01 28185   0.189E+01    0.871E+01
DAV:   9    -0.130558278265E+04   -0.17380E+02   -0.58447E+01 25650   0.309E+01    0.721E+01
DAV:  10    -0.128793213032E+04    0.17651E+02   -0.16285E+02 23340   0.386E+01    0.267E+01
DAV:  11    -0.129284123291E+04   -0.49091E+01   -0.32889E+01 28230   0.154E+01    0.241E+01
DAV:  12    -0.128950307091E+04    0.33382E+01   -0.16342E+01 26265   0.101E+01    0.213E+01
DAV:  13    -0.128673878275E+04    0.27643E+01   -0.47660E+00 26925   0.691E+00    0.190E+01
DAV:  14    -0.128382955221E+04    0.29092E+01   -0.16427E+01 27945   0.110E+01    0.153E+01
DAV:  15    -0.128382837409E+04    0.11781E-02   -0.18056E+00 28785   0.488E+00    0.117E+01
DAV:  16    -0.128240160181E+04    0.14268E+01   -0.43398E+00 25185   0.681E+00    0.640E+00
DAV:  17    -0.128249759925E+04   -0.95997E-01   -0.34109E+00 28290   0.566E+00    0.494E+00
DAV:  18    -0.128237581690E+04    0.12178E+00   -0.40319E-01 27870   0.231E+00    0.379E+00
DAV:  19    -0.128235041498E+04    0.25402E-01   -0.17966E-01 29370   0.107E+00    0.313E+00
DAV:  20    -0.128232864346E+04    0.21772E-01   -0.20835E-01 28680   0.104E+00    0.202E+00
DAV:  21    -0.128232203380E+04    0.66097E-02   -0.43146E-02 29295   0.575E-01    0.210E+00
DAV:  22    -0.128232399576E+04   -0.19620E-02   -0.27599E-02 29145   0.333E-01    0.162E+00
DAV:  23    -0.128232044659E+04    0.35492E-02   -0.35833E-02 27180   0.617E-01    0.992E-01
DAV:  24    -0.128232246140E+04   -0.20148E-02   -0.15014E-02 30795   0.344E-01    0.695E-01
DAV:  25    -0.128232102582E+04    0.14356E-02   -0.36082E-03 28605   0.275E-01    0.537E-01
DAV:  26    -0.128231955944E+04    0.14664E-02   -0.63146E-03 26910   0.236E-01    0.357E-01
DAV:  27    -0.128231928584E+04    0.27360E-03   -0.35076E-03 29220   0.160E-01    0.278E-01
DAV:  28    -0.128231925167E+04    0.34173E-04   -0.95273E-04 29580   0.918E-02    0.219E-01
DAV:  29    -0.128231923307E+04    0.18600E-04   -0.44880E-04 25155   0.591E-02    0.201E-01
DAV:  30    -0.128231917846E+04    0.54607E-04   -0.46534E-04 23415   0.592E-02    0.139E-01
DAV:  31    -0.128231920854E+04   -0.30076E-04   -0.20888E-04 23355   0.480E-02    0.109E-01
DAV:  32    -0.128231919766E+04    0.10877E-04   -0.39213E-05 13845   0.316E-02
   1 F= -.12823192E+04 E0= -.12822258E+04  d E =-.186745E+00
```

This is critic2's table, with the atoms in order of atomic number. Volumes are in bohr³, each of 0.14818 Å³. The last column has the valence electrons in each basin, and the columns cp, ncp and mult, which label the sites, aren't used. Nor are Pop and Lap, the sums of the whole density and its Laplacian, which the cusps spoil.

```
* Integrated atomic properties
# Integrable properties 1 to 4
# Id   cp   ncp   Name  Z   mult     Volume            Pop             Lap          electrons
  1    1    1      Mo   42  --   9.74495038E+01  4.08313957E+01 -3.52644055E-01  1.37233503E+01
  2    2    2      Mo   42  --   1.16167496E+02  4.20877357E+01 -4.12151946E-01  1.38295693E+01
  3    3    3      Mo   42  --   1.03708300E+02  4.36977579E+01  2.22374165E+00  1.39957929E+01
  4    4    4      Mo   42  --   1.00101786E+02  4.08763116E+01  1.77921746E-01  1.38407897E+01
  5    5    5      Mo   42  --   9.98689922E+01  7.39326446E+01  9.31595213E+00  1.38388913E+01
  6    6    6      Mo   42  --   1.00516217E+02  4.98558331E+01 -2.13072491E+00  1.38464290E+01
  7    7    7      Mo   42  --   1.03364145E+02  4.22141478E+01 -4.31922164E+00  1.39840584E+01
  8    8    8      Mo   42  --   1.03541087E+02  6.64994296E+01 -1.39646325E-01  1.39877480E+01
  9    9    9      Mo   42  --   9.96075066E+01  5.74878755E+01 -7.82664566E+00  1.38367313E+01
  10   10   10     Mo   42  --   9.96539387E+01  4.21241783E+01  8.90841004E-01  1.38319754E+01
  11   11   11     Mo   42  --   1.00024656E+02  4.76884576E+01  3.47378644E+00  1.38389419E+01
  12   12   12     Mo   42  --   9.94586616E+01  7.35382408E+01  5.87191493E+00  1.38264863E+01
  13   13   13     Mo   42  --   1.09569852E+02  6.11542527E+01 -2.68236380E+00  1.36424217E+01
  14   14   14     Mo   42  --   1.09555192E+02  7.54724536E+01 -4.56576277E+00  1.36444936E+01
  15   15   15     Mo   42  --   9.82333934E+01  7.19883459E+01 -7.49713788E+00  1.37835452E+01
  16   16   16     Mo   42  --   9.74451212E+01  4.08311466E+01 -2.95590168E-01  1.37231202E+01
  17   17   17     Mo   42  --   9.82546030E+01  1.01622180E+02 -5.11881902E+01  1.37900019E+01
  18   18   18     Mo   42  --   1.16181117E+02  4.23771902E+01 -3.80724463E-01  1.38293417E+01
  19   19   19     Mo   42  --   1.03083383E+02  1.28225708E+02 -2.96105299E+01  1.39773634E+01
  20   20   20     Mo   42  --   1.00094976E+02  4.07591419E+01  3.76088232E-01  1.38404192E+01
  21   21   21     Mo   42  --   1.00556417E+02  6.88267684E+01 -4.23265952E+00  1.38475526E+01
  22   22   22     Mo   42  --   1.03657550E+02  6.30899405E+01 -1.64953049E+00  1.39961804E+01
  23   23   23     Mo   42  --   1.03495009E+02  6.58413651E+01  9.94937122E-01  1.39860151E+01
  24   24   24     Mo   42  --   1.00044313E+02  5.86311494E+01  1.91068804E-02  1.38428403E+01
  25   25   25     Mo   42  --   1.00161840E+02  4.15336129E+01  1.44385800E+00  1.38494981E+01
  26   26   26     Mo   42  --   1.00357732E+02  4.07484979E+01  3.42098078E+00  1.38565035E+01
  27   27   27     Mo   42  --   1.00505895E+02  4.47826178E+01  1.66559168E+00  1.38558948E+01
  28   28   28     Mo   42  --   1.00040656E+02  6.13677498E+01  4.27808074E+00  1.38408970E+01
  29   29   29     Mo   42  --   9.99358108E+01  4.09765903E+01  1.11434416E+00  1.38441146E+01
  30   30   30     Mo   42  --   2.14619103E+02  6.10326221E+01  1.43992119E+01  1.49725037E+01
  31   31   31     Ba   56  --   4.18139154E+02  5.65030430E+01 -2.50957878E+00  9.93343007E+00
  32   32   32     Ba   56  --   4.17994729E+02  6.39048213E+01 -1.12649739E-01  9.91782991E+00
  33   33   33     Ba   56  --   2.34284090E+02  5.92249143E+01  5.77890733E+00  9.07471259E+00
  34   34   34     Ba   56  --   2.40707529E+02  5.45121546E+01  5.73958784E+00  9.16459140E+00
  35   35   35     Ba   56  --   4.25811078E+02  5.52839254E+01 -3.33222019E+00  9.95535520E+00
  36   36   36     Ba   56  --   4.26174606E+02  3.36053750E+02  2.09048695E+01  1.00097064E+01
  37   37   37     Re   75  --   1.26002287E+02  3.40138030E+02 -1.47550588E+01  1.57788822E+01
  38   38   38     Re   75  --   1.22219993E+02  1.66039610E+02  9.31665473E+00  1.57977240E+01
  39   39   39     Re   75  --   1.21864459E+02  7.66461568E+01  2.15280083E-01  1.57870275E+01
  40   40   40     Re   75  --   1.21549456E+02  4.00790813E+02  7.00846060E+01  1.57842243E+01
  41   41   41     Re   75  --   2.24787646E+02  7.72995602E+01 -1.43488487E+01  1.64691158E+01
  42   42   42     Re   75  --   1.26713696E+02  2.56170343E+02 -9.42482058E+00  1.57880942E+01
  43    --   --    ??   --  --   5.87398983E+00  3.58402018E-02  6.04375296E-02  3.58344001E-02
------------------------------------------------------------------------------------------------
  Sum                            6.19137696E+03  3.67269830E+03 -2.84204001E-10  5.69999999E+02
```

critic2 took 5.1 s, reading the grids included, with 16 threads (AMD EPYC).

The basins hold 570.000 of the cell's 570 valence electrons, and fill 917.47 of its 917.47 Å³. An atom's charge is the valence count that the calculation gives it, less the electrons N in its basin. Its radius is that of a sphere of the basin's volume.

| Site | Atoms | Fractional position | Valence | N | Charge (e) | Volume (Å³) | Radius (Å) |
| --- | --- | --- | --- | --- | --- | --- | --- |
| Ba1 | 1 | 0.000 0.000 0.006 | 10 | 9.933 | +0.067 | 61.96 | 2.45 |
| Ba2 | 1 | 0.000 0.000 0.146 | 10 | 9.918 | +0.082 | 61.94 | 2.45 |
| Ba3 | 1 | 0.000 0.000 0.280 | 10 | 9.075 | +0.925 | 34.72 | 2.02 |
| Ba4 | 1 | 0.500 0.500 0.940 | 10 | 9.165 | +0.835 | 35.67 | 2.04 |
| Ba5 | 1 | 0.500 0.500 0.076 | 10 | 9.955 | +0.045 | 63.10 | 2.47 |
| Ba6 | 1 | 0.500 0.500 0.215 | 10 | 10.010 | -0.010 | 63.15 | 2.47 |
| Re1 | 1 | 0.500 0.500 0.846 | 15 | 15.779 | -0.779 | 18.67 | 1.65 |
| Re2 | 1 | 0.500 0.500 0.576 | 15 | 15.798 | -0.798 | 18.11 | 1.63 |
| Re3 | 1 | 0.000 0.500 0.476 | 15 | 15.787 | -0.787 | 18.06 | 1.63 |
| Re4 | 1 | 0.000 0.000 0.776 | 15 | 15.784 | -0.784 | 18.01 | 1.63 |
| Re5 | 1 | 0.500 0.500 0.315 | 15 | 16.469 | -1.469 | 33.31 | 2.00 |
| Re6 | 1 | 0.000 0.000 0.374 | 15 | 15.788 | -0.788 | 18.78 | 1.65 |
| Mo1 | 1 | 0.000 0.500 0.811 | 14 | 13.723 | +0.277 | 14.44 | 1.51 |
| Mo2 | 1 | 0.000 0.500 0.877 | 14 | 13.830 | +0.170 | 17.21 | 1.60 |
| Mo3 | 1 | 0.500 0.500 0.711 | 14 | 13.996 | +0.004 | 15.37 | 1.54 |
| Mo4 | 1 | 0.000 0.500 0.744 | 14 | 13.841 | +0.159 | 14.83 | 1.52 |
| Mo5 | 1 | 0.500 0.500 0.778 | 14 | 13.839 | +0.161 | 14.80 | 1.52 |
| Mo6 | 1 | 0.000 0.500 0.609 | 14 | 13.846 | +0.154 | 14.89 | 1.53 |
| Mo7 | 1 | 0.500 0.500 0.644 | 14 | 13.984 | +0.016 | 15.32 | 1.54 |
| Mo8 | 1 | 0.000 0.500 0.677 | 14 | 13.988 | +0.012 | 15.34 | 1.54 |
| Mo9 | 1 | 0.500 0.500 0.509 | 14 | 13.837 | +0.163 | 14.76 | 1.52 |
| Mo10 | 1 | 0.000 0.500 0.543 | 14 | 13.832 | +0.168 | 14.77 | 1.52 |
| Mo11 | 1 | 0.000 0.500 0.409 | 14 | 13.839 | +0.161 | 14.82 | 1.52 |
| Mo12 | 1 | 0.500 0.500 0.443 | 14 | 13.826 | +0.174 | 14.74 | 1.52 |
| Mo13 | 1 | 0.500 0.000 0.341 | 14 | 13.642 | +0.358 | 16.24 | 1.57 |
| Mo14 | 1 | 0.000 0.500 0.342 | 14 | 13.645 | +0.355 | 16.23 | 1.57 |
| Mo15 | 1 | 0.500 0.500 0.377 | 14 | 13.784 | +0.216 | 14.56 | 1.51 |
| Mo16 | 1 | 0.500 0.000 0.811 | 14 | 13.723 | +0.277 | 14.44 | 1.51 |
| Mo17 | 1 | 0.000 0.000 0.843 | 14 | 13.790 | +0.210 | 14.56 | 1.51 |
| Mo18 | 1 | 0.500 0.000 0.877 | 14 | 13.829 | +0.171 | 17.22 | 1.60 |
| Mo19 | 1 | 0.000 0.000 0.710 | 14 | 13.977 | +0.023 | 15.28 | 1.54 |
| Mo20 | 1 | 0.500 0.000 0.744 | 14 | 13.840 | +0.160 | 14.83 | 1.52 |
| Mo21 | 1 | 0.500 0.000 0.610 | 14 | 13.848 | +0.152 | 14.90 | 1.53 |
| Mo22 | 1 | 0.000 0.000 0.643 | 14 | 13.996 | +0.004 | 15.36 | 1.54 |
| Mo23 | 1 | 0.500 0.000 0.677 | 14 | 13.986 | +0.014 | 15.34 | 1.54 |
| Mo24 | 1 | 0.000 0.000 0.509 | 14 | 13.843 | +0.157 | 14.82 | 1.52 |
| Mo25 | 1 | 0.500 0.000 0.543 | 14 | 13.850 | +0.150 | 14.84 | 1.52 |
| Mo26 | 1 | 0.000 0.000 0.576 | 14 | 13.857 | +0.143 | 14.87 | 1.53 |
| Mo27 | 1 | 0.500 0.000 0.409 | 14 | 13.856 | +0.144 | 14.89 | 1.53 |
| Mo28 | 1 | 0.000 0.000 0.441 | 14 | 13.841 | +0.159 | 14.82 | 1.52 |
| Mo29 | 1 | 0.500 0.000 0.476 | 14 | 13.844 | +0.156 | 14.81 | 1.52 |
| Mo30 | 1 | 0.000 0.000 0.907 | 14 | 14.973 | -0.973 | 31.80 | 1.97 |

The density also has 1 maxima away from the nuclei, whose 0.04 electrons a cell belong to no atom here. The largest holds 0.04.

For an error bar the charges were found again in r²SCAN with lighter settings: 500 eV, a 5×5×1 mesh, a grid of 54×54×576 points and no rVV10.

```
* Integrated atomic properties
# Integrable properties 1 to 4
# Id   cp   ncp   Name  Z   mult     Volume            Pop             Lap          electrons
  1    1    1      Mo   42  --   9.80241857E+01  6.63513742E+01  8.07027291E-01  1.37448232E+01
  2    2    2      Mo   42  --   1.16917090E+02  4.23307211E+01  1.68165014E+00  1.38444574E+01
  3    3    3      Mo   42  --   1.03652731E+02  4.15966653E+01 -4.44044627E+00  1.39921700E+01
  4    4    4      Mo   42  --   1.00366655E+02  4.14160927E+01 -2.29470653E+00  1.38505117E+01
  5    5    5      Mo   42  --   1.00050644E+02  9.98633523E+01  2.65455654E+00  1.38462543E+01
  6    6    6      Mo   42  --   1.00804690E+02  2.04970048E+02  2.00665199E+01  1.38579817E+01
  7    7    7      Mo   42  --   1.03347157E+02  4.24990566E+01  1.08447175E+01  1.39827897E+01
  8    8    8      Mo   42  --   1.03552434E+02  4.34636583E+01 -1.44186521E+01  1.39883754E+01
  9    9    9      Mo   42  --   9.99450182E+01  4.05638944E+01  1.39067929E+01  1.38507254E+01
  10   10   10     Mo   42  --   9.99517768E+01  4.05291401E+01  3.76429151E+01  1.38435595E+01
  11   11   11     Mo   42  --   1.00342522E+02  4.09420649E+01  5.02491016E+01  1.38510133E+01
  12   12   12     Mo   42  --   9.98196129E+01  8.53309965E+01 -6.66408519E-01  1.38415323E+01
  13   13   13     Mo   42  --   1.10338505E+02  4.20019177E+01 -3.42980552E-01  1.36545369E+01
  14   14   14     Mo   42  --   1.10323620E+02  4.33938486E+01 -3.31144017E+00  1.36569462E+01
  15   15   15     Mo   42  --   9.83122984E+01  8.67018483E+01  1.16102108E+00  1.37862254E+01
  16   16   16     Mo   42  --   9.80152073E+01  6.63506582E+01  9.42202034E-01  1.37444697E+01
  17   17   17     Mo   42  --   9.84565421E+01  4.05473149E+01  2.81597222E+00  1.37996433E+01
  18   18   18     Mo   42  --   1.16913097E+02  4.20591233E+01  1.80598687E+00  1.38436877E+01
  19   19   19     Mo   42  --   1.03152843E+02  5.88494811E+01  5.66116030E+00  1.39815307E+01
  20   20   20     Mo   42  --   1.00355216E+02  4.10974126E+01 -2.49918215E+00  1.38500032E+01
  21   21   21     Mo   42  --   1.00826265E+02  9.40610351E+01  7.27028164E+00  1.38580123E+01
  22   22   22     Mo   42  --   1.03671854E+02  4.39442474E+01 -2.20788975E+00  1.39966632E+01
  23   23   23     Mo   42  --   1.03511965E+02  4.35437477E+01 -5.22624521E+00  1.39871112E+01
  24   24   24     Mo   42  --   1.00335542E+02  1.22706584E+02  1.53732863E+01  1.38526673E+01
  25   25   25     Mo   42  --   1.00415311E+02  4.05363226E+01 -4.76141378E+00  1.38592028E+01
  26   26   26     Mo   42  --   1.00525770E+02  4.07943640E+01 -5.05657646E+00  1.38630884E+01
  27   27   27     Mo   42  --   1.00776555E+02  4.07186994E+01 -3.01055137E+00  1.38657963E+01
  28   28   28     Mo   42  --   1.00299674E+02  4.40045449E+01 -9.36492391E+00  1.38501138E+01
  29   29   29     Mo   42  --   1.00153427E+02  1.39282548E+02  6.27169197E+00  1.38542179E+01
  30   30   30     Mo   42  --   2.13889353E+02  4.54628726E+01 -2.90544867E-01  1.49556839E+01
  31   31   31     Ba   56  --   4.18809952E+02  5.55821877E+01 -3.42555958E-02  9.93723390E+00
  32   32   32     Ba   56  --   4.18632069E+02  7.32089863E+01 -2.84424366E+00  9.92169871E+00
  33   33   33     Ba   56  --   2.33377986E+02  5.52158090E+01  1.72251020E+00  9.06402025E+00
  34   34   34     Ba   56  --   2.40003279E+02  7.62834693E+01 -1.26782461E+00  9.15770260E+00
  35   35   35     Ba   56  --   4.25464843E+02  5.58453797E+01 -3.58706037E+00  9.95400871E+00
  36   36   36     Ba   56  --   4.25485510E+02  5.51547051E+02  2.06149978E+01  1.00065076E+01
  37   37   37     Re   75  --   1.25017747E+02  1.13213291E+02  2.92507124E+00  1.37383447E+01
  38   38   38     Re   75  --   1.20885802E+02  2.39648543E+02 -2.68860813E+01  1.37462505E+01
  39   39   39     Re   75  --   1.20564715E+02  5.53738886E+02 -9.20583370E+01  1.37369165E+01
  40   40   40     Re   75  --   1.20261786E+02  8.84271308E+01 -6.02559424E+00  1.37365956E+01
  41   41   41     Re   75  --   2.23856861E+02  1.11372772E+02 -1.19479045E+01  1.44580183E+01
  42   42   42     Re   75  --   1.25783022E+02  1.19989660E+02 -1.68104290E+00  1.37509812E+01
  43    --   --    ??   --  --   2.95718494E-01  1.86386534E-03 -1.51110085E-02  1.86518811E-03
  44    --   --    ??   --  --   5.89011025E+00  3.60363753E-02 -1.78045704E-01  3.60564174E-02
------------------------------------------------------------------------------------------------
  Sum                            6.19137696E+03  3.96002470E+03  3.56121105E-10  5.57999994E+02
```

critic2 took 4.7 s, reading the grids included, with 16 threads (AMD EPYC).

The error bar is the size of the change in each element's mean. It covers the settings, but neither the functional nor the choice of how to divide space.

| Element | First run (e) | Lighter settings (e) | ± |
| --- | --- | --- | --- |
| Ba | +0.324 | +0.326 | 0.002 |
| Re | -0.901 | -0.861 | 0.040 |
| Mo | +0.117 | +0.108 | 0.008 |

Hirshfeld's rule divides space otherwise. It shares the density at each point among the atoms in proportion to their free, neutral densities, and usually gives smaller charges. Here it was applied to the smooth valence density of the first run.

```
* Integrated atomic properties
# Integrable properties 1 to 4
# Id   cp   ncp   Name  Z   mult     Volume            Pop             Lap          electrons
  1    1    1      Mo   42  --   1.01138737E+02  4.10197060E+01  3.09347977E-01  1.38977433E+01
  2    2    2      Mo   42  --   1.17689939E+02  4.21986556E+01  3.78860633E-02  1.39321805E+01
  3    3    3      Mo   42  --   1.03909643E+02  4.37087926E+01  4.00416017E-02  1.40064796E+01
  4    4    4      Mo   42  --   1.02266215E+02  4.09876453E+01  1.91409635E-01  1.39443348E+01
  5    5    5      Mo   42  --   1.02233142E+02  7.40546470E+01  1.31115556E-01  1.39535858E+01
  6    6    6      Mo   42  --   1.02563089E+02  4.99615398E+01  1.10493166E-01  1.39445616E+01
  7    7    7      Mo   42  --   1.03635257E+02  4.22279491E+01  4.95529853E-02  1.39964519E+01
  8    8    8      Mo   42  --   1.03818158E+02  6.65128175E+01  6.17282041E-03  1.40010923E+01
  9    9    9      Mo   42  --   1.01882933E+02  5.76047684E+01  1.00275340E-01  1.39448532E+01
  10   10   10     Mo   42  --   1.01957299E+02  4.22425834E+01  1.42627448E-01  1.39415652E+01
  11   11   11     Mo   42  --   1.02306649E+02  4.78030890E+01  1.54075715E-01  1.39453263E+01
  12   12   12     Mo   42  --   1.02047146E+02  7.36679600E+01  8.50964325E-02  1.39482383E+01
  13   13   13     Mo   42  --   1.14882402E+02  6.13801877E+01  1.06348462E-01  1.38494891E+01
  14   14   14     Mo   42  --   1.14836756E+02  7.56965640E+01  9.09194580E-02  1.38497450E+01
  15   15   15     Mo   42  --   1.01602864E+02  7.21483352E+01  1.63717977E-01  1.39351518E+01
  16   16   16     Mo   42  --   1.01135611E+02  4.10194967E+01  3.09436835E-01  1.38975519E+01
  17   17   17     Mo   42  --   1.01813452E+02  1.01782379E+02  1.26414630E-01  1.39427420E+01
  18   18   18     Mo   42  --   1.17712079E+02  4.24882362E+01  3.68234263E-02  1.39320763E+01
  19   19   19     Mo   42  --   1.03475109E+02  1.28246046E+02 -5.35045452E-02  1.39961982E+01
  20   20   20     Mo   42  --   1.02265114E+02  4.08708069E+01  1.91950767E-01  1.39442882E+01
  21   21   21     Mo   42  --   1.02575436E+02  6.89313077E+01  8.55456313E-02  1.39445838E+01
  22   22   22     Mo   42  --   1.03870814E+02  6.31005803E+01  1.60480387E-02  1.40065089E+01
  23   23   23     Mo   42  --   1.03802695E+02  6.58561255E+01  8.23052836E-03  1.40007289E+01
  24   24   24     Mo   42  --   1.02286405E+02  5.87465871E+01  9.19587720E-02  1.39502772E+01
  25   25   25     Mo   42  --   1.02281880E+02  4.16432249E+01  1.40819816E-01  1.39514622E+01
  26   26   26     Mo   42  --   1.02497054E+02  4.08591628E+01  1.32143375E-01  1.39611483E+01
  27   27   27     Mo   42  --   1.02615831E+02  4.48890674E+01  1.55376233E-01  1.39552790E+01
  28   28   28     Mo   42  --   1.02199548E+02  6.14783555E+01  9.94421034E-02  1.39430845E+01
  29   29   29     Mo   42  --   1.02306505E+02  4.10989740E+01  1.41933033E-01  1.39605023E+01
  30   30   30     Mo   42  --   1.52890325E+02  6.01215386E+01 -6.00892372E-01  1.40606471E+01
  31   31   31     Ba   56  --   4.14915543E+02  5.65205933E+01  4.72683778E-02  9.95111318E+00
  32   32   32     Ba   56  --   4.31575839E+02  6.39885730E+01  8.93955417E-02  1.00015095E+01
  33   33   33     Ba   56  --   3.00917344E+02  6.01290394E+01  1.15164630E+00  9.96948888E+00
  34   34   34     Ba   56  --   3.05601613E+02  5.53744647E+01  8.59250641E-01  1.00264136E+01
  35   35   35     Ba   56  --   4.33213648E+02  5.53291279E+01  3.21991314E-03  1.00004520E+01
  36   36   36     Ba   56  --   4.09178410E+02  3.35985468E+02 -1.51521958E-01  9.94112916E+00
  37   37   37     Re   75  --   1.13916627E+02  3.39578226E+02 -8.05381024E-01  1.52575992E+01
  38   38   38     Re   75  --   1.10851870E+02  1.65454351E+02 -6.46140715E-01  1.52518058E+01
  39   39   39     Re   75  --   1.10710585E+02  7.60707244E+01 -5.47836943E-01  1.52510383E+01
  40   40   40     Re   75  --   1.10585136E+02  4.00222183E+02 -8.47427654E-01  1.52549952E+01
  41   41   41     Re   75  --   1.55177253E+02  7.61001889E+01 -1.03834129E+00  1.53028144E+01
  42   42   42     Re   75  --   1.14235005E+02  2.55598235E+02 -7.14937938E-01  1.52537619E+01
------------------------------------------------------------------------------------------------
  Sum                            6.19137696E+03  3.67269830E+03  1.56868872E-07  5.69999999E+02
```

critic2 took 14.6 s, reading the grids included, with 16 threads (AMD EPYC).

| Element | Valence | Mean N | Hirshfeld charge (e) | Bader charge (e) |
| --- | --- | --- | --- | --- |
| Ba | 10 | 9.982 | +0.018 | +0.324 |
| Re | 15 | 15.262 | -0.262 | -0.901 |
| Mo | 14 | 13.951 | +0.049 | +0.117 |

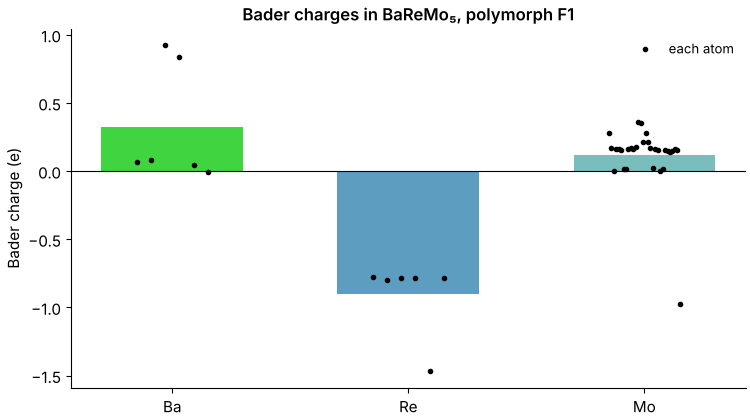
Ordering F1-345 (Pmm2). The Bader charge of each atom (dots) and each element's mean (bars).

Neighbours are pairs with no third atom in the sphere that they span, and within 1.2 times either atom's nearest distance, with each distance scaled by the two covalent radii. A contact with under a fifth of the density of the densest one between the same elements is left out, as is one whose line dips twice. Along each pair's straight line the density of all electrons was interpolated, and its least value found. That lies close to the bond critical point of an unbent bond. It is low where closed shells touch, and higher where electrons are shared. Its place divides the distance into two radii.

| Pair | Distance (Å) | In the cell | Least density (e/Å³) | First radius (Å) | Second radius (Å) |
| --- | --- | --- | --- | --- | --- |
| Re5–Mo13 | 2.546 | 2 | 0.586 | 1.30 | 1.25 |
| Re5–Mo14 | 2.548 | 2 | 0.584 | 1.30 | 1.25 |
| Re1–Mo2 | 2.660 | 2 | 0.487 | 1.36 | 1.30 |
| Re1–Mo18 | 2.660 | 2 | 0.487 | 1.36 | 1.30 |
| Re6–Mo14 | 2.672 | 2 | 0.479 | 1.36 | 1.31 |
| Re6–Mo13 | 2.674 | 2 | 0.478 | 1.36 | 1.31 |
| Re3–Mo12 | 2.692 | 2 | 0.442 | 1.37 | 1.32 |
| Re4–Mo20 | 2.693 | 2 | 0.440 | 1.37 | 1.32 |
| Re4–Mo4 | 2.693 | 2 | 0.440 | 1.37 | 1.32 |
| Re3–Mo24 | 2.697 | 2 | 0.436 | 1.38 | 1.32 |
| Re2–Mo6 | 2.704 | 2 | 0.432 | 1.38 | 1.32 |
| Re2–Mo21 | 2.707 | 2 | 0.429 | 1.38 | 1.33 |
| Re2–Mo10 | 2.718 | 2 | 0.417 | 1.39 | 1.33 |
| Re2–Mo25 | 2.719 | 2 | 0.417 | 1.39 | 1.33 |
| Re3–Mo9 | 2.723 | 2 | 0.413 | 1.39 | 1.33 |
| Re4–Mo1 | 2.728 | 2 | 0.409 | 1.39 | 1.34 |
| Re4–Mo16 | 2.728 | 2 | 0.409 | 1.39 | 1.34 |
| Re3–Mo28 | 2.731 | 2 | 0.406 | 1.39 | 1.34 |
| Re6–Mo11 | 2.759 | 2 | 0.381 | 1.41 | 1.35 |
| Re6–Mo27 | 2.760 | 1 | 0.380 | 1.41 | 1.35 |
| Re1–Mo1 | 2.761 | 2 | 0.380 | 1.41 | 1.35 |
| Re1–Mo16 | 2.761 | 2 | 0.380 | 1.41 | 1.35 |
| Re6–Mo27 | 2.761 | 1 | 0.380 | 1.41 | 1.35 |
| Re5–Mo15 | 2.916 | 1 | 0.331 | 1.55 | 1.37 |
| Re2–Mo26 | 3.124 | 4 | 0.268 | 1.66 | 1.47 |
| Re3–Mo29 | 3.124 | 4 | 0.269 | 1.66 | 1.47 |
| Re4–Mo5 | 3.125 | 4 | 0.267 | 1.66 | 1.47 |
| Re4–Mo17 | 3.126 | 1 | 0.266 | 1.66 | 1.47 |
| Re1–Mo17 | 3.127 | 4 | 0.266 | 1.69 | 1.44 |
| Re6–Mo15 | 3.127 | 4 | 0.264 | 1.66 | 1.47 |
| Re4–Mo19 | 3.135 | 1 | 0.265 | 1.69 | 1.44 |
| Re2–Mo9 | 3.138 | 1 | 0.265 | 1.66 | 1.47 |
| Re3–Mo10 | 3.147 | 1 | 0.265 | 1.70 | 1.45 |
| Re3–Mo11 | 3.147 | 1 | 0.264 | 1.67 | 1.48 |
| Re2–Mo7 | 3.163 | 1 | 0.257 | 1.71 | 1.45 |
| Re1–Mo5 | 3.187 | 1 | 0.252 | 1.72 | 1.47 |
| Re6–Mo28 | 3.193 | 1 | 0.252 | 1.72 | 1.47 |
| Mo2–Mo30 | 2.606 | 2 | 0.495 | 1.30 | 1.30 |
| Mo18–Mo30 | 2.606 | 1 | 0.495 | 1.30 | 1.30 |
| Mo18–Mo30 | 2.607 | 1 | 0.495 | 1.30 | 1.30 |
| Mo11–Mo15 | 2.676 | 2 | 0.421 | 1.34 | 1.34 |
| Mo15–Mo27 | 2.677 | 2 | 0.421 | 1.34 | 1.34 |
| Mo1–Mo17 | 2.684 | 2 | 0.411 | 1.34 | 1.34 |
| Mo16–Mo17 | 2.685 | 2 | 0.410 | 1.34 | 1.34 |
| Mo1–Mo5 | 2.688 | 2 | 0.409 | 1.34 | 1.34 |
| Mo16–Mo5 | 2.688 | 2 | 0.409 | 1.34 | 1.34 |
| Mo12–Mo29 | 2.691 | 2 | 0.405 | 1.35 | 1.35 |
| Mo27–Mo28 | 2.692 | 2 | 0.407 | 1.35 | 1.35 |
| Mo11–Mo28 | 2.693 | 2 | 0.403 | 1.35 | 1.35 |
| Mo3–Mo4 | 2.699 | 2 | 0.401 | 1.35 | 1.35 |
| Mo24–Mo29 | 2.699 | 2 | 0.398 | 1.35 | 1.35 |
| Mo7–Mo8 | 2.700 | 2 | 0.397 | 1.35 | 1.35 |
| Mo20–Mo3 | 2.700 | 2 | 0.400 | 1.35 | 1.35 |
| Mo23–Mo7 | 2.700 | 2 | 0.397 | 1.35 | 1.35 |
| Mo25–Mo9 | 2.700 | 2 | 0.397 | 1.35 | 1.35 |
| Mo10–Mo9 | 2.702 | 2 | 0.392 | 1.35 | 1.35 |
| Mo10–Mo26 | 2.702 | 2 | 0.395 | 1.35 | 1.35 |
| Mo19–Mo8 | 2.704 | 2 | 0.393 | 1.35 | 1.35 |
| Mo25–Mo26 | 2.704 | 2 | 0.394 | 1.35 | 1.35 |
| Mo19–Mo23 | 2.705 | 2 | 0.393 | 1.35 | 1.35 |
| Mo21–Mo22 | 2.708 | 2 | 0.394 | 1.35 | 1.35 |
| Mo22–Mo6 | 2.711 | 2 | 0.391 | 1.36 | 1.36 |
| Mo22–Mo23 | 2.719 | 2 | 0.380 | 1.36 | 1.36 |
| Mo22–Mo8 | 2.719 | 2 | 0.381 | 1.36 | 1.36 |
| Mo26–Mo6 | 2.719 | 2 | 0.381 | 1.36 | 1.36 |
| Mo21–Mo26 | 2.723 | 2 | 0.378 | 1.36 | 1.36 |
| Mo29–Mo9 | 2.723 | 2 | 0.377 | 1.36 | 1.36 |
| Mo19–Mo4 | 2.724 | 2 | 0.375 | 1.36 | 1.36 |
| Mo19–Mo20 | 2.725 | 2 | 0.374 | 1.36 | 1.36 |
| Mo10–Mo24 | 2.726 | 2 | 0.375 | 1.36 | 1.36 |
| Mo21–Mo7 | 2.726 | 2 | 0.373 | 1.36 | 1.36 |
| Mo24–Mo25 | 2.726 | 2 | 0.379 | 1.36 | 1.36 |
| Mo23–Mo3 | 2.729 | 2 | 0.373 | 1.36 | 1.36 |
| Mo3–Mo8 | 2.730 | 2 | 0.373 | 1.36 | 1.36 |
| Mo6–Mo7 | 2.730 | 2 | 0.371 | 1.36 | 1.36 |
| Mo12–Mo27 | 2.731 | 2 | 0.373 | 1.37 | 1.37 |
| Mo28–Mo29 | 2.731 | 2 | 0.371 | 1.37 | 1.37 |
| Mo20–Mo5 | 2.732 | 2 | 0.367 | 1.37 | 1.37 |
| Mo11–Mo12 | 2.733 | 2 | 0.367 | 1.37 | 1.37 |
| Mo4–Mo5 | 2.734 | 2 | 0.366 | 1.37 | 1.37 |
| Mo17–Mo2 | 2.735 | 2 | 0.361 | 1.37 | 1.37 |
| Mo17–Mo18 | 2.736 | 2 | 0.360 | 1.37 | 1.37 |
| Mo14–Mo15 | 2.756 | 2 | 0.345 | 1.38 | 1.38 |
| Mo13–Mo15 | 2.757 | 2 | 0.345 | 1.38 | 1.38 |
| Mo17–Mo30 | 2.997 | 1 | 0.293 | 1.47 | 1.53 |
| Mo12–Mo15 | 3.118 | 1 | 0.260 | 1.56 | 1.56 |
| Mo1–Mo16 | 3.124 | 4 | 0.251 | 1.56 | 1.56 |
| Mo10–Mo25 | 3.124 | 4 | 0.254 | 1.56 | 1.56 |
| Mo11–Mo27 | 3.124 | 4 | 0.254 | 1.56 | 1.56 |
| Mo18–Mo2 | 3.124 | 4 | 0.250 | 1.56 | 1.56 |
| Mo19–Mo3 | 3.124 | 4 | 0.256 | 1.56 | 1.56 |
| Mo20–Mo4 | 3.124 | 4 | 0.254 | 1.56 | 1.56 |
| Mo21–Mo6 | 3.124 | 4 | 0.253 | 1.56 | 1.56 |
| Mo22–Mo7 | 3.124 | 4 | 0.256 | 1.56 | 1.56 |
| Mo23–Mo8 | 3.124 | 4 | 0.256 | 1.56 | 1.56 |
| Mo24–Mo9 | 3.124 | 4 | 0.254 | 1.56 | 1.56 |
| Mo12–Mo28 | 3.125 | 4 | 0.253 | 1.56 | 1.56 |
| Mo12–Mo9 | 3.130 | 1 | 0.249 | 1.56 | 1.56 |
| Mo1–Mo2 | 3.139 | 1 | 0.245 | 1.54 | 1.60 |
| Mo16–Mo20 | 3.139 | 1 | 0.247 | 1.60 | 1.54 |
| Mo16–Mo18 | 3.139 | 1 | 0.245 | 1.54 | 1.60 |
| Mo1–Mo4 | 3.141 | 1 | 0.246 | 1.60 | 1.54 |
| Mo10–Mo6 | 3.142 | 1 | 0.247 | 1.57 | 1.57 |
| Mo27–Mo29 | 3.143 | 1 | 0.255 | 1.57 | 1.57 |
| Mo19–Mo22 | 3.145 | 1 | 0.255 | 1.57 | 1.57 |
| Mo25–Mo29 | 3.146 | 1 | 0.256 | 1.57 | 1.57 |
| Mo21–Mo25 | 3.150 | 1 | 0.243 | 1.57 | 1.57 |
| Mo21–Mo23 | 3.151 | 1 | 0.254 | 1.58 | 1.58 |
| Mo4–Mo8 | 3.154 | 1 | 0.255 | 1.58 | 1.58 |
| Mo24–Mo28 | 3.154 | 1 | 0.245 | 1.58 | 1.58 |
| Mo24–Mo26 | 3.154 | 1 | 0.253 | 1.58 | 1.58 |
| Mo3–Mo7 | 3.155 | 1 | 0.254 | 1.58 | 1.58 |
| Mo20–Mo23 | 3.155 | 1 | 0.255 | 1.58 | 1.58 |
| Mo11–Mo14 | 3.156 | 1 | 0.242 | 1.55 | 1.61 |
| Mo6–Mo8 | 3.157 | 1 | 0.253 | 1.58 | 1.58 |
| Mo22–Mo26 | 3.158 | 1 | 0.251 | 1.58 | 1.58 |
| Mo3–Mo5 | 3.161 | 1 | 0.252 | 1.58 | 1.58 |
| Mo13–Mo27 | 3.162 | 1 | 0.239 | 1.61 | 1.55 |
| Ba3–Re5 | 3.516 | 4 | 0.116 | 1.72 | 1.79 |
| Ba4–Mo30 | 3.484 | 4 | 0.105 | 1.74 | 1.74 |
| Ba3–Mo13 | 3.629 | 2 | 0.101 | 1.78 | 1.85 |
| Ba3–Mo14 | 3.631 | 2 | 0.101 | 1.78 | 1.85 |
| Ba4–Mo18 | 3.665 | 2 | 0.101 | 1.76 | 1.91 |
| Ba4–Mo2 | 3.666 | 2 | 0.101 | 1.76 | 1.91 |
| Ba3–Ba6 | 4.366 | 2 | 0.034 | 2.18 | 2.18 |
| Ba3–Ba6 | 4.367 | 2 | 0.034 | 2.18 | 2.18 |
| Ba1–Ba1 | 4.418 | 1 | 0.037 | 2.21 | 2.21 |
| Ba2–Ba2 | 4.418 | 1 | 0.035 | 2.21 | 2.21 |
| Ba3–Ba3 | 4.418 | 1 | 0.042 | 2.21 | 2.21 |
| Ba4–Ba4 | 4.418 | 1 | 0.047 | 2.21 | 2.21 |
| Ba5–Ba5 | 4.418 | 1 | 0.035 | 2.21 | 2.21 |
| Ba6–Ba6 | 4.418 | 1 | 0.039 | 2.21 | 2.21 |
| Ba1–Ba1 | 4.419 | 1 | 0.037 | 2.21 | 2.21 |
| Ba1–Ba4 | 4.419 | 4 | 0.035 | 2.21 | 2.21 |
| Ba2–Ba2 | 4.419 | 1 | 0.035 | 2.21 | 2.21 |
| Ba3–Ba3 | 4.419 | 1 | 0.042 | 2.21 | 2.21 |
| Ba4–Ba4 | 4.419 | 1 | 0.047 | 2.21 | 2.21 |
| Ba5–Ba5 | 4.419 | 1 | 0.035 | 2.21 | 2.21 |
| Ba6–Ba6 | 4.419 | 1 | 0.039 | 2.21 | 2.21 |
| Ba2–Ba6 | 4.508 | 4 | 0.038 | 2.25 | 2.25 |
| Ba1–Ba5 | 4.524 | 2 | 0.037 | 2.26 | 2.26 |
| Ba1–Ba5 | 4.525 | 2 | 0.037 | 2.26 | 2.26 |
| Ba2–Ba5 | 4.553 | 2 | 0.037 | 2.28 | 2.28 |
| Ba2–Ba5 | 4.554 | 2 | 0.037 | 2.28 | 2.28 |

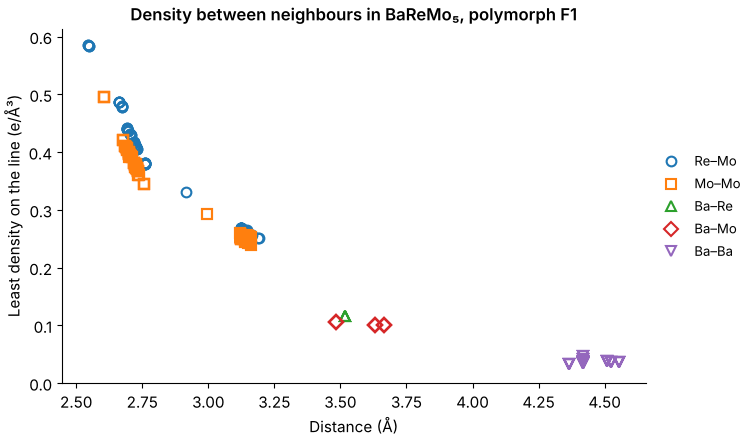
Ordering F1-345 (Pmm2). The least electron density on the straight line between each pair of neighbours, against their distance.

This is the density in e/Å³ along the densest contact of each pair of elements, against the share of the way from the first atom to the second.

| Share | Re–Mo, 2.55 Å | Mo–Mo, 2.61 Å | Ba–Re, 3.52 Å | Ba–Mo, 3.48 Å | Ba–Ba, 4.42 Å |
| --- | --- | --- | --- | --- | --- |
| 0.15 | 31.1 | 12 | 8.09 | 8.46 | 3.01 |
| 0.20 | 10.7 | 6.43 | 2.46 | 2.54 | 1.26 |
| 0.25 | 4.96 | 3.68 | 1.27 | 1.31 | 0.544 |
| 0.30 | 2.43 | 1.94 | 0.66 | 0.687 | 0.223 |
| 0.35 | 1.31 | 1.08 | 0.332 | 0.348 | 0.101 |
| 0.40 | 0.848 | 0.687 | 0.182 | 0.187 | 0.0616 |
| 0.45 | 0.652 | 0.534 | 0.126 | 0.122 | 0.0497 |
| 0.50 | 0.588 | 0.495 | 0.117 | 0.105 | 0.0472 |
| 0.55 | 0.618 | 0.535 | 0.137 | 0.115 | 0.0497 |
| 0.60 | 0.778 | 0.685 | 0.182 | 0.149 | 0.0616 |
| 0.65 | 1.2 | 1.06 | 0.275 | 0.233 | 0.101 |
| 0.70 | 2.13 | 1.91 | 0.504 | 0.454 | 0.223 |
| 0.75 | 3.94 | 3.63 | 1.17 | 1.1 | 0.544 |
| 0.80 | 6.7 | 6.35 | 3.28 | 2.85 | 1.26 |
| 0.85 | 13 | 12 | 9.54 | 6.37 | 3.01 |

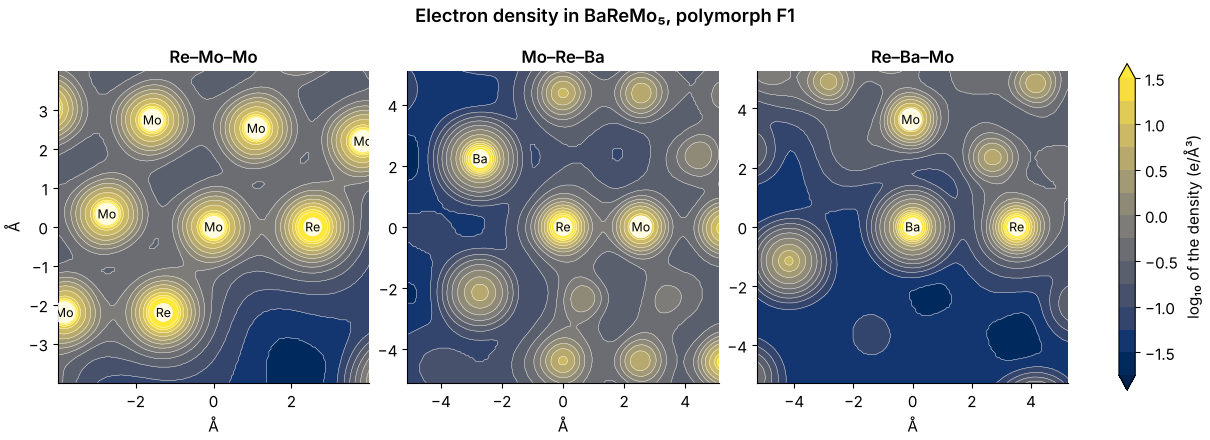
Ordering F1-345 (Pmm2). The density of all electrons in planes through Re–Mo–Mo, Mo–Re–Ba and Re–Ba–Mo, with contours a quarter of a decade apart. Atoms within 0.35 Å of a plane are labelled.

The electron localisation function, ELF, is near 1 where electrons pair, 0.5 in a uniform gas, and near 0 between closed shells. It was found from the smooth valence orbitals on a grid of 28×28×288 points, so it is only qualitative near a nucleus, and means nothing inside the cores. These are its values along the same lines.

| Share | Re–Mo | Mo–Mo | Ba–Re | Ba–Mo | Ba–Ba |
| --- | --- | --- | --- | --- | --- |
| 0.25 | 0.71 | 0.78 | 0.88 | 0.89 | 0.77 |
| 0.30 | 0.55 | 0.64 | 0.79 | 0.80 | 0.43 |
| 0.35 | 0.41 | 0.45 | 0.51 | 0.55 | 0.13 |
| 0.40 | 0.37 | 0.35 | 0.20 | 0.22 | 0.07 |
| 0.45 | 0.38 | 0.34 | 0.10 | 0.10 | 0.10 |
| 0.50 | 0.39 | 0.35 | 0.13 | 0.09 | 0.13 |
| 0.55 | 0.36 | 0.33 | 0.20 | 0.12 | 0.10 |
| 0.60 | 0.35 | 0.33 | 0.20 | 0.11 | 0.07 |
| 0.65 | 0.46 | 0.42 | 0.18 | 0.12 | 0.13 |
| 0.70 | 0.65 | 0.61 | 0.22 | 0.21 | 0.43 |
| 0.75 | 0.78 | 0.75 | 0.37 | 0.47 | 0.77 |

| Pair | Mean ELF where the density is least |
| --- | --- |
| Re–Mo | 0.35 |
| Mo–Mo | 0.32 |
| Ba–Re | 0.12 |
| Ba–Mo | 0.11 |
| Ba–Ba | 0.12 |

Its maxima above 0.6 that lie over 0.45 Å from every nucleus mark bonding pairs, lone pairs, or the closed outer shell of an anion or a cation. One this close to a heavy atom can lie inside its core. In a void with almost no density the function is unreliable. This is the highest beside each site.

| Nearest site | ELF | Fractional position | Distance (Å) | Next nearest | Its distance (Å) |
| --- | --- | --- | --- | --- | --- |
| Ba6 | 0.91 | 0.500 0.500 0.198 | 0.82 | Ba2 | 3.96 |
| Ba1 | 0.91 | 0.000 0.000 0.024 | 0.86 | Ba5 | 3.95 |
| Ba3 | 0.90 | 0.107 0.107 0.271 | 0.80 | Re5 | 3.20 |
| Ba2 | 0.90 | 0.000 0.000 0.128 | 0.83 | Ba5 | 3.99 |
| Ba5 | 0.90 | 0.607 0.643 0.073 | 0.80 | Ba1 | 3.92 |
| Ba4 | 0.90 | 0.464 0.536 0.924 | 0.78 | Mo18 | 2.99 |
| Mo13 | 0.84 | 0.500 0.107 0.347 | 0.55 | Mo15 | 2.22 |
| Mo14 | 0.84 | 0.893 0.500 0.347 | 0.54 | Mo15 | 2.22 |
| Mo2 | 0.84 | 0.893 0.500 0.882 | 0.52 | Re1 | 2.43 |
| Mo18 | 0.84 | 0.500 0.893 0.882 | 0.52 | Re1 | 2.43 |
| Mo11 | 0.83 | 0.000 0.607 0.403 | 0.55 | Re6 | 2.21 |
| Mo15 | 0.83 | 0.500 0.607 0.372 | 0.53 | Mo13 | 2.24 |
| Mo28 | 0.83 | 0.893 0.000 0.448 | 0.56 | Mo29 | 2.17 |
| Mo27 | 0.83 | 0.393 0.000 0.403 | 0.55 | Re6 | 2.22 |
| Mo12 | 0.83 | 0.393 0.500 0.438 | 0.54 | Mo11 | 2.20 |
| Mo5 | 0.83 | 0.607 0.500 0.771 | 0.58 | Mo4 | 2.15 |
| Mo9 | 0.83 | 0.500 0.393 0.503 | 0.55 | Mo29 | 2.17 |
| Mo29 | 0.83 | 0.393 0.000 0.469 | 0.57 | Mo28 | 2.16 |
| Mo20 | 0.83 | 0.500 0.107 0.750 | 0.56 | Mo5 | 2.18 |
| Mo4 | 0.83 | 0.893 0.500 0.750 | 0.56 | Mo5 | 2.18 |
| Mo6 | 0.83 | 0.107 0.500 0.615 | 0.53 | Mo7 | 2.21 |
| Mo17 | 0.83 | 0.893 0.000 0.847 | 0.51 | Mo18 | 2.24 |
| Mo10 | 0.83 | 0.893 0.500 0.549 | 0.55 | Re2 | 2.17 |
| Mo26 | 0.83 | 0.000 0.107 0.569 | 0.56 | Mo10 | 2.15 |
| Mo21 | 0.83 | 0.500 0.893 0.615 | 0.53 | Mo7 | 2.21 |
| Mo1 | 0.83 | 0.107 0.500 0.816 | 0.54 | Re1 | 2.23 |
| Mo16 | 0.83 | 0.500 0.107 0.816 | 0.54 | Re1 | 2.23 |
| Mo24 | 0.83 | 0.000 0.107 0.514 | 0.54 | Mo10 | 2.20 |
| Mo7 | 0.82 | 0.500 0.607 0.649 | 0.55 | Mo23 | 2.16 |
| Mo3 | 0.82 | 0.393 0.500 0.705 | 0.55 | Mo8 | 2.19 |
| Mo25 | 0.82 | 0.500 0.107 0.549 | 0.55 | Re2 | 2.17 |
| Mo19 | 0.82 | 0.893 0.000 0.715 | 0.54 | Mo20 | 2.19 |
| Mo22 | 0.82 | 0.893 0.000 0.649 | 0.56 | Mo23 | 2.16 |
| Mo30 | 0.82 | 0.000 0.893 0.913 | 0.56 | Mo2 | 2.42 |
| Mo23 | 0.82 | 0.393 0.000 0.670 | 0.56 | Mo22 | 2.16 |
| Mo8 | 0.82 | 0.000 0.607 0.670 | 0.56 | Mo22 | 2.16 |
| Re5 | 0.74 | 0.500 0.500 0.271 | 2.05 | Ba6 | 2.61 |

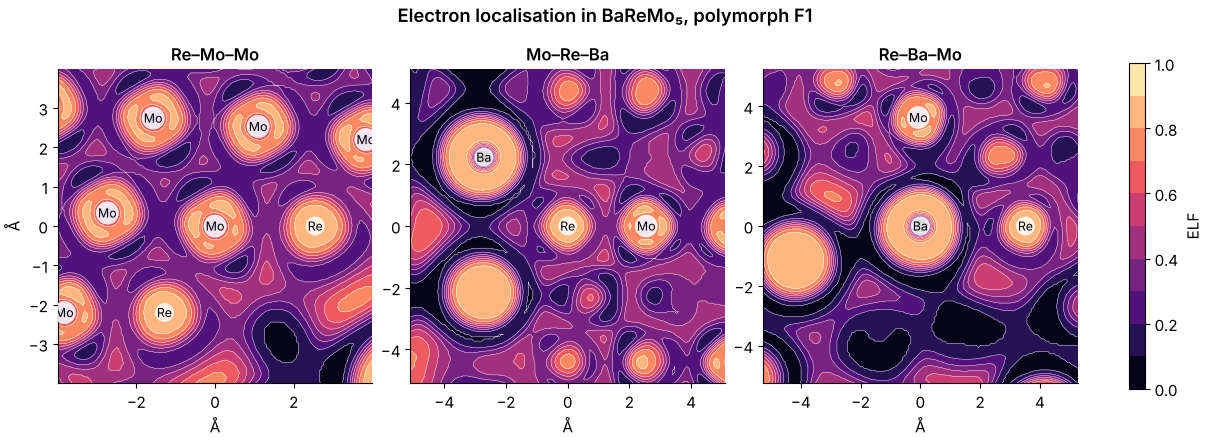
Ordering F1-345 (Pmm2). The electron localisation function of the valence electrons in planes through Re–Mo–Mo, Mo–Re–Ba and Re–Ba–Mo. Atoms within 0.35 Å of a plane are labelled, and values inside their cores mean nothing. Any specks or ragged edges where the density is low are numerical noise.

VASP averages an electron's electrostatic energy in the smooth density over a small sphere round each nucleus. Between atoms of one element, a lower energy tends to bind the core electrons more tightly. It isn't a core level, which also feels exchange and correlation, and the true shape of the atom's own shells inside its sphere. So calculated core levels can split by more or less. These are VASP's values in eV, with the atoms in order of atomic number.

```
 average (electrostatic) potential at core
       1-104.4899       2-104.2648       3-104.2442       4-104.3942       5-104.3830
       6-104.3757       7-104.2369       8-104.2529       9-104.3504      10-104.3845
      11-104.3666      12-104.3882      13-104.3361      14-104.3377      15-104.3468
      16-104.4920      17-104.3764      18-104.2646      19-104.2292      20-104.3945
      21-104.3766      22-104.2398      23-104.2561      24-104.3850      25-104.3919
      26-104.3406      27-104.3734      28-104.3966      29-104.3560      30-103.7842
      31 -85.4431      32 -85.3694      33 -84.1002      34 -84.2215      35 -85.3821
      36 -85.4558      37 -95.9956      38 -96.0722      39 -96.0930      40 -96.0972
      41 -95.3623      42 -95.9877
```

| Site | Energy at the core (eV) | Below the element's mean (eV) | Madelung potential of the Bader charges (V) |
| --- | --- | --- | --- |
| Ba1 | -85.443 | +0.45 | +9.31 |
| Ba2 | -85.369 | +0.37 | +9.34 |
| Ba3 | -84.100 | -0.90 | -5.65 |
| Ba4 | -84.222 | -0.77 | -1.95 |
| Ba5 | -85.382 | +0.39 | +10.42 |
| Ba6 | -85.456 | +0.46 | +7.28 |
| Re1 | -95.996 | +0.06 | +0.11 |
| Re2 | -96.072 | +0.14 | +1.06 |
| Re3 | -96.093 | +0.16 | +1.05 |
| Re4 | -96.097 | +0.16 | +0.61 |
| Re5 | -95.362 | -0.57 | +7.21 |
| Re6 | -95.988 | +0.05 | +0.38 |
| Mo1 | -104.490 | +0.16 | -8.93 |
| Mo2 | -104.265 | -0.06 | -7.29 |
| Mo3 | -104.244 | -0.08 | -2.98 |
| Mo4 | -104.394 | +0.07 | -6.01 |
| Mo5 | -104.383 | +0.06 | -6.74 |
| Mo6 | -104.376 | +0.05 | -5.85 |
| Mo7 | -104.237 | -0.09 | -3.31 |
| Mo8 | -104.253 | -0.07 | -2.89 |
| Mo9 | -104.350 | +0.02 | -6.29 |
| Mo10 | -104.385 | +0.06 | -6.39 |
| Mo11 | -104.367 | +0.04 | -6.42 |
| Mo12 | -104.388 | +0.06 | -6.16 |
| Mo13 | -104.336 | +0.01 | -10.49 |
| Mo14 | -104.338 | +0.01 | -10.47 |
| Mo15 | -104.347 | +0.02 | -7.71 |
| Mo16 | -104.492 | +0.17 | -8.93 |
| Mo17 | -104.376 | +0.05 | -7.95 |
| Mo18 | -104.265 | -0.06 | -7.29 |
| Mo19 | -104.229 | -0.10 | -3.39 |
| Mo20 | -104.394 | +0.07 | -6.01 |
| Mo21 | -104.377 | +0.05 | -5.83 |
| Mo22 | -104.240 | -0.09 | -2.95 |
| Mo23 | -104.256 | -0.07 | -2.90 |
| Mo24 | -104.385 | +0.06 | -6.02 |
| Mo25 | -104.392 | +0.06 | -5.98 |
| Mo26 | -104.341 | +0.01 | -5.96 |
| Mo27 | -104.373 | +0.05 | -6.01 |
| Mo28 | -104.397 | +0.07 | -6.27 |
| Mo29 | -104.356 | +0.03 | -5.98 |
| Mo30 | -103.784 | -0.54 | +6.03 |

The Madelung potentials are Ewald sums over point charges at the other nuclei. A higher one binds electrons more tightly, but it leaves out the atom's own charge and the shapes of its neighbours, so it need not follow small shifts. Their energy, E = ½ Σ qV, is -0.68 eV per atom with the Bader charges.

### Ordering F1-1470 (Pmm2)

The cell has 42 atoms, and these vectors in Å, which fix the axes x, y and z and all fractional coordinates: a₁ = (4.4293, 0.0000, 0.0000); a₂ = (0.0000, 4.4283, 0.0000); a₃ = (0.0000, 0.0000, 46.4269). The density is that of r²SCAN+rVV10 in VASP at 600 eV, on an 8×8×1 mesh of k-points, and is tabulated on a grid of 64×64×720 points.

```
       N       E                     dE             d eps       ncg     rms          rms(c)
DAV:   1    -0.177822123660E+04   -0.17782E+04   -0.10425E+03 28232   0.111E+02    0.677E+02
DAV:   2    -0.185453667955E+04   -0.76315E+02   -0.96421E+03 28560   0.113E+02    0.449E+02
DAV:   3    -0.121602792592E+04    0.63851E+03   -0.29701E+03 29384   0.130E+02    0.915E+01
DAV:   4    -0.156880588484E+04   -0.35278E+03   -0.35915E+03 29008   0.137E+02    0.167E+02
DAV:   5    -0.123010282894E+04    0.33870E+03   -0.81799E+02 30472   0.872E+01    0.155E+02
DAV:   6    -0.128206490687E+04   -0.51962E+02   -0.52157E+02 30112   0.479E+01    0.182E+02
DAV:   7    -0.129578028970E+04   -0.13715E+02   -0.16125E+02 27112   0.390E+01    0.156E+02
DAV:   8    -0.129257451970E+04    0.32058E+01   -0.47360E+01 28576   0.170E+01    0.152E+02
DAV:   9    -0.128803838593E+04    0.45361E+01   -0.20779E+01 26320   0.134E+01    0.136E+02
DAV:  10    -0.128958564038E+04   -0.15473E+01   -0.70090E+00 28768   0.627E+00    0.141E+02
DAV:  11    -0.128914373015E+04    0.44191E+00   -0.37106E+00 26728   0.435E+00    0.139E+02
DAV:  12    -0.129111411732E+04   -0.19704E+01   -0.33606E+00 26328   0.597E+00    0.143E+02
DAV:  13    -0.128899033577E+04    0.21238E+01   -0.40780E+00 25952   0.824E+00    0.148E+02
DAV:  14    -0.129287726230E+04   -0.38869E+01   -0.80574E+00 23824   0.889E+00    0.158E+02
DAV:  15    -0.129115307394E+04    0.17242E+01   -0.11766E+01 25808   0.123E+01    0.153E+02
DAV:  16    -0.129749467679E+04   -0.63416E+01   -0.11417E+01 27816   0.101E+01    0.159E+02
DAV:  17    -0.129389498726E+04    0.35997E+01   -0.11409E+01 27888   0.835E+00    0.135E+02
DAV:  18    -0.129682496330E+04   -0.29300E+01   -0.58217E+00 28944   0.607E+00    0.124E+02
DAV:  19    -0.129668595383E+04    0.13901E+00   -0.15285E+00 26232   0.361E+00    0.117E+02
DAV:  20    -0.129694621543E+04   -0.26026E+00   -0.44642E-01 29728   0.146E+00    0.117E+02
DAV:  21    -0.129741532981E+04   -0.46911E+00   -0.26921E-01 29352   0.991E-01    0.116E+02
DAV:  22    -0.129535459788E+04    0.20607E+01   -0.19204E+00 24256   0.291E+00    0.105E+02
DAV:  23    -0.129396149864E+04    0.13931E+01   -0.69372E-01 25248   0.265E+00    0.101E+02
DAV:  24    -0.129254611418E+04    0.14154E+01   -0.94042E-01 25952   0.229E+00    0.983E+01
DAV:  25    -0.129001173379E+04    0.25344E+01   -0.98665E-01 26224   0.302E+00    0.913E+01
DAV:  26    -0.128839438991E+04    0.16173E+01   -0.95145E-01 28408   0.252E+00    0.863E+01
DAV:  27    -0.128824176071E+04    0.15263E+00   -0.18370E-01 27232   0.139E+00    0.865E+01
DAV:  28    -0.128835214151E+04   -0.11038E+00   -0.37234E-02 29624   0.507E-01    0.870E+01
DAV:  29    -0.128793707449E+04    0.41507E+00   -0.83902E-02 26536   0.842E-01    0.844E+01
DAV:  30    -0.128777566974E+04    0.16140E+00   -0.27752E-02 26720   0.562E-01    0.839E+01
DAV:  31    -0.128764290399E+04    0.13277E+00   -0.13222E-02 27632   0.314E-01    0.828E+01
DAV:  32    -0.128455455702E+04    0.30883E+01   -0.19568E+00 23288   0.402E+00    0.597E+01
DAV:  33    -0.128432677936E+04    0.22778E+00   -0.52006E-01 30200   0.191E+00    0.574E+01
DAV:  34    -0.128441647023E+04   -0.89691E-01   -0.77485E-02 27168   0.100E+00    0.573E+01
DAV:  35    -0.128401816007E+04    0.39831E+00   -0.10337E-01 23648   0.911E-01    0.545E+01
DAV:  36    -0.128390217001E+04    0.11599E+00   -0.15851E-01 26640   0.103E+00    0.532E+01
DAV:  37    -0.128348830330E+04    0.41387E+00   -0.45914E-01 22960   0.176E+00    0.477E+01
DAV:  38    -0.128312668338E+04    0.36162E+00   -0.65530E-01 25696   0.235E+00    0.411E+01
DAV:  39    -0.128310500037E+04    0.21683E-01   -0.14595E-01 28920   0.105E+00    0.389E+01
DAV:  40    -0.128303133749E+04    0.73663E-01   -0.68902E-02 25816   0.765E-01    0.372E+01
DAV:  41    -0.128300565995E+04    0.25678E-01   -0.77909E-02 26472   0.694E-01    0.360E+01
DAV:  42    -0.128280262763E+04    0.20303E+00   -0.17708E-01 23672   0.114E+00    0.325E+01
DAV:  43    -0.128262329377E+04    0.17933E+00   -0.15829E-01 27672   0.104E+00    0.279E+01
DAV:  44    -0.128252851147E+04    0.94782E-01   -0.15405E-01 24352   0.125E+00    0.218E+01
DAV:  45    -0.128246323796E+04    0.65274E-01   -0.97850E-02 29656   0.859E-01    0.190E+01
DAV:  46    -0.128244286629E+04    0.20372E-01   -0.17983E-02 30792   0.421E-01    0.181E+01
DAV:  47    -0.128222621035E+04    0.21666E+00   -0.42357E-01 23912   0.219E+00    0.682E+00
DAV:  48    -0.128226509958E+04   -0.38889E-01   -0.13951E-01 27976   0.118E+00    0.446E+00
DAV:  49    -0.128226476569E+04    0.33389E-03   -0.26506E-02 27292   0.511E-01    0.434E+00
DAV:  50    -0.128226470292E+04    0.62767E-04   -0.62789E-03 28208   0.225E-01    0.434E+00
DAV:  51    -0.128226471476E+04   -0.11846E-04   -0.16405E-03 19308   0.101E-01    0.435E+00
DAV:  52    -0.128219940691E+04    0.65308E-01   -0.22058E-01 23208   0.189E+00    0.438E+00
DAV:  53    -0.128220968337E+04   -0.10276E-01   -0.40957E-02 28860   0.710E-01    0.477E+00
DAV:  54    -0.128220982843E+04   -0.14506E-03   -0.89058E-03 29000   0.351E-01    0.488E+00
DAV:  55    -0.128220472386E+04    0.51046E-02   -0.32733E-02 23980   0.581E-01    0.546E+00
DAV:  56    -0.128220193027E+04    0.27936E-02   -0.34324E-02 28848   0.617E-01    0.539E+00
DAV:  57    -0.128219408294E+04    0.78473E-02   -0.23020E-02 26216   0.643E-01    0.453E+00
DAV:  58    -0.128219410948E+04   -0.26535E-04   -0.19961E-02 27432   0.379E-01    0.309E+00
DAV:  59    -0.128218977336E+04    0.43361E-02   -0.10611E-02 26016   0.360E-01    0.215E+00
DAV:  60    -0.128218662807E+04    0.31453E-02   -0.61254E-03 27176   0.274E-01    0.168E+00
DAV:  61    -0.128218465717E+04    0.19709E-02   -0.43785E-03 28184   0.235E-01    0.133E+00
DAV:  62    -0.128218291701E+04    0.17402E-02   -0.48898E-03 28392   0.274E-01    0.109E+00
DAV:  63    -0.128218284026E+04    0.76755E-04   -0.19199E-03 26584   0.191E-01    0.798E-01
DAV:  64    -0.128218265940E+04    0.18086E-03   -0.71550E-04 29472   0.859E-02    0.685E-01
DAV:  65    -0.128218267538E+04   -0.15984E-04   -0.61337E-04 26936   0.822E-02    0.616E-01
DAV:  66    -0.128218263399E+04    0.41390E-04   -0.24069E-04 23544   0.585E-02    0.465E-01
DAV:  67    -0.128218266553E+04   -0.31545E-04   -0.31223E-04 25872   0.729E-02    0.338E-01
DAV:  68    -0.128218253393E+04    0.13160E-03   -0.21683E-04 20968   0.661E-02    0.176E-01
DAV:  69    -0.128218252255E+04    0.11381E-04   -0.13690E-04 22256   0.463E-02    0.117E-01
DAV:  70    -0.128218252322E+04   -0.67070E-06   -0.29804E-05 13248   0.256E-02
   1 F= -.12821825E+04 E0= -.12820984E+04  d E =-.168292E+00
```

This is critic2's table, with the atoms in order of atomic number. Volumes are in bohr³, each of 0.14818 Å³. The last column has the valence electrons in each basin, and the columns cp, ncp and mult, which label the sites, aren't used. Nor are Pop and Lap, the sums of the whole density and its Laplacian, which the cusps spoil.

```
* Integrated atomic properties
# Integrable properties 1 to 4
# Id   cp   ncp   Name  Z   mult     Volume            Pop             Lap          electrons
  1    1    1      Mo   42  --   1.01056467E+02  4.11779813E+01 -4.73590969E-01  1.38687773E+01
  2    2    2      Mo   42  --   1.16567788E+02  4.25637927E+01  3.96038883E-01  1.38379278E+01
  3    3    3      Mo   42  --   1.00703329E+02  1.58969459E+02 -4.67328175E+00  1.38547235E+01
  4    4    4      Mo   42  --   1.03300429E+02  1.27518977E+02 -9.30036939E+00  1.39689650E+01
  5    5    5      Mo   42  --   1.03280932E+02  1.47987886E+02 -1.92982072E+00  1.39710451E+01
  6    6    6      Mo   42  --   9.99451987E+01  4.10973935E+01  2.21599864E+00  1.38389099E+01
  7    7    7      Mo   42  --   9.71204467E+01  4.33004195E+01  4.27156209E+00  1.37042003E+01
  8    8    8      Mo   42  --   1.04135114E+02  5.23735419E+01  9.50327628E+00  1.39913010E+01
  9    9    9      Mo   42  --   1.04116162E+02  1.16098159E+02 -2.61195870E+00  1.39982565E+01
  10   10   10     Mo   42  --   1.00296636E+02  4.19038178E+01 -1.02320524E-01  1.38388575E+01
  11   11   11     Mo   42  --   1.03799329E+02  4.57317247E+01  6.16777658E+00  1.39751099E+01
  12   12   12     Mo   42  --   1.03332113E+02  1.62599491E+02  1.82567834E+00  1.39738138E+01
  13   13   13     Mo   42  --   1.04331060E+02  1.14428080E+02 -2.25634561E+00  1.39949594E+01
  14   14   14     Mo   42  --   9.77926748E+01  7.41839441E+01 -1.16310952E+01  1.37524495E+01
  15   15   15     Mo   42  --   1.01076646E+02  4.16765334E+01 -4.11424899E-01  1.38680633E+01
  16   16   16     Mo   42  --   9.94333141E+01  4.46707764E+01 -3.53571039E+00  1.38130679E+01
  17   17   17     Mo   42  --   1.16543318E+02  4.32188789E+01 -3.03679603E-01  1.38378016E+01
  18   18   18     Mo   42  --   1.00280713E+02  4.73991201E+01  6.26296821E+00  1.38381873E+01
  19   19   19     Mo   42  --   1.03749770E+02  9.69777322E+01 -2.30155486E+00  1.39850545E+01
  20   20   20     Mo   42  --   1.03242322E+02  1.25705037E+02 -2.93731864E+00  1.39781248E+01
  21   21   21     Mo   42  --   9.70805422E+01  4.62502556E+01  2.27984537E+00  1.37046645E+01
  22   22   22     Mo   42  --   9.98722634E+01  4.82222872E+01  1.77372661E+00  1.38385640E+01
  23   23   23     Mo   42  --   1.04303616E+02  5.50383575E+01  1.82897982E+01  1.39936958E+01
  24   24   24     Mo   42  --   1.03610117E+02  5.39414377E+01  1.09437843E+01  1.39799513E+01
  25   25   25     Mo   42  --   1.00593680E+02  8.12748392E+01 -7.19288522E+00  1.38532732E+01
  26   26   26     Mo   42  --   1.03820600E+02  4.91952668E+01  8.40970395E+00  1.39761551E+01
  27   27   27     Mo   42  --   1.04262066E+02  1.79585852E+02 -3.41534212E+01  1.39908379E+01
  28   28   28     Mo   42  --   1.04287681E+02  1.81535784E+02 -1.57987528E+01  1.39948877E+01
  29   29   29     Mo   42  --   2.15324072E+02  4.37903014E+01  9.31532662E-01  1.49756329E+01
  30   30   30     Mo   42  --   1.00273437E+02  1.04017330E+02  1.88384498E+01  1.37093592E+01
  31   31   31     Ba   56  --   4.23039497E+02  8.58515916E+01 -7.56204480E-01  9.94392716E+00
  32   32   32     Ba   56  --   4.14387886E+02  5.89895617E+01  1.92676611E-01  9.90377856E+00
  33   33   33     Ba   56  --   2.17619841E+02  5.58334917E+01  1.59846240E+00  9.05012678E+00
  34   34   34     Ba   56  --   2.40809377E+02  5.48997483E+01  7.99601800E-01  9.16193407E+00
  35   35   35     Ba   56  --   4.26565046E+02  9.84542668E+01 -1.23037881E+00  9.93900622E+00
  36   36   36     Ba   56  --   3.98128258E+02  5.57227937E+01  1.81051686E+00  9.98250350E+00
  37   37   37     Re   75  --   1.26712691E+02  7.75802556E+01  2.88133595E+00  1.57788151E+01
  38   38   38     Re   75  --   1.22357415E+02  8.65489207E+01  8.93448942E+00  1.57989709E+01
  39   39   39     Re   75  --   1.26900322E+02  1.00607682E+02 -3.72045895E+00  1.53316251E+01
  40   40   40     Re   75  --   1.26918233E+02  1.10344109E+02 -4.00156485E+00  1.53315267E+01
  41   41   41     Re   75  --   1.22415885E+02  7.67300372E+01  9.81407521E-01  1.57972833E+01
  42   42   42     Re   75  --   1.95290904E+02  7.68091037E+01 -2.85724332E-01  1.60344759E+01
  43    --   --    ??   --  --   5.64681395E+00  3.42968692E-02  9.79639394E-01  3.43259473E-02
  44    --   --    ??   --  --   8.73183862E-01  5.07616753E-03 -6.80408011E-01  5.08221550E-03
------------------------------------------------------------------------------------------------
  Sum                            6.14519719E+03  3.39084539E+03 -3.44716478E-11  5.69999999E+02
```

critic2 took 8.3 s, reading the grids included, with 16 threads (AMD EPYC).

The basins hold 570.000 of the cell's 570 valence electrons, and fill 910.62 of its 910.62 Å³. An atom's charge is the valence count that the calculation gives it, less the electrons N in its basin. Its radius is that of a sphere of the basin's volume.

| Site | Atoms | Fractional position | Valence | N | Charge (e) | Volume (Å³) | Radius (Å) |
| --- | --- | --- | --- | --- | --- | --- | --- |
| Ba1 | 1 | 0.000 0.500 0.990 | 10 | 9.944 | +0.056 | 62.69 | 2.46 |
| Ba2 | 1 | 0.000 0.500 0.848 | 10 | 9.904 | +0.096 | 61.41 | 2.45 |
| Ba3 | 1 | 0.000 0.500 0.721 | 10 | 9.050 | +0.950 | 32.25 | 1.97 |
| Ba4 | 1 | 0.500 0.000 0.058 | 10 | 9.162 | +0.838 | 35.68 | 2.04 |
| Ba5 | 1 | 0.500 0.000 0.920 | 10 | 9.939 | +0.061 | 63.21 | 2.47 |
| Ba6 | 1 | 0.500 0.000 0.780 | 10 | 9.982 | +0.018 | 59.00 | 2.41 |
| Re1 | 1 | 0.500 0.000 0.152 | 15 | 15.779 | -0.779 | 18.78 | 1.65 |
| Re2 | 1 | 0.500 0.500 0.323 | 15 | 15.799 | -0.799 | 18.13 | 1.63 |
| Re3 | 1 | 0.000 0.000 0.662 | 15 | 15.332 | -0.332 | 18.80 | 1.65 |
| Re4 | 1 | 0.500 0.500 0.662 | 15 | 15.332 | -0.332 | 18.81 | 1.65 |
| Re5 | 1 | 0.000 0.000 0.391 | 15 | 15.797 | -0.797 | 18.14 | 1.63 |
| Re6 | 1 | 0.500 0.000 0.688 | 15 | 16.035 | -1.035 | 28.94 | 1.90 |
| Mo1 | 1 | 0.500 0.500 0.188 | 14 | 13.869 | +0.131 | 14.97 | 1.53 |
| Mo2 | 1 | 0.500 0.500 0.120 | 14 | 13.838 | +0.162 | 17.27 | 1.60 |
| Mo3 | 1 | 0.500 0.000 0.289 | 14 | 13.855 | +0.145 | 14.92 | 1.53 |
| Mo4 | 1 | 0.500 0.500 0.256 | 14 | 13.969 | +0.031 | 15.31 | 1.54 |
| Mo5 | 1 | 0.500 0.000 0.221 | 14 | 13.971 | +0.029 | 15.30 | 1.54 |
| Mo6 | 1 | 0.500 0.500 0.391 | 14 | 13.839 | +0.161 | 14.81 | 1.52 |
| Mo7 | 1 | 0.500 0.000 0.357 | 14 | 13.704 | +0.296 | 14.39 | 1.51 |
| Mo8 | 1 | 0.500 0.000 0.492 | 14 | 13.991 | +0.009 | 15.43 | 1.54 |
| Mo9 | 1 | 0.500 0.500 0.458 | 14 | 13.998 | +0.002 | 15.43 | 1.54 |
| Mo10 | 1 | 0.500 0.000 0.424 | 14 | 13.839 | +0.161 | 14.86 | 1.53 |
| Mo11 | 1 | 0.500 0.500 0.594 | 14 | 13.975 | +0.025 | 15.38 | 1.54 |
| Mo12 | 1 | 0.500 0.000 0.560 | 14 | 13.974 | +0.026 | 15.31 | 1.54 |
| Mo13 | 1 | 0.500 0.500 0.526 | 14 | 13.995 | +0.005 | 15.46 | 1.55 |
| Mo14 | 1 | 0.500 0.000 0.627 | 14 | 13.752 | +0.248 | 14.49 | 1.51 |
| Mo15 | 1 | 0.000 0.000 0.188 | 14 | 13.868 | +0.132 | 14.98 | 1.53 |
| Mo16 | 1 | 0.000 0.500 0.155 | 14 | 13.813 | +0.187 | 14.73 | 1.52 |
| Mo17 | 1 | 0.000 0.000 0.120 | 14 | 13.838 | +0.162 | 17.27 | 1.60 |
| Mo18 | 1 | 0.000 0.500 0.290 | 14 | 13.838 | +0.162 | 14.86 | 1.53 |
| Mo19 | 1 | 0.000 0.000 0.256 | 14 | 13.985 | +0.015 | 15.37 | 1.54 |
| Mo20 | 1 | 0.000 0.500 0.222 | 14 | 13.978 | +0.022 | 15.30 | 1.54 |
| Mo21 | 1 | 0.000 0.500 0.357 | 14 | 13.705 | +0.295 | 14.39 | 1.51 |
| Mo22 | 1 | 0.000 0.000 0.323 | 14 | 13.839 | +0.161 | 14.80 | 1.52 |
| Mo23 | 1 | 0.000 0.500 0.493 | 14 | 13.994 | +0.006 | 15.46 | 1.55 |
| Mo24 | 1 | 0.000 0.000 0.459 | 14 | 13.980 | +0.020 | 15.35 | 1.54 |
| Mo25 | 1 | 0.000 0.500 0.425 | 14 | 13.853 | +0.147 | 14.91 | 1.53 |
| Mo26 | 1 | 0.000 0.000 0.594 | 14 | 13.976 | +0.024 | 15.38 | 1.54 |
| Mo27 | 1 | 0.000 0.500 0.561 | 14 | 13.991 | +0.009 | 15.45 | 1.55 |
| Mo28 | 1 | 0.000 0.000 0.526 | 14 | 13.995 | +0.005 | 15.45 | 1.55 |
| Mo29 | 1 | 0.000 0.500 0.091 | 14 | 14.976 | -0.976 | 31.91 | 1.97 |
| Mo30 | 1 | 0.000 0.500 0.630 | 14 | 13.709 | +0.291 | 14.86 | 1.53 |

The density also has 2 maxima away from the nuclei, whose 0.04 electrons a cell belong to no atom here. The largest holds 0.03.

For an error bar the charges were found again in r²SCAN with lighter settings: 500 eV, a 5×5×1 mesh, a grid of 54×54×576 points and no rVV10.

```
* Integrated atomic properties
# Integrable properties 1 to 4
# Id   cp   ncp   Name  Z   mult     Volume            Pop             Lap          electrons
  1    1    1      Mo   42  --   1.01357339E+02  4.20083276E+01  2.92934089E-01  1.38799368E+01
  2    2    2      Mo   42  --   1.17277207E+02  4.21257486E+01  1.25258122E-01  1.38505985E+01
  3    3    3      Mo   42  --   1.00913653E+02  4.08516807E+01 -9.09884609E-01  1.38609979E+01
  4    4    4      Mo   42  --   1.03373884E+02  5.93993252E+01  1.30225571E-02  1.39724411E+01
  5    5    5      Mo   42  --   1.03321184E+02  5.00888638E+01  8.51085210E-01  1.39724329E+01
  6    6    6      Mo   42  --   1.00168834E+02  7.07234055E+01 -7.22202612E+00  1.38490094E+01
  7    7    7      Mo   42  --   9.76394337E+01  4.15082273E+01  2.85195436E-01  1.37227025E+01
  8    8    8      Mo   42  --   1.04184151E+02  4.15375020E+01  1.08639239E-01  1.39947073E+01
  9    9    9      Mo   42  --   1.04073544E+02  1.73777382E+02  1.83135601E+01  1.39964803E+01
  10   10   10     Mo   42  --   1.00570155E+02  4.34135531E+01  1.20541572E-01  1.38480878E+01
  11   11   11     Mo   42  --   1.03786124E+02  5.62989589E+01 -1.74044009E-01  1.39750897E+01
  12   12   12     Mo   42  --   1.03429400E+02  4.09792543E+01 -4.94611530E+00  1.39792017E+01
  13   13   13     Mo   42  --   1.04412586E+02  4.74224759E+01 -1.33461219E+01  1.39988663E+01
  14   14   14     Mo   42  --   9.79756596E+01  8.66529055E+01 -1.23040767E+00  1.37583688E+01
  15   15   15     Mo   42  --   1.01365758E+02  4.29667684E+01  2.43625622E-01  1.38782571E+01
  16   16   16     Mo   42  --   9.95700699E+01  4.12354958E+01 -4.06213807E+00  1.38209256E+01
  17   17   17     Mo   42  --   1.17231903E+02  4.17299244E+01  1.51350714E-01  1.38497692E+01
  18   18   18     Mo   42  --   1.00583829E+02  3.16125309E+02  3.38810213E+01  1.38493240E+01
  19   19   19     Mo   42  --   1.03733927E+02  4.58103222E+01 -2.50697698E-01  1.39850665E+01
  20   20   20     Mo   42  --   1.03291390E+02  1.90667999E+02 -1.01760818E+01  1.39821603E+01
  21   21   21     Mo   42  --   9.76244513E+01  5.40683189E+01 -2.19367008E+01  1.37250299E+01
  22   22   22     Mo   42  --   1.00017617E+02  5.10445041E+01  1.90122043E+00  1.38455483E+01
  23   23   23     Mo   42  --   1.04255641E+02  6.65137826E+01  1.94513644E+00  1.39905728E+01
  24   24   24     Mo   42  --   1.03645574E+02  6.46006043E+01  1.24920460E+00  1.39814858E+01
  25   25   25     Mo   42  --   1.00815859E+02  4.42015398E+01 -4.79202509E-02  1.38602318E+01
  26   26   26     Mo   42  --   1.03813414E+02  5.01653896E+01 -1.22880564E+00  1.39760987E+01
  27   27   27     Mo   42  --   1.04215162E+02  5.18643505E+01  2.43098999E-01  1.39874628E+01
  28   28   28     Mo   42  --   1.04377693E+02  5.19528898E+01 -8.09548180E-01  1.39995440E+01
  29   29   29     Mo   42  --   2.14469095E+02  4.58769895E+01  7.23983857E-01  1.49575246E+01
  30   30   30     Mo   42  --   1.00960232E+02  6.53750468E+01  3.03645907E-02  1.37279199E+01
  31   31   31     Ba   56  --   4.23533313E+02  5.57259166E+01 -8.26332190E-02  9.94636107E+00
  32   32   32     Ba   56  --   4.13743342E+02  5.59521158E+01  9.87066784E-01  9.90017121E+00
  33   33   33     Ba   56  --   2.16957450E+02  5.48550576E+01 -1.92629627E+00  9.03945667E+00
  34   34   34     Ba   56  --   2.40084700E+02  5.81656055E+01  4.35560557E-01  9.15473789E+00
  35   35   35     Ba   56  --   4.31877432E+02  5.83141866E+01 -1.30269267E+00  9.97236578E+00
  36   36   36     Ba   56  --   3.97013211E+02  1.14015764E+02  4.77059601E+00  9.97466204E+00
  37   37   37     Re   75  --   1.25859514E+02  8.11767345E+01 -2.53546629E-01  1.37430108E+01
  38   38   38     Re   75  --   1.21058891E+02  9.22044219E+01 -3.53945594E-01  1.37499835E+01
  39   39   39     Re   75  --   1.26845062E+02  7.39367105E+01  1.44211727E+00  1.33242856E+01
  40   40   40     Re   75  --   1.26863834E+02  7.37245362E+01  2.89776243E+00  1.33241113E+01
  41   41   41     Re   75  --   1.21156252E+02  1.05013401E+02 -2.35409648E+00  1.37500651E+01
  42   42   42     Re   75  --   1.94826645E+02  7.69227417E+01  2.60998054E+00  1.40251108E+01
  43    --   --    ??   --  --   2.85491780E+00  1.94342293E-02  5.14703901E-01  1.94454052E-02
  44    --   --    ??   --  --   6.78577231E-02  3.87962928E-04 -1.52332743E+00  3.88130269E-04
------------------------------------------------------------------------------------------------
  Sum                            6.14519719E+03  2.96101386E+03 -6.62645494E-11  5.57999998E+02
```

critic2 took 3.6 s, reading the grids included, with 16 threads (AMD EPYC).

The error bar is the size of the change in each element's mean. It covers the settings, but neither the functional nor the choice of how to divide space.

| Element | First run (e) | Lighter settings (e) | ± |
| --- | --- | --- | --- |
| Ba | +0.336 | +0.335 | 0.001 |
| Re | -0.679 | -0.653 | 0.026 |
| Mo | +0.070 | +0.064 | 0.006 |

Hirshfeld's rule divides space otherwise. It shares the density at each point among the atoms in proportion to their free, neutral densities, and usually gives smaller charges. Here it was applied to the smooth valence density of the first run.

```
* Integrated atomic properties
# Integrable properties 1 to 4
# Id   cp   ncp   Name  Z   mult     Volume            Pop             Lap          electrons
  1    1    1      Mo   42  --   1.02848164E+02  4.12669610E+01  1.40791385E-01  1.39511686E+01
  2    2    2      Mo   42  --   1.17993014E+02  4.26675935E+01 -3.87759801E-02  1.39334925E+01
  3    3    3      Mo   42  --   1.02712545E+02  1.59072481E+02  7.38338094E-03  1.39505336E+01
  4    4    4      Mo   42  --   1.03836910E+02  1.27546393E+02  6.98170659E-03  1.39949069E+01
  5    5    5      Mo   42  --   1.03822120E+02  1.48013055E+02 -5.20033280E-02  1.39948889E+01
  6    6    6      Mo   42  --   1.02330538E+02  4.12211997E+01  1.42077135E-01  1.39552500E+01
  7    7    7      Mo   42  --   1.01092441E+02  4.35035482E+01  1.98444697E-01  1.38924768E+01
  8    8    8      Mo   42  --   1.04326625E+02  5.23828345E+01  6.50494377E-02  1.40006213E+01
  9    9    9      Mo   42  --   1.04256854E+02  1.16105965E+02 -4.82382674E-02  1.40058475E+01
  10   10   10     Mo   42  --   1.02536557E+02  4.20175159E+01  1.32922501E-01  1.39447376E+01
  11   11   11     Mo   42  --   1.04254885E+02  4.57561150E+01  1.19089681E-01  1.39978170E+01
  12   12   12     Mo   42  --   1.03924324E+02  1.62625590E+02 -5.14432514E-02  1.39999760E+01
  13   13   13     Mo   42  --   1.04431561E+02  1.14433467E+02  8.98044382E-03  1.40002734E+01
  14   14   14     Mo   42  --   1.00603590E+02  7.43327243E+01  2.03349511E-01  1.38852549E+01
  15   15   15     Mo   42  --   1.02868567E+02  4.17660623E+01  1.39042896E-01  1.39509707E+01
  16   16   16     Mo   42  --   1.02571293E+02  4.48095433E+01  1.25240033E-01  1.39460787E+01
  17   17   17     Mo   42  --   1.17954222E+02  4.33226575E+01 -3.93762760E-02  1.39333382E+01
  18   18   18     Mo   42  --   1.02554174E+02  4.75146177E+01  1.50761033E-01  1.39460135E+01
  19   19   19     Mo   42  --   1.04146865E+02  9.69979570E+01  4.07917204E-02  1.40049467E+01
  20   20   20     Mo   42  --   1.03790432E+02  1.25730802E+02 -2.31660713E-02  1.40035941E+01
  21   21   21     Mo   42  --   1.01049391E+02  4.64533163E+01  1.89367946E-01  1.38929208E+01
  22   22   22     Mo   42  --   1.02271599E+02  4.83463223E+01  1.49639189E-01  1.39553597E+01
  23   23   23     Mo   42  --   1.04438305E+02  5.50450510E+01  6.32508077E-02  1.40004623E+01
  24   24   24     Mo   42  --   1.03933840E+02  5.39583775E+01  3.48364797E-02  1.39954393E+01
  25   25   25     Mo   42  --   1.02587882E+02  8.13770264E+01  7.39673283E-02  1.39480615E+01
  26   26   26     Mo   42  --   1.04260835E+02  4.92190535E+01  1.13431181E-01  1.39982598E+01
  27   27   27     Mo   42  --   1.04451509E+02  1.79594270E+02 -8.09698232E-02  1.39993070E+01
  28   28   28     Mo   42  --   1.04407364E+02  1.81541703E+02 -8.46050327E-02  1.40007429E+01
  29   29   29     Mo   42  --   1.52991782E+02  4.28752005E+01 -5.85744112E-01  1.40598110E+01
  30   30   30     Mo   42  --   1.04224943E+02  1.04196911E+02  1.53421563E-01  1.38718090E+01
  31   31   31     Ba   56  --   4.17762353E+02  8.58580909E+01  3.98710982E-02  9.95038246E+00
  32   32   32     Ba   56  --   4.27954775E+02  5.90792186E+01  1.21156922E-02  9.99326408E+00
  33   33   33     Ba   56  --   2.75964368E+02  5.67513299E+01  1.20937703E+00  9.95034099E+00
  34   34   34     Ba   56  --   3.05934291E+02  5.57647821E+01  8.66264992E-01  1.00265741E+01
  35   35   35     Ba   56  --   4.36313633E+02  9.85134185E+01 -1.51537279E-02  9.99821630E+00
  36   36   36     Ba   56  --   3.82209896E+02  5.56781666E+01  1.17943782E-01  9.93731116E+00
  37   37   37     Re   75  --   1.14448024E+02  7.70134478E+01 -5.87295901E-01  1.52501870E+01
  38   38   38     Re   75  --   1.10996419E+02  8.59658920E+01 -5.39437237E-01  1.52551424E+01
  39   39   39     Re   75  --   1.20087558E+02  1.00367143E+02 -4.82718414E-01  1.51119960E+01
  40   40   40     Re   75  --   1.20105371E+02  1.10104076E+02 -4.93564753E-01  1.51123770E+01
  41   41   41     Re   75  --   1.11086562E+02  7.61497796E+01 -5.48564866E-01  1.52556827E+01
  42   42   42     Re   75  --   1.44860807E+02  7.59057323E+01 -8.33335767E-01  1.51441649E+01
------------------------------------------------------------------------------------------------
  Sum                            6.14519719E+03  3.39084539E+03 -1.55724168E-07  5.69999999E+02
```

critic2 took 24.3 s, reading the grids included, with 16 threads (AMD EPYC).

| Element | Valence | Mean N | Hirshfeld charge (e) | Bader charge (e) |
| --- | --- | --- | --- | --- |
| Ba | 10 | 9.976 | +0.024 | +0.336 |
| Re | 15 | 15.188 | -0.188 | -0.679 |
| Mo | 14 | 13.967 | +0.033 | +0.070 |

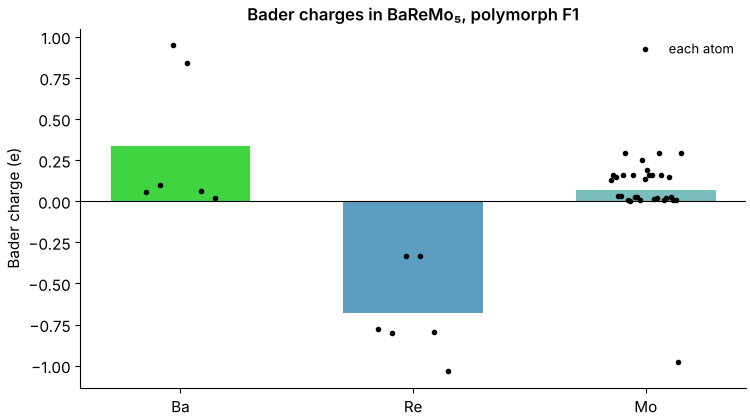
Ordering F1-1470 (Pmm2). The Bader charge of each atom (dots) and each element's mean (bars).

Neighbours are pairs with no third atom in the sphere that they span, and within 1.2 times either atom's nearest distance, with each distance scaled by the two covalent radii. A contact with under a fifth of the density of the densest one between the same elements is left out, as is one whose line dips twice. Along each pair's straight line the density of all electrons was interpolated, and its least value found. That lies close to the bond critical point of an unbent bond. It is low where closed shells touch, and higher where electrons are shared. Its place divides the distance into two radii.

| Pair | Distance (Å) | In the cell | Least density (e/Å³) | First radius (Å) | Second radius (Å) |
| --- | --- | --- | --- | --- | --- |
| Re4–Re6 | 2.520 | 2 | 0.658 | 1.26 | 1.26 |
| Re3–Re6 | 2.521 | 2 | 0.657 | 1.26 | 1.26 |
| Re3–Mo30 | 2.661 | 2 | 0.488 | 1.36 | 1.30 |
| Re1–Mo17 | 2.662 | 2 | 0.487 | 1.36 | 1.30 |
| Re4–Mo30 | 2.662 | 2 | 0.487 | 1.36 | 1.30 |
| Re1–Mo2 | 2.663 | 2 | 0.487 | 1.36 | 1.30 |
| Re2–Mo7 | 2.698 | 2 | 0.438 | 1.38 | 1.32 |
| Re5–Mo10 | 2.698 | 2 | 0.436 | 1.38 | 1.32 |
| Re2–Mo18 | 2.702 | 2 | 0.432 | 1.38 | 1.32 |
| Re5–Mo21 | 2.709 | 2 | 0.429 | 1.38 | 1.33 |
| Re5–Mo25 | 2.718 | 2 | 0.418 | 1.39 | 1.33 |
| Re2–Mo21 | 2.720 | 2 | 0.418 | 1.39 | 1.33 |
| Re2–Mo3 | 2.730 | 2 | 0.408 | 1.39 | 1.34 |
| Re5–Mo7 | 2.731 | 2 | 0.409 | 1.39 | 1.34 |
| Re3–Mo14 | 2.767 | 2 | 0.369 | 1.41 | 1.36 |
| Re4–Mo14 | 2.767 | 2 | 0.369 | 1.41 | 1.36 |
| Re1–Mo15 | 2.769 | 2 | 0.374 | 1.41 | 1.36 |
| Re1–Mo1 | 2.770 | 2 | 0.374 | 1.41 | 1.36 |
| Re6–Mo14 | 2.862 | 1 | 0.339 | 1.52 | 1.35 |
| Re2–Mo22 | 3.132 | 4 | 0.266 | 1.69 | 1.44 |
| Re5–Mo6 | 3.132 | 4 | 0.266 | 1.69 | 1.44 |
| Re1–Mo16 | 3.135 | 4 | 0.263 | 1.66 | 1.47 |
| Re2–Mo6 | 3.137 | 1 | 0.263 | 1.66 | 1.47 |
| Re5–Mo22 | 3.140 | 1 | 0.262 | 1.66 | 1.48 |
| Re5–Mo24 | 3.142 | 1 | 0.261 | 1.70 | 1.45 |
| Re2–Mo4 | 3.147 | 1 | 0.261 | 1.70 | 1.45 |
| Re3–Mo26 | 3.163 | 1 | 0.251 | 1.71 | 1.45 |
| Re4–Mo11 | 3.167 | 1 | 0.250 | 1.71 | 1.46 |
| Re1–Mo5 | 3.187 | 1 | 0.251 | 1.72 | 1.47 |
| Mo2–Mo29 | 2.607 | 2 | 0.495 | 1.30 | 1.30 |
| Mo17–Mo29 | 2.607 | 2 | 0.495 | 1.30 | 1.30 |
| Mo14–Mo26 | 2.678 | 2 | 0.421 | 1.34 | 1.34 |
| Mo11–Mo14 | 2.679 | 2 | 0.420 | 1.34 | 1.34 |
| Mo1–Mo5 | 2.687 | 2 | 0.409 | 1.34 | 1.34 |
| Mo15–Mo16 | 2.689 | 2 | 0.409 | 1.34 | 1.34 |
| Mo15–Mo5 | 2.689 | 2 | 0.408 | 1.34 | 1.34 |
| Mo1–Mo16 | 2.691 | 2 | 0.408 | 1.35 | 1.35 |
| Mo11–Mo27 | 2.692 | 2 | 0.407 | 1.35 | 1.35 |
| Mo26–Mo27 | 2.693 | 2 | 0.406 | 1.35 | 1.35 |
| Mo10–Mo6 | 2.699 | 2 | 0.398 | 1.35 | 1.35 |
| Mo20–Mo4 | 2.699 | 2 | 0.399 | 1.35 | 1.35 |
| Mo22–Mo7 | 2.699 | 2 | 0.397 | 1.35 | 1.35 |
| Mo12–Mo13 | 2.700 | 2 | 0.399 | 1.35 | 1.35 |
| Mo19–Mo3 | 2.700 | 2 | 0.401 | 1.35 | 1.35 |
| Mo12–Mo28 | 2.702 | 2 | 0.398 | 1.35 | 1.35 |
| Mo18–Mo22 | 2.702 | 2 | 0.395 | 1.35 | 1.35 |
| Mo24–Mo8 | 2.702 | 2 | 0.396 | 1.35 | 1.35 |
| Mo3–Mo4 | 2.703 | 2 | 0.396 | 1.35 | 1.35 |
| Mo19–Mo20 | 2.703 | 2 | 0.396 | 1.35 | 1.35 |
| Mo8–Mo9 | 2.707 | 2 | 0.393 | 1.35 | 1.35 |
| Mo25–Mo9 | 2.707 | 2 | 0.394 | 1.35 | 1.35 |
| Mo21–Mo6 | 2.708 | 2 | 0.390 | 1.35 | 1.35 |
| Mo23–Mo28 | 2.708 | 2 | 0.392 | 1.35 | 1.35 |
| Mo13–Mo23 | 2.711 | 2 | 0.391 | 1.36 | 1.36 |
| Mo24–Mo25 | 2.712 | 2 | 0.386 | 1.36 | 1.36 |
| Mo21–Mo22 | 2.720 | 2 | 0.379 | 1.36 | 1.36 |
| Mo25–Mo6 | 2.720 | 2 | 0.380 | 1.36 | 1.36 |
| Mo23–Mo24 | 2.724 | 2 | 0.377 | 1.36 | 1.36 |
| Mo1–Mo20 | 2.725 | 2 | 0.376 | 1.36 | 1.36 |
| Mo15–Mo20 | 2.726 | 2 | 0.375 | 1.36 | 1.36 |
| Mo10–Mo9 | 2.727 | 2 | 0.377 | 1.36 | 1.36 |
| Mo18–Mo19 | 2.727 | 2 | 0.377 | 1.36 | 1.36 |
| Mo11–Mo12 | 2.728 | 2 | 0.371 | 1.36 | 1.36 |
| Mo6–Mo7 | 2.729 | 2 | 0.372 | 1.36 | 1.36 |
| Mo12–Mo26 | 2.730 | 2 | 0.370 | 1.36 | 1.36 |
| Mo22–Mo3 | 2.730 | 2 | 0.372 | 1.36 | 1.36 |
| Mo23–Mo9 | 2.730 | 2 | 0.373 | 1.36 | 1.36 |
| Mo18–Mo4 | 2.731 | 2 | 0.370 | 1.37 | 1.37 |
| Mo28–Mo8 | 2.732 | 2 | 0.372 | 1.37 | 1.37 |
| Mo10–Mo24 | 2.733 | 2 | 0.369 | 1.37 | 1.37 |
| Mo13–Mo8 | 2.733 | 2 | 0.371 | 1.37 | 1.37 |
| Mo4–Mo5 | 2.737 | 2 | 0.365 | 1.37 | 1.37 |
| Mo13–Mo27 | 2.738 | 2 | 0.367 | 1.37 | 1.37 |
| Mo27–Mo28 | 2.739 | 2 | 0.367 | 1.37 | 1.37 |
| Mo16–Mo17 | 2.740 | 2 | 0.358 | 1.37 | 1.37 |
| Mo16–Mo2 | 2.741 | 2 | 0.357 | 1.37 | 1.37 |
| Mo19–Mo5 | 2.741 | 2 | 0.363 | 1.37 | 1.37 |
| Mo26–Mo30 | 2.784 | 2 | 0.333 | 1.39 | 1.39 |
| Mo11–Mo30 | 2.786 | 2 | 0.333 | 1.39 | 1.39 |
| Mo16–Mo29 | 2.990 | 1 | 0.292 | 1.47 | 1.52 |
| Mo12–Mo14 | 3.102 | 1 | 0.263 | 1.52 | 1.58 |
| Mo16–Mo20 | 3.116 | 1 | 0.257 | 1.59 | 1.53 |
| Mo18–Mo21 | 3.128 | 1 | 0.248 | 1.56 | 1.56 |
| Mo1–Mo4 | 3.130 | 1 | 0.258 | 1.60 | 1.53 |
| Mo1–Mo15 | 3.132 | 4 | 0.252 | 1.57 | 1.57 |
| Mo10–Mo25 | 3.132 | 4 | 0.252 | 1.57 | 1.57 |
| Mo11–Mo26 | 3.132 | 4 | 0.254 | 1.57 | 1.57 |
| Mo12–Mo27 | 3.132 | 4 | 0.254 | 1.57 | 1.57 |
| Mo13–Mo28 | 3.132 | 4 | 0.253 | 1.57 | 1.57 |
| Mo18–Mo3 | 3.132 | 4 | 0.252 | 1.57 | 1.57 |
| Mo19–Mo4 | 3.132 | 4 | 0.254 | 1.57 | 1.57 |
| Mo20–Mo5 | 3.132 | 4 | 0.254 | 1.57 | 1.57 |
| Mo21–Mo7 | 3.132 | 4 | 0.249 | 1.57 | 1.57 |
| Mo23–Mo8 | 3.132 | 4 | 0.254 | 1.57 | 1.57 |
| Mo24–Mo9 | 3.132 | 4 | 0.254 | 1.57 | 1.57 |
| Mo6–Mo9 | 3.135 | 1 | 0.256 | 1.57 | 1.57 |
| Mo14–Mo30 | 3.137 | 4 | 0.245 | 1.57 | 1.57 |
| Mo21–Mo25 | 3.137 | 1 | 0.247 | 1.57 | 1.57 |
| Mo3–Mo7 | 3.138 | 1 | 0.247 | 1.57 | 1.57 |
| Mo10–Mo7 | 3.139 | 1 | 0.246 | 1.57 | 1.57 |
| Mo11–Mo13 | 3.139 | 1 | 0.255 | 1.57 | 1.57 |
| Mo15–Mo17 | 3.140 | 1 | 0.242 | 1.54 | 1.60 |
| Mo15–Mo19 | 3.140 | 1 | 0.255 | 1.60 | 1.54 |
| Mo19–Mo22 | 3.140 | 1 | 0.256 | 1.57 | 1.57 |
| Mo18–Mo20 | 3.141 | 1 | 0.255 | 1.57 | 1.57 |
| Mo1–Mo2 | 3.144 | 1 | 0.240 | 1.54 | 1.60 |
| Mo26–Mo28 | 3.144 | 1 | 0.253 | 1.57 | 1.57 |
| Mo12–Mo8 | 3.147 | 1 | 0.252 | 1.57 | 1.57 |
| Mo24–Mo28 | 3.148 | 1 | 0.254 | 1.57 | 1.57 |
| Mo10–Mo8 | 3.149 | 1 | 0.252 | 1.57 | 1.57 |
| Mo23–Mo25 | 3.154 | 1 | 0.253 | 1.58 | 1.58 |
| Mo3–Mo5 | 3.159 | 1 | 0.253 | 1.58 | 1.58 |
| Mo13–Mo9 | 3.160 | 1 | 0.250 | 1.58 | 1.58 |
| Mo23–Mo27 | 3.172 | 1 | 0.248 | 1.59 | 1.59 |
| Mo27–Mo30 | 3.220 | 1 | 0.240 | 1.58 | 1.64 |
| Ba3–Re6 | 3.489 | 4 | 0.123 | 1.71 | 1.78 |
| Ba3–Re4 | 3.523 | 2 | 0.118 | 1.69 | 1.83 |
| Ba3–Re3 | 3.523 | 2 | 0.118 | 1.69 | 1.83 |
| Ba4–Mo29 | 3.486 | 4 | 0.105 | 1.74 | 1.74 |
| Ba4–Mo2 | 3.653 | 2 | 0.102 | 1.79 | 1.86 |
| Ba4–Mo17 | 3.654 | 2 | 0.102 | 1.79 | 1.86 |
| Ba3–Mo30 | 4.217 | 1 | 0.071 | 1.86 | 2.36 |
| Ba3–Ba6 | 4.143 | 4 | 0.039 | 2.07 | 2.07 |
| Ba1–Ba4 | 4.424 | 4 | 0.034 | 2.21 | 2.21 |
| Ba1–Ba1 | 4.428 | 1 | 0.036 | 2.21 | 2.21 |
| Ba2–Ba2 | 4.428 | 1 | 0.036 | 2.21 | 2.21 |
| Ba3–Ba3 | 4.428 | 1 | 0.045 | 2.21 | 2.21 |
| Ba4–Ba4 | 4.428 | 1 | 0.048 | 2.21 | 2.21 |
| Ba5–Ba5 | 4.428 | 1 | 0.035 | 2.21 | 2.21 |
| Ba6–Ba6 | 4.428 | 1 | 0.044 | 2.21 | 2.21 |
| Ba1–Ba1 | 4.429 | 1 | 0.036 | 2.21 | 2.21 |
| Ba2–Ba2 | 4.429 | 1 | 0.036 | 2.21 | 2.21 |
| Ba3–Ba3 | 4.429 | 1 | 0.045 | 2.21 | 2.21 |
| Ba4–Ba4 | 4.429 | 1 | 0.048 | 2.21 | 2.21 |
| Ba5–Ba5 | 4.429 | 1 | 0.035 | 2.21 | 2.21 |
| Ba6–Ba6 | 4.429 | 1 | 0.044 | 2.21 | 2.21 |
| Ba2–Ba6 | 4.463 | 4 | 0.037 | 2.23 | 2.23 |
| Ba1–Ba5 | 4.542 | 4 | 0.037 | 2.27 | 2.27 |
| Ba2–Ba5 | 4.560 | 4 | 0.036 | 2.28 | 2.28 |

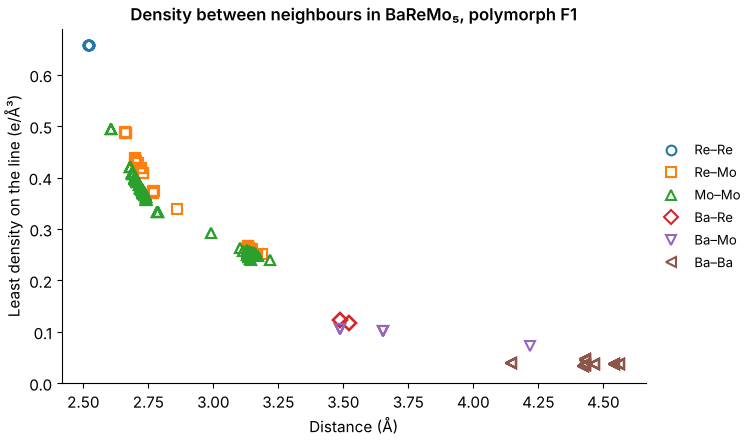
Ordering F1-1470 (Pmm2). The least electron density on the straight line between each pair of neighbours, against their distance.

This is the density in e/Å³ along the densest contact of each pair of elements, against the share of the way from the first atom to the second.

| Share | Re–Re, 2.52 Å | Re–Mo, 2.66 Å | Mo–Mo, 2.61 Å | Ba–Re, 3.49 Å | Ba–Mo, 3.49 Å | Ba–Ba, 4.43 Å |
| --- | --- | --- | --- | --- | --- | --- |
| 0.15 | 32.5 | 25.8 | 12 | 8.4 | 8.44 | 2.98 |
| 0.20 | 11.1 | 9.23 | 6.43 | 2.52 | 2.53 | 1.25 |
| 0.25 | 5.2 | 4.21 | 3.68 | 1.3 | 1.31 | 0.538 |
| 0.30 | 2.56 | 2.02 | 1.94 | 0.681 | 0.685 | 0.22 |
| 0.35 | 1.4 | 1.09 | 1.08 | 0.347 | 0.346 | 0.101 |
| 0.40 | 0.909 | 0.713 | 0.687 | 0.192 | 0.186 | 0.0617 |
| 0.45 | 0.713 | 0.549 | 0.534 | 0.134 | 0.121 | 0.0502 |
| 0.50 | 0.658 | 0.491 | 0.495 | 0.124 | 0.105 | 0.0478 |
| 0.55 | 0.708 | 0.506 | 0.534 | 0.143 | 0.114 | 0.0502 |
| 0.60 | 0.898 | 0.625 | 0.684 | 0.186 | 0.149 | 0.0617 |
| 0.65 | 1.37 | 0.963 | 1.06 | 0.277 | 0.232 | 0.101 |
| 0.70 | 2.53 | 1.76 | 1.91 | 0.503 | 0.452 | 0.22 |
| 0.75 | 5.15 | 3.45 | 3.62 | 1.18 | 1.1 | 0.538 |
| 0.80 | 11 | 6.23 | 6.34 | 3.34 | 2.84 | 1.25 |
| 0.85 | 32.5 | 11.4 | 12 | 9.76 | 6.36 | 2.98 |

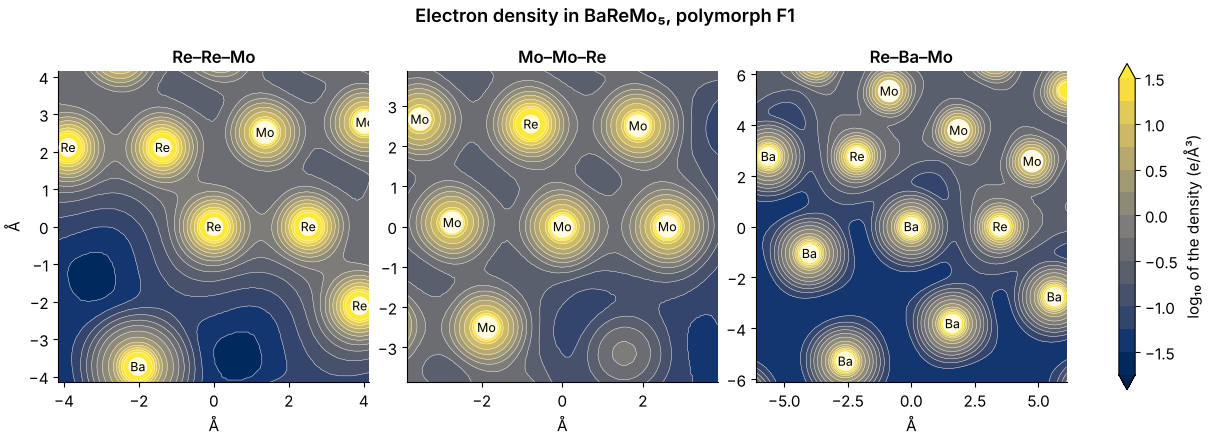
Ordering F1-1470 (Pmm2). The density of all electrons in planes through Re–Re–Mo, Mo–Mo–Re and Re–Ba–Mo, with contours a quarter of a decade apart. Atoms within 0.35 Å of a plane are labelled.

The electron localisation function, ELF, is near 1 where electrons pair, 0.5 in a uniform gas, and near 0 between closed shells. It was found from the smooth valence orbitals on a grid of 28×28×280 points, so it is only qualitative near a nucleus, and means nothing inside the cores. These are its values along the same lines.

| Share | Re–Re | Re–Mo | Mo–Mo | Ba–Re | Ba–Mo | Ba–Ba |
| --- | --- | --- | --- | --- | --- | --- |
| 0.25 | 0.73 | 0.69 | 0.78 | 0.88 | 0.89 | 0.77 |
| 0.30 | 0.58 | 0.53 | 0.64 | 0.79 | 0.80 | 0.43 |
| 0.35 | 0.43 | 0.42 | 0.46 | 0.51 | 0.55 | 0.13 |
| 0.40 | 0.39 | 0.41 | 0.35 | 0.20 | 0.22 | 0.08 |
| 0.45 | 0.42 | 0.44 | 0.34 | 0.11 | 0.10 | 0.11 |
| 0.50 | 0.43 | 0.43 | 0.35 | 0.14 | 0.09 | 0.14 |
| 0.55 | 0.40 | 0.35 | 0.33 | 0.20 | 0.12 | 0.11 |
| 0.60 | 0.36 | 0.31 | 0.33 | 0.19 | 0.11 | 0.08 |
| 0.65 | 0.40 | 0.40 | 0.42 | 0.17 | 0.12 | 0.13 |
| 0.70 | 0.55 | 0.61 | 0.61 | 0.20 | 0.21 | 0.43 |
| 0.75 | 0.72 | 0.78 | 0.75 | 0.36 | 0.47 | 0.77 |

| Pair | Mean ELF where the density is least |
| --- | --- |
| Re–Re | 0.43 |
| Re–Mo | 0.34 |
| Mo–Mo | 0.32 |
| Ba–Re | 0.11 |
| Ba–Mo | 0.11 |
| Ba–Ba | 0.12 |

Its maxima above 0.6 that lie over 0.45 Å from every nucleus mark bonding pairs, lone pairs, or the closed outer shell of an anion or a cation. One this close to a heavy atom can lie inside its core. In a void with almost no density the function is unreliable. This is the highest beside each site.

| Nearest site | ELF | Fractional position | Distance (Å) | Next nearest | Its distance (Å) |
| --- | --- | --- | --- | --- | --- |
| Ba6 | 0.91 | 0.500 0.000 0.796 | 0.78 | Ba2 | 3.95 |
| Ba3 | 0.91 | 0.000 0.500 0.704 | 0.82 | Re4 | 2.93 |
| Ba1 | 0.91 | 0.000 0.571 0.975 | 0.79 | Ba5 | 3.89 |
| Ba2 | 0.90 | 0.071 0.500 0.864 | 0.81 | Ba5 | 3.89 |
| Ba5 | 0.90 | 0.357 0.893 0.921 | 0.80 | Ba1 | 3.98 |
| Ba4 | 0.90 | 0.500 0.000 0.075 | 0.80 | Mo2 | 3.06 |
| Mo2 | 0.84 | 0.500 0.393 0.114 | 0.55 | Re1 | 2.48 |
| Mo17 | 0.84 | 0.107 0.000 0.114 | 0.55 | Re1 | 2.48 |
| Mo22 | 0.83 | 0.107 0.000 0.318 | 0.54 | Mo3 | 2.20 |
| Mo6 | 0.83 | 0.607 0.500 0.396 | 0.54 | Mo25 | 2.18 |
| Mo11 | 0.83 | 0.393 0.500 0.600 | 0.55 | Mo30 | 2.24 |
| Mo26 | 0.83 | 0.000 0.893 0.600 | 0.55 | Mo30 | 2.24 |
| Mo16 | 0.83 | 0.000 0.393 0.150 | 0.53 | Mo17 | 2.22 |
| Mo4 | 0.83 | 0.500 0.607 0.250 | 0.54 | Mo5 | 2.20 |
| Mo1 | 0.83 | 0.500 0.393 0.182 | 0.55 | Re1 | 2.23 |
| Mo15 | 0.83 | 0.107 0.000 0.182 | 0.55 | Re1 | 2.23 |
| Mo14 | 0.83 | 0.607 0.000 0.632 | 0.54 | Re3 | 2.23 |
| Mo19 | 0.83 | 0.893 0.000 0.250 | 0.54 | Mo5 | 2.20 |
| Mo24 | 0.83 | 0.000 0.893 0.464 | 0.54 | Mo23 | 2.19 |
| Mo28 | 0.83 | 0.000 0.107 0.532 | 0.54 | Mo27 | 2.20 |
| Mo30 | 0.83 | 0.000 0.607 0.625 | 0.54 | Mo26 | 2.25 |
| Mo13 | 0.83 | 0.393 0.500 0.532 | 0.54 | Mo27 | 2.20 |
| Mo9 | 0.83 | 0.607 0.500 0.464 | 0.55 | Mo23 | 2.19 |
| Mo7 | 0.82 | 0.607 0.000 0.350 | 0.56 | Mo22 | 2.14 |
| Mo10 | 0.82 | 0.393 0.000 0.429 | 0.52 | Mo24 | 2.23 |
| Mo25 | 0.82 | 0.893 0.500 0.418 | 0.58 | Mo6 | 2.14 |
| Mo18 | 0.82 | 0.000 0.607 0.296 | 0.56 | Mo22 | 2.14 |
| Mo29 | 0.82 | 0.000 0.607 0.086 | 0.53 | Mo17 | 2.37 |
| Mo21 | 0.82 | 0.893 0.500 0.364 | 0.57 | Mo6 | 2.13 |
| Mo5 | 0.82 | 0.393 0.000 0.225 | 0.51 | Mo19 | 2.25 |
| Mo12 | 0.82 | 0.607 0.000 0.564 | 0.52 | Mo26 | 2.22 |
| Mo20 | 0.82 | 0.107 0.500 0.229 | 0.56 | Mo4 | 2.14 |
| Mo3 | 0.82 | 0.500 0.893 0.282 | 0.57 | Mo4 | 2.13 |
| Mo8 | 0.82 | 0.393 0.000 0.486 | 0.56 | Mo24 | 2.15 |
| Mo23 | 0.82 | 0.000 0.607 0.486 | 0.58 | Mo24 | 2.15 |
| Mo27 | 0.82 | 0.000 0.607 0.557 | 0.51 | Mo28 | 2.25 |
| Re6 | 0.73 | 0.500 0.000 0.729 | 1.88 | Ba6 | 2.37 |

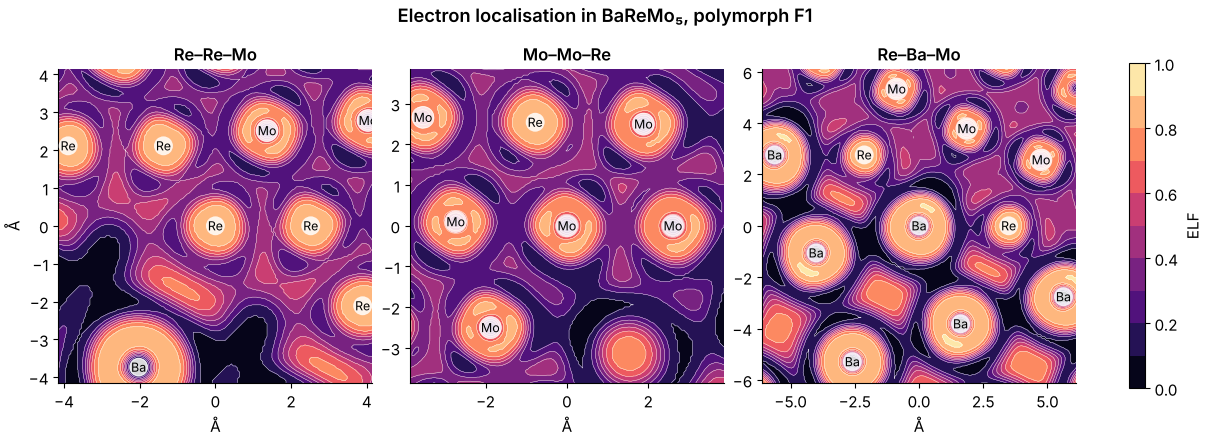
Ordering F1-1470 (Pmm2). The electron localisation function of the valence electrons in planes through Re–Re–Mo, Mo–Mo–Re and Re–Ba–Mo. Atoms within 0.35 Å of a plane are labelled, and values inside their cores mean nothing. Any specks or ragged edges where the density is low are numerical noise.

VASP averages an electron's electrostatic energy in the smooth density over a small sphere round each nucleus. Between atoms of one element, a lower energy tends to bind the core electrons more tightly. It isn't a core level, which also feels exchange and correlation, and the true shape of the atom's own shells inside its sphere. So calculated core levels can split by more or less. These are VASP's values in eV, with the atoms in order of atomic number.

```
 average (electrostatic) potential at core
       1-104.2991       2-104.1844       3-104.3067       4-104.2048       5-104.2289
       6-104.2889       7-104.4516       8-104.1840       9-104.1881      10-104.3382
      11-104.1916      12-104.1972      13-104.1730      14-104.3339      15-104.2994
      16-104.3255      17-104.1878      18-104.3249      19-104.2105      20-104.2276
      21-104.4469      22-104.2921      23-104.1894      24-104.1821      25-104.3216
      26-104.1860      27-104.2306      28-104.1684      29-103.7333      30-104.3993
      31 -85.4036      32 -85.3092      33 -83.8029      34 -84.1612      35 -85.3482
      36 -85.2470      37 -95.9218      38 -96.0450      39 -95.8650      40 -95.8588
      41 -96.0339      42 -95.4849
```

| Site | Energy at the core (eV) | Below the element's mean (eV) | Madelung potential of the Bader charges (V) |
| --- | --- | --- | --- |
| Ba1 | -85.404 | +0.52 | +9.07 |
| Ba2 | -85.309 | +0.43 | +9.04 |
| Ba3 | -83.803 | -1.08 | -7.58 |
| Ba4 | -84.161 | -0.72 | -2.35 |
| Ba5 | -85.348 | +0.47 | +10.22 |
| Ba6 | -85.247 | +0.37 | +6.27 |
| Re1 | -95.922 | +0.05 | +0.10 |
| Re2 | -96.045 | +0.18 | +0.88 |
| Re3 | -95.865 | 0.00 | -6.20 |
| Re4 | -95.859 | -0.01 | -6.20 |
| Re5 | -96.034 | +0.17 | +0.95 |
| Re6 | -95.485 | -0.38 | +0.50 |
| Mo1 | -104.299 | +0.06 | -6.02 |
| Mo2 | -104.184 | -0.06 | -7.45 |
| Mo3 | -104.307 | +0.06 | -5.79 |
| Mo4 | -104.205 | -0.04 | -3.56 |
| Mo5 | -104.229 | -0.01 | -3.70 |
| Mo6 | -104.289 | +0.05 | -6.47 |
| Mo7 | -104.452 | +0.21 | -8.84 |
| Mo8 | -104.184 | -0.06 | -2.36 |
| Mo9 | -104.188 | -0.06 | – |
| Mo10 | -104.338 | +0.10 | -5.79 |
| Mo11 | -104.192 | -0.05 | -3.16 |
| Mo12 | -104.197 | -0.05 | -2.45 |
| Mo13 | -104.173 | -0.07 | -2.19 |
| Mo14 | -104.334 | +0.09 | -8.19 |
| Mo15 | -104.299 | +0.06 | -6.03 |
| Mo16 | -104.326 | +0.08 | -7.46 |
| Mo17 | -104.188 | -0.06 | -7.45 |
| Mo18 | -104.325 | +0.08 | -5.98 |
| Mo19 | -104.210 | -0.03 | -3.15 |
| Mo20 | -104.228 | -0.02 | -3.35 |
| Mo21 | -104.447 | +0.20 | -8.83 |
| Mo22 | -104.292 | +0.05 | -6.55 |
| Mo23 | -104.189 | -0.05 | -2.35 |
| Mo24 | -104.182 | -0.06 | -3.06 |
| Mo25 | -104.322 | +0.08 | -5.63 |
| Mo26 | -104.186 | -0.06 | -3.15 |
| Mo27 | -104.231 | -0.01 | -2.33 |
| Mo28 | -104.168 | -0.07 | -2.19 |
| Mo29 | -103.733 | -0.51 | +5.72 |
| Mo30 | -104.399 | +0.16 | -8.45 |

The Madelung potentials are Ewald sums over point charges at the other nuclei. A higher one binds electrons more tightly, but it leaves out the atom's own charge and the shapes of its neighbours, so it need not follow small shifts. Their energy, E = ½ Σ qV, is -0.38 eV per atom with the Bader charges.

### Means over the orderings

The weights are scaled to add to one: 0.651, 0.335 and 0.015. The spread is the weighted standard deviation.

| Element | Bader charge (e) | Spread between orderings (e) | Volume (Å³) |
| --- | --- | --- | --- |
| Ba | +0.335 | 0.007 | 52.79 |
| Re | -0.977 | 0.068 | 22.47 |
| Mo | +0.130 | 0.012 | 15.37 |

| Pair | Distance (Å) | Least density (e/Å³) | Orderings that have it |
| --- | --- | --- | --- |
| Re–Mo | 2.854 | 0.381 | F1-1 (P4mm), F1-345 (Pmm2) and F1-1470 (Pmm2) |
| Mo–Mo | 2.888 | 0.331 | F1-1 (P4mm), F1-345 (Pmm2) and F1-1470 (Pmm2) |
| Ba–Re | 3.513 | 0.117 | F1-1 (P4mm), F1-345 (Pmm2) and F1-1470 (Pmm2) |
| Ba–Mo | 3.612 | 0.101 | F1-1 (P4mm), F1-345 (Pmm2) and F1-1470 (Pmm2) |
| Ba–Ba | 4.435 | 0.037 | F1-1 (P4mm), F1-345 (Pmm2) and F1-1470 (Pmm2) |
| Re–Re | 2.520 | 0.658 | F1-1470 (Pmm2) |

## Vibrations at the zone centre, in DFT: polymorph F1 of BaReMo5

Polymorph F1 of BaReMo5 has several orderings, and each that is calculated stands for those nearest to it. At 300 K, ordering F1-1 (P4mm) stands for 65% and ordering F1-345 (Pmm2) stands for 33% of the polymorph. Orderings that stand for the other 2% weren't taken further.

### Ordering F1-1 (P4mm)

#### The relaxed cell

Frequencies are curvatures of the energy at its minimum, and a low one moves a lot with a small error in the structure. So the cell and the atoms were relaxed again with the settings that give the forces: r²SCAN+rVV10 in our DFT code, with projector-augmented waves up to 500 eV and a mesh of 8×8×1 k-points through Γ. All the runs here are without spin polarisation or spin–orbit coupling, so what follows holds for the unpolarised crystal only. Our DFT code's steps follow, between which the energy can also shift slightly as the basis follows the cell. The aim was forces under 0.004 eV/Å and stresses under 0.01 GPa.

| Step | Energy above the lowest (meV/atom) | Largest force component (eV/Å) | Pressure (GPa) |
| --- | --- | --- | --- |
| 1 | 0.173 | 0.1403 | -0.191 |
| 2 | 0.025 | 0.0230 | 0.017 |
| 3 | 0.002 | 0.0148 | -0.005 |
| 4 | 0.001 | 0.0078 | 0.003 |
| 5 | 0.000 | 0.0005 | 0.000 |

The volume went from 21.707 to 21.639 Å³ per atom. The total energy at rest is -5952.9022 eV per atom, which compares only with runs of the same build and settings. The space group is P4mm and the point group 4mm. The primitive cell that it returned, averaged over that symmetry, has these vectors, as rows in Å. They fix the Cartesian axes x, y and z of every tensor below:

```
 4.4245   0.0000   0.0000
 0.0000   4.4245   0.0000
 0.0000   0.0000  46.4263
```

These are also the axes a, b and c to which the modes' labels refer.

| Atom | Fractional coordinates in the primitive cell |
| --- | --- |
| Mo1 | 0.50000 0.00000 0.81256 |
| Mo2 | 0.50000 0.00000 0.88060 |
| Mo3 | 0.50000 0.00000 0.74515 |
| Mo4 | 0.00000 0.00000 0.77986 |
| Mo5 | 0.50000 0.00000 0.60987 |
| Mo6 | 0.00000 0.00000 0.64400 |
| Mo7 | 0.50000 0.00000 0.67750 |
| Mo8 | 0.00000 0.00000 0.50871 |
| Mo9 | 0.50000 0.00000 0.54227 |
| Mo10 | 0.50000 0.00000 0.40690 |
| Mo11 | 0.00000 0.00000 0.44118 |
| Mo12 | 0.50000 0.00000 0.47447 |
| Mo13 | 0.00000 0.50000 0.33885 |
| Mo14 | 0.50000 0.00000 0.33885 |
| Mo15 | 0.00000 0.00000 0.37421 |
| Mo16 | 0.00000 0.50000 0.81256 |
| Mo17 | 0.50000 0.50000 0.84524 |
| Mo18 | 0.00000 0.50000 0.88060 |
| Mo19 | 0.50000 0.50000 0.71091 |
| Mo20 | 0.00000 0.50000 0.74515 |
| Mo21 | 0.50000 0.50000 0.77832 |
| Mo22 | 0.00000 0.50000 0.60987 |
| Mo23 | 0.50000 0.50000 0.64337 |
| Mo24 | 0.00000 0.50000 0.67750 |
| Mo25 | 0.50000 0.50000 0.50790 |
| Mo26 | 0.00000 0.50000 0.54227 |
| Mo27 | 0.50000 0.50000 0.57568 |
| Mo28 | 0.00000 0.50000 0.40690 |
| Mo29 | 0.50000 0.50000 0.43973 |
| Mo30 | 0.00000 0.50000 0.47447 |
| Ba1 | 0.50000 0.50000 0.00483 |
| Ba2 | 0.50000 0.50000 0.14530 |
| Ba3 | 0.50000 0.50000 0.27775 |
| Ba4 | 0.00000 0.00000 0.94171 |
| Ba5 | 0.00000 0.00000 0.07431 |
| Ba6 | 0.00000 0.00000 0.21477 |
| Re1 | 0.00000 0.00000 0.84845 |
| Re2 | 0.00000 0.00000 0.71177 |
| Re3 | 0.00000 0.00000 0.57637 |
| Re4 | 0.00000 0.00000 0.31126 |
| Re5 | 0.50000 0.50000 0.90817 |
| Re6 | 0.50000 0.50000 0.37095 |

On the 8×8×1 k-mesh, r²SCAN+rVV10 gives this structure no gap. The levels are filled as a metal's, with a Gaussian smearing of 0.1 eV, and the frequencies can depend on both that width and the mesh. The response to an electric field wasn't calculated, as that is done here only for gaps above 0.3 eV.

#### Displaced cells and force constants

Each atom that symmetry doesn't relate to an earlier one was moved by 0.015 Å, in as many directions as its site's symmetry needs, and in both senses unless symmetry turns one into the other. That takes 66 cells, where there would be 252 without symmetry. Our DFT code returned these energies in eV (at zero smearing) and forces along x, y and z in eV/Å, with the shifts in Å:

```
at rest; energy -250021.891734
Mo1 0.00000 0.00000 0.00023
Mo2 0.00000 0.00000 0.00004
Mo3 0.00000 0.00000 -0.00010
Mo4 0.00000 0.00000 0.00030
Mo5 0.00000 0.00000 0.00015
Mo6 0.00000 0.00000 -0.00018
Mo7 0.00000 0.00000 0.00015
Mo8 0.00000 0.00000 -0.00038
Mo9 0.00000 0.00000 0.00014
Mo10 0.00000 0.00000 0.00007
Mo11 0.00000 0.00000 0.00014
Mo12 0.00000 0.00000 0.00008
Mo13 0.00000 0.00000 0.00016
Mo14 0.00000 0.00000 0.00016
Mo15 0.00000 0.00000 0.00010
Mo16 0.00000 0.00000 0.00023
Mo17 0.00000 0.00000 -0.00028
Mo18 0.00000 0.00000 0.00004
Mo19 0.00000 0.00000 0.00010
Mo20 0.00000 0.00000 -0.00010
Mo21 0.00000 0.00000 -0.00037
Mo22 0.00000 0.00000 0.00015
Mo23 0.00000 0.00000 -0.00052
Mo24 0.00000 0.00000 0.00015
Mo25 0.00000 0.00000 -0.00029
Mo26 0.00000 0.00000 0.00014
Mo27 0.00000 0.00000 0.00018
Mo28 0.00000 0.00000 0.00007
Mo29 0.00000 0.00000 -0.00021
Mo30 0.00000 0.00000 0.00008
Ba1 0.00000 0.00000 0.00007
Ba2 0.00000 0.00000 0.00029
Ba3 0.00000 0.00000 0.00009
Ba4 0.00000 0.00000 0.00007
Ba5 0.00000 0.00000 -0.00018
Ba6 0.00000 0.00000 -0.00039
Re1 0.00000 0.00000 -0.00006
Re2 0.00000 0.00000 0.00011
Re3 0.00000 0.00000 -0.00024
Re4 0.00000 0.00000 -0.00021
Re5 0.00000 0.00000 0.00003
Re6 0.00000 0.00000 0.00000

Mo1 moved by 0.00142 0.00142 0.01487; energy -250021.890206
Mo1 -0.01819 -0.01761 -0.20842
Mo2 0.00084 0.00016 0.04225
Mo3 -0.00007 0.00061 0.03302
Mo4 0.00475 -0.00009 0.03662
Mo5 0.00049 0.00039 0.00831
Mo6 -0.00035 -0.00028 -0.00223
Mo7 0.00016 0.00010 0.00699
Mo8 -0.00010 -0.00019 -0.00101
Mo9 0.00018 0.00013 0.00338
Mo10 0.00014 0.00016 0.00188
Mo11 -0.00009 -0.00005 -0.00176
Mo12 0.00011 0.00008 0.00159
Mo13 0.00004 0.00012 0.00042
Mo14 0.00017 0.00004 0.00070
Mo15 -0.00026 -0.00009 0.00014
Mo16 0.00851 0.00854 -0.00042
Mo17 -0.00008 0.00384 0.03689
Mo18 0.00117 0.00175 0.01958
Mo19 -0.00041 -0.00053 0.00019
Mo20 0.00115 0.00156 0.00758
Mo21 -0.00059 0.00306 0.02559
Mo22 0.00010 0.00001 0.00379
Mo23 -0.00032 -0.00021 -0.00344
Mo24 0.00041 0.00064 -0.00261
Mo25 -0.00018 0.00001 -0.00053
Mo26 0.00020 0.00023 -0.00009
Mo27 -0.00018 -0.00034 -0.00465
Mo28 0.00021 0.00003 0.00120
Mo29 -0.00018 -0.00008 -0.00250
Mo30 0.00015 0.00006 0.00004
Ba1 0.00000 -0.00002 -0.00006
Ba2 0.00000 0.00000 0.00030
Ba3 0.00001 -0.00001 0.00025
Ba4 -0.00002 0.00014 0.00173
Ba5 0.00000 0.00000 -0.00029
Ba6 0.00000 0.00000 -0.00038
Re1 0.00313 -0.00033 -0.00084
Re2 -0.00021 -0.00079 0.00135
Re3 -0.00034 -0.00011 -0.00441
Re4 -0.00005 -0.00004 -0.00051
Re5 -0.00020 -0.00075 0.00109
Re6 -0.00010 -0.00012 -0.00075

Mo1 moved by -0.00142 -0.00142 -0.01487; energy -250021.890133
Mo1 0.01812 0.01756 0.20714
Mo2 -0.00086 -0.00017 -0.04079
Mo3 0.00004 -0.00064 -0.03402
Mo4 -0.00495 0.00009 -0.03828
Mo5 -0.00047 -0.00039 -0.00816
Mo6 0.00031 0.00026 0.00184
Mo7 -0.00012 -0.00008 -0.00643
Mo8 0.00009 0.00018 0.00033
Mo9 -0.00017 -0.00011 -0.00326
Mo10 -0.00014 -0.00014 -0.00187
Mo11 0.00009 0.00005 0.00197
Mo12 -0.00011 -0.00008 -0.00117
Mo13 -0.00003 -0.00011 -0.00012
Mo14 -0.00017 -0.00004 -0.00036
Mo15 0.00026 0.00009 0.00006
Mo16 -0.00852 -0.00849 0.00108
Mo17 0.00010 -0.00359 -0.03508
Mo18 -0.00118 -0.00173 -0.01937
Mo19 0.00038 0.00055 -0.00011
Mo20 -0.00112 -0.00160 -0.00754
Mo21 0.00064 -0.00328 -0.02841
Mo22 -0.00011 0.00000 -0.00333
Mo23 0.00033 0.00019 0.00231
Mo24 -0.00038 -0.00062 0.00316
Mo25 0.00016 -0.00001 -0.00005
Mo26 -0.00019 -0.00023 0.00043
Mo27 0.00019 0.00034 0.00495
Mo28 -0.00021 -0.00003 -0.00115
Mo29 0.00018 0.00007 0.00194
Mo30 -0.00013 -0.00006 0.00029
Ba1 0.00000 0.00002 0.00022
Ba2 0.00000 0.00000 0.00028
Ba3 -0.00001 0.00001 -0.00010
Ba4 0.00002 -0.00013 -0.00176
Ba5 0.00000 0.00000 -0.00007
Ba6 0.00000 0.00000 -0.00041
Re1 -0.00287 0.00033 0.00362
Re2 0.00015 0.00079 -0.00208
Re3 0.00033 0.00011 0.00401
Re4 0.00004 0.00004 0.00009
Re5 0.00023 0.00072 -0.00062
Re6 0.00009 0.00011 0.00083

Mo2 moved by 0.00142 0.00142 0.01487; energy -250021.890452
Mo1 0.00084 0.00015 0.04087
Mo2 -0.01681 -0.01348 -0.21541
Mo3 0.00034 0.00043 0.00489
Mo4 -0.00035 -0.00015 -0.00313
Mo5 0.00019 0.00023 0.00355
Mo6 -0.00018 -0.00014 -0.00229
Mo7 0.00026 0.00029 0.00181
Mo8 -0.00005 -0.00011 -0.00195
Mo9 0.00013 0.00016 0.00171
Mo10 0.00004 0.00015 0.00049
Mo11 -0.00005 -0.00008 -0.00111
Mo12 0.00005 0.00011 0.00174
Mo13 -0.00003 0.00016 0.00107
Mo14 0.00007 0.00006 -0.00057
Mo15 -0.00006 -0.00017 -0.00052
Mo16 0.00173 0.00118 0.01970
Mo17 -0.00173 0.00304 0.03424
Mo18 0.00613 0.00609 -0.01342
Mo19 -0.00047 -0.00035 -0.00254
Mo20 0.00030 0.00021 -0.00344
Mo21 -0.00036 -0.00041 0.00237
Mo22 0.00020 0.00028 0.00201
Mo23 -0.00015 -0.00034 -0.00347
Mo24 0.00023 0.00021 0.00311
Mo25 -0.00002 -0.00010 -0.00080
Mo26 0.00005 0.00016 0.00090
Mo27 -0.00014 -0.00016 -0.00097
Mo28 0.00006 0.00009 0.00016
Mo29 -0.00007 -0.00013 -0.00084
Mo30 0.00003 0.00010 0.00090
Ba1 -0.00006 -0.00034 0.00097
Ba2 0.00000 -0.00001 0.00017
Ba3 0.00002 0.00002 0.00022
Ba4 0.00113 0.00007 0.01585
Ba5 0.00000 0.00001 -0.00016
Ba6 0.00000 -0.00001 -0.00044
Re1 0.00588 0.00097 0.05392
Re2 -0.00041 -0.00041 -0.00216
Re3 -0.00013 -0.00024 -0.00209
Re4 -0.00002 -0.00008 -0.00014
Re5 0.00347 0.00267 0.06480
Re6 -0.00003 -0.00014 0.00002

Mo2 moved by -0.00142 -0.00142 -0.01487; energy -250021.889772
Mo1 -0.00086 -0.00018 -0.04215
Mo2 0.01728 0.01339 0.21860
Mo3 -0.00035 -0.00042 -0.00475
Mo4 0.00035 0.00015 0.00335
Mo5 -0.00019 -0.00023 -0.00326
Mo6 0.00017 0.00013 0.00190
Mo7 -0.00025 -0.00028 -0.00156
Mo8 0.00005 0.00011 0.00124
Mo9 -0.00013 -0.00015 -0.00143
Mo10 -0.00004 -0.00015 -0.00034
Mo11 0.00005 0.00007 0.00137
Mo12 -0.00006 -0.00011 -0.00153
Mo13 0.00003 -0.00016 -0.00074
Mo14 -0.00007 -0.00006 0.00089
Mo15 0.00006 0.00016 0.00072
Mo16 -0.00175 -0.00117 -0.01927
Mo17 0.00170 -0.00323 -0.03603
Mo18 -0.00605 -0.00609 0.01376
Mo19 0.00046 0.00033 0.00258
Mo20 -0.00031 -0.00022 0.00341
Mo21 0.00038 0.00040 -0.00305
Mo22 -0.00020 -0.00027 -0.00160
Mo23 0.00015 0.00034 0.00237
Mo24 -0.00022 -0.00021 -0.00279
Mo25 0.00002 0.00010 0.00020
Mo26 -0.00005 -0.00015 -0.00065
Mo27 0.00015 0.00016 0.00127
Mo28 -0.00006 -0.00009 -0.00009
Mo29 0.00007 0.00013 0.00041
Mo30 -0.00003 -0.00010 -0.00067
Ba1 0.00007 0.00033 -0.00090
Ba2 0.00000 0.00001 0.00043
Ba3 -0.00002 -0.00002 -0.00004
Ba4 -0.00105 -0.00010 -0.01577
Ba5 0.00000 -0.00001 -0.00017
Ba6 0.00000 0.00001 -0.00036
Re1 -0.00628 -0.00103 -0.05632
Re2 0.00041 0.00041 0.00233
Re3 0.00013 0.00023 0.00166
Re4 0.00002 0.00008 -0.00028
Re5 -0.00364 -0.00226 -0.06270
Re6 0.00002 0.00013 -0.00001

Mo3 moved by 0.00142 0.00142 0.01487; energy -250021.890340
Mo1 -0.00005 0.00064 0.03408
Mo2 0.00035 0.00043 0.00465
Mo3 -0.01817 -0.01762 -0.19711
Mo4 0.00398 -0.00029 0.01722
Mo5 -0.00005 -0.00014 0.00739
Mo6 -0.00013 -0.00031 -0.00122
Mo7 0.00094 0.00029 0.05523
Mo8 -0.00025 -0.00025 -0.00476
Mo9 0.00044 0.00040 0.00756
Mo10 0.00010 0.00014 0.00105
Mo11 -0.00009 -0.00016 -0.00073
Mo12 0.00010 0.00012 0.00457
Mo13 0.00005 0.00010 0.00087
Mo14 0.00013 0.00006 0.00191
Mo15 -0.00011 -0.00017 -0.00091
Mo16 0.00159 0.00115 0.00784
Mo17 -0.00053 -0.00053 -0.00034
Mo18 0.00021 0.00030 -0.00334
Mo19 -0.00116 0.00378 0.01479
Mo20 0.00874 0.00876 0.00300
Mo21 -0.00051 0.00360 0.03326
Mo22 0.00023 0.00032 -0.00674
Mo23 -0.00029 -0.00014 0.00244
Mo24 0.00155 0.00177 0.01138
Mo25 -0.00016 -0.00030 -0.00595
Mo26 0.00024 0.00026 0.00258
Mo27 -0.00037 -0.00027 -0.00181
Mo28 0.00019 0.00004 -0.00041
Mo29 -0.00007 -0.00006 -0.00058
Mo30 0.00011 0.00026 0.00079
Ba1 0.00001 0.00000 -0.00002
Ba2 0.00000 0.00000 0.00030
Ba3 -0.00001 -0.00001 0.00023
Ba4 0.00002 0.00009 0.00009
Ba5 0.00000 0.00000 -0.00026
Ba6 0.00000 0.00000 -0.00041
Re1 -0.00033 -0.00045 0.00825
Re2 0.00403 -0.00100 0.00996
Re3 -0.00032 -0.00030 -0.00188
Re4 -0.00007 -0.00005 -0.00136
Re5 -0.00017 -0.00044 -0.00071
Re6 -0.00019 -0.00002 -0.00089

Mo3 moved by -0.00142 -0.00142 -0.01487; energy -250021.890205
Mo1 0.00006 -0.00061 -0.03293
Mo2 -0.00034 -0.00041 -0.00498
Mo3 0.01829 0.01758 0.19741
Mo4 -0.00377 0.00030 -0.01501
Mo5 0.00008 0.00014 -0.00712
Mo6 0.00011 0.00031 0.00066
Mo7 -0.00097 -0.00030 -0.05627
Mo8 0.00025 0.00027 0.00419
Mo9 -0.00043 -0.00042 -0.00789
Mo10 -0.00010 -0.00013 -0.00092
Mo11 0.00008 0.00017 0.00111
Mo12 -0.00010 -0.00013 -0.00432
Mo13 -0.00005 -0.00010 -0.00046
Mo14 -0.00013 -0.00006 -0.00148
Mo15 0.00010 0.00017 0.00111
Mo16 -0.00157 -0.00111 -0.00729
Mo17 0.00053 0.00050 -0.00015
Mo18 -0.00022 -0.00031 0.00351
Mo19 0.00117 -0.00399 -0.01648
Mo20 -0.00878 -0.00877 -0.00292
Mo21 0.00047 -0.00339 -0.03071
Mo22 -0.00022 -0.00031 0.00706
Mo23 0.00030 0.00015 -0.00310
Mo24 -0.00156 -0.00182 -0.01113
Mo25 0.00015 0.00031 0.00546
Mo26 -0.00023 -0.00026 -0.00244
Mo27 0.00036 0.00027 0.00239
Mo28 -0.00018 -0.00005 0.00057
Mo29 0.00007 0.00007 -0.00007
Mo30 -0.00010 -0.00028 -0.00051
Ba1 -0.00001 0.00000 0.00016
Ba2 0.00000 0.00000 0.00029
Ba3 0.00001 0.00001 -0.00004
Ba4 -0.00003 -0.00008 0.00010
Ba5 0.00000 0.00000 -0.00010
Ba6 0.00000 0.00000 -0.00037
Re1 0.00033 0.00043 -0.00823
Re2 -0.00430 0.00106 -0.01350
Re3 0.00031 0.00031 0.00164
Re4 0.00007 0.00005 0.00083
Re5 0.00017 0.00044 0.00114
Re6 0.00018 0.00002 0.00080

Mo4 moved by 0.00142 0.00000 0.01493; energy -250021.890201
Mo1 0.00498 0.00000 0.03905
Mo2 -0.00036 0.00000 -0.00325
Mo3 0.00381 0.00000 0.01489
Mo4 -0.02018 0.00000 -0.20565
Mo5 -0.00027 0.00000 -0.00332
Mo6 0.00008 0.00000 0.00654
Mo7 -0.00040 0.00000 -0.00144
Mo8 0.00002 0.00000 0.00252
Mo9 -0.00027 0.00000 -0.00309
Mo10 -0.00006 0.00000 -0.00171
Mo11 0.00006 0.00000 0.00189
Mo12 -0.00004 0.00000 0.00001
Mo13 -0.00009 0.00000 -0.00030
Mo14 -0.00015 0.00000 -0.00030
Mo15 0.00021 0.00000 0.00091
Mo16 -0.00009 0.00000 0.03905
Mo17 0.00122 0.00000 0.01195
Mo18 -0.00017 0.00000 -0.00325
Mo19 0.00135 0.00000 0.01021
Mo20 -0.00026 0.00000 0.01489
Mo21 0.00927 0.00000 -0.00279
Mo22 -0.00027 0.00000 -0.00332
Mo23 0.00035 0.00000 -0.00315
Mo24 -0.00049 0.00000 -0.00144
Mo25 0.00012 0.00000 -0.00009
Mo26 -0.00012 0.00000 -0.00309
Mo27 0.00017 0.00000 0.00229
Mo28 -0.00021 0.00000 -0.00171
Mo29 0.00012 0.00000 -0.00003
Mo30 -0.00009 0.00000 0.00001
Ba1 0.00001 0.00000 0.00005
Ba2 0.00000 0.00000 0.00030
Ba3 0.00000 0.00000 -0.00016
Ba4 0.00000 0.00000 0.00047
Ba5 0.00000 0.00000 0.00010
Ba6 0.00000 0.00000 -0.00038
Re1 0.00040 0.00000 0.04241
Re2 0.00069 0.00000 0.04677
Re3 0.00048 0.00000 0.00532
Re4 0.00004 0.00000 0.00054
Re5 -0.00001 0.00000 -0.00309
Re6 0.00015 0.00000 0.00136

Mo4 moved by -0.00142 0.00000 -0.01493; energy -250021.890167
Mo1 -0.00476 0.00000 -0.03613
Mo2 0.00035 0.00000 0.00326
Mo3 -0.00398 0.00000 -0.01748
Mo4 0.02018 0.00000 0.20540
Mo5 0.00028 0.00000 0.00360
Mo6 -0.00009 0.00000 -0.00728
Mo7 0.00043 0.00000 0.00230
Mo8 -0.00002 0.00000 -0.00322
Mo9 0.00028 0.00000 0.00344
Mo10 0.00007 0.00000 0.00178
Mo11 -0.00007 0.00000 -0.00169
Mo12 0.00005 0.00000 0.00029
Mo13 0.00009 0.00000 0.00066
Mo14 0.00015 0.00000 0.00066
Mo15 -0.00021 0.00000 -0.00069
Mo16 0.00010 0.00000 -0.03614
Mo17 -0.00119 0.00000 -0.01235
Mo18 0.00015 0.00000 0.00326
Mo19 -0.00141 0.00000 -0.00968
Mo20 0.00033 0.00000 -0.01747
Mo21 -0.00936 0.00000 0.00241
Mo22 0.00028 0.00000 0.00360
Mo23 -0.00036 0.00000 0.00193
Mo24 0.00052 0.00000 0.00230
Mo25 -0.00013 0.00000 -0.00054
Mo26 0.00013 0.00000 0.00344
Mo27 -0.00017 0.00000 -0.00175
Mo28 0.00021 0.00000 0.00178
Mo29 -0.00012 0.00000 -0.00042
Mo30 0.00010 0.00000 0.00029
Ba1 -0.00001 0.00000 0.00009
Ba2 0.00000 0.00000 0.00030
Ba3 0.00000 0.00000 0.00036
Ba4 0.00000 0.00000 -0.00034
Ba5 0.00000 0.00000 -0.00046
Ba6 0.00000 0.00000 -0.00040
Re1 -0.00035 0.00000 -0.04099
Re2 -0.00077 0.00000 -0.04882
Re3 -0.00049 0.00000 -0.00625
Re4 -0.00004 0.00000 -0.00100
Re5 0.00001 0.00000 0.00338
Re6 -0.00016 0.00000 -0.00139

Mo5 moved by 0.00142 0.00142 0.01487; energy -250021.890256
Mo1 0.00049 0.00039 0.00851
Mo2 0.00019 0.00024 0.00339
Mo3 -0.00007 -0.00015 0.00706
Mo4 -0.00028 -0.00026 -0.00308
Mo5 -0.01741 -0.01716 -0.19775
Mo6 0.00371 -0.00052 0.01737
Mo7 -0.00010 0.00018 0.04583
Mo8 -0.00021 -0.00028 -0.00095
Mo9 0.00082 0.00019 0.05509
Mo10 0.00043 0.00033 0.00553
Mo11 -0.00028 -0.00024 -0.00162
Mo12 0.00005 -0.00009 0.00890
Mo13 0.00022 0.00026 0.00181
Mo14 0.00018 0.00022 0.00345
Mo15 -0.00040 -0.00003 -0.00222
Mo16 0.00001 0.00011 0.00364
Mo17 -0.00014 -0.00038 -0.00374
Mo18 0.00028 0.00020 0.00187
Mo19 -0.00018 -0.00002 0.00124
Mo20 0.00032 0.00021 -0.00695
Mo21 -0.00024 -0.00022 -0.00210
Mo22 0.00899 0.00898 0.00403
Mo23 -0.00022 0.00363 0.02248
Mo24 0.00108 0.00099 0.00617
Mo25 -0.00024 -0.00017 0.00064
Mo26 0.00149 0.00151 0.00804
Mo27 -0.00108 0.00348 0.01668
Mo28 0.00017 -0.00002 0.00292
Mo29 -0.00040 -0.00015 -0.00295
Mo30 0.00030 0.00040 -0.00636
Ba1 0.00000 0.00000 -0.00006
Ba2 0.00000 0.00000 0.00035
Ba3 0.00002 0.00003 0.00029
Ba4 0.00002 0.00001 0.00018
Ba5 0.00000 0.00000 -0.00019
Ba6 0.00000 0.00000 -0.00050
Re1 -0.00030 -0.00010 -0.00643
Re2 -0.00012 -0.00004 0.00291
Re3 0.00340 -0.00074 0.01666
Re4 -0.00011 -0.00029 -0.00184
Re5 -0.00027 -0.00014 -0.00190
Re6 -0.00009 -0.00033 -0.00642

Mo5 moved by -0.00142 -0.00142 -0.01487; energy -250021.890293
Mo1 -0.00047 -0.00039 -0.00796
Mo2 -0.00019 -0.00023 -0.00342
Mo3 0.00006 0.00013 -0.00744
Mo4 0.00027 0.00029 0.00380
Mo5 0.01749 0.01710 0.19795
Mo6 -0.00351 0.00052 -0.01545
Mo7 0.00011 -0.00019 -0.04461
Mo8 0.00019 0.00028 0.00047
Mo9 -0.00084 -0.00019 -0.05637
Mo10 -0.00043 -0.00035 -0.00572
Mo11 0.00027 0.00026 0.00181
Mo12 -0.00002 0.00010 -0.00883
Mo13 -0.00022 -0.00027 -0.00151
Mo14 -0.00018 -0.00022 -0.00313
Mo15 0.00042 0.00004 0.00252
Mo16 0.00000 -0.00010 -0.00351
Mo17 0.00012 0.00037 0.00319
Mo18 -0.00027 -0.00020 -0.00174
Mo19 0.00020 0.00005 -0.00106
Mo20 -0.00030 -0.00024 0.00687
Mo21 0.00022 0.00024 0.00134
Mo22 -0.00899 -0.00901 -0.00353
Mo23 0.00018 -0.00340 -0.02043
Mo24 -0.00105 -0.00098 -0.00607
Mo25 0.00024 0.00016 -0.00080
Mo26 -0.00150 -0.00154 -0.00774
Mo27 0.00111 -0.00367 -0.01830
Mo28 -0.00017 0.00001 -0.00285
Mo29 0.00039 0.00015 0.00255
Mo30 -0.00029 -0.00041 0.00650
Ba1 0.00000 0.00000 0.00019
Ba2 0.00000 0.00000 0.00025
Ba3 -0.00002 -0.00003 -0.00012
Ba4 -0.00002 -0.00001 -0.00003
Ba5 0.00000 0.00000 -0.00018
Ba6 0.00000 0.00000 -0.00028
Re1 0.00028 0.00010 0.00661
Re2 0.00010 0.00004 -0.00250
Re3 -0.00368 0.00080 -0.02017
Re4 0.00012 0.00030 0.00154
Re5 0.00027 0.00014 0.00182
Re6 0.00010 0.00034 0.00638

Mo6 moved by 0.00142 0.00000 0.01493; energy -250021.890056
Mo1 -0.00032 0.00000 -0.00168
Mo2 -0.00017 0.00000 -0.00202
Mo3 -0.00012 0.00000 -0.00115
Mo4 0.00008 0.00000 0.00713
Mo5 0.00354 0.00000 0.01519
Mo6 -0.01941 0.00000 -0.20153
Mo7 0.00428 0.00000 0.02843
Mo8 0.00012 0.00000 0.00846
Mo9 -0.00047 0.00000 -0.00160
Mo10 -0.00040 0.00000 -0.00437
Mo11 0.00046 0.00000 0.00578
Mo12 -0.00024 0.00000 -0.00321
Mo13 -0.00017 0.00000 -0.00142
Mo14 -0.00016 0.00000 -0.00142
Mo15 0.00030 0.00000 0.00407
Mo16 -0.00026 0.00000 -0.00168
Mo17 0.00018 0.00000 0.00201
Mo18 -0.00014 0.00000 -0.00202
Mo19 0.00122 0.00000 0.00643
Mo20 -0.00031 0.00000 -0.00115
Mo21 0.00022 0.00000 -0.00458
Mo22 -0.00048 0.00000 0.01520
Mo23 0.00939 0.00000 0.00142
Mo24 -0.00034 0.00000 0.02842
Mo25 0.00034 0.00000 -0.00214
Mo26 -0.00033 0.00000 -0.00160
Mo27 0.00139 0.00000 0.00805
Mo28 -0.00015 0.00000 -0.00437
Mo29 0.00023 0.00000 0.00255
Mo30 -0.00046 0.00000 -0.00321
Ba1 0.00001 0.00000 0.00018
Ba2 0.00000 0.00000 0.00031
Ba3 -0.00002 0.00000 0.00005
Ba4 0.00000 0.00000 0.00057
Ba5 0.00000 0.00000 -0.00022
Ba6 0.00000 0.00000 -0.00027
Re1 0.00023 0.00000 0.00446
Re2 0.00063 0.00000 0.04693
Re3 0.00086 0.00000 0.05227
Re4 0.00013 0.00000 0.00008
Re5 0.00020 0.00000 -0.00078
Re6 0.00015 0.00000 0.00244

Mo6 moved by -0.00142 0.00000 -0.01493; energy -250021.890339
Mo1 0.00034 0.00000 0.00240
Mo2 0.00018 0.00000 0.00218
Mo3 0.00013 0.00000 0.00073
Mo4 -0.00009 0.00000 -0.00669
Mo5 -0.00371 0.00000 -0.01772
Mo6 0.01939 0.00000 0.20106
Mo7 -0.00407 0.00000 -0.02558
Mo8 -0.00013 0.00000 -0.00947
Mo9 0.00049 0.00000 0.00219
Mo10 0.00041 0.00000 0.00453
Mo11 -0.00048 0.00000 -0.00608
Mo12 0.00025 0.00000 0.00357
Mo13 0.00017 0.00000 0.00178
Mo14 0.00017 0.00000 0.00178
Mo15 -0.00031 0.00000 -0.00379
Mo16 0.00027 0.00000 0.00240
Mo17 -0.00019 0.00000 -0.00261
Mo18 0.00014 0.00000 0.00218
Mo19 -0.00121 0.00000 -0.00598
Mo20 0.00031 0.00000 0.00073
Mo21 -0.00025 0.00000 0.00382
Mo22 0.00056 0.00000 -0.01772
Mo23 -0.00944 0.00000 -0.00213
Mo24 0.00032 0.00000 -0.02559
Mo25 -0.00036 0.00000 0.00157
Mo26 0.00035 0.00000 0.00218
Mo27 -0.00144 0.00000 -0.00724
Mo28 0.00016 0.00000 0.00453
Mo29 -0.00025 0.00000 -0.00310
Mo30 0.00049 0.00000 0.00357
Ba1 -0.00001 0.00000 -0.00004
Ba2 0.00000 0.00000 0.00029
Ba3 0.00002 0.00000 0.00012
Ba4 0.00000 0.00000 -0.00044
Ba5 0.00000 0.00000 -0.00016
Ba6 0.00000 0.00000 -0.00051
Re1 -0.00023 0.00000 -0.00454
Re2 -0.00059 0.00000 -0.04540
Re3 -0.00093 0.00000 -0.05452
Re4 -0.00014 0.00000 -0.00048
Re5 -0.00020 0.00000 0.00077
Re6 -0.00015 0.00000 -0.00258

Mo7 moved by 0.00142 0.00142 0.01487; energy -250021.890241
Mo1 0.00015 0.00008 0.00709
Mo2 0.00027 0.00028 0.00181
Mo3 0.00098 0.00031 0.05641
Mo4 -0.00042 -0.00050 -0.00181
Mo5 -0.00010 0.00016 0.04513
Mo6 0.00404 -0.00031 0.02543
Mo7 -0.01792 -0.01811 -0.20455
Mo8 -0.00036 -0.00040 -0.00433
Mo9 0.00023 0.00011 0.00996
Mo10 0.00016 0.00023 0.00453
Mo11 -0.00029 -0.00013 -0.00424
Mo12 0.00043 0.00034 0.00772
Mo13 0.00009 0.00016 0.00157
Mo14 0.00016 0.00014 0.00196
Mo15 -0.00019 -0.00020 -0.00152
Mo16 0.00064 0.00039 -0.00256
Mo17 -0.00045 -0.00038 -0.00234
Mo18 0.00022 0.00022 0.00305
Mo19 -0.00107 0.00430 0.02724
Mo20 0.00181 0.00155 0.01110
Mo21 -0.00060 -0.00011 -0.00379
Mo22 0.00099 0.00105 0.00634
Mo23 -0.00023 0.00371 0.01875
Mo24 0.00875 0.00875 -0.00425
Mo25 -0.00048 -0.00026 -0.00621
Mo26 0.00046 0.00027 -0.00387
Mo27 -0.00025 -0.00025 0.00016
Mo28 0.00021 0.00017 -0.00004
Mo29 -0.00009 -0.00025 -0.00387
Mo30 0.00024 0.00028 0.00375
Ba1 -0.00001 0.00001 0.00011
Ba2 0.00000 0.00000 0.00024
Ba3 0.00000 -0.00001 0.00024
Ba4 0.00003 0.00004 0.00011
Ba5 0.00000 0.00000 -0.00017
Ba6 0.00000 -0.00001 -0.00047
Re1 -0.00026 -0.00033 -0.00229
Re2 0.00367 -0.00072 0.01759
Re3 -0.00033 -0.00010 0.00000
Re4 -0.00011 -0.00012 -0.00201
Re5 -0.00021 -0.00017 -0.00129
Re6 -0.00015 -0.00020 -0.00067

Mo7 moved by -0.00142 -0.00142 -0.01487; energy -250021.890130
Mo1 -0.00014 -0.00010 -0.00631
Mo2 -0.00024 -0.00028 -0.00156
Mo3 -0.00093 -0.00028 -0.05513
Mo4 0.00040 0.00051 0.00193
Mo5 0.00010 -0.00021 -0.04533
Mo6 -0.00427 0.00035 -0.02835
Mo7 0.01790 0.01808 0.20416
Mo8 0.00033 0.00040 0.00384
Mo9 -0.00020 -0.00012 -0.00996
Mo10 -0.00015 -0.00022 -0.00433
Mo11 0.00028 0.00015 0.00447
Mo12 -0.00040 -0.00035 -0.00774
Mo13 -0.00008 -0.00016 -0.00108
Mo14 -0.00015 -0.00014 -0.00164
Mo15 0.00018 0.00020 0.00176
Mo16 -0.00062 -0.00040 0.00322
Mo17 0.00043 0.00038 0.00183
Mo18 -0.00020 -0.00022 -0.00286
Mo19 0.00101 -0.00408 -0.02392
Mo20 -0.00178 -0.00156 -0.01145
Mo21 0.00057 0.00012 0.00283
Mo22 -0.00098 -0.00108 -0.00589
Mo23 0.00025 -0.00389 -0.02202
Mo24 -0.00873 -0.00873 0.00398
Mo25 0.00047 0.00027 0.00583
Mo26 -0.00045 -0.00028 0.00408
Mo27 0.00023 0.00027 0.00034
Mo28 -0.00019 -0.00018 0.00030
Mo29 0.00008 0.00026 0.00321
Mo30 -0.00024 -0.00029 -0.00352
Ba1 0.00001 -0.00001 0.00002
Ba2 0.00000 0.00000 0.00035
Ba3 0.00000 0.00001 -0.00006
Ba4 -0.00003 -0.00004 0.00005
Ba5 0.00000 0.00000 -0.00020
Ba6 0.00000 0.00000 -0.00031
Re1 0.00023 0.00034 0.00205
Re2 -0.00345 0.00068 -0.01489
Re3 0.00030 0.00012 -0.00092
Re4 0.00011 0.00012 0.00150
Re5 0.00020 0.00017 0.00115
Re6 0.00013 0.00020 0.00055

Mo8 moved by 0.00142 0.00000 0.01493; energy -250021.890041
Mo1 -0.00009 0.00000 -0.00050
Mo2 -0.00005 0.00000 -0.00165
Mo3 -0.00024 0.00000 -0.00460
Mo4 0.00001 0.00000 0.00328
Mo5 -0.00020 0.00000 -0.00064
Mo6 0.00012 0.00000 0.00890
Mo7 -0.00034 0.00000 -0.00392
Mo8 -0.01909 0.00000 -0.20343
Mo9 0.00427 0.00000 0.02492
Mo10 -0.00045 0.00000 -0.00157
Mo11 0.00044 0.00000 0.04902
Mo12 0.00392 0.00000 0.01602
Mo13 -0.00044 0.00000 -0.00269
Mo14 -0.00026 0.00000 -0.00269
Mo15 0.00021 0.00000 0.00905
Mo16 -0.00018 0.00000 -0.00050
Mo17 0.00022 0.00000 -0.00016
Mo18 -0.00011 0.00000 -0.00165
Mo19 0.00030 0.00000 0.00328
Mo20 -0.00025 0.00000 -0.00460
Mo21 0.00016 0.00000 0.00009
Mo22 -0.00029 0.00000 -0.00064
Mo23 0.00026 0.00000 -0.00491
Mo24 -0.00039 0.00000 -0.00392
Mo25 0.00907 0.00000 0.00170
Mo26 -0.00041 0.00000 0.02492
Mo27 0.00134 0.00000 0.00625
Mo28 -0.00028 0.00000 -0.00157
Mo29 0.00126 0.00000 0.01377
Mo30 -0.00028 0.00000 0.01602
Ba1 0.00000 0.00000 0.00008
Ba2 0.00000 0.00000 0.00039
Ba3 -0.00001 0.00000 -0.00082
Ba4 0.00001 0.00000 0.00000
Ba5 0.00000 0.00000 -0.00013
Ba6 0.00000 0.00000 -0.00038
Re1 0.00010 0.00000 0.00176
Re2 0.00048 0.00000 0.00879
Re3 0.00050 0.00000 0.04992
Re4 0.00037 0.00000 0.00487
Re5 0.00005 0.00000 0.00192
Re6 0.00030 0.00000 -0.00400

Mo8 moved by -0.00142 0.00000 -0.01493; energy -250021.890376
Mo1 0.00009 0.00000 0.00084
Mo2 0.00005 0.00000 0.00155
Mo3 0.00025 0.00000 0.00440
Mo4 -0.00002 0.00000 -0.00246
Mo5 0.00021 0.00000 0.00079
Mo6 -0.00014 0.00000 -0.00902
Mo7 0.00035 0.00000 0.00428
Mo8 0.01904 0.00000 0.20318
Mo9 -0.00406 0.00000 -0.02231
Mo10 0.00047 0.00000 0.00195
Mo11 -0.00048 0.00000 -0.05027
Mo12 -0.00407 0.00000 -0.01893
Mo13 0.00045 0.00000 0.00305
Mo14 0.00028 0.00000 0.00305
Mo15 -0.00022 0.00000 -0.00849
Mo16 0.00019 0.00000 0.00084
Mo17 -0.00023 0.00000 -0.00031
Mo18 0.00011 0.00000 0.00155
Mo19 -0.00030 0.00000 -0.00343
Mo20 0.00027 0.00000 0.00440
Mo21 -0.00017 0.00000 -0.00099
Mo22 0.00028 0.00000 0.00079
Mo23 -0.00028 0.00000 0.00383
Mo24 0.00041 0.00000 0.00428
Mo25 -0.00912 0.00000 -0.00147
Mo26 0.00040 0.00000 -0.02232
Mo27 -0.00131 0.00000 -0.00550
Mo28 0.00029 0.00000 0.00195
Mo29 -0.00129 0.00000 -0.01401
Mo30 0.00032 0.00000 -0.01893
Ba1 0.00000 0.00000 0.00005
Ba2 0.00000 0.00000 0.00019
Ba3 0.00002 0.00000 0.00110
Ba4 -0.00001 0.00000 0.00014
Ba5 0.00000 0.00000 -0.00023
Ba6 0.00000 0.00000 -0.00041
Re1 -0.00010 0.00000 -0.00172
Re2 -0.00049 0.00000 -0.00822
Re3 -0.00046 0.00000 -0.04946
Re4 -0.00037 0.00000 -0.00547
Re5 -0.00005 0.00000 -0.00172
Re6 -0.00032 0.00000 0.00348

Mo9 moved by 0.00142 0.00142 0.01487; energy -250021.890289
Mo1 0.00018 0.00012 0.00347
Mo2 0.00012 0.00015 0.00158
Mo3 0.00044 0.00040 0.00772
Mo4 -0.00028 -0.00012 -0.00286
Mo5 0.00086 0.00019 0.05659
Mo6 -0.00049 -0.00033 -0.00222
Mo7 0.00022 0.00010 0.01028
Mo8 0.00406 -0.00039 0.02188
Mo9 -0.01843 -0.01820 -0.20615
Mo10 0.00017 0.00013 0.01068
Mo11 -0.00020 -0.00056 -0.00582
Mo12 0.00008 0.00027 0.04790
Mo13 0.00027 0.00017 0.00223
Mo14 0.00026 0.00020 0.00166
Mo15 -0.00029 -0.00043 -0.00169
Mo16 0.00023 0.00019 -0.00009
Mo17 -0.00020 -0.00014 -0.00154
Mo18 0.00015 0.00004 0.00077
Mo19 -0.00037 -0.00028 -0.00335
Mo20 0.00027 0.00023 0.00237
Mo21 -0.00022 -0.00025 -0.00555
Mo22 0.00154 0.00150 0.00793
Mo23 -0.00023 -0.00026 -0.00218
Mo24 0.00028 0.00045 -0.00382
Mo25 -0.00025 0.00373 0.01712
Mo26 0.00886 0.00886 -0.00543
Mo27 -0.00085 0.00417 0.03076
Mo28 0.00044 0.00060 -0.00386
Mo29 -0.00046 -0.00033 -0.00079
Mo30 0.00117 0.00137 0.01313
Ba1 0.00000 0.00000 -0.00002
Ba2 0.00000 0.00000 0.00030
Ba3 0.00003 0.00003 0.00047
Ba4 -0.00001 0.00000 0.00022
Ba5 0.00000 0.00000 -0.00021
Ba6 0.00001 -0.00001 -0.00030
Re1 -0.00018 -0.00012 0.00000
Re2 -0.00031 -0.00042 -0.00304
Re3 0.00386 -0.00068 0.01778
Re4 -0.00022 -0.00014 -0.00153
Re5 -0.00010 -0.00009 -0.00117
Re6 -0.00042 -0.00014 -0.00323

Mo9 moved by -0.00142 -0.00142 -0.01487; energy -250021.890052
Mo1 -0.00017 -0.00012 -0.00317
Mo2 -0.00013 -0.00016 -0.00158
Mo3 -0.00044 -0.00042 -0.00775
Mo4 0.00027 0.00013 0.00363
Mo5 -0.00079 -0.00019 -0.05487
Mo6 0.00046 0.00034 0.00156
Mo7 -0.00021 -0.00012 -0.00966
Mo8 -0.00424 0.00042 -0.02511
Mo9 0.01838 0.01814 0.20607
Mo10 -0.00018 -0.00014 -0.01053
Mo11 0.00021 0.00059 0.00602
Mo12 -0.00011 -0.00032 -0.04912
Mo13 -0.00026 -0.00018 -0.00193
Mo14 -0.00025 -0.00021 -0.00151
Mo15 0.00029 0.00044 0.00185
Mo16 -0.00023 -0.00020 0.00042
Mo17 0.00021 0.00015 0.00100
Mo18 -0.00015 -0.00005 -0.00079
Mo19 0.00036 0.00031 0.00339
Mo20 -0.00025 -0.00024 -0.00266
Mo21 0.00021 0.00027 0.00479
Mo22 -0.00150 -0.00149 -0.00784
Mo23 0.00020 0.00027 0.00117
Mo24 -0.00027 -0.00046 0.00413
Mo25 0.00026 -0.00388 -0.01942
Mo26 -0.00888 -0.00888 0.00548
Mo27 0.00079 -0.00392 -0.02751
Mo28 -0.00043 -0.00062 0.00384
Mo29 0.00046 0.00035 0.00071
Mo30 -0.00116 -0.00139 -0.01318
Ba1 0.00000 0.00000 0.00015
Ba2 0.00000 0.00000 0.00029
Ba3 -0.00003 -0.00003 -0.00031
Ba4 0.00001 0.00000 -0.00010
Ba5 0.00000 0.00000 -0.00015
Ba6 -0.00001 0.00000 -0.00048
Re1 0.00017 0.00014 0.00002
Re2 0.00030 0.00044 0.00321
Re3 -0.00361 0.00064 -0.01597
Re4 0.00022 0.00015 0.00130
Re5 0.00010 0.00010 0.00132
Re6 0.00041 0.00016 0.00328

Mo10 moved by 0.00142 0.00142 0.01487; energy -250021.890183
Mo1 0.00013 0.00015 0.00219
Mo2 0.00004 0.00015 0.00042
Mo3 0.00010 0.00013 0.00076
Mo4 -0.00006 -0.00020 -0.00140
Mo5 0.00043 0.00033 0.00582
Mo6 -0.00040 -0.00015 -0.00455
Mo7 0.00015 0.00022 0.00461
Mo8 -0.00046 -0.00028 -0.00213
Mo9 0.00017 0.00013 0.01048
Mo10 -0.01772 -0.01836 -0.21188
Mo11 0.00335 -0.00042 0.02925
Mo12 0.00032 -0.00009 0.04054
Mo13 0.00166 0.00117 0.01942
Mo14 0.00007 0.00092 0.04053
Mo15 0.00371 0.00008 0.03532
Mo16 0.00003 0.00021 0.00145
Mo17 -0.00006 -0.00026 -0.00021
Mo18 0.00009 0.00005 0.00018
Mo19 -0.00016 -0.00015 -0.00047
Mo20 0.00005 0.00017 -0.00067
Mo21 -0.00007 -0.00009 -0.00205
Mo22 -0.00001 0.00017 0.00301
Mo23 0.00000 -0.00032 -0.00369
Mo24 0.00017 0.00020 -0.00009
Mo25 -0.00075 -0.00016 -0.00241
Mo26 0.00060 0.00042 -0.00384
Mo27 -0.00036 -0.00022 -0.00178
Mo28 0.00852 0.00855 -0.00533
Mo29 0.00016 0.00480 0.03687
Mo30 0.00150 0.00111 0.01033
Ba1 0.00000 0.00000 0.00005
Ba2 0.00000 0.00000 0.00017
Ba3 0.00014 0.00000 0.00163
Ba4 -0.00001 0.00000 0.00024
Ba5 0.00000 0.00000 -0.00018
Ba6 -0.00002 0.00000 -0.00056
Re1 -0.00011 -0.00010 -0.00116
Re2 -0.00003 -0.00018 0.00049
Re3 -0.00015 -0.00043 -0.00308
Re4 -0.00064 -0.00031 -0.00019
Re5 -0.00004 -0.00004 -0.00010
Re6 -0.00031 0.00279 0.00201

Mo10 moved by -0.00142 -0.00142 -0.01487; energy -250021.890094
Mo1 -0.00014 -0.00015 -0.00156
Mo2 -0.00004 -0.00015 -0.00042
Mo3 -0.00010 -0.00014 -0.00120
Mo4 0.00007 0.00021 0.00207
Mo5 -0.00043 -0.00035 -0.00545
Mo6 0.00040 0.00015 0.00431
Mo7 -0.00016 -0.00024 -0.00424
Mo8 0.00046 0.00029 0.00138
Mo9 -0.00018 -0.00014 -0.01076
Mo10 0.01777 0.01840 0.21251
Mo11 -0.00313 0.00039 -0.02684
Mo12 -0.00031 0.00010 -0.03895
Mo13 -0.00168 -0.00116 -0.01927
Mo14 -0.00005 -0.00090 -0.04174
Mo15 -0.00396 -0.00010 -0.03720
Mo16 -0.00003 -0.00021 -0.00090
Mo17 0.00006 0.00027 -0.00034
Mo18 -0.00010 -0.00006 -0.00007
Mo19 0.00018 0.00016 0.00059
Mo20 -0.00005 -0.00019 0.00031
Mo21 0.00007 0.00010 0.00135
Mo22 0.00001 -0.00017 -0.00275
Mo23 0.00001 0.00033 0.00281
Mo24 -0.00018 -0.00021 0.00026
Mo25 0.00074 0.00018 0.00252
Mo26 -0.00062 -0.00045 0.00383
Mo27 0.00038 0.00025 0.00229
Mo28 -0.00857 -0.00854 0.00500
Mo29 -0.00015 -0.00455 -0.03511
Mo30 -0.00148 -0.00113 -0.01025
Ba1 0.00000 0.00000 0.00008
Ba2 0.00000 0.00000 0.00042
Ba3 -0.00015 -0.00001 -0.00127
Ba4 0.00001 -0.00001 -0.00006
Ba5 0.00000 0.00000 -0.00018
Ba6 0.00002 -0.00001 -0.00024
Re1 0.00011 0.00010 0.00093
Re2 0.00004 0.00020 -0.00025
Re3 0.00017 0.00044 0.00273
Re4 0.00066 0.00029 -0.00058
Re5 0.00005 0.00004 0.00019
Re6 0.00032 -0.00304 -0.00395

Mo11 moved by 0.00142 0.00000 0.01493; energy -250021.889929
Mo1 -0.00009 0.00000 -0.00161
Mo2 -0.00005 0.00000 -0.00129
Mo3 -0.00009 0.00000 -0.00101
Mo4 0.00006 0.00000 0.00209
Mo5 -0.00028 0.00000 -0.00172
Mo6 0.00047 0.00000 0.00612
Mo7 -0.00028 0.00000 -0.00416
Mo8 0.00048 0.00000 0.04970
Mo9 -0.00022 0.00000 -0.00594
Mo10 0.00314 0.00000 0.02688
Mo11 -0.01820 0.00000 -0.23533
Mo12 0.00400 0.00000 0.03468
Mo13 -0.00034 0.00000 0.00215
Mo14 -0.00043 0.00000 0.00215
Mo15 0.00053 0.00000 0.04318
Mo16 -0.00005 0.00000 -0.00161
Mo17 0.00007 0.00000 0.00198
Mo18 -0.00008 0.00000 -0.00129
Mo19 0.00019 0.00000 0.00098
Mo20 -0.00016 0.00000 -0.00101
Mo21 0.00013 0.00000 0.00014
Mo22 -0.00025 0.00000 -0.00172
Mo23 0.00013 0.00000 0.00151
Mo24 -0.00015 0.00000 -0.00416
Mo25 0.00132 0.00000 0.01645
Mo26 -0.00058 0.00000 -0.00594
Mo27 0.00029 0.00000 -0.00307
Mo28 -0.00041 0.00000 0.02688
Mo29 0.00901 0.00000 -0.00557
Mo30 0.00010 0.00000 0.03468
Ba1 0.00000 0.00000 0.00006
Ba2 0.00001 0.00000 0.00032
Ba3 -0.00012 0.00000 -0.00125
Ba4 0.00000 0.00000 -0.00001
Ba5 0.00000 0.00000 -0.00021
Ba6 -0.00003 0.00000 -0.00036
Re1 0.00006 0.00000 0.00112
Re2 0.00010 0.00000 0.00343
Re3 0.00003 0.00000 0.01055
Re4 0.00046 0.00000 0.00196
Re5 0.00006 0.00000 0.00105
Re6 0.00114 0.00000 0.00920

Mo11 moved by -0.00142 0.00000 -0.01493; energy -250021.890013
Mo1 0.00009 0.00000 0.00215
Mo2 0.00005 0.00000 0.00120
Mo3 0.00008 0.00000 0.00084
Mo4 -0.00007 0.00000 -0.00149
Mo5 0.00029 0.00000 0.00173
Mo6 -0.00047 0.00000 -0.00571
Mo7 0.00029 0.00000 0.00458
Mo8 -0.00044 0.00000 -0.04962
Mo9 0.00019 0.00000 0.00596
Mo10 -0.00336 0.00000 -0.02943
Mo11 0.01820 0.00000 0.23554
Mo12 -0.00381 0.00000 -0.03158
Mo13 0.00032 0.00000 -0.00154
Mo14 0.00045 0.00000 -0.00154
Mo15 -0.00051 0.00000 -0.04436
Mo16 0.00005 0.00000 0.00215
Mo17 -0.00007 0.00000 -0.00250
Mo18 0.00007 0.00000 0.00120
Mo19 -0.00019 0.00000 -0.00103
Mo20 0.00017 0.00000 0.00084
Mo21 -0.00014 0.00000 -0.00098
Mo22 0.00025 0.00000 0.00173
Mo23 -0.00013 0.00000 -0.00272
Mo24 0.00014 0.00000 0.00458
Mo25 -0.00129 0.00000 -0.01706
Mo26 0.00057 0.00000 0.00596
Mo27 -0.00029 0.00000 0.00362
Mo28 0.00041 0.00000 -0.02943
Mo29 -0.00901 0.00000 0.00563
Mo30 -0.00011 0.00000 -0.03158
Ba1 0.00000 0.00000 0.00006
Ba2 -0.00001 0.00000 0.00028
Ba3 0.00012 0.00000 0.00151
Ba4 0.00000 0.00000 0.00014
Ba5 0.00000 0.00000 -0.00016
Ba6 0.00003 0.00000 -0.00043
Re1 -0.00005 0.00000 -0.00109
Re2 -0.00010 0.00000 -0.00344
Re3 -0.00003 0.00000 -0.01076
Re4 -0.00048 0.00000 -0.00303
Re5 -0.00006 0.00000 -0.00091
Re6 -0.00116 0.00000 -0.00930

Mo12 moved by 0.00142 0.00142 0.01487; energy -250021.890178
Mo1 0.00011 0.00008 0.00164
Mo2 0.00006 0.00011 0.00162
Mo3 0.00010 0.00013 0.00420
Mo4 -0.00005 -0.00010 0.00020
Mo5 0.00003 -0.00011 0.00896
Mo6 -0.00024 -0.00046 -0.00354
Mo7 0.00042 0.00034 0.00804
Mo8 0.00407 -0.00029 0.01835
Mo9 0.00010 0.00030 0.04896
Mo10 0.00031 -0.00010 0.03921
Mo11 0.00380 0.00011 0.03155
Mo12 -0.01799 -0.01849 -0.21061
Mo13 0.00028 0.00021 -0.00291
Mo14 0.00041 0.00037 0.00684
Mo15 -0.00039 -0.00052 0.00050
Mo16 0.00006 0.00014 0.00008
Mo17 -0.00017 -0.00006 -0.00175
Mo18 0.00010 0.00002 0.00080
Mo19 -0.00025 -0.00026 -0.00500
Mo20 0.00028 0.00011 0.00050
Mo21 -0.00014 -0.00007 -0.00104
Mo22 0.00040 0.00029 -0.00625
Mo23 -0.00042 -0.00016 -0.00359
Mo24 0.00029 0.00024 0.00374
Mo25 -0.00007 0.00458 0.02617
Mo26 0.00139 0.00116 0.01332
Mo27 -0.00036 -0.00003 -0.00065
Mo28 0.00110 0.00148 0.01016
Mo29 0.00003 0.00392 0.01745
Mo30 0.00814 0.00816 -0.00167
Ba1 -0.00001 0.00000 0.00004
Ba2 0.00000 0.00000 0.00020
Ba3 0.00010 0.00001 0.00028
Ba4 -0.00001 0.00000 0.00009
Ba5 0.00000 0.00000 -0.00020
Ba6 -0.00001 0.00001 -0.00049
Re1 -0.00001 -0.00013 -0.00129
Re2 -0.00038 -0.00010 -0.00558
Re3 -0.00025 -0.00026 0.00092
Re4 -0.00046 -0.00014 -0.00294
Re5 -0.00004 -0.00007 -0.00095
Re6 -0.00036 -0.00042 0.00465

Mo12 moved by -0.00142 -0.00142 -0.01487; energy -250021.890130
Mo1 -0.00011 -0.00008 -0.00112
Mo2 -0.00005 -0.00011 -0.00165
Mo3 -0.00010 -0.00012 -0.00469
Mo4 0.00004 0.00010 0.00048
Mo5 -0.00004 0.00009 -0.00877
Mo6 0.00025 0.00048 0.00320
Mo7 -0.00041 -0.00034 -0.00744
Mo8 -0.00389 0.00031 -0.01645
Mo9 -0.00008 -0.00029 -0.04805
Mo10 -0.00032 0.00010 -0.04026
Mo11 -0.00398 -0.00010 -0.03444
Mo12 0.01800 0.01844 0.21027
Mo13 -0.00028 -0.00021 0.00318
Mo14 -0.00043 -0.00039 -0.00626
Mo15 0.00040 0.00053 -0.00014
Mo16 -0.00006 -0.00015 0.00034
Mo17 0.00017 0.00007 0.00124
Mo18 -0.00010 -0.00003 -0.00077
Mo19 0.00023 0.00025 0.00518
Mo20 -0.00026 -0.00011 -0.00080
Mo21 0.00014 0.00007 0.00029
Mo22 -0.00041 -0.00030 0.00662
Mo23 0.00042 0.00016 0.00263
Mo24 -0.00029 -0.00024 -0.00354
Mo25 0.00009 -0.00439 -0.02272
Mo26 -0.00137 -0.00116 -0.01298
Mo27 0.00036 0.00005 0.00106
Mo28 -0.00114 -0.00151 -0.01043
Mo29 -0.00004 -0.00410 -0.01978
Mo30 -0.00816 -0.00814 0.00152
Ba1 0.00001 0.00001 0.00010
Ba2 0.00000 0.00000 0.00039
Ba3 -0.00011 -0.00001 -0.00013
Ba4 0.00001 0.00000 0.00005
Ba5 0.00000 0.00000 -0.00016
Ba6 0.00001 -0.00001 -0.00030
Re1 0.00001 0.00014 0.00126
Re2 0.00037 0.00010 0.00595
Re3 0.00025 0.00026 -0.00167
Re4 0.00047 0.00014 0.00206
Re5 0.00004 0.00007 0.00107
Re6 0.00038 0.00042 -0.00433

Mo13 moved by 0.00142 0.00142 0.01487; energy -250021.889750
Mo1 0.00004 0.00011 0.00054
Mo2 -0.00003 0.00015 0.00094
Mo3 0.00005 0.00010 0.00054
Mo4 -0.00009 -0.00015 -0.00018
Mo5 0.00022 0.00026 0.00177
Mo6 -0.00017 -0.00016 -0.00173
Mo7 0.00008 0.00016 0.00146
Mo8 -0.00045 -0.00026 -0.00317
Mo9 0.00027 0.00017 0.00218
Mo10 0.00168 0.00116 0.01941
Mo11 -0.00033 -0.00043 0.00194
Mo12 0.00029 0.00021 -0.00307
Mo13 -0.01729 -0.01331 -0.21978
Mo14 0.00601 0.00606 -0.01302
Mo15 -0.00161 0.00334 0.03610
Mo16 0.00004 0.00017 0.00078
Mo17 -0.00005 -0.00018 -0.00131
Mo18 0.00006 0.00007 -0.00069
Mo19 -0.00007 -0.00012 -0.00158
Mo20 0.00007 0.00013 0.00158
Mo21 -0.00006 -0.00009 -0.00161
Mo22 0.00021 0.00018 0.00344
Mo23 -0.00013 -0.00022 -0.00256
Mo24 0.00014 0.00015 0.00194
Mo25 -0.00036 -0.00038 -0.00343
Mo26 0.00021 0.00025 0.00170
Mo27 -0.00016 -0.00008 -0.00186
Mo28 0.00091 0.00008 0.04199
Mo29 -0.00050 -0.00011 -0.00290
Mo30 0.00039 0.00042 0.00648
Ba1 0.00001 -0.00001 0.00002
Ba2 0.00000 0.00001 0.00028
Ba3 0.00106 0.00012 0.01596
Ba4 0.00001 0.00001 0.00027
Ba5 0.00000 -0.00001 -0.00029
Ba6 -0.00008 -0.00034 0.00056
Re1 -0.00001 -0.00012 -0.00017
Re2 -0.00006 -0.00011 -0.00023
Re3 -0.00015 -0.00031 -0.00257
Re4 0.00371 0.00218 0.06264
Re5 -0.00002 -0.00008 0.00015
Re6 0.00617 0.00099 0.05746

Mo13 moved by -0.00142 -0.00142 -0.01487; energy -250021.890453
Mo1 -0.00004 -0.00012 0.00000
Mo2 0.00002 -0.00016 -0.00087
Mo3 -0.00005 -0.00010 -0.00079
Mo4 0.00009 0.00015 0.00077
Mo5 -0.00022 -0.00027 -0.00154
Mo6 0.00017 0.00016 0.00145
Mo7 -0.00009 -0.00017 -0.00119
Mo8 0.00044 0.00027 0.00254
Mo9 -0.00027 -0.00017 -0.00197
Mo10 -0.00166 -0.00117 -0.01930
Mo11 0.00033 0.00044 -0.00174
Mo12 -0.00027 -0.00021 0.00303
Mo13 0.01682 0.01339 0.21691
Mo14 -0.00610 -0.00606 0.01306
Mo15 0.00165 -0.00315 -0.03459
Mo16 -0.00004 -0.00017 -0.00028
Mo17 0.00005 0.00018 0.00075
Mo18 -0.00006 -0.00007 0.00077
Mo19 0.00007 0.00012 0.00175
Mo20 -0.00006 -0.00013 -0.00182
Mo21 0.00006 0.00010 0.00086
Mo22 -0.00022 -0.00018 -0.00315
Mo23 0.00014 0.00023 0.00154
Mo24 -0.00014 -0.00016 -0.00165
Mo25 0.00035 0.00038 0.00302
Mo26 -0.00020 -0.00026 -0.00148
Mo27 0.00016 0.00009 0.00229
Mo28 -0.00091 -0.00004 -0.04027
Mo29 0.00050 0.00011 0.00290
Mo30 -0.00037 -0.00042 -0.00662
Ba1 -0.00001 0.00001 0.00013
Ba2 0.00000 -0.00001 0.00028
Ba3 -0.00114 -0.00009 -0.01573
Ba4 -0.00002 -0.00001 -0.00014
Ba5 0.00000 0.00001 -0.00009
Ba6 0.00007 0.00034 -0.00127
Re1 0.00001 0.00013 0.00003
Re2 0.00006 0.00012 0.00045
Re3 0.00015 0.00031 0.00220
Re4 -0.00354 -0.00259 -0.06506
Re5 0.00001 0.00009 -0.00010
Re6 -0.00576 -0.00093 -0.05507

Mo15 moved by 0.00142 0.00000 0.01493; energy -250021.889998
Mo1 -0.00026 0.00000 0.00028
Mo2 -0.00006 0.00000 -0.00063
Mo3 -0.00011 0.00000 -0.00115
Mo4 0.00022 0.00000 0.00115
Mo5 -0.00041 0.00000 -0.00215
Mo6 0.00030 0.00000 0.00376
Mo7 -0.00019 0.00000 -0.00152
Mo8 0.00022 0.00000 0.00811
Mo9 -0.00029 0.00000 -0.00163
Mo10 0.00396 0.00000 0.03761
Mo11 0.00054 0.00000 0.04455
Mo12 -0.00041 0.00000 0.00050
Mo13 -0.00163 0.00000 0.03471
Mo14 0.00318 0.00000 0.03471
Mo15 -0.01527 0.00000 -0.24577
Mo16 -0.00009 0.00000 0.00028
Mo17 0.00012 0.00000 -0.00112
Mo18 -0.00017 0.00000 -0.00063
Mo19 0.00021 0.00000 -0.00019
Mo20 -0.00017 0.00000 -0.00115
Mo21 0.00010 0.00000 0.00138
Mo22 -0.00003 0.00000 -0.00215
Mo23 0.00012 0.00000 0.00127
Mo24 -0.00021 0.00000 -0.00152
Mo25 0.00056 0.00000 -0.00446
Mo26 -0.00044 0.00000 -0.00163
Mo27 0.00018 0.00000 0.00100
Mo28 0.00011 0.00000 0.03761
Mo29 0.00122 0.00000 0.01094
Mo30 -0.00052 0.00000 0.00050
Ba1 0.00001 0.00000 0.00010
Ba2 -0.00001 0.00000 -0.00040
Ba3 -0.00030 0.00000 0.00020
Ba4 -0.00001 0.00000 -0.00013
Ba5 0.00000 0.00000 -0.00008
Ba6 0.00003 0.00000 -0.00019
Re1 0.00017 0.00000 0.00061
Re2 0.00013 0.00000 0.00110
Re3 0.00042 0.00000 0.00206
Re4 0.00154 0.00000 0.03670
Re5 0.00011 0.00000 0.00095
Re6 0.00713 0.00000 0.00644

Mo15 moved by -0.00142 0.00000 -0.01493; energy -250021.889789
Mo1 0.00026 0.00000 0.00020
Mo2 0.00006 0.00000 0.00062
Mo3 0.00011 0.00000 0.00089
Mo4 -0.00021 0.00000 -0.00046
Mo5 0.00041 0.00000 0.00261
Mo6 -0.00030 0.00000 -0.00411
Mo7 0.00019 0.00000 0.00177
Mo8 -0.00021 0.00000 -0.00944
Mo9 0.00029 0.00000 0.00193
Mo10 -0.00374 0.00000 -0.03518
Mo11 -0.00050 0.00000 -0.04299
Mo12 0.00039 0.00000 -0.00015
Mo13 0.00165 0.00000 -0.03632
Mo14 -0.00333 0.00000 -0.03633
Mo15 0.01522 0.00000 0.24658
Mo16 0.00009 0.00000 0.00020
Mo17 -0.00012 0.00000 0.00068
Mo18 0.00016 0.00000 0.00062
Mo19 -0.00021 0.00000 0.00038
Mo20 0.00017 0.00000 0.00090
Mo21 -0.00010 0.00000 -0.00203
Mo22 0.00003 0.00000 0.00262
Mo23 -0.00012 0.00000 -0.00247
Mo24 0.00020 0.00000 0.00177
Mo25 -0.00055 0.00000 0.00340
Mo26 0.00042 0.00000 0.00193
Mo27 -0.00018 0.00000 -0.00057
Mo28 -0.00007 0.00000 -0.03519
Mo29 -0.00120 0.00000 -0.01094
Mo30 0.00053 0.00000 -0.00015
Ba1 -0.00001 0.00000 0.00006
Ba2 0.00001 0.00000 0.00100
Ba3 0.00031 0.00000 -0.00018
Ba4 0.00001 0.00000 0.00030
Ba5 0.00000 0.00000 -0.00028
Ba6 -0.00004 0.00000 -0.00067
Re1 -0.00017 0.00000 -0.00078
Re2 -0.00013 0.00000 -0.00101
Re3 -0.00042 0.00000 -0.00231
Re4 -0.00160 0.00000 -0.03969
Re5 -0.00011 0.00000 -0.00082
Re6 -0.00720 0.00000 -0.00640

Mo17 moved by 0.00142 0.00000 0.01493; energy -250021.889766
Mo1 -0.00010 0.00000 0.03512
Mo2 -0.00174 0.00000 0.03625
Mo3 -0.00053 0.00000 -0.00026
Mo4 0.00120 0.00000 0.01229
Mo5 -0.00013 0.00000 -0.00341
Mo6 0.00018 0.00000 0.00212
Mo7 -0.00043 0.00000 -0.00196
Mo8 0.00022 0.00000 -0.00031
Mo9 -0.00021 0.00000 -0.00106
Mo10 -0.00006 0.00000 0.00015
Mo11 0.00007 0.00000 0.00231
Mo12 -0.00017 0.00000 -0.00140
Mo13 -0.00005 0.00000 -0.00084
Mo14 -0.00018 0.00000 -0.00084
Mo15 0.00012 0.00000 -0.00085
Mo16 0.00361 0.00000 0.03511
Mo17 -0.01503 0.00000 -0.24631
Mo18 0.00322 0.00000 0.03626
Mo19 0.00033 0.00000 0.00906
Mo20 -0.00051 0.00000 -0.00026
Mo21 0.00071 0.00000 0.04118
Mo22 -0.00038 0.00000 -0.00341
Mo23 0.00047 0.00000 0.00198
Mo24 -0.00038 0.00000 -0.00196
Mo25 0.00008 0.00000 0.00140
Mo26 -0.00015 0.00000 -0.00106
Mo27 0.00023 0.00000 0.00358
Mo28 -0.00026 0.00000 0.00015
Mo29 0.00018 0.00000 0.00082
Mo30 -0.00007 0.00000 -0.00140
Ba1 0.00004 0.00000 0.00033
Ba2 0.00000 0.00000 0.00043
Ba3 -0.00001 0.00000 -0.00004
Ba4 -0.00028 0.00000 0.00019
Ba5 -0.00001 0.00000 -0.00094
Ba6 0.00001 0.00000 -0.00042
Re1 0.00725 0.00000 0.00761
Re2 0.00062 0.00000 -0.00179
Re3 0.00018 0.00000 0.00158
Re4 0.00011 0.00000 0.00073
Re5 0.00166 0.00000 0.03879
Re6 0.00018 0.00000 0.00105

Mo17 moved by -0.00142 0.00000 -0.01493; energy -250021.890018
Mo1 0.00008 0.00000 -0.03713
Mo2 0.00172 0.00000 -0.03437
Mo3 0.00053 0.00000 -0.00005
Mo4 -0.00122 0.00000 -0.01204
Mo5 0.00013 0.00000 0.00357
Mo6 -0.00020 0.00000 -0.00251
Mo7 0.00046 0.00000 0.00223
Mo8 -0.00022 0.00000 -0.00048
Mo9 0.00021 0.00000 0.00149
Mo10 0.00006 0.00000 0.00002
Mo11 -0.00007 0.00000 -0.00217
Mo12 0.00017 0.00000 0.00161
Mo13 0.00005 0.00000 0.00123
Mo14 0.00018 0.00000 0.00123
Mo15 -0.00012 0.00000 0.00095
Mo16 -0.00384 0.00000 -0.03713
Mo17 0.01509 0.00000 0.24522
Mo18 -0.00307 0.00000 -0.03436
Mo19 -0.00034 0.00000 -0.00842
Mo20 0.00053 0.00000 -0.00005
Mo21 -0.00074 0.00000 -0.04326
Mo22 0.00037 0.00000 0.00357
Mo23 -0.00047 0.00000 -0.00321
Mo24 0.00038 0.00000 0.00223
Mo25 -0.00008 0.00000 -0.00192
Mo26 0.00015 0.00000 0.00149
Mo27 -0.00023 0.00000 -0.00329
Mo28 0.00027 0.00000 0.00002
Mo29 -0.00018 0.00000 -0.00138
Mo30 0.00007 0.00000 0.00161
Ba1 -0.00003 0.00000 -0.00013
Ba2 0.00000 0.00000 0.00016
Ba3 0.00001 0.00000 0.00019
Ba4 0.00027 0.00000 0.00011
Ba5 0.00001 0.00000 0.00056
Ba6 -0.00001 0.00000 -0.00039
Re1 -0.00718 0.00000 -0.00749
Re2 -0.00063 0.00000 0.00249
Re3 -0.00018 0.00000 -0.00195
Re4 -0.00012 0.00000 -0.00125
Re5 -0.00161 0.00000 -0.03602
Re6 -0.00018 0.00000 -0.00099

Mo19 moved by 0.00142 0.00000 0.01493; energy -250021.890090
Mo1 -0.00040 0.00000 0.00019
Mo2 -0.00048 0.00000 -0.00255
Mo3 -0.00121 0.00000 0.01671
Mo4 0.00140 0.00000 0.01011
Mo5 -0.00018 0.00000 0.00143
Mo6 0.00120 0.00000 0.00582
Mo7 -0.00105 0.00000 0.02454
Mo8 0.00030 0.00000 0.00315
Mo9 -0.00037 0.00000 -0.00322
Mo10 -0.00018 0.00000 -0.00043
Mo11 0.00019 0.00000 0.00119
Mo12 -0.00024 0.00000 -0.00506
Mo13 -0.00007 0.00000 -0.00146
Mo14 -0.00012 0.00000 -0.00146
Mo15 0.00021 0.00000 -0.00018
Mo16 -0.00056 0.00000 0.00019
Mo17 0.00034 0.00000 0.00843
Mo18 -0.00035 0.00000 -0.00255
Mo19 -0.01728 0.00000 -0.21296
Mo20 0.00398 0.00000 0.01672
Mo21 0.00070 0.00000 0.04936
Mo22 -0.00004 0.00000 0.00143
Mo23 0.00038 0.00000 0.04774
Mo24 0.00407 0.00000 0.02454
Mo25 0.00042 0.00000 0.00793
Mo26 -0.00029 0.00000 -0.00322
Mo27 0.00000 0.00000 0.00845
Mo28 -0.00016 0.00000 -0.00043
Mo29 0.00006 0.00000 0.00423
Mo30 -0.00026 0.00000 -0.00506
Ba1 0.00000 0.00000 0.00011
Ba2 0.00000 0.00000 0.00032
Ba3 0.00000 0.00000 0.00007
Ba4 -0.00001 0.00000 -0.00080
Ba5 0.00000 0.00000 -0.00012
Ba6 0.00000 0.00000 -0.00041
Re1 0.00045 0.00000 -0.00329
Re2 0.00870 0.00000 0.01054
Re3 0.00026 0.00000 -0.00733
Re4 0.00007 0.00000 0.00160
Re5 0.00037 0.00000 0.00510
Re6 0.00015 0.00000 0.00061

Mo19 moved by -0.00142 0.00000 -0.01493; energy -250021.890169
Mo1 0.00039 0.00000 -0.00013
Mo2 0.00046 0.00000 0.00259
Mo3 0.00113 0.00000 -0.01462
Mo4 -0.00136 0.00000 -0.00981
Mo5 0.00020 0.00000 -0.00087
Mo6 -0.00123 0.00000 -0.00658
Mo7 0.00105 0.00000 -0.02687
Mo8 -0.00031 0.00000 -0.00357
Mo9 0.00036 0.00000 0.00354
Mo10 0.00017 0.00000 0.00063
Mo11 -0.00019 0.00000 -0.00083
Mo12 0.00024 0.00000 0.00517
Mo13 0.00007 0.00000 0.00188
Mo14 0.00013 0.00000 0.00189
Mo15 -0.00021 0.00000 0.00041
Mo16 0.00053 0.00000 -0.00013
Mo17 -0.00032 0.00000 -0.00903
Mo18 0.00034 0.00000 0.00259
Mo19 0.01733 0.00000 0.21446
Mo20 -0.00381 0.00000 -0.01462
Mo21 -0.00062 0.00000 -0.04821
Mo22 0.00004 0.00000 -0.00087
Mo23 -0.00039 0.00000 -0.04994
Mo24 -0.00434 0.00000 -0.02687
Mo25 -0.00042 0.00000 -0.00882
Mo26 0.00030 0.00000 0.00354
Mo27 0.00000 0.00000 -0.00833
Mo28 0.00016 0.00000 0.00063
Mo29 -0.00006 0.00000 -0.00472
Mo30 0.00025 0.00000 0.00517
Ba1 0.00000 0.00000 0.00002
Ba2 0.00000 0.00000 0.00027
Ba3 0.00000 0.00000 0.00012
Ba4 0.00001 0.00000 0.00095
Ba5 0.00000 0.00000 -0.00024
Ba6 0.00000 0.00000 -0.00037
Re1 -0.00045 0.00000 0.00364
Re2 -0.00862 0.00000 -0.01087
Re3 -0.00024 0.00000 0.00674
Re4 -0.00007 0.00000 -0.00215
Re5 -0.00036 0.00000 -0.00497
Re6 -0.00015 0.00000 -0.00084

Mo21 moved by 0.00142 0.00000 0.01493; energy -250021.890100
Mo1 -0.00064 0.00000 0.02874
Mo2 -0.00037 0.00000 0.00258
Mo3 -0.00048 0.00000 0.03073
Mo4 0.00933 0.00000 -0.00267
Mo5 -0.00023 0.00000 -0.00159
Mo6 0.00023 0.00000 -0.00445
Mo7 -0.00059 0.00000 -0.00320
Mo8 0.00017 0.00000 0.00023
Mo9 -0.00022 0.00000 -0.00509
Mo10 -0.00007 0.00000 -0.00166
Mo11 0.00014 0.00000 0.00074
Mo12 -0.00015 0.00000 -0.00061
Mo13 -0.00006 0.00000 -0.00100
Mo14 -0.00009 0.00000 -0.00100
Mo15 0.00010 0.00000 0.00179
Mo16 0.00329 0.00000 0.02875
Mo17 0.00071 0.00000 0.04270
Mo18 -0.00041 0.00000 0.00258
Mo19 0.00065 0.00000 0.04855
Mo20 0.00340 0.00000 0.03073
Mo21 -0.01787 0.00000 -0.23205
Mo22 -0.00024 0.00000 -0.00159
Mo23 -0.00003 0.00000 0.00708
Mo24 -0.00010 0.00000 -0.00320
Mo25 0.00005 0.00000 0.00461
Mo26 -0.00026 0.00000 -0.00509
Mo27 0.00050 0.00000 0.00720
Mo28 -0.00009 0.00000 -0.00166
Mo29 0.00007 0.00000 0.00109
Mo30 -0.00007 0.00000 -0.00061
Ba1 -0.00003 0.00000 0.00009
Ba2 0.00001 0.00000 0.00026
Ba3 0.00000 0.00000 -0.00009
Ba4 -0.00011 0.00000 -0.00129
Ba5 0.00001 0.00000 -0.00016
Ba6 0.00000 0.00000 -0.00039
Re1 0.00112 0.00000 0.00925
Re2 0.00152 0.00000 0.01314
Re3 0.00020 0.00000 0.00244
Re4 0.00005 0.00000 0.00107
Re5 0.00049 0.00000 0.00184
Re6 0.00008 0.00000 0.00124

Mo21 moved by -0.00142 0.00000 -0.01493; energy -250021.889900
Mo1 0.00059 0.00000 -0.02545
Mo2 0.00038 0.00000 -0.00285
Mo3 0.00050 0.00000 -0.03352
Mo4 -0.00930 0.00000 0.00248
Mo5 0.00023 0.00000 0.00184
Mo6 -0.00024 0.00000 0.00397
Mo7 0.00059 0.00000 0.00345
Mo8 -0.00016 0.00000 -0.00084
Mo9 0.00022 0.00000 0.00528
Mo10 0.00007 0.00000 0.00176
Mo11 -0.00013 0.00000 -0.00037
Mo12 0.00014 0.00000 0.00073
Mo13 0.00006 0.00000 0.00148
Mo14 0.00010 0.00000 0.00148
Mo15 -0.00010 0.00000 -0.00162
Mo16 -0.00308 0.00000 -0.02545
Mo17 -0.00074 0.00000 -0.04173
Mo18 0.00040 0.00000 -0.00285
Mo19 -0.00068 0.00000 -0.04898
Mo20 -0.00361 0.00000 -0.03352
Mo21 0.01788 0.00000 0.23061
Mo22 0.00022 0.00000 0.00184
Mo23 0.00003 0.00000 -0.00814
Mo24 0.00013 0.00000 0.00345
Mo25 -0.00005 0.00000 -0.00495
Mo26 0.00026 0.00000 0.00528
Mo27 -0.00049 0.00000 -0.00728
Mo28 0.00010 0.00000 0.00176
Mo29 -0.00007 0.00000 -0.00163
Mo30 0.00007 0.00000 0.00073
Ba1 0.00003 0.00000 0.00004
Ba2 -0.00001 0.00000 0.00033
Ba3 0.00000 0.00000 0.00028
Ba4 0.00011 0.00000 0.00140
Ba5 -0.00001 0.00000 -0.00021
Ba6 0.00000 0.00000 -0.00039
Re1 -0.00109 0.00000 -0.00920
Re2 -0.00154 0.00000 -0.01250
Re3 -0.00020 0.00000 -0.00252
Re4 -0.00006 0.00000 -0.00159
Re5 -0.00048 0.00000 -0.00120
Re6 -0.00008 0.00000 -0.00136

Mo23 moved by 0.00142 0.00000 0.01493; energy -250021.890310
Mo1 -0.00033 0.00000 -0.00275
Mo2 -0.00016 0.00000 -0.00286
Mo3 -0.00030 0.00000 0.00263
Mo4 0.00037 0.00000 -0.00226
Mo5 -0.00020 0.00000 0.02032
Mo6 0.00944 0.00000 0.00122
Mo7 -0.00027 0.00000 0.02196
Mo8 0.00027 0.00000 -0.00476
Mo9 -0.00023 0.00000 -0.00155
Mo10 0.00000 0.00000 -0.00321
Mo11 0.00014 0.00000 0.00234
Mo12 -0.00043 0.00000 -0.00298
Mo13 -0.00013 0.00000 -0.00187
Mo14 -0.00023 0.00000 -0.00187
Mo15 0.00011 0.00000 0.00200
Mo16 -0.00022 0.00000 -0.00275
Mo17 0.00048 0.00000 0.00234
Mo18 -0.00034 0.00000 -0.00286
Mo19 0.00042 0.00000 0.04964
Mo20 -0.00016 0.00000 0.00263
Mo21 -0.00002 0.00000 0.00745
Mo22 0.00340 0.00000 0.02032
Mo23 -0.01862 0.00000 -0.20181
Mo24 0.00390 0.00000 0.02197
Mo25 0.00005 0.00000 0.01151
Mo26 -0.00027 0.00000 -0.00155
Mo27 0.00052 0.00000 0.05176
Mo28 -0.00032 0.00000 -0.00321
Mo29 0.00035 0.00000 0.00227
Mo30 -0.00017 0.00000 -0.00298
Ba1 0.00001 0.00000 0.00007
Ba2 0.00000 0.00000 0.00030
Ba3 -0.00003 0.00000 -0.00010
Ba4 0.00001 0.00000 0.00005
Ba5 0.00000 0.00000 -0.00020
Ba6 0.00000 0.00000 -0.00031
Re1 0.00017 0.00000 0.00403
Re2 0.00104 0.00000 0.00045
Re3 0.00120 0.00000 0.00602
Re4 0.00019 0.00000 0.00118
Re5 0.00012 0.00000 0.00260
Re6 0.00024 0.00000 0.00482

Mo23 moved by -0.00142 0.00000 -0.01493; energy -250021.890150
Mo1 0.00032 0.00000 0.00304
Mo2 0.00014 0.00000 0.00300
Mo3 0.00028 0.00000 -0.00295
Mo4 -0.00034 0.00000 0.00281
Mo5 0.00021 0.00000 -0.02283
Mo6 -0.00940 0.00000 -0.00230
Mo7 0.00022 0.00000 -0.01900
Mo8 -0.00027 0.00000 0.00397
Mo9 0.00020 0.00000 0.00182
Mo10 0.00000 0.00000 0.00331
Mo11 -0.00012 0.00000 -0.00190
Mo12 0.00042 0.00000 0.00327
Mo13 0.00014 0.00000 0.00225
Mo14 0.00023 0.00000 0.00225
Mo15 -0.00012 0.00000 -0.00174
Mo16 0.00019 0.00000 0.00304
Mo17 -0.00046 0.00000 -0.00286
Mo18 0.00034 0.00000 0.00300
Mo19 -0.00035 0.00000 -0.04806
Mo20 0.00013 0.00000 -0.00295
Mo21 0.00003 0.00000 -0.00779
Mo22 -0.00366 0.00000 -0.02283
Mo23 0.01866 0.00000 0.20210
Mo24 -0.00374 0.00000 -0.01899
Mo25 -0.00003 0.00000 -0.01187
Mo26 0.00026 0.00000 0.00182
Mo27 -0.00051 0.00000 -0.05239
Mo28 0.00032 0.00000 0.00331
Mo29 -0.00034 0.00000 -0.00339
Mo30 0.00015 0.00000 0.00327
Ba1 -0.00001 0.00000 0.00007
Ba2 0.00000 0.00000 0.00029
Ba3 0.00003 0.00000 0.00022
Ba4 -0.00001 0.00000 0.00012
Ba5 0.00000 0.00000 -0.00015
Ba6 0.00000 0.00000 -0.00046
Re1 -0.00015 0.00000 -0.00409
Re2 -0.00101 0.00000 -0.00078
Re3 -0.00120 0.00000 -0.00679
Re4 -0.00019 0.00000 -0.00153
Re5 -0.00012 0.00000 -0.00255
Re6 -0.00025 0.00000 -0.00477

Mo25 moved by 0.00142 0.00000 0.01493; energy -250021.890192
Mo1 -0.00017 0.00000 -0.00007
Mo2 -0.00002 0.00000 -0.00052
Mo3 -0.00016 0.00000 -0.00599
Mo4 0.00012 0.00000 0.00061
Mo5 -0.00025 0.00000 0.00088
Mo6 0.00035 0.00000 -0.00207
Mo7 -0.00049 0.00000 -0.00593
Mo8 0.00912 0.00000 0.00118
Mo9 -0.00028 0.00000 0.01941
Mo10 -0.00076 0.00000 -0.00225
Mo11 0.00130 0.00000 0.01648
Mo12 -0.00010 0.00000 0.02271
Mo13 -0.00036 0.00000 -0.00311
Mo14 -0.00039 0.00000 -0.00311
Mo15 0.00056 0.00000 -0.00398
Mo16 0.00000 0.00000 -0.00007
Mo17 0.00009 0.00000 0.00143
Mo18 -0.00010 0.00000 -0.00052
Mo19 0.00042 0.00000 0.00866
Mo20 -0.00031 0.00000 -0.00599
Mo21 0.00005 0.00000 0.00447
Mo22 -0.00017 0.00000 0.00088
Mo23 0.00005 0.00000 0.01121
Mo24 -0.00027 0.00000 -0.00593
Mo25 -0.01904 0.00000 -0.20213
Mo26 0.00390 0.00000 0.01941
Mo27 0.00029 0.00000 0.04992
Mo28 -0.00017 0.00000 -0.00225
Mo29 0.00024 0.00000 0.04444
Mo30 0.00440 0.00000 0.02271
Ba1 0.00000 0.00000 0.00018
Ba2 0.00000 0.00000 0.00032
Ba3 -0.00005 0.00000 -0.00029
Ba4 -0.00001 0.00000 -0.00010
Ba5 0.00000 0.00000 -0.00019
Ba6 0.00000 0.00000 -0.00037
Re1 0.00012 0.00000 -0.00051
Re2 0.00028 0.00000 0.00464
Re3 0.00119 0.00000 0.00237
Re4 0.00023 0.00000 0.00352
Re5 0.00007 0.00000 0.00024
Re6 0.00031 0.00000 0.00970

Mo25 moved by -0.00142 0.00000 -0.01493; energy -250021.890234
Mo1 0.00017 0.00000 0.00041
Mo2 0.00002 0.00000 0.00048
Mo3 0.00015 0.00000 0.00549
Mo4 -0.00013 0.00000 0.00016
Mo5 0.00023 0.00000 -0.00057
Mo6 -0.00035 0.00000 0.00163
Mo7 0.00048 0.00000 0.00618
Mo8 -0.00908 0.00000 -0.00199
Mo9 0.00024 0.00000 -0.01735
Mo10 0.00074 0.00000 0.00270
Mo11 -0.00130 0.00000 -0.01700
Mo12 0.00007 0.00000 -0.02641
Mo13 0.00036 0.00000 0.00338
Mo14 0.00037 0.00000 0.00338
Mo15 -0.00055 0.00000 0.00390
Mo16 -0.00001 0.00000 0.00041
Mo17 -0.00008 0.00000 -0.00189
Mo18 0.00010 0.00000 0.00048
Mo19 -0.00042 0.00000 -0.00811
Mo20 0.00031 0.00000 0.00549
Mo21 -0.00005 0.00000 -0.00508
Mo22 0.00016 0.00000 -0.00057
Mo23 -0.00003 0.00000 -0.01217
Mo24 0.00026 0.00000 0.00618
Mo25 0.01909 0.00000 0.20463
Mo26 -0.00375 0.00000 -0.01734
Mo27 -0.00023 0.00000 -0.04756
Mo28 0.00017 0.00000 0.00270
Mo29 -0.00026 0.00000 -0.04526
Mo30 -0.00461 0.00000 -0.02641
Ba1 0.00000 0.00000 -0.00004
Ba2 0.00000 0.00000 0.00028
Ba3 0.00006 0.00000 0.00043
Ba4 0.00001 0.00000 0.00027
Ba5 0.00000 0.00000 -0.00018
Ba6 0.00000 0.00000 -0.00042
Re1 -0.00011 0.00000 0.00056
Re2 -0.00027 0.00000 -0.00414
Re3 -0.00115 0.00000 -0.00334
Re4 -0.00022 0.00000 -0.00372
Re5 -0.00007 0.00000 -0.00006
Re6 -0.00030 0.00000 -0.00950

Mo27 moved by 0.00142 0.00000 0.01493; energy -250021.890220
Mo1 -0.00019 0.00000 -0.00466
Mo2 -0.00015 0.00000 -0.00112
Mo3 -0.00038 0.00000 -0.00221
Mo4 0.00018 0.00000 0.00235
Mo5 -0.00113 0.00000 0.01891
Mo6 0.00143 0.00000 0.00734
Mo7 -0.00025 0.00000 -0.00015
Mo8 0.00132 0.00000 0.00518
Mo9 -0.00083 0.00000 0.02826
Mo10 -0.00037 0.00000 -0.00207
Mo11 0.00030 0.00000 -0.00331
Mo12 -0.00036 0.00000 -0.00067
Mo13 -0.00017 0.00000 -0.00200
Mo14 -0.00008 0.00000 -0.00200
Mo15 0.00018 0.00000 0.00096
Mo16 -0.00035 0.00000 -0.00466
Mo17 0.00024 0.00000 0.00318
Mo18 -0.00016 0.00000 -0.00112
Mo19 0.00001 0.00000 0.00860
Mo20 -0.00029 0.00000 -0.00221
Mo21 0.00051 0.00000 0.00703
Mo22 0.00368 0.00000 0.01892
Mo23 0.00054 0.00000 0.05255
Mo24 -0.00027 0.00000 -0.00015
Mo25 0.00026 0.00000 0.04771
Mo26 0.00393 0.00000 0.02825
Mo27 -0.01719 0.00000 -0.21427
Mo28 -0.00025 0.00000 -0.00207
Mo29 0.00009 0.00000 0.00732
Mo30 -0.00005 0.00000 -0.00067
Ba1 0.00000 0.00000 0.00018
Ba2 0.00000 0.00000 0.00024
Ba3 0.00001 0.00000 0.00018
Ba4 -0.00002 0.00000 -0.00008
Ba5 0.00000 0.00000 -0.00016
Ba6 0.00000 0.00000 -0.00035
Re1 0.00019 0.00000 0.00151
Re2 0.00033 0.00000 -0.00502
Re3 0.00880 0.00000 0.00503
Re4 0.00018 0.00000 0.00040
Re5 0.00013 0.00000 0.00064
Re6 0.00019 0.00000 0.00420

Mo27 moved by -0.00142 0.00000 -0.01493; energy -250021.889987
Mo1 0.00017 0.00000 0.00499
Mo2 0.00014 0.00000 0.00114
Mo3 0.00035 0.00000 0.00200
Mo4 -0.00016 0.00000 -0.00169
Mo5 0.00106 0.00000 -0.01621
Mo6 -0.00139 0.00000 -0.00796
Mo7 0.00023 0.00000 0.00006
Mo8 -0.00132 0.00000 -0.00658
Mo9 0.00081 0.00000 -0.03027
Mo10 0.00037 0.00000 0.00201
Mo11 -0.00028 0.00000 0.00337
Mo12 0.00036 0.00000 0.00103
Mo13 0.00016 0.00000 0.00216
Mo14 0.00009 0.00000 0.00216
Mo15 -0.00018 0.00000 -0.00059
Mo16 0.00034 0.00000 0.00499
Mo17 -0.00023 0.00000 -0.00370
Mo18 0.00015 0.00000 0.00114
Mo19 0.00001 0.00000 -0.00821
Mo20 0.00026 0.00000 0.00200
Mo21 -0.00048 0.00000 -0.00746
Mo22 -0.00349 0.00000 -0.01621
Mo23 -0.00049 0.00000 -0.05164
Mo24 0.00025 0.00000 0.00006
Mo25 -0.00026 0.00000 -0.04976
Mo26 -0.00421 0.00000 -0.03028
Mo27 0.01727 0.00000 0.21558
Mo28 0.00023 0.00000 0.00201
Mo29 -0.00008 0.00000 -0.00747
Mo30 0.00004 0.00000 0.00103
Ba1 0.00000 0.00000 -0.00005
Ba2 0.00000 0.00000 0.00036
Ba3 -0.00001 0.00000 0.00004
Ba4 0.00002 0.00000 0.00021
Ba5 0.00000 0.00000 -0.00022
Ba6 0.00000 0.00000 -0.00043
Re1 -0.00018 0.00000 -0.00141
Re2 -0.00030 0.00000 0.00536
Re3 -0.00874 0.00000 -0.00600
Re4 -0.00018 0.00000 -0.00076
Re5 -0.00013 0.00000 -0.00058
Re6 -0.00019 0.00000 -0.00421

Mo29 moved by 0.00142 0.00000 0.01493; energy -250021.890226
Mo1 -0.00018 0.00000 -0.00194
Mo2 -0.00007 0.00000 -0.00063
Mo3 -0.00007 0.00000 -0.00042
Mo4 0.00012 0.00000 0.00047
Mo5 -0.00040 0.00000 -0.00261
Mo6 0.00024 0.00000 0.00260
Mo7 -0.00009 0.00000 -0.00353
Mo8 0.00129 0.00000 0.01353
Mo9 -0.00048 0.00000 -0.00103
Mo10 0.00014 0.00000 0.03499
Mo11 0.00904 0.00000 -0.00561
Mo12 0.00002 0.00000 0.02000
Mo13 -0.00050 0.00000 -0.00269
Mo14 -0.00011 0.00000 -0.00269
Mo15 0.00120 0.00000 0.01101
Mo16 -0.00008 0.00000 -0.00194
Mo17 0.00018 0.00000 0.00075
Mo18 -0.00013 0.00000 -0.00063
Mo19 0.00006 0.00000 0.00457
Mo20 -0.00007 0.00000 -0.00042
Mo21 0.00007 0.00000 0.00101
Mo22 -0.00016 0.00000 -0.00261
Mo23 0.00035 0.00000 0.00264
Mo24 -0.00026 0.00000 -0.00353
Mo25 0.00026 0.00000 0.04559
Mo26 -0.00035 0.00000 -0.00103
Mo27 0.00009 0.00000 0.00774
Mo28 0.00457 0.00000 0.03498
Mo29 -0.01990 0.00000 -0.20206
Mo30 0.00412 0.00000 0.02000
Ba1 0.00000 0.00000 0.00012
Ba2 0.00000 0.00000 0.00059
Ba3 -0.00001 0.00000 0.00077
Ba4 0.00001 0.00000 -0.00013
Ba5 0.00000 0.00000 -0.00014
Ba6 0.00001 0.00000 -0.00044
Re1 0.00013 0.00000 0.00211
Re2 0.00008 0.00000 0.00085
Re3 0.00040 0.00000 -0.00569
Re4 0.00008 0.00000 -0.00220
Re5 0.00004 0.00000 0.00118
Re6 0.00033 0.00000 0.03645

Mo29 moved by -0.00142 0.00000 -0.01493; energy -250021.890226
Mo1 0.00018 0.00000 0.00252
Mo2 0.00007 0.00000 0.00063
Mo3 0.00007 0.00000 0.00010
Mo4 -0.00012 0.00000 0.00007
Mo5 0.00039 0.00000 0.00293
Mo6 -0.00023 0.00000 -0.00305
Mo7 0.00008 0.00000 0.00360
Mo8 -0.00126 0.00000 -0.01424
Mo9 0.00045 0.00000 0.00049
Mo10 -0.00017 0.00000 -0.03729
Mo11 -0.00897 0.00000 0.00565
Mo12 -0.00005 0.00000 -0.01743
Mo13 0.00051 0.00000 0.00314
Mo14 0.00012 0.00000 0.00314
Mo15 -0.00122 0.00000 -0.01085
Mo16 0.00007 0.00000 0.00252
Mo17 -0.00018 0.00000 -0.00144
Mo18 0.00013 0.00000 0.00063
Mo19 -0.00006 0.00000 -0.00436
Mo20 0.00006 0.00000 0.00010
Mo21 -0.00007 0.00000 -0.00171
Mo22 0.00014 0.00000 0.00293
Mo23 -0.00034 0.00000 -0.00307
Mo24 0.00026 0.00000 0.00360
Mo25 -0.00023 0.00000 -0.04414
Mo26 0.00033 0.00000 0.00049
Mo27 -0.00007 0.00000 -0.00708
Mo28 -0.00483 0.00000 -0.03729
Mo29 0.01995 0.00000 0.20247
Mo30 -0.00394 0.00000 -0.01743
Ba1 0.00000 0.00000 0.00001
Ba2 0.00000 0.00000 0.00000
Ba3 0.00000 0.00000 -0.00056
Ba4 -0.00001 0.00000 0.00026
Ba5 0.00000 0.00000 -0.00022
Ba6 -0.00001 0.00000 -0.00035
Re1 -0.00013 0.00000 -0.00212
Re2 -0.00007 0.00000 -0.00042
Re3 -0.00038 0.00000 0.00561
Re4 -0.00008 0.00000 0.00145
Re5 -0.00005 0.00000 -0.00104
Re6 -0.00036 0.00000 -0.03828

Ba1 moved by 0.00142 0.00000 0.01493; energy -250021.891576
Mo1 0.00000 0.00000 0.00009
Mo2 -0.00006 0.00000 0.00099
Mo3 0.00001 0.00000 -0.00019
Mo4 0.00001 0.00000 0.00028
Mo5 0.00000 0.00000 0.00003
Mo6 0.00001 0.00000 -0.00007
Mo7 -0.00001 0.00000 0.00019
Mo8 0.00000 0.00000 -0.00037
Mo9 0.00000 0.00000 0.00005
Mo10 0.00000 0.00000 0.00005
Mo11 0.00000 0.00000 0.00014
Mo12 -0.00001 0.00000 0.00006
Mo13 0.00001 0.00000 0.00011
Mo14 -0.00001 0.00000 0.00011
Mo15 0.00001 0.00000 0.00012
Mo16 -0.00002 0.00000 0.00009
Mo17 0.00003 0.00000 -0.00003
Mo18 -0.00033 0.00000 0.00099
Mo19 0.00000 0.00000 0.00014
Mo20 0.00000 0.00000 -0.00019
Mo21 -0.00003 0.00000 -0.00035
Mo22 0.00000 0.00000 0.00003
Mo23 0.00001 0.00000 -0.00052
Mo24 0.00001 0.00000 0.00019
Mo25 0.00000 0.00000 -0.00018
Mo26 0.00000 0.00000 0.00005
Mo27 0.00000 0.00000 0.00029
Mo28 0.00000 0.00000 0.00005
Mo29 0.00000 0.00000 -0.00016
Mo30 -0.00001 0.00000 0.00006
Ba1 -0.00083 0.00000 -0.01867
Ba2 -0.00001 0.00000 -0.00225
Ba3 0.00000 0.00000 0.00031
Ba4 0.00058 0.00000 0.01275
Ba5 0.00036 0.00000 0.01383
Ba6 0.00002 0.00000 -0.00058
Re1 0.00000 0.00000 -0.00026
Re2 0.00000 0.00000 0.00015
Re3 0.00000 0.00000 -0.00019
Re4 0.00000 0.00000 -0.00017
Re5 0.00025 0.00000 -0.00695
Re6 0.00000 0.00000 -0.00003

Ba1 moved by -0.00142 0.00000 -0.01493; energy -250021.891608
Mo1 0.00000 0.00000 0.00038
Mo2 0.00007 0.00000 -0.00089
Mo3 -0.00001 0.00000 -0.00001
Mo4 -0.00001 0.00000 0.00032
Mo5 0.00000 0.00000 0.00028
Mo6 -0.00001 0.00000 -0.00029
Mo7 0.00001 0.00000 0.00010
Mo8 0.00000 0.00000 -0.00039
Mo9 0.00000 0.00000 0.00023
Mo10 0.00000 0.00000 0.00008
Mo11 0.00000 0.00000 0.00014
Mo12 0.00001 0.00000 0.00011
Mo13 -0.00001 0.00000 0.00022
Mo14 0.00001 0.00000 0.00022
Mo15 -0.00001 0.00000 0.00008
Mo16 0.00002 0.00000 0.00038
Mo17 -0.00004 0.00000 -0.00050
Mo18 0.00034 0.00000 -0.00090
Mo19 0.00000 0.00000 0.00005
Mo20 0.00000 0.00000 -0.00001
Mo21 0.00003 0.00000 -0.00040
Mo22 0.00000 0.00000 0.00028
Mo23 -0.00001 0.00000 -0.00052
Mo24 -0.00001 0.00000 0.00010
Mo25 0.00000 0.00000 -0.00040
Mo26 0.00000 0.00000 0.00023
Mo27 0.00000 0.00000 0.00006
Mo28 0.00000 0.00000 0.00008
Mo29 0.00000 0.00000 -0.00027
Mo30 0.00001 0.00000 0.00011
Ba1 0.00083 0.00000 0.01877
Ba2 0.00001 0.00000 0.00279
Ba3 0.00000 0.00000 -0.00013
Ba4 -0.00059 0.00000 -0.01261
Ba5 -0.00036 0.00000 -0.01408
Ba6 -0.00001 0.00000 -0.00020
Re1 0.00000 0.00000 0.00015
Re2 0.00000 0.00000 0.00007
Re3 0.00000 0.00000 -0.00030
Re4 0.00000 0.00000 -0.00026
Re5 -0.00026 0.00000 0.00690
Re6 0.00000 0.00000 0.00002

Ba2 moved by 0.00142 0.00000 0.01493; energy -250021.891540
Mo1 0.00000 0.00000 0.00025
Mo2 0.00000 0.00000 -0.00009
Mo3 0.00000 0.00000 -0.00010
Mo4 0.00000 0.00000 0.00030
Mo5 0.00000 0.00000 0.00020
Mo6 0.00000 0.00000 -0.00017
Mo7 0.00000 0.00000 0.00009
Mo8 0.00000 0.00000 -0.00028
Mo9 0.00000 0.00000 0.00015
Mo10 0.00000 0.00000 -0.00005
Mo11 0.00001 0.00000 0.00017
Mo12 0.00000 0.00000 -0.00001
Mo13 0.00000 0.00000 0.00017
Mo14 0.00001 0.00000 0.00017
Mo15 -0.00001 0.00000 -0.00060
Mo16 0.00000 0.00000 0.00025
Mo17 0.00000 0.00000 -0.00015
Mo18 -0.00001 0.00000 -0.00009
Mo19 0.00000 0.00000 0.00012
Mo20 0.00000 0.00000 -0.00010
Mo21 0.00001 0.00000 -0.00041
Mo22 0.00000 0.00000 0.00020
Mo23 0.00000 0.00000 -0.00052
Mo24 0.00000 0.00000 0.00009
Mo25 0.00000 0.00000 -0.00027
Mo26 0.00000 0.00000 0.00015
Mo27 0.00000 0.00000 0.00012
Mo28 0.00000 0.00000 -0.00005
Mo29 0.00000 0.00000 0.00008
Mo30 0.00000 0.00000 -0.00001
Ba1 -0.00001 0.00000 -0.00243
Ba2 -0.00070 0.00000 -0.02259
Ba3 -0.00002 0.00000 -0.00325
Ba4 0.00001 0.00000 0.00016
Ba5 0.00034 0.00000 0.01323
Ba6 0.00036 0.00000 0.01360
Re1 0.00000 0.00000 -0.00011
Re2 0.00000 0.00000 0.00012
Re3 0.00000 0.00000 -0.00029
Re4 0.00001 0.00000 0.00144
Re5 0.00000 0.00000 0.00039
Re6 0.00001 0.00000 0.00011

Ba2 moved by -0.00142 0.00000 -0.01493; energy -250021.891580
Mo1 0.00000 0.00000 0.00022
Mo2 0.00000 0.00000 0.00017
Mo3 0.00000 0.00000 -0.00011
Mo4 0.00000 0.00000 0.00031
Mo5 0.00000 0.00000 0.00011
Mo6 0.00000 0.00000 -0.00019
Mo7 0.00000 0.00000 0.00020
Mo8 0.00000 0.00000 -0.00048
Mo9 0.00000 0.00000 0.00013
Mo10 0.00000 0.00000 0.00019
Mo11 -0.00001 0.00000 0.00012
Mo12 0.00000 0.00000 0.00018
Mo13 0.00000 0.00000 0.00017
Mo14 -0.00001 0.00000 0.00017
Mo15 0.00001 0.00000 0.00080
Mo16 0.00000 0.00000 0.00022
Mo17 0.00000 0.00000 -0.00042
Mo18 0.00001 0.00000 0.00017
Mo19 0.00000 0.00000 0.00008
Mo20 0.00000 0.00000 -0.00011
Mo21 -0.00001 0.00000 -0.00034
Mo22 0.00000 0.00000 0.00011
Mo23 0.00000 0.00000 -0.00052
Mo24 0.00000 0.00000 0.00020
Mo25 0.00000 0.00000 -0.00032
Mo26 0.00000 0.00000 0.00013
Mo27 0.00000 0.00000 0.00024
Mo28 0.00000 0.00000 0.00019
Mo29 0.00000 0.00000 -0.00051
Mo30 0.00000 0.00000 0.00017
Ba1 0.00001 0.00000 0.00262
Ba2 0.00070 0.00000 0.02323
Ba3 0.00002 0.00000 0.00333
Ba4 -0.00001 0.00000 -0.00002
Ba5 -0.00034 0.00000 -0.01377
Ba6 -0.00035 0.00000 -0.01427
Re1 0.00000 0.00000 -0.00001
Re2 0.00000 0.00000 0.00010
Re3 0.00000 0.00000 -0.00020
Re4 -0.00001 0.00000 -0.00186
Re5 -0.00001 0.00000 -0.00033
Re6 -0.00001 0.00000 -0.00012

Ba3 moved by 0.00142 0.00000 0.01493; energy -250021.891393
Mo1 0.00001 0.00000 0.00042
Mo2 0.00002 0.00000 0.00017
Mo3 -0.00001 0.00000 0.00003
Mo4 0.00000 0.00000 0.00005
Mo5 0.00002 0.00000 0.00037
Mo6 -0.00002 0.00000 -0.00021
Mo7 0.00000 0.00000 0.00029
Mo8 -0.00001 0.00000 -0.00132
Mo9 0.00003 0.00000 0.00055
Mo10 0.00015 0.00000 0.00154
Mo11 -0.00012 0.00000 -0.00126
Mo12 0.00011 0.00000 0.00028
Mo13 0.00114 0.00000 0.01626
Mo14 0.00008 0.00000 0.01626
Mo15 -0.00030 0.00000 0.00025
Mo16 -0.00001 0.00000 0.00042
Mo17 -0.00001 0.00000 -0.00040
Mo18 0.00002 0.00000 0.00017
Mo19 0.00000 0.00000 0.00007
Mo20 -0.00001 0.00000 0.00003
Mo21 0.00000 0.00000 -0.00056
Mo22 0.00003 0.00000 0.00037
Mo23 -0.00003 0.00000 -0.00069
Mo24 -0.00001 0.00000 0.00029
Mo25 -0.00006 0.00000 -0.00068
Mo26 0.00003 0.00000 0.00055
Mo27 0.00001 0.00000 0.00023
Mo28 0.00001 0.00000 0.00154
Mo29 0.00000 0.00000 0.00045
Mo30 0.00001 0.00000 0.00028
Ba1 0.00000 0.00000 0.00029
Ba2 -0.00002 0.00000 -0.00296
Ba3 -0.00318 0.00000 -0.05370
Ba4 -0.00001 0.00000 -0.00012
Ba5 0.00001 0.00000 -0.00010
Ba6 0.00059 0.00000 0.01236
Re1 0.00000 0.00000 -0.00004
Re2 -0.00001 0.00000 -0.00015
Re3 -0.00001 0.00000 -0.00066
Re4 0.00202 0.00000 0.01565
Re5 -0.00001 0.00000 -0.00013
Re6 -0.00044 0.00000 -0.00617

Ba3 moved by -0.00142 0.00000 -0.01493; energy -250021.891305
Mo1 -0.00001 0.00000 0.00006
Mo2 -0.00002 0.00000 -0.00008
Mo3 0.00001 0.00000 -0.00024
Mo4 0.00000 0.00000 0.00056
Mo5 -0.00002 0.00000 -0.00004
Mo6 0.00002 0.00000 -0.00014
Mo7 0.00000 0.00000 0.00000
Mo8 0.00002 0.00000 0.00059
Mo9 -0.00003 0.00000 -0.00023
Mo10 -0.00014 0.00000 -0.00137
Mo11 0.00012 0.00000 0.00150
Mo12 -0.00010 0.00000 -0.00013
Mo13 -0.00107 0.00000 -0.01557
Mo14 -0.00014 0.00000 -0.01557
Mo15 0.00031 0.00000 -0.00012
Mo16 0.00001 0.00000 0.00006
Mo17 0.00001 0.00000 -0.00018
Mo18 -0.00002 0.00000 -0.00008
Mo19 0.00000 0.00000 0.00012
Mo20 0.00001 0.00000 -0.00023
Mo21 0.00000 0.00000 -0.00019
Mo22 -0.00003 0.00000 -0.00004
Mo23 0.00003 0.00000 -0.00038
Mo24 0.00001 0.00000 0.00000
Mo25 0.00005 0.00000 0.00004
Mo26 -0.00003 0.00000 -0.00023
Mo27 -0.00001 0.00000 0.00009
Mo28 -0.00001 0.00000 -0.00137
Mo29 0.00001 0.00000 -0.00088
Mo30 -0.00001 0.00000 -0.00013
Ba1 0.00000 0.00000 -0.00015
Ba2 0.00002 0.00000 0.00362
Ba3 0.00306 0.00000 0.05274
Ba4 0.00001 0.00000 0.00025
Ba5 -0.00001 0.00000 -0.00027
Ba6 -0.00060 0.00000 -0.01309
Re1 0.00000 0.00000 -0.00009
Re2 0.00001 0.00000 0.00037
Re3 0.00001 0.00000 0.00019
Re4 -0.00187 0.00000 -0.01549
Re5 0.00000 0.00000 0.00019
Re6 0.00042 0.00000 0.00590

Ba4 moved by 0.00142 0.00000 0.01493; energy -250021.891275
Mo1 -0.00002 0.00000 0.00196
Mo2 0.00106 0.00000 0.01574
Mo3 0.00003 0.00000 -0.00011
Mo4 0.00000 0.00000 0.00072
Mo5 0.00002 0.00000 0.00026
Mo6 0.00000 0.00000 0.00033
Mo7 0.00003 0.00000 0.00017
Mo8 0.00001 0.00000 -0.00044
Mo9 -0.00001 0.00000 0.00031
Mo10 -0.00001 0.00000 0.00022
Mo11 0.00000 0.00000 0.00007
Mo12 -0.00001 0.00000 0.00010
Mo13 0.00001 0.00000 0.00036
Mo14 0.00001 0.00000 0.00036
Mo15 -0.00001 0.00000 -0.00011
Mo16 0.00013 0.00000 0.00196
Mo17 -0.00028 0.00000 -0.00021
Mo18 0.00012 0.00000 0.01574
Mo19 -0.00001 0.00000 -0.00079
Mo20 0.00008 0.00000 -0.00011
Mo21 -0.00011 0.00000 -0.00169
Mo22 0.00001 0.00000 0.00026
Mo23 0.00001 0.00000 -0.00056
Mo24 0.00004 0.00000 0.00017
Mo25 -0.00001 0.00000 -0.00048
Mo26 0.00000 0.00000 0.00031
Mo27 -0.00002 0.00000 0.00002
Mo28 0.00001 0.00000 0.00022
Mo29 0.00001 0.00000 -0.00041
Mo30 0.00000 0.00000 0.00010
Ba1 0.00059 0.00000 0.01272
Ba2 0.00001 0.00000 0.00039
Ba3 -0.00001 0.00000 -0.00009
Ba4 -0.00303 0.00000 -0.05265
Ba5 -0.00002 0.00000 -0.00348
Ba6 0.00000 0.00000 -0.00018
Re1 -0.00042 0.00000 -0.00612
Re2 -0.00005 0.00000 0.00019
Re3 -0.00002 0.00000 -0.00023
Re4 0.00000 0.00000 -0.00040
Re5 0.00187 0.00000 0.01545
Re6 0.00000 0.00000 -0.00006

Ba4 moved by -0.00142 0.00000 -0.01493; energy -250021.891422
Mo1 0.00002 0.00000 -0.00155
Mo2 -0.00113 0.00000 -0.01603
Mo3 -0.00003 0.00000 -0.00010
Mo4 0.00000 0.00000 -0.00010
Mo5 -0.00002 0.00000 0.00005
Mo6 0.00000 0.00000 -0.00067
Mo7 -0.00003 0.00000 0.00010
Mo8 -0.00001 0.00000 -0.00031
Mo9 0.00001 0.00000 -0.00002
Mo10 0.00001 0.00000 -0.00008
Mo11 0.00000 0.00000 0.00022
Mo12 0.00001 0.00000 0.00007
Mo13 -0.00002 0.00000 -0.00005
Mo14 -0.00001 0.00000 -0.00005
Mo15 0.00001 0.00000 0.00032
Mo16 -0.00013 0.00000 -0.00155
Mo17 0.00028 0.00000 -0.00028
Mo18 -0.00006 0.00000 -0.01603
Mo19 0.00001 0.00000 0.00097
Mo20 -0.00009 0.00000 -0.00010
Mo21 0.00011 0.00000 0.00100
Mo22 -0.00001 0.00000 0.00005
Mo23 -0.00001 0.00000 -0.00049
Mo24 -0.00004 0.00000 0.00010
Mo25 0.00001 0.00000 -0.00011
Mo26 0.00000 0.00000 -0.00002
Mo27 0.00002 0.00000 0.00031
Mo28 -0.00001 0.00000 -0.00008
Mo29 -0.00001 0.00000 -0.00003
Mo30 0.00000 0.00000 0.00007
Ba1 -0.00058 0.00000 -0.01263
Ba2 -0.00001 0.00000 0.00021
Ba3 0.00001 0.00000 0.00027
Ba4 0.00316 0.00000 0.05393
Ba5 0.00002 0.00000 0.00303
Ba6 0.00000 0.00000 -0.00061
Re1 0.00044 0.00000 0.00626
Re2 0.00005 0.00000 0.00008
Re3 0.00002 0.00000 -0.00024
Re4 0.00000 0.00000 -0.00003
Re5 -0.00201 0.00000 -0.01596
Re6 0.00000 0.00000 0.00007

Ba5 moved by 0.00142 0.00000 0.01493; energy -250021.891583
Mo1 0.00000 0.00000 0.00013
Mo2 0.00000 0.00000 0.00003
Mo3 0.00000 0.00000 -0.00018
Mo4 0.00000 0.00000 0.00058
Mo5 0.00000 0.00000 0.00015
Mo6 -0.00001 0.00000 -0.00021
Mo7 0.00000 0.00000 0.00016
Mo8 0.00000 0.00000 -0.00033
Mo9 0.00000 0.00000 0.00011
Mo10 0.00000 0.00000 0.00007
Mo11 0.00000 0.00000 0.00011
Mo12 0.00000 0.00000 0.00006
Mo13 0.00000 0.00000 0.00006
Mo14 -0.00001 0.00000 0.00006
Mo15 0.00000 0.00000 0.00020
Mo16 0.00000 0.00000 0.00013
Mo17 -0.00001 0.00000 -0.00103
Mo18 0.00001 0.00000 0.00003
Mo19 0.00000 0.00000 0.00016
Mo20 0.00000 0.00000 -0.00018
Mo21 0.00001 0.00000 -0.00035
Mo22 0.00000 0.00000 0.00015
Mo23 0.00000 0.00000 -0.00054
Mo24 0.00000 0.00000 0.00016
Mo25 0.00000 0.00000 -0.00029
Mo26 0.00000 0.00000 0.00011
Mo27 0.00000 0.00000 0.00021
Mo28 0.00000 0.00000 0.00007
Mo29 0.00000 0.00000 -0.00018
Mo30 0.00000 0.00000 0.00006
Ba1 0.00036 0.00000 0.01397
Ba2 0.00034 0.00000 0.01388
Ba3 0.00001 0.00000 0.00017
Ba4 -0.00002 0.00000 -0.00314
Ba5 -0.00071 0.00000 -0.02313
Ba6 -0.00001 0.00000 -0.00295
Re1 0.00001 0.00000 0.00005
Re2 0.00000 0.00000 0.00014
Re3 0.00000 0.00000 -0.00024
Re4 0.00001 0.00000 0.00015
Re5 0.00001 0.00000 0.00165
Re6 0.00000 0.00000 -0.00006

Ba5 moved by -0.00142 0.00000 -0.01493; energy -250021.891537
Mo1 0.00000 0.00000 0.00034
Mo2 0.00000 0.00000 0.00002
Mo3 0.00000 0.00000 -0.00002
Mo4 0.00000 0.00000 0.00002
Mo5 0.00000 0.00000 0.00016
Mo6 0.00000 0.00000 -0.00015
Mo7 0.00000 0.00000 0.00014
Mo8 0.00000 0.00000 -0.00043
Mo9 0.00000 0.00000 0.00017
Mo10 0.00000 0.00000 0.00007
Mo11 0.00000 0.00000 0.00017
Mo12 0.00000 0.00000 0.00011
Mo13 0.00000 0.00000 0.00026
Mo14 0.00001 0.00000 0.00026
Mo15 0.00000 0.00000 0.00000
Mo16 0.00000 0.00000 0.00034
Mo17 0.00001 0.00000 0.00046
Mo18 -0.00001 0.00000 0.00002
Mo19 0.00000 0.00000 0.00004
Mo20 0.00000 0.00000 -0.00002
Mo21 -0.00001 0.00000 -0.00040
Mo22 0.00000 0.00000 0.00016
Mo23 0.00000 0.00000 -0.00049
Mo24 0.00000 0.00000 0.00014
Mo25 0.00000 0.00000 -0.00029
Mo26 0.00000 0.00000 0.00017
Mo27 0.00000 0.00000 0.00015
Mo28 0.00000 0.00000 0.00007
Mo29 0.00000 0.00000 -0.00026
Mo30 0.00000 0.00000 0.00011
Ba1 -0.00036 0.00000 -0.01394
Ba2 -0.00034 0.00000 -0.01312
Ba3 -0.00001 0.00000 0.00000
Ba4 0.00002 0.00000 0.00337
Ba5 0.00071 0.00000 0.02271
Ba6 0.00001 0.00000 0.00212
Re1 -0.00001 0.00000 -0.00016
Re2 0.00000 0.00000 0.00007
Re3 0.00000 0.00000 -0.00025
Re4 -0.00001 0.00000 -0.00057
Re5 -0.00001 0.00000 -0.00160
Re6 0.00000 0.00000 0.00006

Ba6 moved by 0.00142 0.00000 0.01493; energy -250021.891619
Mo1 0.00000 0.00000 0.00025
Mo2 0.00000 0.00000 0.00000
Mo3 0.00000 0.00000 -0.00012
Mo4 0.00000 0.00000 0.00032
Mo5 0.00000 0.00000 0.00005
Mo6 0.00000 0.00000 -0.00006
Mo7 0.00000 0.00000 0.00007
Mo8 0.00000 0.00000 -0.00036
Mo9 0.00001 0.00000 0.00024
Mo10 -0.00002 0.00000 -0.00010
Mo11 -0.00003 0.00000 0.00018
Mo12 -0.00001 0.00000 -0.00002
Mo13 -0.00008 0.00000 0.00107
Mo14 -0.00035 0.00000 0.00107
Mo15 0.00004 0.00000 0.00033
Mo16 0.00000 0.00000 0.00025
Mo17 0.00001 0.00000 -0.00030
Mo18 -0.00001 0.00000 0.00000
Mo19 0.00000 0.00000 0.00008
Mo20 0.00000 0.00000 -0.00012
Mo21 0.00000 0.00000 -0.00037
Mo22 0.00000 0.00000 0.00005
Mo23 0.00000 0.00000 -0.00044
Mo24 -0.00001 0.00000 0.00007
Mo25 0.00000 0.00000 -0.00026
Mo26 0.00000 0.00000 0.00024
Mo27 0.00000 0.00000 0.00022
Mo28 0.00001 0.00000 -0.00010
Mo29 0.00001 0.00000 -0.00026
Mo30 0.00001 0.00000 -0.00002
Ba1 0.00001 0.00000 -0.00012
Ba2 0.00035 0.00000 0.01417
Ba3 0.00060 0.00000 0.01282
Ba4 0.00000 0.00000 0.00029
Ba5 -0.00001 0.00000 -0.00269
Ba6 -0.00083 0.00000 -0.01913
Re1 0.00000 0.00000 -0.00010
Re2 0.00000 0.00000 0.00021
Re3 0.00001 0.00000 -0.00027
Re4 0.00027 0.00000 -0.00699
Re5 0.00000 0.00000 0.00008
Re6 0.00001 0.00000 -0.00022

Ba6 moved by -0.00142 0.00000 -0.01493; energy -250021.891564
Mo1 0.00000 0.00000 0.00022
Mo2 0.00000 0.00000 0.00008
Mo3 0.00000 0.00000 -0.00008
Mo4 0.00000 0.00000 0.00029
Mo5 0.00000 0.00000 0.00026
Mo6 0.00000 0.00000 -0.00030
Mo7 0.00000 0.00000 0.00022
Mo8 0.00000 0.00000 -0.00039
Mo9 -0.00001 0.00000 0.00005
Mo10 0.00002 0.00000 0.00022
Mo11 0.00003 0.00000 0.00010
Mo12 0.00001 0.00000 0.00018
Mo13 0.00007 0.00000 -0.00077
Mo14 0.00034 0.00000 -0.00077
Mo15 -0.00003 0.00000 -0.00016
Mo16 0.00000 0.00000 0.00022
Mo17 -0.00001 0.00000 -0.00026
Mo18 0.00001 0.00000 0.00008
Mo19 0.00000 0.00000 0.00012
Mo20 0.00000 0.00000 -0.00008
Mo21 0.00000 0.00000 -0.00038
Mo22 0.00000 0.00000 0.00026
Mo23 0.00000 0.00000 -0.00060
Mo24 0.00000 0.00000 0.00022
Mo25 0.00000 0.00000 -0.00032
Mo26 0.00000 0.00000 0.00005
Mo27 0.00000 0.00000 0.00014
Mo28 0.00000 0.00000 0.00022
Mo29 -0.00001 0.00000 -0.00016
Mo30 -0.00001 0.00000 0.00018
Ba1 -0.00001 0.00000 0.00026
Ba2 -0.00036 0.00000 -0.01370
Ba3 -0.00059 0.00000 -0.01264
Ba4 0.00000 0.00000 -0.00015
Ba5 0.00001 0.00000 0.00238
Ba6 0.00083 0.00000 0.01838
Re1 0.00000 0.00000 -0.00002
Re2 0.00000 0.00000 0.00001
Re3 -0.00001 0.00000 -0.00022
Re4 -0.00026 0.00000 0.00668
Re5 0.00000 0.00000 -0.00001
Re6 -0.00001 0.00000 0.00020

Re1 moved by 0.00142 0.00000 0.01493; energy -250021.889848
Mo1 0.00283 0.00000 -0.00302
Mo2 0.00630 0.00000 0.05723
Mo3 -0.00032 0.00000 0.00865
Mo4 0.00034 0.00000 0.04065
Mo5 -0.00028 0.00000 -0.00633
Mo6 0.00022 0.00000 0.00422
Mo7 -0.00024 0.00000 -0.00185
Mo8 0.00010 0.00000 0.00140
Mo9 -0.00017 0.00000 0.00009
Mo10 -0.00011 0.00000 -0.00107
Mo11 0.00005 0.00000 0.00120
Mo12 -0.00001 0.00000 -0.00107
Mo13 -0.00001 0.00000 0.00003
Mo14 -0.00012 0.00000 0.00003
Mo15 0.00017 0.00000 0.00081
Mo16 -0.00037 0.00000 -0.00302
Mo17 0.00721 0.00000 0.00705
Mo18 0.00098 0.00000 0.05722
Mo19 0.00043 0.00000 -0.00368
Mo20 -0.00044 0.00000 0.00865
Mo21 0.00111 0.00000 0.00898
Mo22 -0.00010 0.00000 -0.00633
Mo23 0.00015 0.00000 0.00345
Mo24 -0.00032 0.00000 -0.00185
Mo25 0.00012 0.00000 -0.00090
Mo26 -0.00013 0.00000 0.00009
Mo27 0.00019 0.00000 0.00166
Mo28 -0.00010 0.00000 -0.00107
Mo29 0.00013 0.00000 0.00194
Mo30 -0.00013 0.00000 -0.00107
Ba1 0.00001 0.00000 -0.00011
Ba2 0.00000 0.00000 0.00025
Ba3 0.00000 0.00000 0.00011
Ba4 -0.00043 0.00000 -0.00634
Ba5 0.00001 0.00000 -0.00007
Ba6 0.00000 0.00000 -0.00044
Re1 -0.01776 0.00000 -0.18798
Re2 0.00026 0.00000 0.00321
Re3 0.00018 0.00000 0.00337
Re4 0.00002 0.00000 -0.00063
Re5 0.00020 0.00000 0.01636
Re6 0.00004 0.00000 0.00022

Re1 moved by -0.00142 0.00000 -0.01493; energy -250021.890803
Mo1 -0.00320 0.00000 0.00146
Mo2 -0.00591 0.00000 -0.05344
Mo3 0.00034 0.00000 -0.00788
Mo4 -0.00041 0.00000 -0.04275
Mo5 0.00030 0.00000 0.00675
Mo6 -0.00024 0.00000 -0.00479
Mo7 0.00025 0.00000 0.00252
Mo8 -0.00010 0.00000 -0.00209
Mo9 0.00018 0.00000 0.00012
Mo10 0.00011 0.00000 0.00103
Mo11 -0.00005 0.00000 -0.00101
Mo12 0.00001 0.00000 0.00150
Mo13 0.00001 0.00000 0.00022
Mo14 0.00013 0.00000 0.00022
Mo15 -0.00017 0.00000 -0.00058
Mo16 0.00030 0.00000 0.00147
Mo17 -0.00722 0.00000 -0.00810
Mo18 -0.00103 0.00000 -0.05345
Mo19 -0.00047 0.00000 0.00323
Mo20 0.00044 0.00000 -0.00788
Mo21 -0.00110 0.00000 -0.00943
Mo22 0.00010 0.00000 0.00675
Mo23 -0.00017 0.00000 -0.00466
Mo24 0.00036 0.00000 0.00252
Mo25 -0.00012 0.00000 0.00016
Mo26 0.00013 0.00000 0.00012
Mo27 -0.00019 0.00000 -0.00126
Mo28 0.00011 0.00000 0.00103
Mo29 -0.00013 0.00000 -0.00229
Mo30 0.00014 0.00000 0.00150
Ba1 0.00000 0.00000 0.00029
Ba2 0.00000 0.00000 0.00035
Ba3 0.00000 0.00000 0.00005
Ba4 0.00043 0.00000 0.00606
Ba5 -0.00001 0.00000 -0.00029
Ba6 0.00000 0.00000 -0.00036
Re1 0.01787 0.00000 0.18662
Re2 -0.00027 0.00000 -0.00415
Re3 -0.00019 0.00000 -0.00400
Re4 -0.00002 0.00000 0.00032
Re5 -0.00018 0.00000 -0.01582
Re6 -0.00004 0.00000 -0.00006

Re2 moved by 0.00142 0.00000 0.01493; energy -250021.890169
Mo1 -0.00018 0.00000 0.00185
Mo2 -0.00041 0.00000 -0.00217
Mo3 0.00433 0.00000 0.01317
Mo4 0.00075 0.00000 0.04824
Mo5 -0.00008 0.00000 0.00318
Mo6 0.00055 0.00000 0.04495
Mo7 0.00346 0.00000 0.01496
Mo8 0.00048 0.00000 0.00801
Mo9 -0.00030 0.00000 -0.00296
Mo10 -0.00003 0.00000 0.00050
Mo11 0.00010 0.00000 0.00348
Mo12 -0.00037 0.00000 -0.00561
Mo13 -0.00006 0.00000 -0.00013
Mo14 -0.00011 0.00000 -0.00013
Mo15 0.00013 0.00000 0.00115
Mo16 -0.00079 0.00000 0.00185
Mo17 0.00062 0.00000 -0.00211
Mo18 -0.00040 0.00000 -0.00217
Mo19 0.00864 0.00000 0.01137
Mo20 -0.00104 0.00000 0.01317
Mo21 0.00154 0.00000 0.01267
Mo22 -0.00003 0.00000 0.00318
Mo23 0.00100 0.00000 0.00041
Mo24 -0.00067 0.00000 0.01496
Mo25 0.00026 0.00000 0.00410
Mo26 -0.00042 0.00000 -0.00296
Mo27 0.00030 0.00000 -0.00506
Mo28 -0.00019 0.00000 0.00050
Mo29 0.00007 0.00000 0.00031
Mo30 -0.00009 0.00000 -0.00561
Ba1 0.00000 0.00000 0.00011
Ba2 0.00000 0.00000 0.00030
Ba3 -0.00001 0.00000 -0.00019
Ba4 -0.00005 0.00000 0.00017
Ba5 0.00000 0.00000 -0.00015
Ba6 0.00000 0.00000 -0.00029
Re1 0.00025 0.00000 0.00367
Re2 -0.01770 0.00000 -0.18457
Re3 -0.00007 0.00000 0.00721
Re4 0.00009 0.00000 -0.00004
Re5 0.00029 0.00000 0.00197
Re6 0.00012 0.00000 -0.00131

Re2 moved by -0.00142 0.00000 -0.01493; energy -250021.890539
Mo1 0.00018 0.00000 -0.00165
Mo2 0.00042 0.00000 0.00234
Mo3 -0.00404 0.00000 -0.01035
Mo4 -0.00071 0.00000 -0.04729
Mo5 0.00014 0.00000 -0.00226
Mo6 -0.00066 0.00000 -0.04739
Mo7 -0.00369 0.00000 -0.01765
Mo8 -0.00049 0.00000 -0.00901
Mo9 0.00031 0.00000 0.00332
Mo10 0.00004 0.00000 -0.00023
Mo11 -0.00010 0.00000 -0.00339
Mo12 0.00038 0.00000 0.00597
Mo13 0.00006 0.00000 0.00055
Mo14 0.00012 0.00000 0.00055
Mo15 -0.00014 0.00000 -0.00094
Mo16 0.00080 0.00000 -0.00165
Mo17 -0.00063 0.00000 0.00218
Mo18 0.00043 0.00000 0.00233
Mo19 -0.00868 0.00000 -0.01004
Mo20 0.00104 0.00000 -0.01035
Mo21 -0.00152 0.00000 -0.01298
Mo22 0.00005 0.00000 -0.00227
Mo23 -0.00105 0.00000 -0.00080
Mo24 0.00073 0.00000 -0.01764
Mo25 -0.00029 0.00000 -0.00468
Mo26 0.00045 0.00000 0.00331
Mo27 -0.00032 0.00000 0.00531
Mo28 0.00019 0.00000 -0.00023
Mo29 -0.00008 0.00000 -0.00096
Mo30 0.00011 0.00000 0.00597
Ba1 0.00000 0.00000 0.00003
Ba2 0.00000 0.00000 0.00029
Ba3 0.00001 0.00000 0.00034
Ba4 0.00005 0.00000 0.00006
Ba5 0.00000 0.00000 -0.00022
Ba6 0.00000 0.00000 -0.00049
Re1 -0.00028 0.00000 -0.00364
Re2 0.01767 0.00000 0.18397
Re3 0.00004 0.00000 -0.00861
Re4 -0.00009 0.00000 -0.00050
Re5 -0.00031 0.00000 -0.00247
Re6 -0.00013 0.00000 0.00117

Re3 moved by 0.00142 0.00000 0.01493; energy -250021.889967
Mo1 -0.00033 0.00000 -0.00409
Mo2 -0.00013 0.00000 -0.00194
Mo3 -0.00031 0.00000 -0.00190
Mo4 0.00048 0.00000 0.00635
Mo5 0.00371 0.00000 0.02002
Mo6 0.00091 0.00000 0.05385
Mo7 -0.00032 0.00000 0.00044
Mo8 0.00044 0.00000 0.04844
Mo9 0.00364 0.00000 0.01575
Mo10 -0.00015 0.00000 -0.00287
Mo11 0.00002 0.00000 0.01053
Mo12 -0.00023 0.00000 0.00151
Mo13 -0.00015 0.00000 -0.00229
Mo14 -0.00031 0.00000 -0.00229
Mo15 0.00041 0.00000 0.00228
Mo16 -0.00010 0.00000 -0.00409
Mo17 0.00018 0.00000 0.00147
Mo18 -0.00024 0.00000 -0.00194
Mo19 0.00025 0.00000 -0.00694
Mo20 -0.00030 0.00000 -0.00190
Mo21 0.00019 0.00000 0.00197
Mo22 -0.00078 0.00000 0.02001
Mo23 0.00121 0.00000 0.00601
Mo24 -0.00010 0.00000 0.00044
Mo25 0.00115 0.00000 0.00287
Mo26 -0.00064 0.00000 0.01576
Mo27 0.00874 0.00000 0.00608
Mo28 -0.00043 0.00000 -0.00287
Mo29 0.00038 0.00000 -0.00579
Mo30 -0.00025 0.00000 0.00151
Ba1 0.00000 0.00000 0.00012
Ba2 0.00000 0.00000 0.00025
Ba3 -0.00001 0.00000 -0.00033
Ba4 -0.00002 0.00000 0.00010
Ba5 0.00000 0.00000 -0.00018
Ba6 0.00001 0.00000 -0.00042
Re1 0.00018 0.00000 0.00382
Re2 -0.00007 0.00000 0.00831
Re3 -0.01759 0.00000 -0.19600
Re4 0.00014 0.00000 0.00257
Re5 0.00018 0.00000 0.00118
Re6 0.00023 0.00000 0.00422

Re3 moved by -0.00142 0.00000 -0.01493; energy -250021.890524
Mo1 0.00034 0.00000 0.00436
Mo2 0.00013 0.00000 0.00182
Mo3 0.00033 0.00000 0.00163
Mo4 -0.00049 0.00000 -0.00518
Mo5 -0.00339 0.00000 -0.01695
Mo6 -0.00088 0.00000 -0.05292
Mo7 0.00031 0.00000 -0.00050
Mo8 -0.00052 0.00000 -0.05095
Mo9 -0.00387 0.00000 -0.01810
Mo10 0.00018 0.00000 0.00295
Mo11 -0.00004 0.00000 -0.01076
Mo12 0.00027 0.00000 -0.00110
Mo13 0.00016 0.00000 0.00250
Mo14 0.00032 0.00000 0.00250
Mo15 -0.00043 0.00000 -0.00209
Mo16 0.00011 0.00000 0.00436
Mo17 -0.00018 0.00000 -0.00207
Mo18 0.00024 0.00000 0.00182
Mo19 -0.00025 0.00000 0.00713
Mo20 0.00032 0.00000 0.00163
Mo21 -0.00021 0.00000 -0.00300
Mo22 0.00077 0.00000 -0.01696
Mo23 -0.00119 0.00000 -0.00681
Mo24 0.00012 0.00000 -0.00050
Mo25 -0.00119 0.00000 -0.00285
Mo26 0.00069 0.00000 -0.01809
Mo27 -0.00880 0.00000 -0.00494
Mo28 0.00044 0.00000 0.00295
Mo29 -0.00041 0.00000 0.00554
Mo30 0.00027 0.00000 -0.00110
Ba1 0.00000 0.00000 0.00001
Ba2 0.00000 0.00000 0.00034
Ba3 0.00001 0.00000 0.00051
Ba4 0.00002 0.00000 0.00009
Ba5 0.00000 0.00000 -0.00019
Ba6 -0.00001 0.00000 -0.00037
Re1 -0.00019 0.00000 -0.00355
Re2 0.00004 0.00000 -0.00749
Re3 0.01755 0.00000 0.19441
Re4 -0.00014 0.00000 -0.00285
Re5 -0.00019 0.00000 -0.00102
Re6 -0.00024 0.00000 -0.00423

Re4 moved by 0.00142 0.00000 0.01493; energy -250021.890518
Mo1 -0.00004 0.00000 -0.00003
Mo2 -0.00002 0.00000 0.00010
Mo3 -0.00008 0.00000 -0.00119
Mo4 0.00004 0.00000 0.00104
Mo5 -0.00012 0.00000 -0.00154
Mo6 0.00013 0.00000 0.00018
Mo7 -0.00011 0.00000 -0.00161
Mo8 0.00036 0.00000 0.00473
Mo9 -0.00022 0.00000 -0.00119
Mo10 -0.00065 0.00000 0.00025
Mo11 0.00047 0.00000 0.00247
Mo12 -0.00047 0.00000 -0.00249
Mo13 0.00353 0.00000 0.06531
Mo14 0.00268 0.00000 0.06532
Mo15 0.00154 0.00000 0.03912
Mo16 -0.00004 0.00000 -0.00003
Mo17 0.00011 0.00000 0.00069
Mo18 -0.00008 0.00000 0.00010
Mo19 0.00007 0.00000 0.00191
Mo20 -0.00005 0.00000 -0.00119
Mo21 0.00005 0.00000 0.00092
Mo22 -0.00030 0.00000 -0.00154
Mo23 0.00019 0.00000 0.00080
Mo24 -0.00012 0.00000 -0.00161
Mo25 0.00022 0.00000 0.00325
Mo26 -0.00015 0.00000 -0.00119
Mo27 0.00018 0.00000 0.00072
Mo28 -0.00032 0.00000 0.00025
Mo29 0.00009 0.00000 -0.00198
Mo30 -0.00014 0.00000 -0.00249
Ba1 0.00000 0.00000 0.00012
Ba2 0.00001 0.00000 0.00193
Ba3 0.00189 0.00000 0.01592
Ba4 0.00000 0.00000 -0.00013
Ba5 0.00001 0.00000 0.00017
Ba6 0.00027 0.00000 -0.00725
Re1 0.00002 0.00000 -0.00054
Re2 0.00010 0.00000 0.00034
Re3 0.00015 0.00000 0.00250
Re4 -0.00955 0.00000 -0.19758
Re5 0.00002 0.00000 -0.00011
Re6 0.00032 0.00000 0.01552

Re4 moved by -0.00142 0.00000 -0.01493; energy -250021.890113
Mo1 0.00004 0.00000 0.00057
Mo2 0.00002 0.00000 -0.00004
Mo3 0.00007 0.00000 0.00101
Mo4 -0.00004 0.00000 -0.00050
Mo5 0.00011 0.00000 0.00186
Mo6 -0.00014 0.00000 -0.00038
Mo7 0.00011 0.00000 0.00191
Mo8 -0.00037 0.00000 -0.00559
Mo9 0.00022 0.00000 0.00165
Mo10 0.00066 0.00000 -0.00013
Mo11 -0.00047 0.00000 -0.00252
Mo12 0.00047 0.00000 0.00254
Mo13 -0.00375 0.00000 -0.06309
Mo14 -0.00212 0.00000 -0.06307
Mo15 -0.00159 0.00000 -0.03742
Mo16 0.00004 0.00000 0.00057
Mo17 -0.00011 0.00000 -0.00130
Mo18 0.00008 0.00000 -0.00004
Mo19 -0.00007 0.00000 -0.00183
Mo20 0.00005 0.00000 0.00101
Mo21 -0.00005 0.00000 -0.00173
Mo22 0.00030 0.00000 0.00186
Mo23 -0.00018 0.00000 -0.00192
Mo24 0.00012 0.00000 0.00191
Mo25 -0.00023 0.00000 -0.00398
Mo26 0.00014 0.00000 0.00165
Mo27 -0.00018 0.00000 -0.00044
Mo28 0.00028 0.00000 -0.00013
Mo29 -0.00007 0.00000 0.00168
Mo30 0.00015 0.00000 0.00254
Ba1 0.00000 0.00000 0.00004
Ba2 -0.00001 0.00000 -0.00137
Ba3 -0.00199 0.00000 -0.01521
Ba4 0.00000 0.00000 0.00025
Ba5 -0.00001 0.00000 -0.00054
Ba6 -0.00025 0.00000 0.00643
Re1 -0.00002 0.00000 0.00041
Re2 -0.00009 0.00000 -0.00012
Re3 -0.00013 0.00000 -0.00290
Re4 0.00927 0.00000 0.19251
Re5 -0.00002 0.00000 0.00019
Re6 -0.00023 0.00000 -0.01634

Re5 moved by 0.00142 0.00000 0.01493; energy -250021.890118
Mo1 -0.00020 0.00000 0.00104
Mo2 0.00368 0.00000 0.06316
Mo3 -0.00017 0.00000 -0.00103
Mo4 -0.00002 0.00000 -0.00299
Mo5 -0.00027 0.00000 -0.00174
Mo6 0.00020 0.00000 -0.00091
Mo7 -0.00020 0.00000 -0.00122
Mo8 0.00005 0.00000 0.00151
Mo9 -0.00010 0.00000 -0.00114
Mo10 -0.00004 0.00000 -0.00011
Mo11 0.00006 0.00000 0.00116
Mo12 -0.00004 0.00000 -0.00096
Mo13 -0.00002 0.00000 0.00029
Mo14 -0.00008 0.00000 0.00029
Mo15 0.00011 0.00000 0.00101
Mo16 -0.00074 0.00000 0.00104
Mo17 0.00166 0.00000 0.03645
Mo18 0.00220 0.00000 0.06315
Mo19 0.00037 0.00000 0.00521
Mo20 -0.00044 0.00000 -0.00103
Mo21 0.00048 0.00000 0.00137
Mo22 -0.00014 0.00000 -0.00174
Mo23 0.00011 0.00000 0.00205
Mo24 -0.00017 0.00000 -0.00122
Mo25 0.00007 0.00000 -0.00013
Mo26 -0.00010 0.00000 -0.00114
Mo27 0.00013 0.00000 0.00073
Mo28 -0.00004 0.00000 -0.00011
Mo29 0.00004 0.00000 0.00093
Mo30 -0.00007 0.00000 -0.00097
Ba1 0.00025 0.00000 -0.00683
Ba2 0.00001 0.00000 0.00066
Ba3 -0.00001 0.00000 -0.00006
Ba4 0.00199 0.00000 0.01550
Ba5 0.00001 0.00000 0.00146
Ba6 0.00000 0.00000 -0.00036
Re1 0.00014 0.00000 0.01643
Re2 0.00030 0.00000 0.00254
Re3 0.00019 0.00000 0.00096
Re4 0.00002 0.00000 -0.00038
Re5 -0.00924 0.00000 -0.19196
Re6 0.00003 0.00000 -0.00095

Re5 moved by -0.00142 0.00000 -0.01493; energy -250021.890528
Mo1 0.00024 0.00000 -0.00067
Mo2 -0.00346 0.00000 -0.06503
Mo3 0.00017 0.00000 0.00083
Mo4 0.00000 0.00000 0.00348
Mo5 0.00027 0.00000 0.00199
Mo6 -0.00020 0.00000 0.00064
Mo7 0.00021 0.00000 0.00124
Mo8 -0.00005 0.00000 -0.00213
Mo9 0.00010 0.00000 0.00137
Mo10 0.00005 0.00000 0.00018
Mo11 -0.00006 0.00000 -0.00080
Mo12 0.00004 0.00000 0.00107
Mo13 0.00002 0.00000 0.00004
Mo14 0.00009 0.00000 0.00004
Mo15 -0.00011 0.00000 -0.00076
Mo16 0.00073 0.00000 -0.00067
Mo17 -0.00161 0.00000 -0.03852
Mo18 -0.00276 0.00000 -0.06504
Mo19 -0.00036 0.00000 -0.00486
Mo20 0.00044 0.00000 0.00083
Mo21 -0.00049 0.00000 -0.00166
Mo22 0.00014 0.00000 0.00199
Mo23 -0.00012 0.00000 -0.00310
Mo24 0.00017 0.00000 0.00124
Mo25 -0.00007 0.00000 -0.00042
Mo26 0.00010 0.00000 0.00137
Mo27 -0.00013 0.00000 -0.00048
Mo28 0.00004 0.00000 0.00018
Mo29 -0.00005 0.00000 -0.00129
Mo30 0.00007 0.00000 0.00107
Ba1 -0.00026 0.00000 0.00701
Ba2 -0.00001 0.00000 -0.00006
Ba3 0.00000 0.00000 0.00026
Ba4 -0.00189 0.00000 -0.01589
Ba5 -0.00001 0.00000 -0.00179
Ba6 0.00000 0.00000 -0.00046
Re1 -0.00023 0.00000 -0.01573
Re2 -0.00029 0.00000 -0.00191
Re3 -0.00018 0.00000 -0.00124
Re4 -0.00002 0.00000 -0.00007
Re5 0.00952 0.00000 0.19680
Re6 -0.00003 0.00000 0.00094

Re6 moved by 0.00142 0.00000 0.01493; energy -250021.890751
Mo1 -0.00010 0.00000 -0.00047
Mo2 -0.00003 0.00000 0.00007
Mo3 -0.00019 0.00000 -0.00104
Mo4 0.00016 0.00000 0.00164
Mo5 -0.00010 0.00000 -0.00638
Mo6 0.00015 0.00000 0.00241
Mo7 -0.00014 0.00000 -0.00048
Mo8 0.00032 0.00000 -0.00391
Mo9 -0.00044 0.00000 -0.00344
Mo10 -0.00029 0.00000 0.00350
Mo11 0.00115 0.00000 0.00928
Mo12 -0.00037 0.00000 0.00440
Mo13 0.00579 0.00000 0.05468
Mo14 0.00099 0.00000 0.05469
Mo15 0.00718 0.00000 0.00695
Mo16 -0.00012 0.00000 -0.00047
Mo17 0.00018 0.00000 0.00069
Mo18 -0.00014 0.00000 0.00007
Mo19 0.00015 0.00000 0.00078
Mo20 -0.00002 0.00000 -0.00104
Mo21 0.00008 0.00000 0.00095
Mo22 -0.00035 0.00000 -0.00638
Mo23 0.00025 0.00000 0.00449
Mo24 -0.00021 0.00000 -0.00048
Mo25 0.00031 0.00000 0.00966
Mo26 -0.00015 0.00000 -0.00344
Mo27 0.00020 0.00000 0.00454
Mo28 0.00312 0.00000 0.00350
Mo29 0.00037 0.00000 0.03852
Mo30 -0.00043 0.00000 0.00440
Ba1 0.00000 0.00000 0.00005
Ba2 0.00001 0.00000 0.00041
Ba3 -0.00043 0.00000 -0.00574
Ba4 0.00000 0.00000 0.00002
Ba5 0.00000 0.00000 -0.00025
Ba6 0.00000 0.00000 -0.00062
Re1 0.00004 0.00000 0.00001
Re2 0.00013 0.00000 -0.00108
Re3 0.00024 0.00000 0.00415
Re4 0.00026 0.00000 0.01557
Re5 0.00003 0.00000 -0.00094
Re6 -0.01761 0.00000 -0.18923

Re6 moved by -0.00142 0.00000 -0.01493; energy -250021.889862
Mo1 0.00010 0.00000 0.00111
Mo2 0.00003 0.00000 0.00004
Mo3 0.00018 0.00000 0.00067
Mo4 -0.00015 0.00000 -0.00110
Mo5 0.00009 0.00000 0.00648
Mo6 -0.00015 0.00000 -0.00262
Mo7 0.00014 0.00000 0.00074
Mo8 -0.00029 0.00000 0.00357
Mo9 0.00039 0.00000 0.00311
Mo10 0.00034 0.00000 -0.00247
Mo11 -0.00116 0.00000 -0.00919
Mo12 0.00037 0.00000 -0.00463
Mo13 -0.00619 0.00000 -0.05830
Mo14 -0.00094 0.00000 -0.05829
Mo15 -0.00715 0.00000 -0.00596
Mo16 0.00012 0.00000 0.00111
Mo17 -0.00018 0.00000 -0.00133
Mo18 0.00013 0.00000 0.00004
Mo19 -0.00015 0.00000 -0.00067
Mo20 0.00003 0.00000 0.00067
Mo21 -0.00008 0.00000 -0.00165
Mo22 0.00033 0.00000 0.00648
Mo23 -0.00023 0.00000 -0.00511
Mo24 0.00019 0.00000 0.00074
Mo25 -0.00031 0.00000 -0.00953
Mo26 0.00015 0.00000 0.00311
Mo27 -0.00018 0.00000 -0.00389
Mo28 -0.00274 0.00000 -0.00247
Mo29 -0.00031 0.00000 -0.03621
Mo30 0.00042 0.00000 -0.00463
Ba1 0.00000 0.00000 0.00010
Ba2 -0.00001 0.00000 0.00018
Ba3 0.00043 0.00000 0.00633
Ba4 0.00000 0.00000 0.00014
Ba5 0.00000 0.00000 -0.00012
Ba6 -0.00001 0.00000 -0.00020
Re1 -0.00004 0.00000 -0.00027
Re2 -0.00013 0.00000 0.00140
Re3 -0.00022 0.00000 -0.00431
Re4 -0.00029 0.00000 -0.01630
Re5 -0.00003 0.00000 0.00094
Re6 0.01751 0.00000 0.19227
```

The force constants are Φ(iα, jβ) = −ΔF(jβ)/Δu(iα), with the forces at rest taken off. In the first cell the force on Mo1 changes by -0.21017 eV/Å along its shift, so its spring that way is 0.21017/0.015 = 14.011 eV/Å² from this one sense. The two senses are averaged, and symmetry supplies the other atoms.

An exact Φ is symmetric, and each row sums to zero over the atoms, since moving the whole crystal costs nothing. The raw one is asymmetric by 0.00028 eV/Å² in root mean square and 0.0056 at most, and its sums miss zero by up to 0.00095. Both faults were taken out. That repair, weighted by the masses and applied to a mode's eigenvector, measures the mode's noise, which is taken as no less than the root-mean-square asymmetry divided by the mode's mean mass, weighted by the squared displacements. For the lowest mode its size is 7.43e-06 eV/Å²/amu, which is worth 521.47 × √7.43e-06 = 1.4 cm⁻¹. A mode whose frequency is under its own noise can't be told from zero.

Each site's own block of Φ gives the springs that hold it when all other atoms stand still, and the frequencies at which it would rattle alone:

| Site | Atoms | Principal springs (eV/Å²) | Lone frequencies (cm⁻¹) |
| --- | --- | --- | --- |
| Mo1 | 2 | 12.41 12.82 13.98 | 188 191 199 |
| Mo2 | 2 | 9.48 12.03 14.60 | 164 185 203 |
| Mo3 | 2 | 12.42 12.87 13.27 | 188 191 194 |
| Mo4 | 1 | 13.76 14.18 14.18 | 198 200 200 |
| Mo5 | 2 | 12.09 12.32 13.31 | 185 187 194 |
| Mo6 | 1 | 13.48 13.63 13.63 | 195 197 197 |
| Mo7 | 2 | 12.64 12.77 13.75 | 189 190 197 |
| Mo8 | 1 | 13.40 13.40 13.62 | 195 195 196 |
| Mo9 | 2 | 12.83 12.99 13.87 | 191 192 198 |
| Mo10 | 2 | 12.52 12.98 14.27 | 188 192 201 |
| Mo11 | 1 | 12.79 12.79 15.77 | 190 190 211 |
| Mo12 | 2 | 12.70 13.04 14.16 | 190 192 200 |
| Mo13 | 2 | 9.42 12.04 14.69 | 163 185 204 |
| Mo15 | 1 | 10.71 10.71 16.49 | 174 174 216 |
| Mo17 | 1 | 10.58 10.58 16.46 | 173 173 216 |
| Mo19 | 1 | 12.16 12.16 14.31 | 186 186 201 |
| Mo21 | 1 | 12.56 12.56 15.49 | 189 189 210 |
| Mo23 | 1 | 13.10 13.10 13.52 | 193 193 196 |
| Mo25 | 1 | 13.40 13.40 13.62 | 195 195 196 |
| Mo27 | 1 | 12.11 12.11 14.39 | 185 185 202 |
| Mo29 | 1 | 13.55 14.00 14.00 | 196 199 199 |
| Ba1 | 1 | 0.58 0.58 1.25 | 34 34 50 |
| Ba2 | 1 | 0.49 0.49 1.53 | 31 31 55 |
| Ba3 | 1 | 2.19 2.19 3.56 | 66 66 84 |
| Ba4 | 1 | 2.17 2.17 3.57 | 66 66 84 |
| Ba5 | 1 | 0.50 0.50 1.53 | 31 31 55 |
| Ba6 | 1 | 0.59 0.59 1.26 | 34 34 50 |
| Re1 | 1 | 12.52 12.52 12.54 | 135 135 135 |
| Re2 | 1 | 12.34 12.43 12.43 | 134 135 135 |
| Re3 | 1 | 12.34 12.34 13.07 | 134 134 138 |
| Re4 | 1 | 6.61 6.61 13.06 | 98 98 138 |
| Re5 | 1 | 6.59 6.59 13.02 | 98 98 138 |
| Re6 | 1 | 12.34 12.34 12.77 | 134 134 137 |

#### The modes

Dividing Φ by the square roots of the two masses gives the dynamical matrix, whose eigenvalues are the squared frequencies. Three are the crystal's rigid translations, which leaves 123 optical modes. The matrix was first split by the point group's representations, so that each mode has a label however close two frequencies lie. By symmetry the optical modes are 9B1, allowed in Raman spectra alone; 32A1 + 41E, allowed in both Raman and infrared spectra.

For the highest mode the eigenvalue is 0.2708 eV/Å²/amu, and 521.47 × √0.2708 = 271.4 cm⁻¹. The number of atoms that take part is the inverse of the sum of the squares of their shares of the kinetic energy.

| Mode | cm⁻¹ | THz | Symmetry | Allowed in | Atoms taking part | Kinetic energy and motion |
| --- | --- | --- | --- | --- | --- | --- |
| 1 | 14.1 | 0.42 | E | Raman and infrared | 4.7 | Ba 86% |
| 2 | 14.2 | 0.42 | A1 | Raman and infrared | 4.7 | Ba 88% |
| 3 | 16.9 | 0.51 | E | Raman and infrared | 22.1 | Mo 43%, Ba 30%, Re 27% |
| 4 | 26.3 | 0.79 | E | Raman and infrared | 5.7 | Ba 78%, Mo 16% |
| 5 | 28.6 | 0.86 | A1 | Raman and infrared | 4.7 | Ba 88% |
| 6 | 31.9 | 0.96 | E | Raman and infrared | 12.1 | Ba 65%, Mo 21% |
| 7 | 37.2 | 1.11 | A1 | Raman and infrared | 23.3 | Mo 45%, Re 31%, Ba 24% |
| 8 | 37.9 | 1.14 | E | Raman and infrared | 12.7 | Ba 45%, Mo 35%, Re 20% |
| 9 | 41.3 | 1.24 | E | Raman and infrared | 3.6 | Ba 96% |
| 10 | 51.3 | 1.54 | E | Raman and infrared | 20.2 | Mo 48%, Ba 30%, Re 23% |
| 11 | 53.0 | 1.59 | A1 | Raman and infrared | 5.7 | Ba 95% |
| 12 | 61.4 | 1.84 | E | Raman and infrared | 6.7 | Ba 59%, Mo 29% |
| 13 | 67.3 | 2.02 | E | Raman and infrared | 7.1 | Ba 52%, Mo 30%, Re 18% |
| 14 | 67.9 | 2.04 | A1 | Raman and infrared | 21.6 | Mo 39%, Re 32%, Ba 28% |
| 15 | 73.7 | 2.21 | A1 | Raman and infrared | 4.5 | Ba 94% |
| 16 | 80.6 | 2.42 | E | Raman and infrared | 18.6 | Mo 55%, Re 25%, Ba 20% |
| 17 | 87.4 | 2.62 | A1 | Raman and infrared | 6.8 | Ba 79% |
| 18 | 92.5 | 2.77 | A1 | Raman and infrared | 5.2 | Ba 68%, Re 18% |
| 19 | 95.2 | 2.85 | E | Raman and infrared | 8.5 | Mo 44%, Re 43% |
| 20 | 102.3 | 3.07 | E | Raman and infrared | 8.3 | Re 53%, Mo 41% |
| 21 | 108.3 | 3.25 | A1 | Raman and infrared | 14.3 | Re 49%, Mo 38% |
| 22 | 110.3 | 3.31 | E | Raman and infrared | 12.8 | Mo 51%, Re 46% |
| 23 | 115.4 | 3.46 | E | Raman and infrared | 10.2 | Mo 53%, Re 44% |
| 24 | 120.9 | 3.62 | A1 | Raman and infrared | 6.7 | Re 55%, Mo 45% |
| 25 | 126.2 | 3.78 | E | Raman and infrared | 20.0 | Mo 66%, Re 34% |
| 26 | 132.6 | 3.97 | A1 | Raman and infrared | 9.5 | Re 60%, Mo 38% |
| 27 | 137.4 | 4.12 | B1 | Raman | 10.8 | Mo 100% |
| 28 | 137.9 | 4.14 | E | Raman and infrared | 14.6 | Mo 67%, Re 33% |
| 29 | 140.2 | 4.20 | A1 | Raman and infrared | 3.1 | Re 77%, Mo 21% |
| 30 | 140.6 | 4.22 | A1 | Raman and infrared | 3.5 | Re 88% |
| 31 | 144.0 | 4.32 | E | Raman and infrared | 9.2 | Mo 74%, Re 26% |
| 32 | 149.2 | 4.47 | A1 | Raman and infrared | 12.7 | Mo 51%, Re 49% |
| 33 | 153.2 | 4.59 | E | Raman and infrared | 12.2 | Mo 84%, Re 16% |
| 34 | 154.5 | 4.63 | E | Raman and infrared | 14.5 | Mo 93% |
| 35 | 156.3 | 4.69 | E | Raman and infrared | 8.0 | Mo 66%, Re 34% |
| 36 | 161.4 | 4.84 | A1 | Raman and infrared | 15.1 | Mo 87% |
| 37 | 165.1 | 4.95 | E | Raman and infrared | 17.3 | Mo 82%, Re 18% |
| 38 | 168.5 | 5.05 | A1 | Raman and infrared | 13.8 | Mo 88% |
| 39 | 172.2 | 5.16 | E | Raman and infrared | 9.8 | Mo 91% |
| 40 | 172.6 | 5.17 | B1 | Raman | 13.6 | Mo 100% |
| 41 | 173.8 | 5.21 | E | Raman and infrared | 6.1 | Mo 96% |
| 42 | 175.2 | 5.25 | E | Raman and infrared | 18.7 | Mo 95% |
| 43 | 177.4 | 5.32 | E | Raman and infrared | 15.2 | Mo 97% |
| 44 | 181.3 | 5.43 | E | Raman and infrared | 13.7 | Mo 96% |
| 45 | 186.2 | 5.58 | B1 | Raman | 12.5 | Mo 100% |
| 46 | 186.6 | 5.59 | A1 | Raman and infrared | 17.3 | Mo 89% |
| 47 | 186.9 | 5.60 | E | Raman and infrared | 6.0 | Mo 95% |
| 48 | 188.3 | 5.65 | E | Raman and infrared | 4.0 | Mo 91% |
| 49 | 189.3 | 5.68 | A1 | Raman and infrared | 8.0 | Mo 91% |
| 50 | 192.6 | 5.77 | B1 | Raman | 10.6 | Mo 100% |
| 51 | 198.7 | 5.96 | A1 | Raman and infrared | 5.1 | Mo 84%, Re 16% |
| 52 | 200.4 | 6.01 | A1 | Raman and infrared | 3.3 | Mo 91% |
| 53 | 205.0 | 6.15 | B1 | Raman | 8.1 | Mo 100% |
| 54 | 205.4 | 6.16 | E | Raman and infrared | 7.7 | Mo 100% |
| 55 | 207.0 | 6.21 | E | Raman and infrared | 9.4 | Mo 99% |
| 56 | 209.1 | 6.27 | E | Raman and infrared | 15.5 | Mo 99% |
| 57 | 209.2 | 6.27 | B1 | Raman | 6.7 | Mo 100% |
| 58 | 209.3 | 6.27 | A1 | Raman and infrared | 8.6 | Mo 99% |
| 59 | 211.6 | 6.34 | E | Raman and infrared | 19.1 | Mo 98% |
| 60 | 212.9 | 6.38 | A1 | Raman and infrared | 14.2 | Mo 94% |
| 61 | 214.0 | 6.42 | B1 | Raman | 8.9 | Mo 100% |
| 62 | 215.1 | 6.45 | A1 | Raman and infrared | 12.2 | Mo 97% |
| 63 | 218.7 | 6.56 | B1 | Raman | 9.6 | Mo 100% |
| 64 | 220.3 | 6.60 | E | Raman and infrared | 19.8 | Mo 97% |
| 65 | 222.3 | 6.67 | A1 | Raman and infrared | 9.3 | Mo 99% |
| 66 | 223.3 | 6.69 | B1 | Raman | 7.1 | Mo 100% |
| 67 | 225.0 | 6.75 | E | Raman and infrared | 21.0 | Mo 93% |
| 68 | 226.2 | 6.78 | A1 | Raman and infrared | 14.0 | Mo 95% |
| 69 | 231.1 | 6.93 | E | Raman and infrared | 23.3 | Mo 96% |
| 70 | 234.3 | 7.03 | A1 | Raman and infrared | 6.6 | Mo 100% |
| 71 | 234.7 | 7.04 | E | Raman and infrared | 23.1 | Mo 95% |
| 72 | 236.4 | 7.09 | A1 | Raman and infrared | 12.2 | Mo 96% |
| 73 | 237.2 | 7.11 | A1 | Raman and infrared | 7.1 | Mo 100% |
| 74 | 237.6 | 7.12 | E | Raman and infrared | 16.6 | Mo 95% |
| 75 | 244.1 | 7.32 | A1 | Raman and infrared | 13.7 | Mo 99% |
| 76 | 249.1 | 7.47 | A1 | Raman and infrared | 12.6 | Mo 94% |
| 77 | 250.8 | 7.52 | E | Raman and infrared | 12.7 | Mo 98% |
| 78 | 253.0 | 7.58 | A1 | Raman and infrared | 17.8 | Mo 96% |
| 79 | 255.1 | 7.65 | A1 | Raman and infrared | 13.4 | Mo 99% |
| 80 | 260.9 | 7.82 | E | Raman and infrared | 14.2 | Mo 99% |
| 81 | 267.9 | 8.03 | E | Raman and infrared | 16.3 | Mo 98% |
| 82 | 271.4 | 8.14 | E | Raman and infrared | 14.3 | Mo 99% |

The eigenvectors of the lowest and highest modes follow, weighted by mass and of unit length, with one partner of any degenerate set:

| Atom | 14 cm⁻¹ (E) | 14 cm⁻¹ (A1) | 17 cm⁻¹ (E) | 268 cm⁻¹ (E) | 271 cm⁻¹ (E) |
| --- | --- | --- | --- | --- | --- |
| Mo1 | -0.039 -0.041 0.000 | 0.000 0.000 -0.052 | 0.100 0.111 0.000 | 0.168 -0.118 0.000 | -0.066 -0.003 0.000 |
| Mo2 | -0.026 -0.034 0.000 | 0.000 0.000 -0.047 | 0.118 0.130 0.000 | 0.023 -0.009 0.000 | -0.006 0.000 0.000 |
| Mo3 | -0.046 -0.048 0.000 | 0.000 0.000 -0.055 | 0.071 0.080 0.000 | 0.228 -0.182 0.000 | -0.097 -0.005 0.000 |
| Mo4 | -0.043 -0.044 0.000 | 0.000 0.000 -0.054 | 0.087 0.097 0.000 | -0.259 -0.213 0.000 | 0.105 -0.006 0.000 |
| Mo5 | -0.051 -0.053 0.000 | 0.000 0.000 -0.057 | -0.003 -0.003 0.000 | 0.093 -0.073 0.000 | -0.161 -0.010 0.000 |
| Mo6 | -0.050 -0.052 0.000 | 0.000 0.000 -0.057 | 0.019 0.022 0.000 | -0.195 -0.160 0.000 | 0.178 -0.010 0.000 |
| Mo7 | -0.050 -0.052 0.000 | 0.000 0.000 -0.056 | 0.040 0.044 0.000 | 0.197 -0.176 0.000 | -0.136 -0.008 0.000 |
| Mo8 | -0.045 -0.047 0.000 | 0.000 0.000 -0.056 | -0.057 -0.064 0.000 | 0.107 0.088 0.000 | 0.339 -0.019 0.000 |
| Mo9 | -0.049 -0.051 0.000 | 0.000 0.000 -0.056 | -0.038 -0.044 0.000 | -0.072 0.054 0.000 | -0.268 -0.016 0.000 |
| Mo10 | -0.035 -0.036 0.000 | 0.000 0.000 -0.052 | -0.103 -0.116 0.000 | -0.094 0.080 0.000 | -0.154 -0.009 0.000 |
| Mo11 | -0.039 -0.040 0.000 | 0.000 0.000 -0.055 | -0.090 -0.100 0.000 | 0.121 0.099 0.000 | 0.240 -0.013 0.000 |
| Mo12 | -0.043 -0.045 0.000 | 0.000 0.000 -0.055 | -0.074 -0.083 0.000 | -0.109 0.101 0.000 | -0.290 -0.017 0.000 |
| Mo13 | -0.021 -0.029 0.000 | 0.000 0.000 -0.047 | -0.122 -0.135 0.000 | 0.015 -0.009 0.000 | 0.018 0.001 0.000 |
| Mo14 | -0.028 -0.022 0.000 | 0.000 0.000 -0.047 | -0.120 -0.136 0.000 | -0.011 0.012 0.000 | -0.014 -0.001 0.000 |
| Mo15 | -0.030 -0.031 0.000 | 0.000 0.000 -0.052 | -0.113 -0.126 0.000 | 0.038 0.031 0.000 | 0.052 -0.003 0.000 |
| Mo16 | -0.039 -0.041 0.000 | 0.000 0.000 -0.052 | 0.099 0.111 0.000 | -0.143 0.138 0.000 | 0.052 0.004 0.000 |
| Mo17 | -0.035 -0.036 0.000 | 0.000 0.000 -0.053 | 0.109 0.121 0.000 | 0.042 0.035 0.000 | -0.012 0.001 0.000 |
| Mo18 | -0.033 -0.027 0.000 | 0.000 0.000 -0.047 | 0.116 0.132 0.000 | -0.011 0.019 0.000 | 0.000 0.000 0.000 |
| Mo19 | -0.048 -0.049 0.000 | 0.000 0.000 -0.056 | 0.056 0.063 0.000 | 0.174 0.143 0.000 | -0.093 0.005 0.000 |
| Mo20 | -0.046 -0.048 0.000 | 0.000 0.000 -0.055 | 0.071 0.080 0.000 | -0.221 0.187 0.000 | 0.099 0.005 0.000 |
| Mo21 | -0.043 -0.044 0.000 | 0.000 0.000 -0.055 | 0.086 0.096 0.000 | 0.219 0.180 0.000 | -0.087 0.005 0.000 |
| Mo22 | -0.051 -0.053 0.000 | 0.000 0.000 -0.057 | -0.002 -0.004 0.000 | -0.088 0.077 0.000 | 0.174 0.009 0.000 |
| Mo23 | -0.050 -0.052 0.000 | 0.000 0.000 -0.057 | 0.019 0.021 0.000 | 0.184 0.151 0.000 | -0.161 0.009 0.000 |
| Mo24 | -0.050 -0.052 0.000 | 0.000 0.000 -0.056 | 0.039 0.044 0.000 | -0.214 0.162 0.000 | 0.138 0.008 0.000 |
| Mo25 | -0.045 -0.047 0.000 | 0.000 0.000 -0.056 | -0.058 -0.065 0.000 | -0.114 -0.094 0.000 | -0.340 0.019 0.000 |
| Mo26 | -0.049 -0.051 0.000 | 0.000 0.000 -0.056 | -0.039 -0.043 0.000 | 0.066 -0.059 0.000 | 0.281 0.015 0.000 |
| Mo27 | -0.049 -0.051 0.000 | 0.000 0.000 -0.057 | -0.021 -0.024 0.000 | 0.001 0.001 0.000 | -0.175 0.010 0.000 |
| Mo28 | -0.035 -0.036 0.000 | 0.000 0.000 -0.052 | -0.104 -0.115 0.000 | 0.098 -0.078 0.000 | 0.171 0.009 0.000 |
| Mo29 | -0.039 -0.040 0.000 | 0.000 0.000 -0.053 | -0.090 -0.101 0.000 | -0.135 -0.111 0.000 | -0.271 0.015 0.000 |
| Mo30 | -0.043 -0.045 0.000 | 0.000 0.000 -0.055 | -0.075 -0.083 0.000 | 0.123 -0.090 0.000 | 0.308 0.016 0.000 |
| Ba1 | 0.243 0.252 0.000 | 0.000 0.000 0.387 | 0.182 0.203 0.000 | 0.000 0.000 0.000 | 0.000 0.000 0.000 |
| Ba2 | 0.382 0.397 0.000 | 0.000 0.000 0.539 | -0.070 -0.078 0.000 | 0.000 0.000 0.000 | 0.000 0.000 0.000 |
| Ba3 | 0.040 0.041 0.000 | 0.000 0.000 0.014 | -0.170 -0.190 0.000 | 0.001 0.001 0.000 | 0.001 0.000 0.000 |
| Ba4 | 0.034 0.035 0.000 | 0.000 0.000 0.014 | 0.168 0.188 0.000 | 0.001 0.001 0.000 | -0.001 0.000 0.000 |
| Ba5 | 0.380 0.394 0.000 | 0.000 0.000 0.541 | 0.086 0.096 0.000 | 0.000 0.000 0.000 | 0.000 0.000 0.000 |
| Ba6 | 0.249 0.258 0.000 | 0.000 0.000 0.382 | -0.172 -0.193 0.000 | 0.000 0.000 0.000 | 0.000 0.000 0.000 |
| Re1 | -0.047 -0.049 0.000 | 0.000 0.000 -0.074 | 0.155 0.173 0.000 | -0.032 -0.026 0.000 | 0.012 -0.001 0.000 |
| Re2 | -0.067 -0.069 0.000 | 0.000 0.000 -0.078 | 0.079 0.088 0.000 | -0.104 -0.085 0.000 | 0.052 -0.003 0.000 |
| Re3 | -0.069 -0.071 0.000 | 0.000 0.000 -0.080 | -0.029 -0.033 0.000 | 0.003 0.003 0.000 | 0.097 -0.005 0.000 |
| Re4 | -0.007 -0.008 0.000 | 0.000 0.000 -0.073 | -0.181 -0.202 0.000 | -0.006 -0.005 0.000 | -0.008 0.000 0.000 |
| Re5 | -0.014 -0.015 0.000 | 0.000 0.000 -0.073 | 0.176 0.197 0.000 | -0.008 -0.007 0.000 | 0.003 0.000 0.000 |
| Re6 | -0.040 -0.042 0.000 | 0.000 0.000 -0.073 | -0.161 -0.180 0.000 | -0.021 -0.017 0.000 | -0.030 0.002 0.000 |

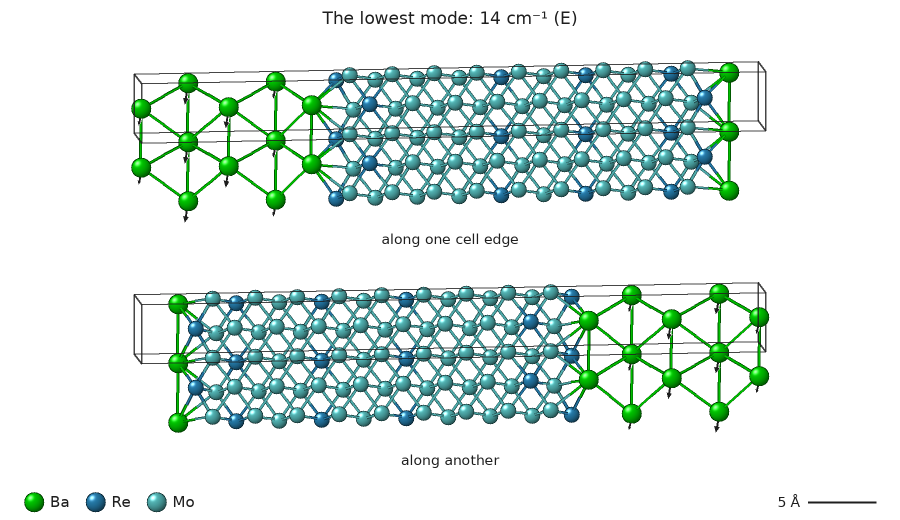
The lowest mode of ordering F1-1 (P4mm), at 14 cm⁻¹ (E). Its kinetic energy and motion: Ba 86%. One of its partners is drawn. The arrows give the atoms' displacements, much enlarged and seen along two edges of the cell. Those under 15% of the largest are left out.

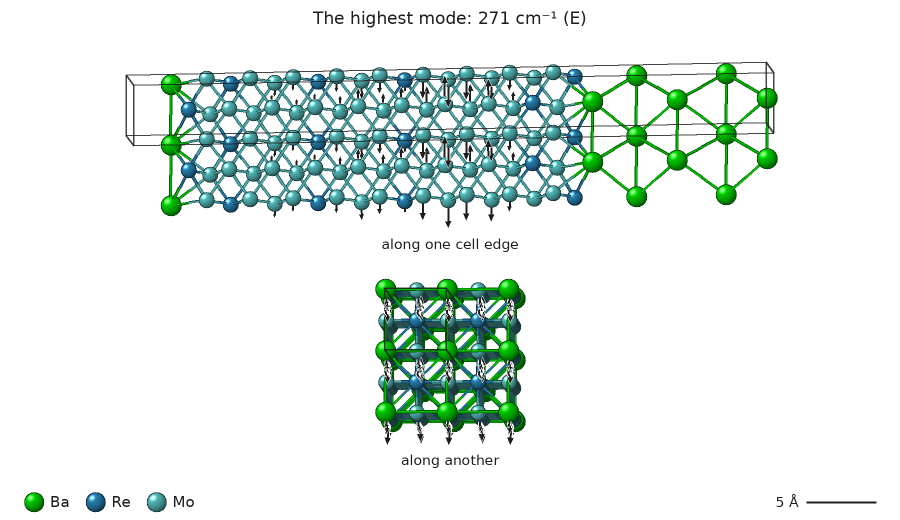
The highest mode of ordering F1-1 (P4mm), at 271 cm⁻¹ (E). Its kinetic energy and motion: Mo 99%. One of its partners is drawn. The arrows give the atoms' displacements, much enlarged and seen along two edges of the cell. Those under 15% of the largest are left out.

#### Convergence and error bars

To test the settings, a mode was frozen in, by 0.03 Å for the atom that moves most, in both senses. The table has its normal coordinate Q in Å √amu, and the returned forces projected on it, in eV/(Å √amu). The frequency is 521.47 times the root of (F₋ − F₊)/2Q.

| Mode | k-mesh | Cutoff (eV) | Q | F₊ | F₋ | cm⁻¹ |
| --- | --- | --- | --- | --- | --- | --- |
| 14 cm⁻¹ (E) | 8×8×1 | 500 | 0.63837 | -0.000465 | 0.000465 | 14.08 |
| 14 cm⁻¹ (E) | 12×12×1 | 500 | 0.63837 | -0.000470 | 0.000470 | 14.15 |
| 14 cm⁻¹ (E) | 8×8×1 | 650 | 0.63837 | -0.000465 | 0.000465 | 14.08 |
| 271 cm⁻¹ (E) | 8×8×1 | 500 | 0.86173 | -0.233169 | 0.233169 | 271.26 |
| 271 cm⁻¹ (E) | 12×12×1 | 500 | 0.86173 | -0.235620 | 0.235620 | 272.68 |
| 271 cm⁻¹ (E) | 8×8×1 | 650 | 0.86173 | -0.233280 | 0.233279 | 271.32 |

So the mode at 14 cm⁻¹ (E) moves by 0.07 for the finer mesh, 0.00 for the higher cutoff, 0.00 for freezing the mode in place of single atoms and 0.07 for the noise in the force constants, which add in quadrature to ±0.1 cm⁻¹.

So the mode at 271 cm⁻¹ (E) moves by 1.42 for the finer mesh, 0.06 for the higher cutoff, 0.11 for freezing the mode in place of single atoms and 0.01 for the noise in the force constants, which add in quadrature to ±1.5 cm⁻¹.

The error bars are numerical, and rounded up. They leave out the functional's own error, which is usually the larger, and all effects of temperature.

#### Against the learned potential

The search for structures calculated the same modes in its learned interatomic potential, which is neither PET-MAD nor PET-OMat, and returned the frequencies in the last column.

| Place | DFT (cm⁻¹) | Potential (cm⁻¹) |
| --- | --- | --- |
| 1 | 14 | 15 |
| 2 | 14 | 17 |
| 3 | 14 | 17 |
| 4 | 17 | 18 |
| 5 | 17 | 18 |
| 6 | 26 | 29 |
| 7 | 26 | 32 |
| 8 | 29 | 32 |
| 9 | 32 | 35 |
| 10 | 32 | 35 |
| 11 | 37 | 37 |
| 12 | 38 | 46 |
| 13 | 38 | 46 |
| 14 | 41 | 51 |
| 15 | 41 | 51 |
| 16 | 51 | 53 |
| 17 | 51 | 56 |
| 18 | 53 | 56 |
| 19 | 61 | 66 |
| 20 | 61 | 66 |
| 21 | 67 | 67 |
| 22 | 67 | 74 |
| 23 | 68 | 74 |
| 24 | 74 | 75 |
| 25 | 81 | 85 |
| 26 | 81 | 85 |
| 27 | 87 | 90 |
| 28 | 92 | 96 |
| 29 | 95 | 97 |
| 30 | 95 | 97 |
| 31 | 102 | 105 |
| 32 | 102 | 105 |
| 33 | 108 | 107 |
| 34 | 110 | 116 |
| 35 | 110 | 116 |
| 36 | 115 | 128 |
| 37 | 115 | 128 |
| 38 | 121 | 129 |
| 39 | 126 | 134 |
| 40 | 126 | 136 |
| 41 | 133 | 136 |
| 42 | 137 | 140 |
| 43 | 138 | 142 |
| 44 | 138 | 150 |
| 45 | 140 | 153 |
| 46 | 141 | 153 |
| 47 | 144 | 157 |
| 48 | 144 | 157 |
| 49 | 149 | 158 |
| 50 | 153 | 159 |
| 51 | 153 | 159 |
| 52 | 155 | 162 |
| 53 | 155 | 162 |
| 54 | 156 | 163 |
| 55 | 156 | 163 |
| 56 | 161 | 168 |
| 57 | 165 | 172 |
| 58 | 165 | 172 |
| 59 | 169 | 173 |
| 60 | 172 | 176 |
| 61 | 172 | 176 |
| 62 | 173 | 179 |
| 63 | 174 | 179 |
| 64 | 174 | 179 |
| 65 | 175 | 183 |
| 66 | 175 | 184 |
| 67 | 177 | 184 |
| 68 | 177 | 187 |
| 69 | 181 | 187 |
| 70 | 181 | 189 |
| 71 | 186 | 189 |
| 72 | 187 | 190 |
| 73 | 187 | 192 |
| 74 | 187 | 192 |
| 75 | 188 | 193 |
| 76 | 188 | 193 |
| 77 | 189 | 197 |
| 78 | 193 | 197 |
| 79 | 199 | 198 |
| 80 | 200 | 199 |
| 81 | 205 | 202 |
| 82 | 205 | 202 |
| 83 | 205 | 203 |
| 84 | 207 | 204 |
| 85 | 207 | 204 |
| 86 | 209 | 207 |
| 87 | 209 | 207 |
| 88 | 209 | 209 |
| 89 | 209 | 210 |
| 90 | 212 | 211 |
| 91 | 212 | 211 |
| 92 | 213 | 213 |
| 93 | 214 | 216 |
| 94 | 215 | 217 |
| 95 | 219 | 218 |
| 96 | 220 | 218 |
| 97 | 220 | 219 |
| 98 | 222 | 220 |
| 99 | 223 | 221 |
| 100 | 225 | 222 |
| 101 | 225 | 222 |
| 102 | 226 | 230 |
| 103 | 231 | 231 |
| 104 | 231 | 231 |
| 105 | 234 | 231 |
| 106 | 235 | 237 |
| 107 | 235 | 238 |
| 108 | 236 | 238 |
| 109 | 237 | 241 |
| 110 | 238 | 244 |
| 111 | 238 | 245 |
| 112 | 244 | 245 |
| 113 | 249 | 248 |
| 114 | 251 | 249 |
| 115 | 251 | 251 |
| 116 | 253 | 257 |
| 117 | 255 | 257 |
| 118 | 261 | 267 |
| 119 | 261 | 267 |
| 120 | 268 | 273 |
| 121 | 268 | 273 |
| 122 | 271 | 276 |
| 123 | 271 | 276 |

Paired in order of frequency, the learned potential's 123 optical modes differ from DFT's by 6 cm⁻¹ in root mean square, and by 13 at most. Above 100 cm⁻¹ the potential is 2.1% higher at the median. Its lowest is 15 cm⁻¹ and its highest 276. Each method is on its own relaxed cell.

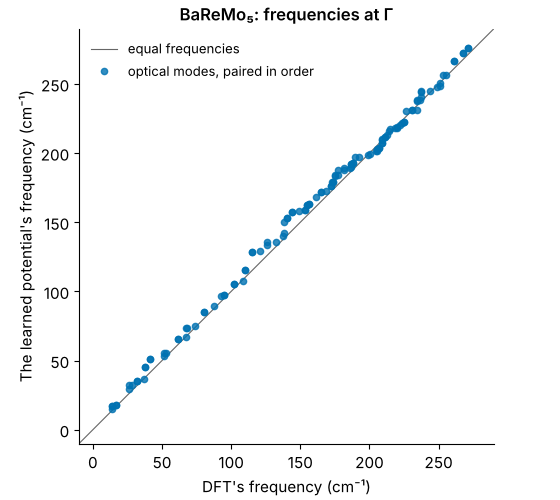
The optical frequencies at Γ of ordering F1-1 (P4mm), in the learned potential against DFT, paired in order of frequency and not by symmetry. An imaginary frequency is drawn as negative.

### Ordering F1-345 (Pmm2)

#### The relaxed cell

Frequencies are curvatures of the energy at its minimum, and a low one moves a lot with a small error in the structure. So the cell and the atoms were relaxed again with the settings that give the forces: r²SCAN+rVV10 in our DFT code, with projector-augmented waves up to 500 eV and a mesh of 8×8×1 k-points through Γ. All the runs here are without spin polarisation or spin–orbit coupling, so what follows holds for the unpolarised crystal only. Our DFT code's steps follow, between which the energy can also shift slightly as the basis follows the cell. The aim was forces under 0.004 eV/Å and stresses under 0.01 GPa.

| Step | Energy above the lowest (meV/atom) | Largest force component (eV/Å) | Pressure (GPa) |
| --- | --- | --- | --- |
| 1 | 0.287 | 0.1798 | -0.261 |
| 2 | 0.043 | 0.0282 | 0.016 |
| 3 | 0.015 | 0.0105 | -0.003 |
| 4 | 0.000 | 0.0036 | -0.002 |

The volume went from 21.844 to 21.736 Å³ per atom. The total energy at rest is -5952.8993 eV per atom, which compares only with runs of the same build and settings. The space group is Pmm2 and the point group mm2. The primitive cell that it returned, averaged over that symmetry, has these vectors, as rows in Å. They fix the Cartesian axes x, y and z of every tensor below:

```
 4.4194   0.0000   0.0000
 0.0000   4.4197   0.0000
 0.0000   0.0000  46.7387
```

These are also the axes a, b and c to which the modes' labels refer.

| Atom | Fractional coordinates in the primitive cell |
| --- | --- |
| Mo1 | 0.50000 0.00000 0.18912 |
| Mo2 | 0.50000 0.00000 0.12187 |
| Mo3 | 0.50000 0.50000 0.28899 |
| Mo4 | 0.50000 0.00000 0.25600 |
| Mo5 | 0.50000 0.50000 0.22138 |
| Mo6 | 0.50000 0.00000 0.39076 |
| Mo7 | 0.50000 0.50000 0.35654 |
| Mo8 | 0.50000 0.00000 0.32334 |
| Mo9 | 0.50000 0.50000 0.49093 |
| Mo10 | 0.50000 0.00000 0.45791 |
| Mo11 | 0.50000 0.00000 0.59203 |
| Mo12 | 0.50000 0.50000 0.55781 |
| Mo13 | 0.00000 0.50000 0.65961 |
| Mo14 | 0.50000 0.00000 0.65955 |
| Mo15 | 0.50000 0.50000 0.62434 |
| Mo16 | 0.00000 0.50000 0.18912 |
| Mo17 | 0.00000 0.00000 0.15632 |
| Mo18 | 0.00000 0.50000 0.12185 |
| Mo19 | 0.00000 0.00000 0.28999 |
| Mo20 | 0.00000 0.50000 0.25598 |
| Mo21 | 0.00000 0.50000 0.39068 |
| Mo22 | 0.00000 0.00000 0.35730 |
| Mo23 | 0.00000 0.50000 0.32334 |
| Mo24 | 0.00000 0.00000 0.49199 |
| Mo25 | 0.00000 0.50000 0.45795 |
| Mo26 | 0.00000 0.00000 0.42466 |
| Mo27 | 0.00000 0.50000 0.59197 |
| Mo28 | 0.00000 0.00000 0.55955 |
| Mo29 | 0.00000 0.50000 0.52506 |
| Mo30 | 0.00000 0.00000 0.09234 |
| Re1 | 0.50000 0.50000 0.15347 |
| Re2 | 0.50000 0.50000 0.42390 |
| Re3 | 0.50000 0.00000 0.52507 |
| Re4 | 0.00000 0.00000 0.22298 |
| Re5 | 0.50000 0.50000 0.68701 |
| Re6 | 0.00000 0.00000 0.62762 |
| Ba1 | 0.00000 0.00000 0.99290 |
| Ba2 | 0.00000 0.00000 0.85239 |
| Ba3 | 0.00000 0.00000 0.72035 |
| Ba4 | 0.50000 0.50000 0.05951 |
| Ba5 | 0.50000 0.50000 0.92297 |
| Ba6 | 0.50000 0.50000 0.78331 |

On the 8×8×1 k-mesh, r²SCAN+rVV10 gives this structure no gap. The levels are filled as a metal's, with a Gaussian smearing of 0.1 eV, and the frequencies can depend on both that width and the mesh. The response to an electric field wasn't calculated, as that is done here only for gaps above 0.3 eV.

#### Displaced cells and force constants

Each atom that symmetry doesn't relate to an earlier one was moved by 0.015 Å, in as many directions as its site's symmetry needs, and in both senses unless symmetry turns one into the other. That takes 84 cells, where there would be 252 without symmetry. Our DFT code returned these energies in eV (at zero smearing) and forces along x, y and z in eV/Å, with the shifts in Å:

```
at rest; energy -250021.769648
Mo1 0.00000 0.00000 -0.00154
Mo2 0.00000 0.00000 0.00084
Mo3 0.00000 0.00000 0.00039
Mo4 0.00000 0.00000 0.00012
Mo5 0.00000 0.00000 -0.00149
Mo6 0.00000 0.00000 -0.00027
Mo7 0.00000 0.00000 0.00086
Mo8 0.00000 0.00000 -0.00044
Mo9 0.00000 0.00000 0.00190
Mo10 0.00000 0.00000 -0.00074
Mo11 0.00000 0.00000 -0.00071
Mo12 0.00000 0.00000 0.00097
Mo13 0.00000 0.00000 0.00135
Mo14 0.00000 0.00000 -0.00016
Mo15 0.00000 0.00000 -0.00267
Mo16 0.00000 0.00000 -0.00102
Mo17 0.00000 0.00000 0.00097
Mo18 0.00000 0.00000 0.00016
Mo19 0.00000 0.00000 -0.00058
Mo20 0.00000 0.00000 -0.00020
Mo21 0.00000 0.00000 0.00008
Mo22 0.00000 0.00000 0.00076
Mo23 0.00000 0.00000 0.00024
Mo24 0.00000 0.00000 0.00006
Mo25 0.00000 0.00000 0.00016
Mo26 0.00000 0.00000 -0.00012
Mo27 0.00000 0.00000 -0.00280
Mo28 0.00000 0.00000 -0.00172
Mo29 0.00000 0.00000 -0.00020
Mo30 0.00000 0.00000 0.00074
Re1 0.00000 0.00000 -0.00110
Re2 0.00000 0.00000 -0.00088
Re3 0.00000 0.00000 0.00105
Re4 0.00000 0.00000 0.00185
Re5 0.00000 0.00000 -0.00328
Re6 0.00000 0.00000 0.00361
Ba1 0.00000 0.00000 -0.00142
Ba2 0.00000 0.00000 -0.00106
Ba3 0.00000 0.00000 0.00297
Ba4 0.00000 0.00000 0.00131
Ba5 0.00000 0.00000 0.00054
Ba6 0.00000 0.00000 0.00149

Mo1 moved by 0.00141 0.00141 0.01487; energy -250021.768135
Mo1 -0.01709 -0.01803 -0.20083
Mo2 -0.00017 0.00084 0.04057
Mo3 -0.00073 -0.00006 0.00180
Mo4 0.00116 0.00018 0.04292
Mo5 -0.00110 0.00505 0.03298
Mo6 0.00048 0.00034 0.00542
Mo7 -0.00025 -0.00013 -0.00058
Mo8 0.00015 -0.00006 0.00550
Mo9 -0.00007 -0.00004 0.00128
Mo10 0.00003 0.00010 0.00332
Mo11 0.00008 0.00006 0.00053
Mo12 0.00005 0.00000 0.00013
Mo13 0.00008 0.00001 0.00084
Mo14 0.00001 0.00012 0.00043
Mo15 0.00000 -0.00016 -0.00179
Mo16 0.00862 0.00867 0.00033
Mo17 0.00345 -0.00019 0.02675
Mo18 0.00182 0.00097 0.01669
Mo19 -0.00057 -0.00034 -0.00103
Mo20 0.00200 0.00153 0.00778
Mo21 -0.00006 0.00004 0.00404
Mo22 -0.00028 -0.00032 -0.00157
Mo23 0.00058 0.00038 -0.00198
Mo24 0.00004 -0.00010 -0.00044
Mo25 0.00015 0.00011 0.00002
Mo26 -0.00030 -0.00009 -0.00513
Mo27 -0.00011 0.00009 -0.00227
Mo28 -0.00001 -0.00008 -0.00359
Mo29 0.00000 0.00006 -0.00093
Mo30 -0.00059 -0.00010 0.00329
Re1 -0.00042 0.00283 -0.00096
Re2 -0.00001 -0.00026 -0.00462
Re3 -0.00001 0.00005 0.00240
Re4 0.00310 -0.00143 0.02351
Re5 -0.00003 -0.00002 -0.00337
Re6 -0.00007 -0.00003 0.00301
Ba1 0.00000 0.00000 -0.00167
Ba2 0.00000 0.00000 -0.00104
Ba3 -0.00001 0.00000 0.00303
Ba4 0.00007 0.00002 0.00321
Ba5 0.00000 0.00000 0.00052
Ba6 0.00000 0.00000 0.00151

Mo1 moved by -0.00141 -0.00141 -0.01487; energy -250021.768131
Mo1 0.01710 0.01811 0.19993
Mo2 0.00020 -0.00081 -0.04070
Mo3 0.00074 0.00010 0.00018
Mo4 -0.00113 -0.00015 -0.04200
Mo5 0.00107 -0.00480 -0.03405
Mo6 -0.00048 -0.00035 -0.00575
Mo7 0.00028 0.00016 0.00243
Mo8 -0.00018 0.00002 -0.00681
Mo9 0.00008 0.00005 0.00256
Mo10 -0.00002 -0.00011 -0.00463
Mo11 -0.00009 -0.00007 -0.00171
Mo12 -0.00006 0.00001 0.00193
Mo13 -0.00009 -0.00001 0.00194
Mo14 -0.00001 -0.00013 -0.00070
Mo15 -0.00001 0.00017 -0.00353
Mo16 -0.00867 -0.00866 -0.00280
Mo17 -0.00371 0.00019 -0.02684
Mo18 -0.00186 -0.00097 -0.01659
Mo19 0.00055 0.00038 0.00023
Mo20 -0.00196 -0.00155 -0.00912
Mo21 0.00006 -0.00005 -0.00403
Mo22 0.00029 0.00034 0.00302
Mo23 -0.00060 -0.00043 0.00215
Mo24 -0.00004 0.00011 0.00064
Mo25 -0.00014 -0.00013 0.00016
Mo26 0.00028 0.00009 0.00482
Mo27 0.00012 -0.00008 -0.00329
Mo28 0.00001 0.00008 0.00019
Mo29 0.00000 -0.00007 0.00034
Mo30 0.00061 0.00008 -0.00182
Re1 0.00041 -0.00311 -0.00369
Re2 0.00000 0.00027 0.00297
Re3 0.00001 -0.00005 -0.00068
Re4 -0.00281 0.00134 -0.01772
Re5 0.00003 0.00003 -0.00327
Re6 0.00007 0.00003 0.00408
Ba1 -0.00001 -0.00001 -0.00121
Ba2 0.00000 0.00000 -0.00107
Ba3 0.00001 0.00000 0.00292
Ba4 -0.00008 -0.00002 -0.00049
Ba5 0.00000 0.00000 0.00055
Ba6 0.00000 0.00000 0.00147

Mo2 moved by 0.00141 0.00141 0.01487; energy -250021.767954
Mo1 -0.00018 0.00083 0.03982
Mo2 -0.01345 -0.01818 -0.23003
Mo3 -0.00028 -0.00031 -0.00150
Mo4 0.00017 0.00025 0.00418
Mo5 -0.00007 -0.00029 -0.00307
Mo6 0.00013 0.00017 0.00231
Mo7 0.00002 -0.00013 -0.00140
Mo8 0.00018 0.00021 0.00210
Mo9 -0.00001 -0.00006 0.00018
Mo10 0.00006 0.00013 0.00068
Mo11 0.00010 -0.00002 0.00019
Mo12 -0.00001 0.00003 0.00006
Mo13 0.00008 -0.00008 0.00193
Mo14 0.00002 0.00002 -0.00046
Mo15 -0.00012 -0.00002 -0.00317
Mo16 0.00097 0.00183 0.01535
Mo17 0.00441 -0.00117 0.03598
Mo18 0.00528 0.00520 -0.01714
Mo19 -0.00019 -0.00053 -0.00236
Mo20 0.00030 0.00035 -0.00376
Mo21 0.00014 0.00018 0.00115
Mo22 -0.00020 -0.00015 -0.00150
Mo23 0.00000 0.00023 0.00274
Mo24 -0.00001 0.00000 -0.00040
Mo25 0.00005 0.00002 0.00092
Mo26 -0.00008 -0.00013 -0.00073
Mo27 0.00006 0.00001 -0.00295
Mo28 -0.00008 -0.00003 -0.00227
Mo29 0.00005 0.00000 0.00005
Mo30 0.00190 0.00509 0.07166
Re1 0.00160 0.00627 0.06329
Re2 -0.00015 -0.00008 -0.00237
Re3 0.00000 0.00000 0.00236
Re4 -0.00028 -0.00036 0.00532
Re5 -0.00002 0.00003 -0.00343
Re6 -0.00005 0.00003 0.00352
Ba1 -0.00012 -0.00001 0.00023
Ba2 0.00000 0.00000 -0.00115
Ba3 0.00001 0.00001 0.00310
Ba4 -0.00021 0.00066 0.01866
Ba5 0.00002 0.00000 0.00038
Ba6 -0.00001 0.00000 0.00152

Mo2 moved by -0.00141 -0.00141 -0.01487; energy -250021.767886
Mo1 0.00019 -0.00082 -0.04141
Mo2 0.01315 0.01769 0.22778
Mo3 0.00028 0.00031 0.00267
Mo4 -0.00021 -0.00024 -0.00435
Mo5 0.00008 0.00031 0.00058
Mo6 -0.00013 -0.00018 -0.00292
Mo7 -0.00002 0.00014 0.00324
Mo8 -0.00020 -0.00021 -0.00309
Mo9 0.00002 0.00005 0.00370
Mo10 -0.00006 -0.00014 -0.00227
Mo11 -0.00011 0.00001 -0.00162
Mo12 0.00002 -0.00002 0.00197
Mo13 -0.00009 0.00007 0.00071
Mo14 -0.00002 -0.00002 0.00018
Mo15 0.00012 0.00003 -0.00216
Mo16 -0.00097 -0.00183 -0.01760
Mo17 -0.00415 0.00122 -0.03212
Mo18 -0.00518 -0.00528 0.01686
Mo19 0.00021 0.00054 0.00146
Mo20 -0.00031 -0.00035 0.00310
Mo21 -0.00015 -0.00018 -0.00116
Mo22 0.00021 0.00015 0.00306
Mo23 0.00000 -0.00025 -0.00238
Mo24 0.00001 0.00000 0.00057
Mo25 -0.00006 -0.00002 -0.00068
Mo26 0.00008 0.00014 0.00056
Mo27 -0.00006 -0.00001 -0.00264
Mo28 0.00009 0.00003 -0.00116
Mo29 -0.00005 0.00000 -0.00054
Mo30 -0.00204 -0.00498 -0.07190
Re1 -0.00157 -0.00582 -0.06251
Re2 0.00016 0.00009 0.00076
Re3 -0.00001 0.00000 -0.00035
Re4 0.00030 0.00035 -0.00174
Re5 0.00003 -0.00003 -0.00311
Re6 0.00007 -0.00002 0.00370
Ba1 0.00012 0.00001 -0.00299
Ba2 0.00000 0.00000 -0.00098
Ba3 -0.00001 -0.00001 0.00284
Ba4 0.00025 -0.00071 -0.01619
Ba5 -0.00001 0.00000 0.00067
Ba6 0.00001 0.00000 0.00146

Mo3 moved by 0.00141 0.00141 0.01487; energy -250021.767984
Mo1 -0.00075 -0.00008 -0.00064
Mo2 -0.00029 -0.00031 -0.00140
Mo3 -0.01912 -0.01908 -0.20529
Mo4 -0.00037 0.00431 0.02264
Mo5 0.00027 0.00030 0.03994
Mo6 -0.00001 -0.00001 -0.00035
Mo7 -0.00004 -0.00002 0.04396
Mo8 0.00022 0.00424 0.02157
Mo9 0.00029 0.00034 0.00838
Mo10 -0.00032 -0.00023 -0.00586
Mo11 -0.00013 0.00002 -0.00074
Mo12 0.00005 0.00003 0.00371
Mo13 -0.00005 -0.00002 0.00037
Mo14 -0.00003 -0.00006 -0.00097
Mo15 0.00007 0.00006 -0.00129
Mo16 -0.00008 -0.00074 0.00007
Mo17 0.00053 0.00051 0.00048
Mo18 -0.00032 -0.00028 -0.00210
Mo19 0.00903 0.00900 0.00491
Mo20 0.00433 -0.00038 0.02212
Mo21 0.00004 -0.00001 0.00011
Mo22 0.00069 0.00075 0.00541
Mo23 0.00424 0.00017 0.02163
Mo24 0.00017 0.00020 0.00423
Mo25 -0.00022 -0.00034 -0.00447
Mo26 0.00018 0.00019 -0.00089
Mo27 0.00001 -0.00012 -0.00290
Mo28 0.00005 0.00003 -0.00046
Mo29 -0.00023 -0.00008 -0.00490
Mo30 0.00017 0.00017 0.00320
Re1 0.00026 0.00026 0.00254
Re2 -0.00005 -0.00003 0.01061
Re3 -0.00006 -0.00025 -0.00427
Re4 0.00136 0.00136 0.01577
Re5 0.00006 0.00006 -0.00246
Re6 0.00008 0.00008 0.00332
Ba1 0.00000 0.00000 -0.00145
Ba2 0.00000 0.00000 -0.00106
Ba3 -0.00001 -0.00001 0.00273
Ba4 -0.00003 -0.00003 0.00165
Ba5 0.00000 0.00000 0.00056
Ba6 0.00000 0.00000 0.00158

Mo3 moved by -0.00141 -0.00141 -0.01487; energy -250021.768171
Mo1 0.00073 0.00008 -0.00225
Mo2 0.00027 0.00031 0.00276
Mo3 0.01914 0.01911 0.20838
Mo4 0.00036 -0.00455 -0.02622
Mo5 -0.00029 -0.00030 -0.04279
Mo6 0.00000 -0.00001 -0.00041
Mo7 0.00010 0.00009 -0.04058
Mo8 -0.00025 -0.00410 -0.02016
Mo9 -0.00028 -0.00033 -0.00422
Mo10 0.00030 0.00022 0.00419
Mo11 0.00012 -0.00003 -0.00075
Mo12 -0.00005 -0.00003 -0.00171
Mo13 0.00005 0.00001 0.00223
Mo14 0.00002 0.00005 0.00055
Mo15 -0.00006 -0.00005 -0.00398
Mo16 0.00008 0.00072 -0.00193
Mo17 -0.00051 -0.00049 0.00108
Mo18 0.00031 0.00027 0.00214
Mo19 -0.00896 -0.00894 -0.00635
Mo20 -0.00456 0.00036 -0.02635
Mo21 -0.00006 0.00000 -0.00020
Mo22 -0.00068 -0.00073 -0.00401
Mo23 -0.00409 -0.00020 -0.01889
Mo24 -0.00015 -0.00019 -0.00405
Mo25 0.00020 0.00032 0.00464
Mo26 -0.00017 -0.00018 0.00049
Mo27 -0.00001 0.00012 -0.00274
Mo28 -0.00005 -0.00003 -0.00284
Mo29 0.00022 0.00008 0.00436
Mo30 -0.00017 -0.00017 -0.00129
Re1 -0.00024 -0.00024 -0.00460
Re2 0.00007 0.00004 -0.01187
Re3 0.00006 0.00025 0.00627
Re4 -0.00137 -0.00137 -0.01246
Re5 -0.00005 -0.00005 -0.00398
Re6 -0.00007 -0.00007 0.00393
Ba1 0.00000 0.00000 -0.00140
Ba2 0.00000 0.00000 -0.00106
Ba3 0.00001 0.00001 0.00324
Ba4 0.00003 0.00003 0.00091
Ba5 0.00000 0.00000 0.00053
Ba6 0.00000 0.00000 0.00141

Mo4 moved by 0.00141 0.00141 0.01487; energy -250021.768230
Mo1 0.00112 0.00016 0.04055
Mo2 0.00019 0.00025 0.00515
Mo3 -0.00037 0.00453 0.02708
Mo4 -0.01813 -0.01828 -0.19876
Mo5 -0.00087 0.00382 0.01403
Mo6 -0.00015 -0.00007 0.00896
Mo7 -0.00010 0.00003 0.00002
Mo8 -0.00006 0.00021 0.04562
Mo9 -0.00016 -0.00020 -0.00169
Mo10 0.00030 0.00034 0.00572
Mo11 0.00008 -0.00001 0.00186
Mo12 -0.00011 -0.00001 -0.00008
Mo13 0.00006 -0.00003 0.00233
Mo14 0.00004 0.00007 0.00101
Mo15 -0.00009 0.00001 -0.00428
Mo16 0.00155 0.00198 0.00714
Mo17 -0.00048 -0.00061 0.00113
Mo18 0.00036 0.00031 -0.00337
Mo19 0.00402 -0.00043 0.01088
Mo20 0.00871 0.00876 0.00400
Mo21 0.00012 0.00020 -0.00535
Mo22 -0.00001 -0.00013 0.00144
Mo23 0.00137 0.00102 0.01472
Mo24 -0.00019 -0.00004 -0.00521
Mo25 0.00015 0.00016 0.00383
Mo26 -0.00010 -0.00039 -0.00411
Mo27 0.00002 0.00010 -0.00253
Mo28 -0.00004 -0.00002 -0.00249
Mo29 0.00016 0.00003 0.00042
Mo30 -0.00035 -0.00019 0.00034
Re1 -0.00050 -0.00051 0.00689
Re2 -0.00029 -0.00022 -0.00331
Re3 0.00009 0.00009 0.00459
Re4 0.00364 -0.00083 0.02250
Re5 -0.00005 -0.00003 -0.00415
Re6 0.00001 -0.00007 0.00177
Ba1 0.00000 0.00002 -0.00149
Ba2 0.00000 0.00000 -0.00105
Ba3 0.00000 -0.00001 0.00307
Ba4 0.00006 0.00001 0.00094
Ba5 0.00000 -0.00001 0.00040
Ba6 0.00000 0.00000 0.00148

Mo4 moved by -0.00141 -0.00141 -0.01487; energy -250021.768113
Mo1 -0.00117 -0.00017 -0.04430
Mo2 -0.00019 -0.00025 -0.00337
Mo3 0.00035 -0.00433 -0.02176
Mo4 0.01821 0.01821 0.19685
Mo5 0.00091 -0.00400 -0.01823
Mo6 0.00016 0.00006 -0.00957
Mo7 0.00010 -0.00003 0.00176
Mo8 0.00008 -0.00018 -0.04539
Mo9 0.00015 0.00020 0.00558
Mo10 -0.00031 -0.00035 -0.00682
Mo11 -0.00009 0.00000 -0.00317
Mo12 0.00012 0.00002 0.00189
Mo13 -0.00006 0.00002 0.00029
Mo14 -0.00004 -0.00007 -0.00139
Mo15 0.00009 0.00000 -0.00094
Mo16 -0.00159 -0.00203 -0.00896
Mo17 0.00050 0.00062 0.00075
Mo18 -0.00035 -0.00031 0.00348
Mo19 -0.00381 0.00046 -0.00930
Mo20 -0.00874 -0.00877 -0.00537
Mo21 -0.00011 -0.00019 0.00580
Mo22 -0.00002 0.00012 -0.00037
Mo23 -0.00135 -0.00103 -0.01416
Mo24 0.00019 0.00004 0.00549
Mo25 -0.00014 -0.00016 -0.00364
Mo26 0.00010 0.00040 0.00366
Mo27 -0.00002 -0.00011 -0.00300
Mo28 0.00004 0.00003 -0.00104
Mo29 -0.00016 -0.00003 -0.00089
Mo30 0.00035 0.00019 0.00101
Re1 0.00052 0.00050 -0.00926
Re2 0.00028 0.00022 0.00136
Re3 -0.00009 -0.00008 -0.00269
Re4 -0.00388 0.00090 -0.02168
Re5 0.00005 0.00004 -0.00240
Re6 -0.00001 0.00007 0.00550
Ba1 0.00000 -0.00002 -0.00136
Ba2 0.00000 0.00000 -0.00107
Ba3 0.00001 0.00002 0.00285
Ba4 -0.00007 -0.00001 0.00166
Ba5 0.00000 0.00001 0.00068
Ba6 0.00000 0.00000 0.00150

Mo5 moved by 0.00141 0.00141 0.01487; energy -250021.767987
Mo1 -0.00111 0.00478 0.03071
Mo2 -0.00007 -0.00030 -0.00107
Mo3 0.00031 0.00033 0.04303
Mo4 -0.00093 0.00400 0.01721
Mo5 -0.01829 -0.01826 -0.20330
Mo6 -0.00029 -0.00017 -0.00306
Mo7 -0.00003 -0.00002 0.00708
Mo8 -0.00039 -0.00027 -0.00137
Mo9 -0.00004 -0.00004 0.00548
Mo10 -0.00004 -0.00017 -0.00443
Mo11 -0.00009 0.00001 -0.00257
Mo12 -0.00003 -0.00001 0.00245
Mo13 -0.00011 -0.00005 0.00099
Mo14 -0.00004 -0.00011 -0.00085
Mo15 0.00011 0.00012 -0.00231
Mo16 0.00475 -0.00112 0.03177
Mo17 0.00141 0.00140 0.00897
Mo18 -0.00030 -0.00006 -0.00181
Mo19 0.00129 0.00130 0.01317
Mo20 0.00403 -0.00097 0.01648
Mo21 -0.00017 -0.00028 -0.00268
Mo22 0.00037 0.00037 -0.00136
Mo23 -0.00025 -0.00041 -0.00074
Mo24 0.00004 0.00004 0.00080
Mo25 -0.00017 -0.00003 -0.00355
Mo26 0.00010 0.00009 0.00280
Mo27 0.00002 -0.00011 -0.00439
Mo28 0.00006 0.00005 -0.00107
Mo29 0.00001 -0.00002 -0.00032
Mo30 -0.00008 -0.00008 -0.00083
Re1 0.00049 0.00048 0.03638
Re2 0.00038 0.00039 0.00258
Re3 -0.00001 0.00001 0.00091
Re4 0.00893 0.00896 0.00779
Re5 0.00004 0.00005 -0.00214
Re6 0.00008 0.00008 0.00461
Ba1 -0.00001 -0.00001 -0.00147
Ba2 0.00001 0.00000 -0.00107
Ba3 0.00000 0.00000 0.00288
Ba4 0.00004 0.00003 0.00199
Ba5 0.00000 0.00000 0.00076
Ba6 0.00000 -0.00001 0.00154

Mo5 moved by -0.00141 -0.00141 -0.01487; energy -250021.768248
Mo1 0.00106 -0.00507 -0.03625
Mo2 0.00008 0.00030 0.00261
Mo3 -0.00025 -0.00027 -0.03970
Mo4 0.00085 -0.00382 -0.01511
Mo5 0.01837 0.01835 0.20234
Mo6 0.00028 0.00016 0.00259
Mo7 0.00003 0.00003 -0.00519
Mo8 0.00036 0.00024 -0.00009
Mo9 0.00005 0.00004 -0.00162
Mo10 0.00003 0.00017 0.00279
Mo11 0.00009 -0.00002 0.00121
Mo12 0.00004 0.00002 -0.00046
Mo13 0.00012 0.00005 0.00169
Mo14 0.00004 0.00011 0.00053
Mo15 -0.00011 -0.00012 -0.00300
Mo16 -0.00504 0.00107 -0.03620
Mo17 -0.00141 -0.00139 -0.00772
Mo18 0.00031 0.00007 0.00200
Mo19 -0.00124 -0.00125 -0.01428
Mo20 -0.00384 0.00088 -0.01506
Mo21 0.00016 0.00027 0.00294
Mo22 -0.00035 -0.00035 0.00305
Mo23 0.00023 0.00038 0.00061
Mo24 -0.00003 -0.00003 -0.00046
Mo25 0.00017 0.00002 0.00372
Mo26 -0.00010 -0.00008 -0.00327
Mo27 -0.00002 0.00011 -0.00112
Mo28 -0.00006 -0.00005 -0.00249
Mo29 -0.00002 0.00002 -0.00017
Mo30 0.00008 0.00008 0.00232
Re1 -0.00051 -0.00051 -0.04036
Re2 -0.00036 -0.00038 -0.00396
Re3 0.00001 -0.00001 0.00110
Re4 -0.00883 -0.00886 -0.00414
Re5 -0.00004 -0.00004 -0.00443
Re6 -0.00007 -0.00008 0.00262
Ba1 0.00001 0.00001 -0.00140
Ba2 -0.00001 0.00000 -0.00104
Ba3 0.00000 0.00000 0.00304
Ba4 -0.00004 -0.00004 0.00063
Ba5 0.00000 0.00000 0.00031
Ba6 0.00000 0.00001 0.00143

Mo6 moved by 0.00141 0.00141 0.01487; energy -250021.768165
Mo1 0.00048 0.00033 0.00397
Mo2 0.00012 0.00018 0.00347
Mo3 0.00000 0.00001 0.00061
Mo4 -0.00015 -0.00007 0.00939
Mo5 -0.00029 -0.00016 -0.00428
Mo6 -0.01766 -0.01771 -0.20381
Mo7 -0.00019 0.00353 0.01644
Mo8 -0.00023 -0.00028 0.04364
Mo9 -0.00010 -0.00012 0.00109
Mo10 0.00005 0.00073 0.05591
Mo11 0.00047 0.00057 0.00677
Mo12 -0.00019 -0.00044 0.00090
Mo13 0.00031 0.00014 0.00327
Mo14 0.00020 0.00016 0.00159
Mo15 -0.00018 -0.00042 -0.00654
Mo16 0.00001 -0.00009 0.00318
Mo17 -0.00029 0.00004 -0.00188
Mo18 0.00018 0.00015 0.00086
Mo19 0.00012 -0.00011 0.00016
Mo20 0.00022 0.00016 -0.00604
Mo21 0.00886 0.00888 -0.00135
Mo22 0.00379 0.00000 0.02311
Mo23 0.00086 0.00098 0.00927
Mo24 -0.00003 -0.00011 0.00077
Mo25 0.00134 0.00142 0.00648
Mo26 0.00390 -0.00101 0.02269
Mo27 0.00003 0.00013 -0.00004
Mo28 -0.00027 -0.00031 -0.00282
Mo29 0.00029 0.00029 -0.00697
Mo30 -0.00012 -0.00021 -0.00088
Re1 -0.00003 -0.00024 -0.00607
Re2 -0.00051 0.00391 0.02236
Re3 -0.00016 -0.00006 0.00752
Re4 -0.00027 -0.00013 -0.00066
Re5 -0.00026 -0.00009 -0.00404
Re6 -0.00036 -0.00008 -0.00217
Ba1 0.00000 0.00000 -0.00146
Ba2 0.00000 0.00000 -0.00101
Ba3 0.00003 0.00002 0.00303
Ba4 0.00001 0.00001 0.00169
Ba5 0.00000 0.00000 0.00054
Ba6 0.00000 0.00000 0.00133

Mo6 moved by -0.00141 -0.00141 -0.01487; energy -250021.768101
Mo1 -0.00048 -0.00036 -0.00721
Mo2 -0.00013 -0.00017 -0.00176
Mo3 0.00001 0.00000 0.00055
Mo4 0.00016 0.00007 -0.00913
Mo5 0.00028 0.00017 0.00136
Mo6 0.01772 0.01761 0.20348
Mo7 0.00018 -0.00372 -0.01659
Mo8 0.00022 0.00027 -0.04599
Mo9 0.00013 0.00014 0.00263
Mo10 -0.00004 -0.00070 -0.05597
Mo11 -0.00045 -0.00058 -0.00781
Mo12 0.00020 0.00047 0.00118
Mo13 -0.00030 -0.00014 -0.00063
Mo14 -0.00020 -0.00016 -0.00188
Mo15 0.00016 0.00042 0.00111
Mo16 -0.00003 0.00008 -0.00503
Mo17 0.00029 -0.00002 0.00390
Mo18 -0.00018 -0.00015 -0.00060
Mo19 -0.00013 0.00010 -0.00126
Mo20 -0.00022 -0.00017 0.00545
Mo21 -0.00885 -0.00889 0.00172
Mo22 -0.00401 0.00003 -0.02463
Mo23 -0.00087 -0.00101 -0.00907
Mo24 0.00003 0.00013 -0.00091
Mo25 -0.00131 -0.00141 -0.00633
Mo26 -0.00371 0.00099 -0.02117
Mo27 -0.00002 -0.00013 -0.00558
Mo28 0.00027 0.00033 -0.00072
Mo29 -0.00031 -0.00031 0.00651
Mo30 0.00012 0.00021 0.00237
Re1 0.00005 0.00025 0.00376
Re2 0.00045 -0.00362 -0.02107
Re3 0.00014 0.00001 -0.00533
Re4 0.00027 0.00015 0.00424
Re5 0.00026 0.00009 -0.00270
Re6 0.00036 0.00007 0.00950
Ba1 0.00000 0.00000 -0.00138
Ba2 0.00000 0.00000 -0.00111
Ba3 -0.00003 -0.00002 0.00292
Ba4 -0.00001 -0.00001 0.00094
Ba5 0.00000 0.00000 0.00054
Ba6 0.00000 0.00000 0.00165

Mo7 moved by 0.00141 0.00141 0.01487; energy -250021.768111
Mo1 -0.00027 -0.00015 -0.00312
Mo2 0.00002 -0.00013 -0.00150
Mo3 -0.00008 -0.00006 0.04227
Mo4 -0.00010 0.00002 -0.00072
Mo5 -0.00003 -0.00002 0.00485
Mo6 -0.00021 0.00372 0.01738
Mo7 -0.01900 -0.01895 -0.20923
Mo8 0.00011 0.00437 0.03115
Mo9 0.00011 0.00010 0.01068
Mo10 -0.00023 -0.00032 -0.00353
Mo11 -0.00017 -0.00034 -0.00543
Mo12 0.00055 0.00058 0.00809
Mo13 -0.00019 -0.00013 0.00055
Mo14 -0.00016 -0.00018 -0.00074
Mo15 0.00023 0.00020 0.00016
Mo16 -0.00017 -0.00024 -0.00296
Mo17 0.00004 0.00003 0.00229
Mo18 -0.00014 0.00002 -0.00198
Mo19 0.00102 0.00101 0.01110
Mo20 0.00004 -0.00012 -0.00050
Mo21 0.00377 -0.00029 0.01855
Mo22 0.00894 0.00894 0.00035
Mo23 0.00434 0.00008 0.03172
Mo24 0.00026 0.00032 -0.00085
Mo25 -0.00032 -0.00030 -0.00146
Mo26 0.00126 0.00132 0.00713
Mo27 -0.00035 -0.00020 -0.00745
Mo28 0.00017 0.00020 0.00100
Mo29 -0.00035 -0.00038 -0.00257
Mo30 0.00012 0.00012 0.00210
Re1 0.00019 0.00017 0.00261
Re2 0.00052 0.00056 0.04993
Re3 -0.00036 -0.00036 -0.00192
Re4 0.00014 0.00011 -0.00320
Re5 0.00018 0.00015 -0.00345
Re6 0.00016 0.00017 0.00502
Ba1 0.00000 0.00000 -0.00141
Ba2 0.00000 0.00000 -0.00108
Ba3 -0.00003 -0.00002 0.00304
Ba4 0.00000 0.00000 0.00097
Ba5 0.00000 0.00000 0.00052
Ba6 0.00000 0.00000 0.00164

Mo7 moved by -0.00141 -0.00141 -0.01487; energy -250021.767970
Mo1 0.00026 0.00013 -0.00009
Mo2 -0.00002 0.00013 0.00314
Mo3 0.00007 0.00005 -0.04229
Mo4 0.00010 -0.00004 0.00102
Mo5 0.00003 0.00003 -0.00742
Mo6 0.00015 -0.00354 -0.01561
Mo7 0.01897 0.01894 0.21216
Mo8 -0.00013 -0.00459 -0.03482
Mo9 -0.00008 -0.00008 -0.00657
Mo10 0.00020 0.00028 0.00156
Mo11 0.00015 0.00034 0.00396
Mo12 -0.00054 -0.00056 -0.00592
Mo13 0.00018 0.00013 0.00208
Mo14 0.00016 0.00018 0.00039
Mo15 -0.00023 -0.00020 -0.00546
Mo16 0.00015 0.00023 0.00078
Mo17 -0.00004 -0.00002 -0.00032
Mo18 0.00014 -0.00001 0.00229
Mo19 -0.00101 -0.00101 -0.01269
Mo20 -0.00004 0.00011 0.00019
Mo21 -0.00359 0.00023 -0.01601
Mo22 -0.00887 -0.00889 0.00065
Mo23 -0.00455 -0.00010 -0.03414
Mo24 -0.00024 -0.00029 0.00098
Mo25 0.00028 0.00026 0.00135
Mo26 -0.00121 -0.00126 -0.00777
Mo27 0.00035 0.00019 0.00184
Mo28 -0.00015 -0.00019 -0.00446
Mo29 0.00034 0.00034 0.00223
Mo30 -0.00013 -0.00013 -0.00070
Re1 -0.00019 -0.00018 -0.00496
Re2 -0.00044 -0.00048 -0.04945
Re3 0.00033 0.00035 0.00408
Re4 -0.00012 -0.00009 0.00671
Re5 -0.00018 -0.00015 -0.00314
Re6 -0.00016 -0.00016 0.00236
Ba1 0.00000 0.00000 -0.00143
Ba2 0.00000 0.00000 -0.00104
Ba3 0.00003 0.00002 0.00292
Ba4 0.00001 0.00000 0.00169
Ba5 0.00000 0.00000 0.00056
Ba6 0.00000 0.00000 0.00135

Mo8 moved by 0.00141 0.00141 0.01487; energy -250021.768020
Mo1 0.00017 -0.00005 0.00457
Mo2 0.00019 0.00020 0.00333
Mo3 0.00024 0.00409 0.02027
Mo4 -0.00009 0.00018 0.04511
Mo5 -0.00037 -0.00025 -0.00190
Mo6 -0.00021 -0.00027 0.04501
Mo7 0.00011 0.00459 0.03540
Mo8 -0.01861 -0.01861 -0.21462
Mo9 -0.00035 -0.00022 -0.00217
Mo10 -0.00006 0.00005 0.00972
Mo11 0.00015 0.00009 0.00233
Mo12 -0.00012 -0.00024 -0.00321
Mo13 0.00012 0.00006 0.00212
Mo14 0.00010 0.00014 0.00081
Mo15 -0.00019 -0.00013 -0.00406
Mo16 0.00041 0.00058 -0.00316
Mo17 -0.00038 -0.00025 0.00050
Mo18 0.00025 -0.00001 0.00283
Mo19 0.00437 -0.00006 0.02468
Mo20 0.00102 0.00133 0.01365
Mo21 0.00098 0.00086 0.00945
Mo22 0.00448 0.00035 0.02582
Mo23 0.00807 0.00808 -0.00469
Mo24 -0.00012 -0.00041 -0.00553
Mo25 0.00021 0.00036 -0.00258
Mo26 -0.00008 -0.00015 -0.00201
Mo27 0.00016 0.00018 -0.00279
Mo28 -0.00020 -0.00009 -0.00646
Mo29 0.00018 0.00017 0.00339
Mo30 -0.00013 -0.00007 -0.00152
Re1 -0.00037 -0.00015 -0.00408
Re2 0.00007 -0.00011 -0.00238
Re3 0.00032 0.00042 0.00976
Re4 -0.00014 -0.00045 -0.00151
Re5 -0.00007 -0.00011 -0.00416
Re6 -0.00014 -0.00012 0.00387
Ba1 0.00001 0.00000 -0.00137
Ba2 0.00000 0.00000 -0.00112
Ba3 -0.00001 0.00000 0.00300
Ba4 0.00003 0.00002 0.00173
Ba5 0.00000 0.00000 0.00056
Ba6 0.00000 0.00000 0.00138

Mo8 moved by -0.00141 -0.00141 -0.01487; energy -250021.768037
Mo1 -0.00016 0.00004 -0.00773
Mo2 -0.00018 -0.00022 -0.00185
Mo3 -0.00024 -0.00425 -0.02143
Mo4 0.00005 -0.00021 -0.04591
Mo5 0.00037 0.00026 -0.00062
Mo6 0.00024 0.00027 -0.04464
Mo7 -0.00012 -0.00437 -0.03059
Mo8 0.01863 0.01856 0.21341
Mo9 0.00035 0.00024 0.00595
Mo10 0.00006 -0.00008 -0.01109
Mo11 -0.00015 -0.00010 -0.00376
Mo12 0.00011 0.00025 0.00513
Mo13 -0.00012 -0.00006 0.00047
Mo14 -0.00011 -0.00015 -0.00119
Mo15 0.00019 0.00014 -0.00128
Mo16 -0.00039 -0.00059 0.00097
Mo17 0.00037 0.00027 0.00135
Mo18 -0.00024 0.00000 -0.00250
Mo19 -0.00454 0.00009 -0.02884
Mo20 -0.00100 -0.00137 -0.01425
Mo21 -0.00095 -0.00087 -0.00910
Mo22 -0.00431 -0.00033 -0.02196
Mo23 -0.00809 -0.00811 0.00512
Mo24 0.00011 0.00042 0.00560
Mo25 -0.00020 -0.00038 0.00278
Mo26 0.00007 0.00017 0.00142
Mo27 -0.00015 -0.00018 -0.00289
Mo28 0.00020 0.00009 0.00305
Mo29 -0.00018 -0.00017 -0.00383
Mo30 0.00013 0.00009 0.00315
Re1 0.00035 0.00016 0.00192
Re2 -0.00009 0.00014 0.00096
Re3 -0.00031 -0.00044 -0.00745
Re4 0.00012 0.00048 0.00507
Re5 0.00008 0.00011 -0.00231
Re6 0.00015 0.00013 0.00345
Ba1 -0.00001 0.00000 -0.00147
Ba2 0.00000 0.00000 -0.00100
Ba3 0.00001 0.00000 0.00292
Ba4 -0.00003 -0.00002 0.00086
Ba5 0.00001 0.00000 0.00051
Ba6 0.00000 0.00000 0.00159

Mo9 moved by 0.00141 0.00141 0.01487; energy -250021.768097
Mo1 -0.00008 -0.00005 -0.00213
Mo2 -0.00001 -0.00005 -0.00087
Mo3 0.00029 0.00034 0.00668
Mo4 -0.00016 -0.00021 -0.00361
Mo5 -0.00004 -0.00003 0.00207
Mo6 -0.00011 -0.00012 -0.00090
Mo7 0.00010 0.00010 0.00934
Mo8 -0.00036 -0.00024 -0.00451
Mo9 -0.01822 -0.01874 -0.19118
Mo10 -0.00097 0.00400 0.01706
Mo11 -0.00042 -0.00064 -0.00121
Mo12 0.00065 0.00122 0.05761
Mo13 -0.00046 -0.00048 -0.00288
Mo14 -0.00044 -0.00052 -0.00368
Mo15 0.00030 0.00038 0.00378
Mo16 -0.00005 -0.00008 -0.00106
Mo17 0.00016 0.00016 0.00028
Mo18 -0.00005 -0.00005 -0.00157
Mo19 0.00031 0.00025 0.00269
Mo20 -0.00016 -0.00013 -0.00403
Mo21 -0.00011 -0.00022 -0.00031
Mo22 0.00012 0.00020 -0.00374
Mo23 -0.00023 -0.00034 -0.00289
Mo24 0.00957 0.00962 0.00478
Mo25 0.00375 -0.00086 0.02360
Mo26 0.00116 0.00121 0.00330
Mo27 -0.00051 -0.00047 -0.00161
Mo28 0.00164 0.00157 0.01082
Mo29 0.00385 -0.00111 0.01586
Mo30 0.00000 0.00001 0.00300
Re1 0.00004 0.00006 0.00029
Re2 0.00058 0.00047 0.04598
Re3 -0.00105 0.00369 0.01041
Re4 0.00004 0.00005 0.00168
Re5 0.00038 0.00046 0.00440
Re6 0.00049 0.00055 -0.00013
Ba1 0.00000 0.00000 -0.00148
Ba2 0.00000 0.00000 -0.00101
Ba3 -0.00001 -0.00002 0.00198
Ba4 0.00001 0.00000 0.00108
Ba5 0.00000 0.00000 0.00054
Ba6 0.00000 0.00000 0.00157

Mo9 moved by -0.00141 -0.00141 -0.01487; energy -250021.768355
Mo1 0.00007 0.00004 -0.00085
Mo2 0.00002 0.00006 0.00265
Mo3 -0.00028 -0.00032 -0.00590
Mo4 0.00015 0.00019 0.00367
Mo5 0.00005 0.00005 -0.00504
Mo6 0.00012 0.00014 0.00065
Mo7 -0.00009 -0.00008 -0.00788
Mo8 0.00034 0.00023 0.00359
Mo9 0.01829 0.01872 0.19535
Mo10 0.00098 -0.00422 -0.02102
Mo11 0.00042 0.00062 -0.00033
Mo12 -0.00061 -0.00116 -0.05365
Mo13 0.00044 0.00047 0.00571
Mo14 0.00043 0.00050 0.00353
Mo15 -0.00029 -0.00037 -0.00919
Mo16 0.00005 0.00007 -0.00087
Mo17 -0.00015 -0.00015 0.00147
Mo18 0.00004 0.00005 0.00201
Mo19 -0.00030 -0.00025 -0.00355
Mo20 0.00014 0.00012 0.00351
Mo21 0.00013 0.00023 0.00082
Mo22 -0.00010 -0.00018 0.00502
Mo23 0.00022 0.00032 0.00329
Mo24 -0.00949 -0.00954 -0.00479
Mo25 -0.00397 0.00089 -0.02599
Mo26 -0.00120 -0.00125 -0.00387
Mo27 0.00050 0.00047 -0.00396
Mo28 -0.00158 -0.00152 -0.01510
Mo29 -0.00370 0.00101 -0.01371
Mo30 -0.00001 -0.00002 -0.00167
Re1 -0.00004 -0.00006 -0.00252
Re2 -0.00064 -0.00052 -0.04911
Re3 0.00096 -0.00349 -0.00580
Re4 -0.00003 -0.00005 0.00207
Re5 -0.00037 -0.00044 -0.01098
Re6 -0.00048 -0.00055 0.00753
Ba1 0.00000 0.00000 -0.00135
Ba2 0.00000 0.00000 -0.00110
Ba3 0.00001 0.00002 0.00392
Ba4 -0.00001 0.00000 0.00154
Ba5 0.00000 0.00000 0.00053
Ba6 0.00000 0.00000 0.00140

Mo10 moved by 0.00141 0.00141 0.01487; energy -250021.768283
Mo1 0.00002 0.00010 0.00251
Mo2 0.00007 0.00014 0.00232
Mo3 -0.00032 -0.00022 -0.00450
Mo4 0.00031 0.00034 0.00617
Mo5 -0.00003 -0.00016 -0.00511
Mo6 0.00005 0.00069 0.05511
Mo7 -0.00023 -0.00030 -0.00155
Mo8 -0.00004 0.00007 0.00985
Mo9 -0.00100 0.00420 0.02217
Mo10 -0.01828 -0.01875 -0.19667
Mo11 0.00016 0.00020 0.00620
Mo12 -0.00059 -0.00031 -0.00245
Mo13 0.00025 0.00025 0.00442
Mo14 0.00026 0.00041 0.00215
Mo15 -0.00043 -0.00053 -0.00383
Mo16 0.00011 0.00011 -0.00157
Mo17 -0.00008 -0.00012 0.00042
Mo18 0.00003 0.00006 0.00113
Mo19 -0.00016 -0.00028 -0.00435
Mo20 0.00014 0.00015 0.00362
Mo21 0.00143 0.00140 0.00811
Mo22 -0.00012 -0.00013 0.00031
Mo23 0.00030 0.00019 -0.00312
Mo24 0.00366 -0.00073 0.01989
Mo25 0.00911 0.00917 -0.00281
Mo26 0.00409 -0.00082 0.02812
Mo27 0.00061 0.00045 -0.00450
Mo28 -0.00052 -0.00053 -0.00127
Mo29 0.00170 0.00140 0.00620
Mo30 -0.00004 -0.00006 -0.00056
Re1 -0.00006 -0.00013 -0.00190
Re2 -0.00064 0.00373 0.00981
Re3 0.00090 0.00072 0.04795
Re4 -0.00015 -0.00009 -0.00236
Re5 -0.00022 -0.00022 -0.00548
Re6 -0.00030 -0.00040 0.00145
Ba1 0.00000 0.00000 -0.00146
Ba2 0.00000 0.00000 -0.00106
Ba3 0.00004 0.00004 0.00308
Ba4 -0.00001 -0.00001 0.00151
Ba5 0.00000 0.00000 0.00053
Ba6 0.00000 0.00001 0.00154

Mo10 moved by -0.00141 -0.00141 -0.01487; energy -250021.768058
Mo1 -0.00002 -0.00010 -0.00544
Mo2 -0.00006 -0.00013 -0.00064
Mo3 0.00030 0.00023 0.00555
Mo4 -0.00030 -0.00035 -0.00637
Mo5 0.00003 0.00018 0.00210
Mo6 -0.00004 -0.00074 -0.05678
Mo7 0.00021 0.00030 0.00354
Mo8 0.00008 -0.00006 -0.01097
Mo9 0.00095 -0.00401 -0.01589
Mo10 0.01828 0.01875 0.19639
Mo11 -0.00015 -0.00021 -0.00736
Mo12 0.00056 0.00030 0.00453
Mo13 -0.00023 -0.00023 -0.00153
Mo14 -0.00025 -0.00042 -0.00225
Mo15 0.00042 0.00054 -0.00149
Mo16 -0.00010 -0.00012 -0.00034
Mo17 0.00007 0.00013 0.00145
Mo18 -0.00002 -0.00006 -0.00066
Mo19 0.00014 0.00028 0.00345
Mo20 -0.00014 -0.00017 -0.00414
Mo21 -0.00144 -0.00144 -0.00759
Mo22 0.00009 0.00014 0.00096
Mo23 -0.00029 -0.00020 0.00360
Mo24 -0.00351 0.00069 -0.01832
Mo25 -0.00911 -0.00916 0.00293
Mo26 -0.00431 0.00090 -0.03133
Mo27 -0.00059 -0.00046 -0.00073
Mo28 0.00049 0.00054 -0.00279
Mo29 -0.00165 -0.00138 -0.00669
Mo30 0.00003 0.00005 0.00193
Re1 0.00005 0.00014 -0.00045
Re2 0.00068 -0.00395 -0.01430
Re3 -0.00081 -0.00066 -0.04432
Re4 0.00015 0.00011 0.00611
Re5 0.00022 0.00022 -0.00133
Re6 0.00028 0.00040 0.00564
Ba1 0.00000 0.00000 -0.00137
Ba2 0.00000 0.00000 -0.00106
Ba3 -0.00004 -0.00004 0.00285
Ba4 0.00001 0.00001 0.00113
Ba5 0.00000 0.00000 0.00055
Ba6 0.00000 0.00000 0.00143

Mo11 moved by 0.00141 0.00141 0.01487; energy -250021.768081
Mo1 0.00009 0.00007 -0.00055
Mo2 0.00011 -0.00002 0.00175
Mo3 -0.00013 0.00002 0.00040
Mo4 0.00009 0.00000 0.00281
Mo5 -0.00009 0.00001 -0.00336
Mo6 0.00047 0.00058 0.00708
Mo7 -0.00016 -0.00033 -0.00386
Mo8 0.00016 0.00010 0.00249
Mo9 -0.00043 -0.00062 0.00159
Mo10 0.00017 0.00021 0.00605
Mo11 -0.01868 -0.01787 -0.19822
Mo12 -0.00081 0.00286 0.02480
Mo13 0.00121 0.00172 0.02248
Mo14 0.00096 0.00013 0.04120
Mo15 -0.00026 0.00394 0.03455
Mo16 0.00006 -0.00013 -0.00046
Mo17 -0.00017 0.00005 0.00151
Mo18 0.00001 0.00004 -0.00004
Mo19 -0.00012 -0.00012 -0.00170
Mo20 0.00012 0.00003 0.00000
Mo21 0.00012 0.00000 0.00226
Mo22 -0.00028 -0.00008 -0.00397
Mo23 0.00016 0.00015 0.00048
Mo24 -0.00037 -0.00083 -0.00235
Mo25 0.00046 0.00065 -0.00152
Mo26 -0.00045 -0.00027 -0.00025
Mo27 0.00907 0.00894 -0.00270
Mo28 0.00426 -0.00059 0.02457
Mo29 0.00136 0.00180 0.00697
Mo30 -0.00002 -0.00001 -0.00005
Re1 -0.00001 -0.00005 -0.00169
Re2 -0.00038 -0.00049 -0.00065
Re3 0.00060 0.00097 0.03512
Re4 -0.00003 0.00005 -0.00032
Re5 -0.00016 -0.00076 -0.00169
Re6 0.00309 -0.00029 0.00192
Ba1 0.00000 0.00000 -0.00142
Ba2 0.00000 0.00001 -0.00114
Ba3 -0.00003 0.00018 0.00443
Ba4 0.00000 -0.00001 0.00158
Ba5 0.00000 0.00000 0.00055
Ba6 0.00001 -0.00002 0.00138

Mo11 moved by -0.00141 -0.00141 -0.01487; energy -250021.768293
Mo1 -0.00008 -0.00006 -0.00280
Mo2 -0.00010 0.00002 -0.00007
Mo3 0.00012 -0.00003 0.00040
Mo4 -0.00008 0.00001 -0.00223
Mo5 0.00009 -0.00002 0.00040
Mo6 -0.00046 -0.00058 -0.00749
Mo7 0.00016 0.00035 0.00552
Mo8 -0.00014 -0.00010 -0.00359
Mo9 0.00041 0.00064 0.00248
Mo10 -0.00014 -0.00020 -0.00752
Mo11 0.01867 0.01786 0.19499
Mo12 0.00088 -0.00307 -0.02477
Mo13 -0.00120 -0.00167 -0.01978
Mo14 -0.00097 -0.00015 -0.04002
Mo15 0.00024 -0.00372 -0.03753
Mo16 -0.00006 0.00013 -0.00161
Mo17 0.00016 -0.00005 0.00039
Mo18 0.00000 -0.00003 0.00033
Mo19 0.00011 0.00011 0.00054
Mo20 -0.00011 -0.00002 -0.00036
Mo21 -0.00013 -0.00001 -0.00186
Mo22 0.00027 0.00007 0.00535
Mo23 -0.00015 -0.00015 0.00012
Mo24 0.00035 0.00084 0.00212
Mo25 -0.00043 -0.00064 0.00198
Mo26 0.00042 0.00027 -0.00025
Mo27 -0.00908 -0.00887 -0.00250
Mo28 -0.00448 0.00059 -0.02987
Mo29 -0.00134 -0.00183 -0.00729
Mo30 0.00002 0.00001 0.00155
Re1 0.00001 0.00004 -0.00042
Re2 0.00039 0.00047 -0.00120
Re3 -0.00065 -0.00102 -0.03446
Re4 0.00002 -0.00005 0.00400
Re5 0.00018 0.00073 -0.00459
Re6 -0.00288 0.00026 0.00795
Ba1 0.00000 0.00000 -0.00142
Ba2 0.00000 -0.00001 -0.00097
Ba3 0.00004 -0.00016 0.00132
Ba4 0.00000 0.00001 0.00102
Ba5 0.00000 0.00000 0.00052
Ba6 -0.00001 0.00002 0.00163

Mo12 moved by 0.00141 0.00141 0.01487; energy -250021.767966
Mo1 0.00006 0.00000 -0.00253
Mo2 -0.00001 0.00002 -0.00007
Mo3 0.00005 0.00003 0.00312
Mo4 -0.00012 -0.00001 -0.00086
Mo5 -0.00003 -0.00001 -0.00002
Mo6 -0.00020 -0.00046 -0.00037
Mo7 0.00055 0.00058 0.00768
Mo8 -0.00011 -0.00025 -0.00461
Mo9 0.00061 0.00116 0.05714
Mo10 -0.00058 -0.00029 -0.00439
Mo11 -0.00087 0.00307 0.02529
Mo12 -0.01753 -0.01766 -0.22494
Mo13 -0.00036 -0.00025 0.00451
Mo14 -0.00026 -0.00041 0.00279
Mo15 0.00063 0.00060 0.03815
Mo16 0.00000 0.00006 -0.00197
Mo17 -0.00005 -0.00005 0.00196
Mo18 0.00001 -0.00001 -0.00075
Mo19 0.00009 0.00012 0.00033
Mo20 -0.00002 -0.00014 -0.00110
Mo21 -0.00045 -0.00021 -0.00075
Mo22 0.00013 0.00013 0.00338
Mo23 -0.00024 -0.00013 -0.00418
Mo24 0.00164 0.00166 0.01493
Mo25 -0.00015 -0.00061 -0.00241
Mo26 0.00029 0.00034 -0.00564
Mo27 0.00286 -0.00091 0.02369
Mo28 0.00963 0.00954 -0.00326
Mo29 0.00394 -0.00112 0.02963
Mo30 0.00004 0.00004 0.00154
Re1 -0.00001 -0.00003 -0.00009
Re2 0.00009 0.00014 0.00373
Re3 -0.00098 0.00367 0.02477
Re4 0.00007 0.00007 0.00209
Re5 0.00045 0.00048 -0.00084
Re6 0.00096 0.00098 0.01135
Ba1 0.00000 0.00000 -0.00146
Ba2 0.00001 0.00000 -0.00111
Ba3 -0.00010 -0.00009 0.00196
Ba4 -0.00001 0.00000 0.00114
Ba5 0.00000 0.00000 0.00051
Ba6 -0.00003 -0.00002 0.00165

Mo12 moved by -0.00141 -0.00141 -0.01487; energy -250021.767943
Mo1 -0.00006 0.00000 -0.00072
Mo2 0.00002 -0.00002 0.00183
Mo3 -0.00005 -0.00003 -0.00231
Mo4 0.00011 0.00002 0.00111
Mo5 0.00003 0.00002 -0.00291
Mo6 0.00020 0.00045 -0.00010
Mo7 -0.00054 -0.00057 -0.00630
Mo8 0.00011 0.00024 0.00374
Mo9 -0.00065 -0.00122 -0.05411
Mo10 0.00057 0.00032 0.00258
Mo11 0.00081 -0.00286 -0.02425
Mo12 0.01754 0.01776 0.22687
Mo13 0.00033 0.00025 -0.00217
Mo14 0.00026 0.00038 -0.00339
Mo15 -0.00064 -0.00061 -0.04186
Mo16 0.00000 -0.00006 -0.00017
Mo17 0.00004 0.00005 -0.00004
Mo18 -0.00001 0.00002 0.00119
Mo19 -0.00008 -0.00012 -0.00141
Mo20 0.00003 0.00013 0.00074
Mo21 0.00043 0.00022 0.00099
Mo22 -0.00012 -0.00013 -0.00166
Mo23 0.00023 0.00013 0.00459
Mo24 -0.00165 -0.00167 -0.01446
Mo25 0.00018 0.00061 0.00236
Mo26 -0.00029 -0.00035 0.00540
Mo27 -0.00264 0.00086 -0.02667
Mo28 -0.00960 -0.00953 -0.00099
Mo29 -0.00418 0.00117 -0.03238
Mo30 -0.00004 -0.00004 -0.00016
Re1 0.00001 0.00002 -0.00215
Re2 -0.00008 -0.00013 -0.00560
Re3 0.00103 -0.00396 -0.02512
Re4 -0.00006 -0.00006 0.00173
Re5 -0.00043 -0.00046 -0.00508
Re6 -0.00091 -0.00094 -0.00398
Ba1 0.00000 0.00000 -0.00138
Ba2 -0.00001 0.00000 -0.00101
Ba3 0.00010 0.00009 0.00390
Ba4 0.00001 0.00000 0.00149
Ba5 0.00000 0.00000 0.00056
Ba6 0.00003 0.00002 0.00133

Mo13 moved by 0.00141 0.00141 0.01487; energy -250021.768367
Mo1 0.00009 0.00001 -0.00212
Mo2 0.00009 -0.00007 0.00148
Mo3 -0.00005 -0.00002 -0.00057
Mo4 0.00006 -0.00002 0.00118
Mo5 -0.00012 -0.00005 -0.00184
Mo6 0.00031 0.00014 0.00174
Mo7 -0.00018 -0.00013 0.00007
Mo8 0.00013 0.00006 0.00038
Mo9 -0.00046 -0.00048 -0.00246
Mo10 0.00024 0.00024 0.00223
Mo11 0.00121 0.00169 0.02044
Mo12 -0.00035 -0.00024 0.00432
Mo13 -0.01324 -0.01657 -0.21222
Mo14 0.00608 0.00600 -0.01393
Mo15 0.00292 -0.00179 0.03052
Mo16 0.00011 0.00000 -0.00059
Mo17 -0.00013 -0.00001 0.00081
Mo18 0.00001 0.00001 -0.00034
Mo19 -0.00006 -0.00005 -0.00170
Mo20 0.00008 0.00005 0.00128
Mo21 0.00013 0.00020 0.00199
Mo22 -0.00021 -0.00011 -0.00040
Mo23 0.00014 0.00011 0.00147
Mo24 -0.00051 -0.00039 -0.00245
Mo25 0.00040 0.00027 0.00262
Mo26 -0.00015 -0.00013 -0.00193
Mo27 0.00012 0.00091 0.03543
Mo28 -0.00014 -0.00029 -0.00377
Mo29 0.00044 0.00024 0.00441
Mo30 -0.00003 0.00002 0.00051
Re1 -0.00007 0.00004 -0.00085
Re2 -0.00030 -0.00016 -0.00377
Re3 0.00032 0.00024 -0.00204
Re4 -0.00005 0.00001 0.00052
Re5 0.00258 0.00357 0.06307
Re6 0.00080 0.00563 0.05604
Ba1 -0.00001 0.00001 -0.00147
Ba2 0.00001 0.00000 -0.00102
Ba3 0.00011 0.00111 0.01875
Ba4 0.00001 0.00001 0.00137
Ba5 -0.00001 0.00000 0.00045
Ba6 -0.00033 -0.00006 0.00238

Mo13 moved by -0.00141 -0.00141 -0.01487; energy -250021.767718
Mo1 -0.00008 -0.00001 -0.00102
Mo2 -0.00008 0.00007 0.00026
Mo3 0.00004 0.00001 0.00130
Mo4 -0.00006 0.00002 -0.00086
Mo5 0.00011 0.00005 -0.00114
Mo6 -0.00030 -0.00015 -0.00216
Mo7 0.00019 0.00013 0.00159
Mo8 -0.00012 -0.00006 -0.00126
Mo9 0.00044 0.00046 0.00611
Mo10 -0.00024 -0.00024 -0.00370
Mo11 -0.00120 -0.00169 -0.02187
Mo12 0.00035 0.00025 -0.00237
Mo13 0.01315 0.01706 0.21825
Mo14 -0.00608 -0.00592 0.01396
Mo15 -0.00310 0.00175 -0.03710
Mo16 -0.00011 0.00001 -0.00145
Mo17 0.00012 0.00001 0.00111
Mo18 -0.00001 -0.00001 0.00069
Mo19 0.00006 0.00005 0.00053
Mo20 -0.00007 -0.00005 -0.00163
Mo21 -0.00014 -0.00020 -0.00189
Mo22 0.00021 0.00011 0.00194
Mo23 -0.00014 -0.00011 -0.00096
Mo24 0.00051 0.00039 0.00251
Mo25 -0.00039 -0.00028 -0.00229
Mo26 0.00014 0.00013 0.00166
Mo27 -0.00017 -0.00092 -0.04259
Mo28 0.00013 0.00028 -0.00012
Mo29 -0.00043 -0.00024 -0.00452
Mo30 0.00002 -0.00002 0.00091
Re1 0.00007 -0.00004 -0.00135
Re2 0.00030 0.00017 0.00194
Re3 -0.00031 -0.00025 0.00438
Re4 0.00005 -0.00001 0.00318
Re5 -0.00217 -0.00375 -0.06782
Re6 -0.00086 -0.00606 -0.05127
Ba1 0.00001 -0.00001 -0.00138
Ba2 -0.00001 0.00000 -0.00107
Ba3 -0.00014 -0.00102 -0.01289
Ba4 -0.00001 -0.00001 0.00124
Ba5 0.00001 0.00000 0.00063
Ba6 0.00033 0.00007 0.00053

Mo14 moved by 0.00141 0.00141 0.01487; energy -250021.768251
Mo1 0.00001 0.00012 -0.00097
Mo2 0.00002 0.00002 0.00052
Mo3 -0.00003 -0.00006 -0.00039
Mo4 0.00004 0.00007 0.00134
Mo5 -0.00004 -0.00011 -0.00218
Mo6 0.00020 0.00016 0.00145
Mo7 -0.00016 -0.00018 0.00026
Mo8 0.00011 0.00015 0.00057
Mo9 -0.00044 -0.00052 -0.00176
Mo10 0.00026 0.00042 0.00143
Mo11 0.00096 0.00012 0.03908
Mo12 -0.00026 -0.00040 0.00406
Mo13 0.00612 0.00596 -0.01244
Mo14 -0.01687 -0.01345 -0.21772
Mo15 -0.00169 0.00310 0.03068
Mo16 0.00001 0.00009 -0.00122
Mo17 -0.00003 -0.00013 0.00078
Mo18 -0.00007 0.00010 0.00073
Mo19 -0.00004 -0.00008 -0.00172
Mo20 -0.00001 0.00007 0.00075
Mo21 0.00016 0.00030 0.00161
Mo22 -0.00011 -0.00023 -0.00018
Mo23 0.00008 0.00013 0.00121
Mo24 -0.00040 -0.00048 -0.00168
Mo25 0.00026 0.00029 0.00367
Mo26 -0.00016 -0.00016 -0.00202
Mo27 0.00159 0.00112 0.01655
Mo28 -0.00039 -0.00011 -0.00386
Mo29 0.00027 0.00030 -0.00344
Mo30 0.00001 -0.00003 0.00053
Re1 0.00004 -0.00007 -0.00096
Re2 -0.00017 -0.00035 -0.00389
Re3 0.00031 0.00048 0.00555
Re4 0.00000 -0.00006 0.00062
Re5 0.00361 0.00272 0.06338
Re6 0.00577 0.00092 0.05903
Ba1 0.00000 -0.00001 -0.00147
Ba2 0.00000 0.00001 -0.00104
Ba3 0.00109 0.00011 0.01890
Ba4 0.00001 0.00001 0.00137
Ba5 0.00000 0.00000 0.00044
Ba6 -0.00006 -0.00033 0.00242

Mo14 moved by -0.00141 -0.00141 -0.01487; energy -250021.767766
Mo1 -0.00001 -0.00012 -0.00211
Mo2 -0.00002 -0.00002 0.00116
Mo3 0.00002 0.00005 0.00113
Mo4 -0.00004 -0.00006 -0.00107
Mo5 0.00004 0.00011 -0.00080
Mo6 -0.00020 -0.00016 -0.00203
Mo7 0.00016 0.00018 0.00139
Mo8 -0.00011 -0.00014 -0.00143
Mo9 0.00043 0.00050 0.00544
Mo10 -0.00025 -0.00041 -0.00298
Mo11 -0.00097 -0.00016 -0.04213
Mo12 0.00026 0.00040 -0.00213
Mo13 -0.00603 -0.00596 0.01544
Mo14 0.01734 0.01337 0.22090
Mo15 0.00164 -0.00329 -0.03723
Mo16 -0.00001 -0.00008 -0.00090
Mo17 0.00002 0.00013 0.00116
Mo18 0.00007 -0.00009 -0.00035
Mo19 0.00005 0.00007 0.00058
Mo20 0.00001 -0.00007 -0.00110
Mo21 -0.00016 -0.00029 -0.00135
Mo22 0.00011 0.00023 0.00171
Mo23 -0.00007 -0.00012 -0.00070
Mo24 0.00040 0.00048 0.00178
Mo25 -0.00026 -0.00029 -0.00330
Mo26 0.00016 0.00016 0.00176
Mo27 -0.00159 -0.00112 -0.02215
Mo28 0.00039 0.00009 0.00000
Mo29 -0.00028 -0.00029 0.00318
Mo30 -0.00001 0.00003 0.00091
Re1 -0.00004 0.00007 -0.00125
Re2 0.00017 0.00035 0.00208
Re3 -0.00031 -0.00048 -0.00320
Re4 0.00000 0.00006 0.00307
Re5 -0.00379 -0.00232 -0.06815
Re6 -0.00618 -0.00098 -0.05427
Ba1 -0.00001 0.00001 -0.00138
Ba2 0.00000 -0.00001 -0.00104
Ba3 -0.00100 -0.00014 -0.01304
Ba4 -0.00001 0.00000 0.00124
Ba5 0.00000 0.00001 0.00064
Ba6 0.00007 0.00032 0.00049

Mo15 moved by 0.00141 0.00141 0.01487; energy -250021.767690
Mo1 0.00000 -0.00016 -0.00068
Mo2 -0.00012 -0.00003 0.00035
Mo3 0.00006 0.00005 0.00176
Mo4 -0.00009 0.00000 -0.00152
Mo5 0.00011 0.00012 -0.00120
Mo6 -0.00017 -0.00042 -0.00415
Mo7 0.00023 0.00020 0.00365
Mo8 -0.00019 -0.00014 -0.00175
Mo9 0.00029 0.00038 0.00859
Mo10 -0.00042 -0.00053 -0.00193
Mo11 -0.00027 0.00372 0.03403
Mo12 0.00063 0.00058 0.04036
Mo13 0.00308 -0.00178 0.03610
Mo14 -0.00168 0.00325 0.03473
Mo15 -0.01476 -0.01476 -0.24173
Mo16 -0.00016 0.00001 -0.00060
Mo17 0.00006 0.00005 -0.00040
Mo18 -0.00002 -0.00010 -0.00021
Mo19 0.00018 0.00018 -0.00003
Mo20 -0.00003 -0.00011 -0.00161
Mo21 -0.00043 -0.00013 -0.00358
Mo22 0.00017 0.00016 0.00286
Mo23 -0.00014 -0.00017 -0.00121
Mo24 0.00068 0.00061 -0.00077
Mo25 -0.00054 -0.00044 -0.00183
Mo26 0.00021 0.00018 0.00209
Mo27 0.00372 -0.00010 0.03199
Mo28 0.00129 0.00111 0.00836
Mo29 -0.00041 -0.00058 0.00002
Mo30 0.00006 0.00005 0.00156
Re1 0.00012 0.00011 -0.00025
Re2 0.00067 0.00066 0.00230
Re3 -0.00063 -0.00038 0.00217
Re4 -0.00002 -0.00002 0.00340
Re5 0.00155 0.00156 0.03406
Re6 0.00719 0.00716 0.01217
Ba1 0.00001 0.00001 -0.00140
Ba2 -0.00001 -0.00001 -0.00179
Ba3 -0.00028 -0.00031 0.00277
Ba4 -0.00001 -0.00001 0.00100
Ba5 0.00000 0.00000 0.00064
Ba6 0.00004 0.00003 0.00169

Mo15 moved by -0.00141 -0.00141 -0.01487; energy -250021.768028
Mo1 -0.00001 0.00016 -0.00242
Mo2 0.00012 0.00002 0.00137
Mo3 -0.00006 -0.00005 -0.00094
Mo4 0.00009 0.00000 0.00183
Mo5 -0.00011 -0.00012 -0.00189
Mo6 0.00017 0.00042 0.00352
Mo7 -0.00022 -0.00020 -0.00197
Mo8 0.00019 0.00014 0.00102
Mo9 -0.00029 -0.00037 -0.00439
Mo10 0.00044 0.00053 0.00041
Mo11 0.00024 -0.00394 -0.03801
Mo12 -0.00065 -0.00062 -0.03966
Mo13 -0.00294 0.00176 -0.03156
Mo14 0.00166 -0.00313 -0.03321
Mo15 0.01482 0.01481 0.23576
Mo16 0.00016 -0.00001 -0.00148
Mo17 -0.00006 -0.00004 0.00232
Mo18 0.00001 0.00010 0.00060
Mo19 -0.00018 -0.00018 -0.00120
Mo20 0.00003 0.00012 0.00129
Mo21 0.00042 0.00012 0.00360
Mo22 -0.00016 -0.00015 -0.00125
Mo23 0.00014 0.00018 0.00180
Mo24 -0.00068 -0.00061 0.00136
Mo25 0.00052 0.00046 0.00196
Mo26 -0.00022 -0.00018 -0.00240
Mo27 -0.00395 0.00008 -0.03987
Mo28 -0.00133 -0.00114 -0.01223
Mo29 0.00042 0.00057 -0.00048
Mo30 -0.00006 -0.00006 -0.00013
Re1 -0.00011 -0.00011 -0.00192
Re2 -0.00067 -0.00066 -0.00419
Re3 0.00061 0.00038 -0.00002
Re4 0.00002 0.00002 0.00021
Re5 -0.00149 -0.00149 -0.03798
Re6 -0.00710 -0.00708 -0.00481
Ba1 -0.00001 0.00000 -0.00146
Ba2 0.00001 0.00001 -0.00035
Ba3 0.00027 0.00031 0.00336
Ba4 0.00001 0.00001 0.00159
Ba5 0.00000 0.00000 0.00043
Ba6 -0.00003 -0.00003 0.00137

Mo16 moved by 0.00141 0.00141 0.01487; energy -250021.768122
Mo1 0.00865 0.00864 -0.00018
Mo2 0.00097 0.00181 0.01717
Mo3 -0.00006 -0.00072 0.00199
Mo4 0.00155 0.00202 0.00770
Mo5 0.00502 -0.00111 0.03346
Mo6 0.00002 -0.00008 0.00372
Mo7 -0.00015 -0.00022 -0.00092
Mo8 0.00038 0.00057 -0.00266
Mo9 -0.00005 -0.00007 0.00181
Mo10 0.00010 0.00011 -0.00143
Mo11 0.00006 -0.00013 -0.00011
Mo12 0.00001 0.00006 0.00014
Mo13 0.00011 0.00000 0.00179
Mo14 0.00000 0.00008 -0.00027
Mo15 -0.00016 0.00001 -0.00223
Mo16 -0.01797 -0.01709 -0.20177
Mo17 -0.00018 0.00345 0.02730
Mo18 0.00085 -0.00014 0.04016
Mo19 -0.00034 -0.00056 -0.00116
Mo20 0.00017 0.00113 0.04282
Mo21 0.00036 0.00046 0.00657
Mo22 -0.00032 -0.00026 -0.00228
Mo23 -0.00005 0.00012 0.00664
Mo24 -0.00011 0.00006 -0.00011
Mo25 0.00013 0.00004 0.00381
Mo26 -0.00008 -0.00029 -0.00521
Mo27 0.00007 0.00008 -0.00080
Mo28 -0.00009 0.00001 -0.00372
Mo29 0.00004 -0.00001 0.00048
Mo30 -0.00011 -0.00060 0.00307
Re1 0.00281 -0.00045 -0.00075
Re2 -0.00027 0.00000 -0.00404
Re3 0.00008 -0.00002 0.00017
Re4 -0.00143 0.00311 0.02383
Re5 -0.00002 -0.00003 -0.00343
Re6 -0.00002 -0.00006 0.00265
Ba1 0.00000 0.00001 -0.00164
Ba2 0.00000 0.00000 -0.00104
Ba3 0.00000 -0.00001 0.00315
Ba4 0.00002 0.00007 0.00330
Ba5 0.00000 0.00000 0.00052
Ba6 0.00000 0.00000 0.00151

Mo16 moved by -0.00141 -0.00141 -0.01487; energy -250021.768107
Mo1 -0.00864 -0.00869 -0.00331
Mo2 -0.00097 -0.00185 -0.01578
Mo3 0.00010 0.00073 -0.00001
Mo4 -0.00158 -0.00199 -0.00839
Mo5 -0.00477 0.00108 -0.03458
Mo6 -0.00002 0.00009 -0.00445
Mo7 0.00017 0.00025 0.00280
Mo8 -0.00042 -0.00059 0.00146
Mo9 0.00005 0.00008 0.00200
Mo10 -0.00011 -0.00011 -0.00020
Mo11 -0.00006 0.00013 -0.00126
Mo12 0.00000 -0.00006 0.00193
Mo13 -0.00011 0.00000 0.00093
Mo14 -0.00001 -0.00009 0.00005
Mo15 0.00016 -0.00001 -0.00311
Mo16 0.01805 0.01710 0.20188
Mo17 0.00018 -0.00370 -0.02738
Mo18 -0.00082 0.00017 -0.04160
Mo19 0.00038 0.00054 0.00028
Mo20 -0.00015 -0.00110 -0.04236
Mo21 -0.00038 -0.00046 -0.00629
Mo22 0.00034 0.00028 0.00381
Mo23 0.00001 -0.00015 -0.00659
Mo24 0.00011 -0.00006 0.00027
Mo25 -0.00014 -0.00004 -0.00333
Mo26 0.00008 0.00028 0.00498
Mo27 -0.00007 -0.00008 -0.00462
Mo28 0.00009 -0.00001 0.00031
Mo29 -0.00004 0.00001 -0.00119
Mo30 0.00009 0.00062 -0.00159
Re1 -0.00309 0.00044 -0.00393
Re2 0.00028 0.00000 0.00243
Re3 -0.00008 0.00002 0.00176
Re4 0.00135 -0.00281 -0.01810
Re5 0.00002 0.00003 -0.00318
Re6 0.00002 0.00006 0.00442
Ba1 -0.00001 -0.00001 -0.00124
Ba2 0.00000 0.00000 -0.00107
Ba3 0.00000 0.00001 0.00282
Ba4 -0.00002 -0.00008 -0.00058
Ba5 0.00000 0.00000 0.00054
Ba6 0.00000 0.00000 0.00147

Mo17 moved by 0.00141 0.00141 0.01487; energy -250021.768106
Mo1 0.00369 -0.00017 0.02622
Mo2 0.00421 -0.00120 0.03327
Mo3 0.00053 0.00051 -0.00011
Mo4 -0.00050 -0.00061 0.00032
Mo5 0.00142 0.00140 0.00701
Mo6 -0.00029 0.00004 -0.00311
Mo7 0.00004 0.00002 0.00223
Mo8 -0.00037 -0.00027 -0.00078
Mo9 0.00015 0.00015 0.00141
Mo10 -0.00008 -0.00012 -0.00137
Mo11 -0.00017 0.00005 -0.00013
Mo12 -0.00004 -0.00005 0.00206
Mo13 -0.00012 -0.00001 0.00120
Mo14 -0.00002 -0.00013 -0.00035
Mo15 0.00005 0.00004 -0.00402
Mo16 -0.00015 0.00369 0.02728
Mo17 -0.01643 -0.01643 -0.22397
Mo18 -0.00122 0.00417 0.03207
Mo19 0.00024 0.00022 0.00538
Mo20 -0.00061 -0.00046 0.00026
Mo21 0.00003 -0.00031 -0.00311
Mo22 0.00042 0.00044 0.00289
Mo23 -0.00028 -0.00036 -0.00019
Mo24 0.00004 0.00002 0.00154
Mo25 -0.00013 -0.00009 -0.00043
Mo26 0.00014 0.00016 0.00227
Mo27 0.00003 -0.00015 -0.00249
Mo28 0.00011 0.00009 -0.00116
Mo29 -0.00010 0.00002 -0.00109
Mo30 0.00084 0.00084 0.03841
Re1 0.00749 0.00753 0.00848
Re2 0.00004 0.00004 0.00015
Re3 0.00001 -0.00009 -0.00003
Re4 0.00107 0.00107 0.04246
Re5 0.00006 0.00007 -0.00321
Re6 0.00012 0.00011 0.00458
Ba1 0.00000 0.00000 -0.00074
Ba2 0.00000 0.00000 -0.00101
Ba3 0.00000 0.00000 0.00288
Ba4 -0.00021 -0.00021 0.00347
Ba5 0.00000 0.00000 -0.00001
Ba6 0.00001 0.00000 0.00147

Mo17 moved by -0.00141 -0.00141 -0.01487; energy -250021.767794
Mo1 -0.00346 0.00021 -0.02734
Mo2 -0.00435 0.00120 -0.03482
Mo3 -0.00051 -0.00049 0.00047
Mo4 0.00048 0.00061 -0.00005
Mo5 -0.00141 -0.00139 -0.00969
Mo6 0.00029 -0.00003 0.00268
Mo7 -0.00004 -0.00002 -0.00040
Mo8 0.00038 0.00025 0.00008
Mo9 -0.00015 -0.00016 0.00258
Mo10 0.00007 0.00013 -0.00033
Mo11 0.00017 -0.00004 -0.00125
Mo12 0.00004 0.00005 0.00005
Mo13 0.00013 0.00002 0.00150
Mo14 0.00003 0.00013 0.00004
Mo15 -0.00007 -0.00005 -0.00130
Mo16 0.00020 -0.00346 -0.02737
Mo17 0.01633 0.01635 0.22790
Mo18 0.00122 -0.00432 -0.03497
Mo19 -0.00024 -0.00023 -0.00701
Mo20 0.00062 0.00044 -0.00064
Mo21 -0.00002 0.00031 0.00336
Mo22 -0.00042 -0.00044 -0.00129
Mo23 0.00026 0.00037 0.00086
Mo24 -0.00004 -0.00002 -0.00146
Mo25 0.00014 0.00009 0.00053
Mo26 -0.00014 -0.00016 -0.00245
Mo27 -0.00002 0.00015 -0.00308
Mo28 -0.00011 -0.00009 -0.00223
Mo29 0.00010 -0.00002 0.00060
Mo30 -0.00085 -0.00085 -0.03811
Re1 -0.00756 -0.00760 -0.01013
Re2 -0.00005 -0.00005 -0.00190
Re3 0.00000 0.00009 0.00202
Re4 -0.00101 -0.00100 -0.03772
Re5 -0.00006 -0.00006 -0.00340
Re6 -0.00013 -0.00011 0.00257
Ba1 -0.00001 -0.00001 -0.00209
Ba2 0.00000 0.00000 -0.00112
Ba3 0.00000 0.00000 0.00309
Ba4 0.00021 0.00021 -0.00079
Ba5 0.00000 0.00000 0.00109
Ba6 -0.00001 0.00000 0.00151

Mo18 moved by 0.00141 0.00141 0.01487; energy -250021.767864
Mo1 0.00184 0.00097 0.01501
Mo2 0.00519 0.00529 -0.01646
Mo3 -0.00032 -0.00027 -0.00153
Mo4 0.00036 0.00031 -0.00346
Mo5 -0.00030 -0.00006 -0.00313
Mo6 0.00018 0.00014 0.00039
Mo7 -0.00014 0.00002 -0.00122
Mo8 0.00024 -0.00001 0.00216
Mo9 -0.00005 -0.00005 0.00015
Mo10 0.00002 0.00005 0.00012
Mo11 0.00000 0.00003 -0.00089
Mo12 0.00002 -0.00001 0.00004
Mo13 0.00001 0.00001 0.00085
Mo14 -0.00007 0.00009 0.00035
Mo15 -0.00002 -0.00009 -0.00306
Mo16 0.00084 -0.00015 0.04058
Mo17 -0.00120 0.00438 0.03545
Mo18 -0.01813 -0.01342 -0.23041
Mo19 -0.00051 -0.00019 -0.00236
Mo20 0.00027 0.00016 0.00383
Mo21 0.00016 0.00015 0.00252
Mo22 -0.00014 -0.00023 -0.00133
Mo23 0.00021 0.00019 0.00265
Mo24 -0.00004 0.00001 -0.00079
Mo25 0.00014 0.00008 0.00179
Mo26 -0.00014 -0.00007 -0.00069
Mo27 -0.00001 0.00008 -0.00218
Mo28 -0.00003 -0.00006 -0.00242
Mo29 0.00000 0.00001 0.00125
Mo30 0.00507 0.00188 0.07181
Re1 0.00626 0.00156 0.06300
Re2 -0.00009 -0.00017 -0.00234
Re3 0.00002 0.00005 0.00166
Re4 -0.00037 -0.00027 0.00539
Re5 0.00004 -0.00002 -0.00341
Re6 0.00002 -0.00005 0.00391
Ba1 -0.00001 -0.00012 0.00023
Ba2 0.00000 0.00000 -0.00115
Ba3 0.00001 0.00000 0.00311
Ba4 0.00066 -0.00021 0.01869
Ba5 0.00000 0.00002 0.00039
Ba6 0.00000 -0.00001 0.00153

Mo18 moved by -0.00141 -0.00141 -0.01487; energy -250021.767981
Mo1 -0.00184 -0.00097 -0.01827
Mo2 -0.00526 -0.00519 0.01754
Mo3 0.00031 0.00028 0.00272
Mo4 -0.00036 -0.00031 0.00339
Mo5 0.00031 0.00007 0.00064
Mo6 -0.00018 -0.00015 -0.00107
Mo7 0.00014 -0.00001 0.00305
Mo8 -0.00025 0.00000 -0.00316
Mo9 0.00004 0.00005 0.00373
Mo10 -0.00003 -0.00006 -0.00167
Mo11 -0.00001 -0.00004 -0.00052
Mo12 -0.00001 0.00002 0.00198
Mo13 -0.00001 -0.00001 0.00189
Mo14 0.00007 -0.00010 -0.00073
Mo15 0.00002 0.00010 -0.00225
Mo16 -0.00082 0.00017 -0.04116
Mo17 0.00124 -0.00412 -0.03160
Mo18 0.01764 0.01312 0.22688
Mo19 0.00053 0.00022 0.00149
Mo20 -0.00026 -0.00019 -0.00464
Mo21 -0.00018 -0.00015 -0.00243
Mo22 0.00015 0.00024 0.00289
Mo23 -0.00020 -0.00021 -0.00229
Mo24 0.00004 0.00000 0.00097
Mo25 -0.00014 -0.00009 -0.00157
Mo26 0.00014 0.00007 0.00052
Mo27 0.00001 -0.00008 -0.00341
Mo28 0.00004 0.00006 -0.00101
Mo29 -0.00001 -0.00001 -0.00176
Mo30 -0.00496 -0.00203 -0.07208
Re1 -0.00581 -0.00154 -0.06225
Re2 0.00009 0.00018 0.00070
Re3 -0.00002 -0.00006 0.00034
Re4 0.00036 0.00030 -0.00178
Re5 -0.00003 0.00003 -0.00312
Re6 -0.00001 0.00006 0.00331
Ba1 0.00001 0.00012 -0.00300
Ba2 0.00000 0.00000 -0.00098
Ba3 -0.00001 0.00000 0.00282
Ba4 -0.00071 0.00024 -0.01623
Ba5 0.00000 -0.00002 0.00065
Ba6 0.00000 0.00001 0.00145

Mo19 moved by 0.00141 0.00141 0.01487; energy -250021.768048
Mo1 -0.00055 -0.00035 -0.00189
Mo2 -0.00019 -0.00053 -0.00111
Mo3 0.00897 0.00895 0.00651
Mo4 0.00382 -0.00042 0.00875
Mo5 0.00125 0.00126 0.01248
Mo6 0.00013 -0.00011 0.00032
Mo7 0.00103 0.00102 0.01293
Mo8 0.00454 -0.00008 0.02778
Mo9 0.00031 0.00026 0.00489
Mo10 -0.00015 -0.00028 -0.00463
Mo11 -0.00011 -0.00011 -0.00185
Mo12 0.00008 0.00012 0.00182
Mo13 -0.00006 -0.00005 0.00019
Mo14 -0.00004 -0.00008 -0.00134
Mo15 0.00018 0.00019 -0.00206
Mo16 -0.00035 -0.00054 -0.00147
Mo17 0.00022 0.00022 0.00719
Mo18 -0.00052 -0.00020 -0.00178
Mo19 -0.01893 -0.01891 -0.20516
Mo20 -0.00041 0.00382 0.00876
Mo21 -0.00007 0.00011 0.00045
Mo22 -0.00015 -0.00013 0.04591
Mo23 -0.00009 0.00453 0.02814
Mo24 0.00026 0.00028 0.00857
Mo25 -0.00030 -0.00017 -0.00419
Mo26 -0.00001 -0.00002 0.00896
Mo27 -0.00010 -0.00011 -0.00406
Mo28 0.00003 0.00000 0.00276
Mo29 -0.00020 -0.00015 -0.00526
Mo30 0.00031 0.00032 0.00445
Re1 0.00040 0.00043 -0.00355
Re2 0.00002 0.00008 -0.00675
Re3 -0.00017 -0.00019 -0.00406
Re4 0.00074 0.00072 0.05222
Re5 0.00004 0.00005 -0.00205
Re6 0.00007 0.00008 0.00490
Ba1 0.00000 0.00000 -0.00138
Ba2 0.00000 0.00000 -0.00099
Ba3 0.00000 0.00000 0.00302
Ba4 0.00002 0.00001 0.00048
Ba5 0.00000 0.00000 0.00059
Ba6 0.00000 0.00000 0.00152

Mo19 moved by -0.00141 -0.00141 -0.01487; energy -250021.768148
Mo1 0.00058 0.00037 -0.00066
Mo2 0.00021 0.00053 0.00270
Mo3 -0.00901 -0.00899 -0.00477
Mo4 -0.00401 0.00047 -0.01139
Mo5 -0.00129 -0.00130 -0.01501
Mo6 -0.00012 0.00009 -0.00109
Mo7 -0.00100 -0.00100 -0.01085
Mo8 -0.00436 0.00007 -0.02572
Mo9 -0.00030 -0.00025 -0.00134
Mo10 0.00015 0.00028 0.00316
Mo11 0.00011 0.00011 0.00039
Mo12 -0.00009 -0.00012 0.00008
Mo13 0.00006 0.00005 0.00242
Mo14 0.00004 0.00007 0.00097
Mo15 -0.00018 -0.00018 -0.00323
Mo16 0.00038 0.00057 -0.00006
Mo17 -0.00025 -0.00023 -0.00518
Mo18 0.00053 0.00022 0.00206
Mo19 0.01900 0.01897 0.20278
Mo20 0.00045 -0.00400 -0.01185
Mo21 0.00005 -0.00011 -0.00049
Mo22 0.00016 0.00015 -0.04373
Mo23 0.00008 -0.00434 -0.02470
Mo24 -0.00027 -0.00028 -0.00814
Mo25 0.00031 0.00017 0.00453
Mo26 0.00001 0.00003 -0.00919
Mo27 0.00010 0.00011 -0.00152
Mo28 -0.00003 0.00000 -0.00634
Mo29 0.00020 0.00016 0.00489
Mo30 -0.00032 -0.00033 -0.00314
Re1 -0.00041 -0.00044 0.00098
Re2 -0.00004 -0.00010 0.00519
Re3 0.00018 0.00019 0.00620
Re4 -0.00083 -0.00081 -0.05040
Re5 -0.00004 -0.00005 -0.00441
Re6 -0.00007 -0.00008 0.00245
Ba1 0.00000 0.00000 -0.00145
Ba2 0.00000 0.00000 -0.00112
Ba3 0.00000 0.00000 0.00289
Ba4 -0.00001 -0.00001 0.00215
Ba5 0.00000 0.00000 0.00048
Ba6 0.00000 0.00000 0.00145

Mo20 moved by 0.00141 0.00141 0.01487; energy -250021.768198
Mo1 0.00196 0.00152 0.00703
Mo2 0.00031 0.00035 -0.00273
Mo3 0.00455 -0.00038 0.02691
Mo4 0.00872 0.00875 0.00434
Mo5 0.00384 -0.00090 0.01365
Mo6 0.00023 0.00017 -0.00591
Mo7 0.00004 -0.00011 0.00056
Mo8 0.00101 0.00136 0.01354
Mo9 -0.00015 -0.00013 -0.00184
Mo10 0.00014 0.00016 0.00305
Mo11 0.00011 0.00002 -0.00050
Mo12 -0.00002 -0.00013 -0.00001
Mo13 0.00007 0.00005 0.00276
Mo14 -0.00001 0.00007 0.00075
Mo15 -0.00003 -0.00011 -0.00406
Mo16 0.00015 0.00109 0.04111
Mo17 -0.00061 -0.00044 0.00140
Mo18 0.00026 0.00017 0.00449
Mo19 -0.00042 0.00401 0.01102
Mo20 -0.01832 -0.01814 -0.19843
Mo21 -0.00006 -0.00013 0.00845
Mo22 -0.00011 -0.00003 0.00190
Mo23 0.00017 -0.00005 0.04606
Mo24 -0.00004 -0.00023 -0.00564
Mo25 0.00033 0.00031 0.00665
Mo26 -0.00043 -0.00011 -0.00413
Mo27 0.00001 0.00010 -0.00097
Mo28 -0.00004 -0.00002 -0.00243
Mo29 0.00008 0.00009 0.00372
Mo30 -0.00019 -0.00034 0.00024
Re1 -0.00049 -0.00050 0.00713
Re2 -0.00017 -0.00032 -0.00275
Re3 0.00001 0.00018 0.00161
Re4 -0.00080 0.00367 0.02174
Re5 -0.00005 -0.00005 -0.00429
Re6 -0.00007 -0.00001 0.00212
Ba1 0.00002 0.00000 -0.00148
Ba2 0.00000 0.00000 -0.00105
Ba3 -0.00001 0.00000 0.00308
Ba4 0.00001 0.00007 0.00102
Ba5 0.00000 0.00000 0.00040
Ba6 0.00000 0.00000 0.00149

Mo20 moved by -0.00141 -0.00141 -0.01487; energy -250021.768157
Mo1 -0.00201 -0.00156 -0.00988
Mo2 -0.00030 -0.00034 0.00413
Mo3 -0.00435 0.00036 -0.02154
Mo4 -0.00873 -0.00878 -0.00503
Mo5 -0.00403 0.00095 -0.01784
Mo6 -0.00022 -0.00016 0.00558
Mo7 -0.00004 0.00011 0.00124
Mo8 -0.00101 -0.00134 -0.01434
Mo9 0.00015 0.00012 0.00568
Mo10 -0.00014 -0.00016 -0.00472
Mo11 -0.00012 -0.00003 -0.00086
Mo12 0.00003 0.00014 0.00182
Mo13 -0.00007 -0.00005 -0.00015
Mo14 0.00000 -0.00007 -0.00110
Mo15 0.00003 0.00012 -0.00117
Mo16 -0.00016 -0.00115 -0.04402
Mo17 0.00062 0.00046 0.00050
Mo18 -0.00026 -0.00017 -0.00398
Mo19 0.00045 -0.00381 -0.00964
Mo20 0.01825 0.01823 0.19614
Mo21 0.00006 0.00014 -0.00833
Mo22 0.00009 0.00000 -0.00082
Mo23 -0.00014 0.00007 -0.04447
Mo24 0.00005 0.00023 0.00593
Mo25 -0.00034 -0.00031 -0.00599
Mo26 0.00043 0.00012 0.00376
Mo27 -0.00001 -0.00010 -0.00443
Mo28 0.00005 0.00001 -0.00113
Mo29 -0.00008 -0.00009 -0.00428
Mo30 0.00018 0.00034 0.00106
Re1 0.00049 0.00051 -0.00944
Re2 0.00018 0.00031 0.00090
Re3 -0.00002 -0.00017 0.00044
Re4 0.00087 -0.00391 -0.02104
Re5 0.00005 0.00005 -0.00225
Re6 0.00008 0.00001 0.00509
Ba1 -0.00002 0.00000 -0.00137
Ba2 0.00000 0.00000 -0.00107
Ba3 0.00001 0.00001 0.00285
Ba4 -0.00001 -0.00007 0.00159
Ba5 0.00001 0.00000 0.00068
Ba6 0.00000 0.00000 0.00150

Mo21 moved by 0.00141 0.00141 0.01487; energy -250021.768159
Mo1 -0.00007 0.00004 0.00259
Mo2 0.00014 0.00018 0.00193
Mo3 0.00006 0.00000 0.00074
Mo4 0.00011 0.00020 -0.00556
Mo5 -0.00016 -0.00028 -0.00426
Mo6 0.00885 0.00890 -0.00171
Mo7 0.00358 -0.00027 0.01718
Mo8 0.00095 0.00086 0.00872
Mo9 -0.00010 -0.00021 0.00136
Mo10 0.00144 0.00143 0.00702
Mo11 0.00012 0.00000 0.00132
Mo12 -0.00042 -0.00022 0.00025
Mo13 0.00014 0.00020 0.00330
Mo14 0.00017 0.00030 0.00133
Mo15 -0.00043 -0.00013 -0.00635
Mo16 0.00036 0.00046 0.00532
Mo17 0.00003 -0.00031 -0.00224
Mo18 0.00017 0.00015 0.00267
Mo19 -0.00006 0.00011 -0.00012
Mo20 -0.00006 -0.00013 0.00826
Mo21 -0.01774 -0.01757 -0.20045
Mo22 -0.00001 0.00378 0.02335
Mo23 -0.00028 -0.00017 0.04485
Mo24 -0.00012 -0.00004 0.00023
Mo25 0.00071 0.00010 0.05489
Mo26 -0.00099 0.00377 0.02124
Mo27 0.00059 0.00046 0.00489
Mo28 -0.00034 -0.00026 -0.00314
Mo29 -0.00005 -0.00016 0.00700
Mo30 -0.00021 -0.00012 -0.00095
Re1 -0.00025 -0.00006 -0.00639
Re2 0.00384 -0.00055 0.02104
Re3 0.00030 0.00037 -0.00615
Re4 -0.00015 -0.00026 -0.00048
Re5 -0.00008 -0.00027 -0.00407
Re6 -0.00004 -0.00034 -0.00176
Ba1 0.00000 0.00000 -0.00146
Ba2 0.00000 0.00000 -0.00099
Ba3 0.00001 0.00003 0.00303
Ba4 0.00001 0.00001 0.00169
Ba5 0.00000 0.00000 0.00054
Ba6 0.00000 0.00000 0.00134

Mo21 moved by -0.00141 -0.00141 -0.01487; energy -250021.768151
Mo1 0.00006 -0.00005 -0.00551
Mo2 -0.00015 -0.00018 -0.00037
Mo3 -0.00004 0.00001 0.00043
Mo4 -0.00012 -0.00020 0.00558
Mo5 0.00017 0.00027 0.00136
Mo6 -0.00886 -0.00887 0.00136
Mo7 -0.00378 0.00025 -0.01743
Mo8 -0.00098 -0.00087 -0.00984
Mo9 0.00014 0.00023 0.00247
Mo10 -0.00143 -0.00141 -0.00871
Mo11 -0.00013 0.00000 -0.00280
Mo12 0.00045 0.00022 0.00200
Mo13 -0.00013 -0.00021 -0.00058
Mo14 -0.00016 -0.00029 -0.00163
Mo15 0.00042 0.00012 0.00082
Mo16 -0.00038 -0.00045 -0.00754
Mo17 -0.00002 0.00031 0.00422
Mo18 -0.00017 -0.00015 -0.00228
Mo19 0.00006 -0.00011 -0.00106
Mo20 0.00006 0.00015 -0.00852
Mo21 0.01764 0.01763 0.20152
Mo22 0.00004 -0.00402 -0.02510
Mo23 0.00027 0.00017 -0.04583
Mo24 0.00014 0.00006 -0.00042
Mo25 -0.00070 -0.00010 -0.05328
Mo26 0.00095 -0.00358 -0.01993
Mo27 -0.00060 -0.00044 -0.01004
Mo28 0.00038 0.00026 -0.00036
Mo29 0.00000 0.00014 -0.00743
Mo30 0.00021 0.00012 0.00250
Re1 0.00027 0.00007 0.00408
Re2 -0.00355 0.00049 -0.01984
Re3 -0.00033 -0.00038 0.00825
Re4 0.00017 0.00025 0.00409
Re5 0.00008 0.00028 -0.00264
Re6 0.00004 0.00033 0.00895
Ba1 0.00000 0.00000 -0.00139
Ba2 0.00000 0.00000 -0.00113
Ba3 -0.00001 -0.00003 0.00291
Ba4 -0.00001 -0.00001 0.00092
Ba5 0.00000 0.00000 0.00054
Ba6 0.00000 0.00000 0.00164

Mo22 moved by 0.00141 0.00141 0.01487; energy -250021.768043
Mo1 -0.00028 -0.00033 -0.00375
Mo2 -0.00021 -0.00014 -0.00149
Mo3 0.00068 0.00073 0.00520
Mo4 0.00002 -0.00012 0.00110
Mo5 0.00035 0.00035 -0.00359
Mo6 0.00402 -0.00002 0.02491
Mo7 0.00888 0.00889 0.00103
Mo8 0.00431 0.00035 0.02212
Mo9 0.00012 0.00019 -0.00243
Mo10 -0.00011 -0.00013 -0.00117
Mo11 -0.00027 -0.00008 -0.00539
Mo12 0.00012 0.00013 0.00340
Mo13 -0.00021 -0.00011 0.00015
Mo14 -0.00012 -0.00023 -0.00111
Mo15 0.00017 0.00016 -0.00063
Mo16 -0.00033 -0.00026 -0.00397
Mo17 0.00041 0.00043 0.00295
Mo18 -0.00014 -0.00023 -0.00199
Mo19 -0.00018 -0.00017 0.04348
Mo20 -0.00010 0.00001 0.00125
Mo21 -0.00003 0.00401 0.02571
Mo22 -0.01898 -0.01898 -0.20850
Mo23 0.00032 0.00426 0.02251
Mo24 -0.00006 -0.00009 0.01103
Mo25 -0.00013 -0.00014 -0.00116
Mo26 0.00028 0.00030 0.04892
Mo27 -0.00008 -0.00026 -0.00757
Mo28 0.00040 0.00036 0.00393
Mo29 -0.00026 -0.00021 -0.00325
Mo30 0.00009 0.00009 0.00266
Re1 0.00012 0.00014 0.00255
Re2 0.00106 0.00105 0.00718
Re3 -0.00020 -0.00027 -0.00239
Re4 -0.00001 -0.00003 0.01046
Re5 0.00014 0.00016 -0.00295
Re6 0.00020 0.00021 0.00744
Ba1 0.00001 0.00001 -0.00148
Ba2 0.00000 0.00000 -0.00105
Ba3 -0.00002 -0.00002 0.00297
Ba4 0.00000 0.00000 0.00082
Ba5 0.00000 0.00000 0.00052
Ba6 0.00000 0.00000 0.00160

Mo22 moved by -0.00141 -0.00141 -0.01487; energy -250021.768103
Mo1 0.00030 0.00034 0.00084
Mo2 0.00021 0.00016 0.00307
Mo3 -0.00069 -0.00075 -0.00424
Mo4 0.00001 0.00012 -0.00068
Mo5 -0.00037 -0.00037 0.00083
Mo6 -0.00379 0.00001 -0.02282
Mo7 -0.00893 -0.00894 0.00136
Mo8 -0.00448 -0.00033 -0.02566
Mo9 -0.00010 -0.00019 0.00636
Mo10 0.00010 0.00014 -0.00052
Mo11 0.00027 0.00007 0.00394
Mo12 -0.00013 -0.00013 -0.00164
Mo13 0.00021 0.00011 0.00250
Mo14 0.00011 0.00023 0.00077
Mo15 -0.00017 -0.00015 -0.00475
Mo16 0.00034 0.00028 0.00213
Mo17 -0.00044 -0.00045 -0.00122
Mo18 0.00015 0.00024 0.00223
Mo19 0.00013 0.00011 -0.04616
Mo20 0.00010 0.00003 -0.00145
Mo21 0.00002 -0.00379 -0.02275
Mo22 0.01898 0.01898 0.20923
Mo23 -0.00030 -0.00442 -0.02467
Mo24 0.00005 0.00008 -0.01088
Mo25 0.00012 0.00013 0.00130
Mo26 -0.00026 -0.00028 -0.04836
Mo27 0.00009 0.00026 0.00199
Mo28 -0.00040 -0.00037 -0.00701
Mo29 0.00026 0.00023 0.00281
Mo30 -0.00010 -0.00010 -0.00109
Re1 -0.00013 -0.00015 -0.00476
Re2 -0.00104 -0.00104 -0.00829
Re3 0.00021 0.00028 0.00443
Re4 0.00000 0.00001 -0.00728
Re5 -0.00014 -0.00015 -0.00370
Re6 -0.00020 -0.00021 -0.00014
Ba1 -0.00001 -0.00001 -0.00136
Ba2 0.00000 0.00000 -0.00107
Ba3 0.00002 0.00002 0.00302
Ba4 0.00000 0.00000 0.00177
Ba5 0.00000 0.00000 0.00055
Ba6 0.00000 0.00000 0.00137

Mo23 moved by 0.00141 0.00141 0.01487; energy -250021.768015
Mo1 0.00058 0.00041 -0.00367
Mo2 0.00000 0.00024 0.00339
Mo3 0.00409 0.00019 0.01969
Mo4 0.00134 0.00103 0.01442
Mo5 -0.00023 -0.00039 -0.00192
Mo6 0.00086 0.00101 0.00897
Mo7 0.00455 0.00008 0.03539
Mo8 0.00807 0.00808 -0.00537
Mo9 -0.00022 -0.00033 -0.00119
Mo10 0.00029 0.00020 -0.00418
Mo11 0.00015 0.00015 -0.00057
Mo12 -0.00023 -0.00013 -0.00338
Mo13 0.00013 0.00010 0.00255
Mo14 0.00007 0.00013 0.00075
Mo15 -0.00014 -0.00017 -0.00418
Mo16 -0.00003 0.00014 0.00555
Mo17 -0.00027 -0.00036 0.00040
Mo18 0.00020 0.00020 0.00255
Mo19 -0.00007 0.00434 0.02433
Mo20 0.00014 -0.00008 0.04458
Mo21 -0.00027 -0.00016 0.04586
Mo22 0.00032 0.00443 0.02550
Mo23 -0.01851 -0.01851 -0.21332
Mo24 -0.00035 -0.00014 -0.00589
Mo25 0.00008 -0.00002 0.01059
Mo26 -0.00013 -0.00010 -0.00224
Mo27 0.00009 0.00016 0.00097
Mo28 -0.00007 -0.00018 -0.00610
Mo29 0.00039 0.00029 0.00697
Mo30 -0.00007 -0.00013 -0.00138
Re1 -0.00013 -0.00037 -0.00412
Re2 -0.00013 0.00001 -0.00150
Re3 0.00016 0.00019 0.00510
Re4 -0.00047 -0.00011 -0.00174
Re5 -0.00011 -0.00008 -0.00428
Re6 -0.00011 -0.00015 0.00338
Ba1 0.00000 0.00001 -0.00137
Ba2 0.00000 0.00000 -0.00110
Ba3 0.00000 -0.00001 0.00295
Ba4 0.00002 0.00003 0.00167
Ba5 0.00000 0.00000 0.00057
Ba6 0.00000 0.00000 0.00139

Mo23 moved by -0.00141 -0.00141 -0.01487; energy -250021.768048
Mo1 -0.00060 -0.00040 0.00046
Mo2 0.00000 -0.00024 -0.00173
Mo3 -0.00424 -0.00019 -0.02080
Mo4 -0.00138 -0.00102 -0.01448
Mo5 0.00025 0.00039 -0.00057
Mo6 -0.00087 -0.00098 -0.00935
Mo7 -0.00434 -0.00009 -0.03050
Mo8 -0.00810 -0.00811 0.00444
Mo9 0.00024 0.00033 0.00501
Mo10 -0.00030 -0.00019 0.00255
Mo11 -0.00017 -0.00015 -0.00093
Mo12 0.00024 0.00013 0.00539
Mo13 -0.00014 -0.00011 0.00011
Mo14 -0.00008 -0.00013 -0.00115
Mo15 0.00014 0.00018 -0.00115
Mo16 0.00003 -0.00013 -0.00768
Mo17 0.00027 0.00036 0.00145
Mo18 -0.00021 -0.00020 -0.00239
Mo19 0.00010 -0.00452 -0.02853
Mo20 -0.00018 0.00004 -0.04597
Mo21 0.00027 0.00019 -0.04483
Mo22 -0.00031 -0.00425 -0.02168
Mo23 0.01847 0.01853 0.21349
Mo24 0.00036 0.00013 0.00592
Mo25 -0.00011 0.00003 -0.01015
Mo26 0.00014 0.00009 0.00162
Mo27 -0.00009 -0.00016 -0.00655
Mo28 0.00008 0.00017 0.00267
Mo29 -0.00041 -0.00028 -0.00724
Mo30 0.00008 0.00013 0.00300
Re1 0.00014 0.00035 0.00194
Re2 0.00015 -0.00004 0.00018
Re3 -0.00016 -0.00018 -0.00304
Re4 0.00049 0.00010 0.00530
Re5 0.00012 0.00008 -0.00221
Re6 0.00012 0.00015 0.00390
Ba1 0.00000 -0.00001 -0.00146
Ba2 0.00000 0.00000 -0.00101
Ba3 0.00000 0.00001 0.00297
Ba4 -0.00002 -0.00003 0.00092
Ba5 0.00000 0.00000 0.00051
Ba6 0.00000 0.00000 0.00159

Mo24 moved by 0.00141 0.00141 0.01487; energy -250021.768042
Mo1 0.00004 -0.00011 -0.00198
Mo2 -0.00001 0.00000 0.00038
Mo3 0.00015 0.00019 0.00457
Mo4 -0.00019 -0.00004 -0.00524
Mo5 0.00004 0.00004 -0.00099
Mo6 -0.00001 -0.00010 0.00060
Mo7 0.00024 0.00029 -0.00005
Mo8 -0.00011 -0.00041 -0.00597
Mo9 0.00951 0.00956 0.00714
Mo10 0.00351 -0.00067 0.01729
Mo11 -0.00035 -0.00083 -0.00269
Mo12 0.00164 0.00167 0.01578
Mo13 -0.00050 -0.00039 -0.00105
Mo14 -0.00040 -0.00048 -0.00182
Mo15 0.00068 0.00061 -0.00356
Mo16 -0.00011 0.00006 -0.00112
Mo17 0.00004 0.00002 0.00245
Mo18 -0.00004 0.00001 -0.00067
Mo19 0.00026 0.00027 0.00770
Mo20 -0.00004 -0.00023 -0.00598
Mo21 -0.00011 -0.00003 0.00057
Mo22 -0.00007 -0.00009 0.01154
Mo23 -0.00034 -0.00012 -0.00566
Mo24 -0.01850 -0.01843 -0.19500
Mo25 -0.00072 0.00333 0.01743
Mo26 0.00019 0.00030 0.04328
Mo27 -0.00084 -0.00019 -0.00305
Mo28 0.00102 0.00047 0.04792
Mo29 -0.00118 0.00471 0.02162
Mo30 0.00003 0.00001 0.00098
Re1 0.00007 0.00006 -0.00169
Re2 0.00104 0.00102 0.00174
Re3 0.00442 -0.00106 0.01845
Re4 -0.00001 0.00001 0.00646
Re5 0.00030 0.00034 -0.00142
Re6 0.00042 0.00029 0.00798
Ba1 0.00000 -0.00001 -0.00133
Ba2 0.00000 0.00000 -0.00100
Ba3 -0.00005 -0.00004 0.00304
Ba4 0.00000 -0.00001 0.00121
Ba5 0.00000 0.00000 0.00053
Ba6 0.00000 0.00000 0.00159

Mo24 moved by -0.00141 -0.00141 -0.01487; energy -250021.768385
Mo1 -0.00004 0.00010 -0.00091
Mo2 0.00001 0.00001 0.00134
Mo3 -0.00017 -0.00020 -0.00371
Mo4 0.00019 0.00004 0.00549
Mo5 -0.00003 -0.00003 -0.00223
Mo6 0.00005 0.00015 -0.00107
Mo7 -0.00026 -0.00031 0.00176
Mo8 0.00012 0.00043 0.00516
Mo9 -0.00955 -0.00960 -0.00248
Mo10 -0.00367 0.00075 -0.02092
Mo11 0.00036 0.00085 0.00175
Mo12 -0.00165 -0.00166 -0.01364
Mo13 0.00052 0.00039 0.00391
Mo14 0.00040 0.00049 0.00164
Mo15 -0.00069 -0.00061 -0.00141
Mo16 0.00010 -0.00006 -0.00075
Mo17 -0.00004 -0.00002 -0.00055
Mo18 0.00004 0.00000 0.00109
Mo19 -0.00026 -0.00028 -0.00902
Mo20 0.00005 0.00023 0.00561
Mo21 0.00014 0.00007 -0.00008
Mo22 0.00005 0.00007 -0.01037
Mo23 0.00036 0.00014 0.00616
Mo24 0.01838 0.01839 0.19349
Mo25 0.00080 -0.00348 -0.01958
Mo26 -0.00027 -0.00039 -0.04507
Mo27 0.00085 0.00021 -0.00218
Mo28 -0.00099 -0.00046 -0.05102
Mo29 0.00116 -0.00446 -0.01939
Mo30 -0.00003 -0.00001 0.00038
Re1 -0.00007 -0.00006 -0.00065
Re2 -0.00109 -0.00108 -0.00310
Re3 -0.00411 0.00104 -0.01375
Re4 0.00001 -0.00001 -0.00288
Re5 -0.00030 -0.00034 -0.00553
Re6 -0.00044 -0.00031 -0.00117
Ba1 0.00000 0.00001 -0.00151
Ba2 0.00000 0.00000 -0.00112
Ba3 0.00005 0.00004 0.00295
Ba4 0.00000 0.00001 0.00142
Ba5 0.00000 0.00000 0.00054
Ba6 0.00000 0.00000 0.00139

Mo25 moved by 0.00141 0.00141 0.01487; energy -250021.768257
Mo1 0.00014 0.00012 -0.00156
Mo2 0.00006 0.00002 0.00168
Mo3 -0.00020 -0.00034 -0.00404
Mo4 0.00014 0.00016 0.00379
Mo5 -0.00016 -0.00003 -0.00513
Mo6 0.00131 0.00141 0.00624
Mo7 -0.00030 -0.00028 -0.00041
Mo8 0.00020 0.00038 -0.00310
Mo9 0.00395 -0.00091 0.02804
Mo10 0.00911 0.00917 -0.00365
Mo11 0.00044 0.00066 -0.00231
Mo12 -0.00016 -0.00063 -0.00127
Mo13 0.00039 0.00028 0.00392
Mo14 0.00026 0.00030 0.00338
Mo15 -0.00053 -0.00046 -0.00457
Mo16 0.00013 0.00005 0.00260
Mo17 -0.00014 -0.00009 0.00047
Mo18 0.00014 0.00009 0.00187
Mo19 -0.00031 -0.00019 -0.00486
Mo20 0.00033 0.00032 0.00597
Mo21 0.00067 0.00010 0.05373
Mo22 -0.00012 -0.00015 -0.00059
Mo23 0.00010 -0.00001 0.01048
Mo24 -0.00078 0.00348 0.01933
Mo25 -0.01821 -0.01783 -0.20144
Mo26 -0.00069 0.00396 0.02686
Mo27 0.00020 0.00017 0.00509
Mo28 -0.00056 -0.00038 0.00032
Mo29 0.00044 0.00052 0.04808
Mo30 -0.00006 -0.00005 -0.00065
Re1 -0.00016 -0.00008 -0.00193
Re2 0.00361 -0.00067 0.01164
Re3 0.00143 0.00168 0.00587
Re4 -0.00010 -0.00019 -0.00267
Re5 -0.00019 -0.00028 -0.00538
Re6 -0.00042 -0.00032 -0.00010
Ba1 0.00000 0.00000 -0.00146
Ba2 0.00000 0.00000 -0.00104
Ba3 0.00003 0.00004 0.00320
Ba4 -0.00001 -0.00001 0.00153
Ba5 0.00000 0.00000 0.00051
Ba6 0.00001 -0.00001 0.00157

Mo25 moved by -0.00141 -0.00141 -0.01487; energy -250021.768001
Mo1 -0.00015 -0.00011 -0.00142
Mo2 -0.00006 -0.00001 0.00008
Mo3 0.00022 0.00032 0.00507
Mo4 -0.00016 -0.00016 -0.00368
Mo5 0.00019 0.00002 0.00213
Mo6 -0.00134 -0.00142 -0.00654
Mo7 0.00031 0.00027 0.00239
Mo8 -0.00022 -0.00036 0.00224
Mo9 -0.00376 0.00085 -0.02153
Mo10 -0.00911 -0.00917 0.00209
Mo11 -0.00046 -0.00064 0.00120
Mo12 0.00016 0.00060 0.00352
Mo13 -0.00040 -0.00026 -0.00099
Mo14 -0.00025 -0.00028 -0.00360
Mo15 0.00053 0.00044 -0.00079
Mo16 -0.00014 -0.00004 -0.00453
Mo17 0.00013 0.00009 0.00142
Mo18 -0.00014 -0.00008 -0.00149
Mo19 0.00031 0.00016 0.00387
Mo20 -0.00035 -0.00030 -0.00668
Mo21 -0.00074 -0.00010 -0.05445
Mo22 0.00014 0.00012 0.00187
Mo23 -0.00009 0.00005 -0.01027
Mo24 0.00074 -0.00333 -0.01769
Mo25 0.01824 0.01789 0.20248
Mo26 0.00075 -0.00419 -0.02997
Mo27 -0.00020 -0.00014 -0.01056
Mo28 0.00058 0.00035 -0.00415
Mo29 -0.00040 -0.00046 -0.04717
Mo30 0.00006 0.00004 0.00203
Re1 0.00016 0.00007 -0.00039
Re2 -0.00383 0.00069 -0.01602
Re3 -0.00143 -0.00162 -0.00406
Re4 0.00011 0.00019 0.00640
Re5 0.00018 0.00027 -0.00145
Re6 0.00042 0.00028 0.00720
Ba1 0.00000 0.00000 -0.00138
Ba2 0.00000 0.00000 -0.00107
Ba3 -0.00003 -0.00004 0.00277
Ba4 0.00001 0.00001 0.00111
Ba5 0.00000 0.00000 0.00056
Ba6 -0.00001 0.00001 0.00140

Mo26 moved by 0.00141 0.00141 0.01487; energy -250021.767968
Mo1 -0.00029 -0.00008 -0.00653
Mo2 -0.00007 -0.00013 0.00023
Mo3 0.00017 0.00018 -0.00018
Mo4 -0.00010 -0.00038 -0.00375
Mo5 0.00009 0.00008 0.00155
Mo6 0.00371 -0.00097 0.02043
Mo7 0.00122 0.00128 0.00841
Mo8 -0.00007 -0.00016 -0.00200
Mo9 0.00119 0.00123 0.00564
Mo10 0.00432 -0.00086 0.03011
Mo11 -0.00043 -0.00028 -0.00059
Mo12 0.00029 0.00034 -0.00455
Mo13 -0.00015 -0.00013 -0.00036
Mo14 -0.00016 -0.00016 -0.00199
Mo15 0.00022 0.00018 -0.00051
Mo16 -0.00008 -0.00028 -0.00611
Mo17 0.00014 0.00016 0.00331
Mo18 -0.00014 -0.00007 -0.00041
Mo19 -0.00002 -0.00003 0.00835
Mo20 -0.00042 -0.00011 -0.00411
Mo21 -0.00094 0.00358 0.01958
Mo22 0.00024 0.00026 0.04825
Mo23 -0.00013 -0.00008 -0.00156
Mo24 0.00025 0.00035 0.04494
Mo25 -0.00072 0.00421 0.02971
Mo26 -0.01711 -0.01696 -0.21129
Mo27 -0.00030 -0.00040 -0.00404
Mo28 0.00017 0.00012 0.00101
Mo29 -0.00033 -0.00004 -0.00036
Mo30 0.00008 0.00008 0.00033
Re1 0.00014 0.00014 0.00101
Re2 0.00842 0.00845 0.00477
Re3 -0.00009 -0.00036 0.00361
Re4 0.00041 0.00040 0.00940
Re5 0.00018 0.00019 -0.00468
Re6 0.00029 0.00025 0.00826
Ba1 0.00000 0.00000 -0.00129
Ba2 -0.00001 0.00000 -0.00110
Ba3 0.00001 0.00001 0.00330
Ba4 0.00000 -0.00001 0.00111
Ba5 0.00000 0.00000 0.00054
Ba6 0.00001 0.00001 0.00157

Mo26 moved by -0.00141 -0.00141 -0.01487; energy -250021.768158
Mo1 0.00029 0.00009 0.00343
Mo2 0.00008 0.00014 0.00153
Mo3 -0.00018 -0.00020 0.00118
Mo4 0.00010 0.00041 0.00403
Mo5 -0.00011 -0.00010 -0.00452
Mo6 -0.00390 0.00103 -0.02339
Mo7 -0.00125 -0.00131 -0.00651
Mo8 0.00009 0.00017 0.00144
Mo9 -0.00118 -0.00122 -0.00151
Mo10 -0.00407 0.00086 -0.02936
Mo11 0.00043 0.00027 -0.00060
Mo12 -0.00029 -0.00035 0.00648
Mo13 0.00015 0.00013 0.00322
Mo14 0.00016 0.00016 0.00180
Mo15 -0.00022 -0.00017 -0.00499
Mo16 0.00009 0.00029 0.00409
Mo17 -0.00014 -0.00016 -0.00141
Mo18 0.00014 0.00008 0.00082
Mo19 0.00000 0.00002 -0.00980
Mo20 0.00045 0.00012 0.00379
Mo21 0.00100 -0.00377 -0.02156
Mo22 -0.00030 -0.00032 -0.04906
Mo23 0.00014 0.00010 0.00231
Mo24 -0.00022 -0.00034 -0.04338
Mo25 0.00072 -0.00393 -0.02712
Mo26 0.01708 0.01691 0.21062
Mo27 0.00029 0.00041 -0.00130
Mo28 -0.00018 -0.00013 -0.00481
Mo29 0.00033 0.00004 -0.00023
Mo30 -0.00009 -0.00009 0.00106
Re1 -0.00014 -0.00014 -0.00333
Re2 -0.00847 -0.00851 -0.00583
Re3 0.00009 0.00036 -0.00157
Re4 -0.00042 -0.00041 -0.00598
Re5 -0.00018 -0.00020 -0.00195
Re6 -0.00028 -0.00025 -0.00106
Ba1 0.00000 0.00000 -0.00155
Ba2 0.00001 0.00001 -0.00103
Ba3 -0.00001 0.00000 0.00259
Ba4 0.00001 0.00001 0.00151
Ba5 0.00000 0.00000 0.00054
Ba6 -0.00001 -0.00001 0.00141

Mo27 moved by 0.00141 0.00141 0.01487; energy -250021.767908
Mo1 -0.00011 0.00008 -0.00103
Mo2 0.00006 0.00001 0.00068
Mo3 0.00001 -0.00012 0.00033
Mo4 0.00002 0.00011 0.00038
Mo5 0.00002 -0.00011 -0.00314
Mo6 0.00003 0.00013 0.00261
Mo7 -0.00035 -0.00019 -0.00381
Mo8 0.00016 0.00019 -0.00031
Mo9 -0.00049 -0.00048 0.00314
Mo10 0.00061 0.00047 -0.00262
Mo11 0.00911 0.00891 -0.00057
Mo12 0.00265 -0.00085 0.02516
Mo13 0.00014 0.00091 0.04109
Mo14 0.00160 0.00112 0.01927
Mo15 0.00395 -0.00009 0.03430
Mo16 0.00008 0.00008 0.00079
Mo17 0.00002 -0.00015 0.00126
Mo18 -0.00001 0.00008 0.00079
Mo19 -0.00010 -0.00011 -0.00185
Mo20 0.00002 0.00011 0.00167
Mo21 0.00060 0.00045 0.00760
Mo22 -0.00008 -0.00026 -0.00413
Mo23 0.00009 0.00017 0.00396
Mo24 -0.00085 -0.00021 -0.00060
Mo25 0.00020 0.00016 0.00807
Mo26 -0.00030 -0.00042 -0.00163
Mo27 -0.01766 -0.01814 -0.20749
Mo28 -0.00058 0.00420 0.03023
Mo29 0.00076 0.00025 0.03676
Mo30 -0.00002 -0.00001 0.00028
Re1 -0.00006 -0.00002 -0.00188
Re2 -0.00048 -0.00039 -0.00255
Re3 0.00179 0.00135 0.00670
Re4 0.00003 -0.00004 -0.00029
Re5 -0.00066 -0.00015 -0.00191
Re6 -0.00033 0.00299 0.00344
Ba1 0.00000 0.00000 -0.00144
Ba2 0.00000 0.00000 -0.00113
Ba3 0.00017 -0.00002 0.00443
Ba4 0.00000 0.00001 0.00159
Ba5 0.00000 0.00000 0.00055
Ba6 -0.00002 0.00001 0.00132

Mo27 moved by -0.00141 -0.00141 -0.01487; energy -250021.768327
Mo1 0.00011 -0.00009 -0.00206
Mo2 -0.00005 0.00000 0.00098
Mo3 -0.00002 0.00011 0.00050
Mo4 -0.00002 -0.00010 -0.00010
Mo5 -0.00003 0.00011 0.00012
Mo6 -0.00003 -0.00014 -0.00292
Mo7 0.00035 0.00019 0.00546
Mo8 -0.00015 -0.00017 -0.00042
Mo9 0.00051 0.00046 0.00080
Mo10 -0.00059 -0.00044 0.00114
Mo11 -0.00904 -0.00891 -0.00039
Mo12 -0.00286 0.00092 -0.02522
Mo13 -0.00015 -0.00092 -0.03696
Mo14 -0.00158 -0.00112 -0.01939
Mo15 -0.00372 0.00009 -0.03760
Mo16 -0.00007 -0.00008 -0.00303
Mo17 -0.00003 0.00015 0.00068
Mo18 0.00001 -0.00008 -0.00044
Mo19 0.00009 0.00010 0.00069
Mo20 -0.00001 -0.00010 -0.00180
Mo21 -0.00059 -0.00044 -0.00732
Mo22 0.00008 0.00026 0.00544
Mo23 -0.00009 -0.00015 -0.00356
Mo24 0.00084 0.00019 0.00033
Mo25 -0.00019 -0.00015 -0.00760
Mo26 0.00029 0.00040 0.00112
Mo27 0.01760 0.01809 0.20086
Mo28 0.00058 -0.00443 -0.03610
Mo29 -0.00078 -0.00028 -0.03853
Mo30 0.00002 0.00001 0.00119
Re1 0.00006 0.00002 -0.00025
Re2 0.00047 0.00039 0.00083
Re3 -0.00182 -0.00133 -0.00425
Re4 -0.00003 0.00003 0.00390
Re5 0.00064 0.00018 -0.00434
Re6 0.00032 -0.00277 0.00609
Ba1 0.00000 0.00000 -0.00140
Ba2 0.00000 0.00000 -0.00098
Ba3 -0.00015 0.00003 0.00132
Ba4 0.00000 -0.00001 0.00101
Ba5 0.00000 0.00000 0.00052
Ba6 0.00002 -0.00001 0.00168

Mo28 moved by 0.00141 0.00141 0.01487; energy -250021.768406
Mo1 0.00000 -0.00009 -0.00349
Mo2 -0.00008 -0.00003 0.00030
Mo3 0.00005 0.00003 0.00155
Mo4 -0.00003 -0.00002 -0.00062
Mo5 0.00006 0.00005 -0.00074
Mo6 -0.00026 -0.00031 -0.00132
Mo7 0.00015 0.00019 0.00367
Mo8 -0.00020 -0.00008 -0.00503
Mo9 0.00158 0.00151 0.01519
Mo10 -0.00050 -0.00052 0.00042
Mo11 0.00451 -0.00056 0.02763
Mo12 0.00956 0.00948 -0.00012
Mo13 -0.00014 -0.00030 -0.00062
Mo14 -0.00040 -0.00011 -0.00212
Mo15 0.00131 0.00113 0.00782
Mo16 -0.00009 0.00002 -0.00312
Mo17 0.00011 0.00009 0.00150
Mo18 -0.00003 -0.00006 -0.00054
Mo19 0.00003 0.00000 0.00395
Mo20 -0.00004 -0.00001 -0.00088
Mo21 -0.00036 -0.00026 -0.00134
Mo22 0.00039 0.00036 0.00589
Mo23 -0.00006 -0.00018 -0.00402
Mo24 0.00097 0.00044 0.04848
Mo25 -0.00055 -0.00036 0.00271
Mo26 0.00017 0.00012 0.00260
Mo27 -0.00055 0.00446 0.03167
Mo28 -0.01893 -0.01882 -0.19649
Mo29 -0.00094 0.00370 0.01579
Mo30 0.00003 0.00001 0.00190
Re1 0.00005 0.00004 0.00074
Re2 0.00051 0.00042 -0.00839
Re3 0.00332 -0.00079 0.01137
Re4 0.00000 -0.00002 0.00389
Re5 0.00000 0.00004 -0.00628
Re6 0.00040 0.00043 0.04350
Ba1 -0.00001 0.00000 -0.00141
Ba2 0.00000 0.00000 -0.00074
Ba3 0.00000 -0.00001 0.00376
Ba4 0.00000 0.00001 0.00091
Ba5 0.00000 0.00000 0.00052
Ba6 0.00000 0.00001 0.00153

Mo28 moved by -0.00141 -0.00141 -0.01487; energy -250021.767953
Mo1 0.00002 0.00008 0.00030
Mo2 0.00008 0.00003 0.00141
Mo3 -0.00006 -0.00003 -0.00082
Mo4 0.00005 0.00003 0.00085
Mo5 -0.00006 -0.00005 -0.00217
Mo6 0.00027 0.00033 0.00079
Mo7 -0.00016 -0.00020 -0.00178
Mo8 0.00020 0.00010 0.00447
Mo9 -0.00164 -0.00157 -0.01072
Mo10 0.00051 0.00055 -0.00112
Mo11 -0.00423 0.00063 -0.02675
Mo12 -0.00967 -0.00958 0.00216
Mo13 0.00013 0.00028 0.00304
Mo14 0.00038 0.00009 0.00175
Mo15 -0.00131 -0.00112 -0.01273
Mo16 0.00009 -0.00001 0.00093
Mo17 -0.00011 -0.00009 0.00044
Mo18 0.00004 0.00006 0.00087
Mo19 -0.00003 0.00000 -0.00511
Mo20 0.00005 0.00002 0.00043
Mo21 0.00037 0.00027 0.00145
Mo22 -0.00041 -0.00037 -0.00507
Mo23 0.00008 0.00018 0.00473
Mo24 -0.00104 -0.00049 -0.05053
Mo25 0.00058 0.00037 -0.00176
Mo26 -0.00017 -0.00013 -0.00327
Mo27 0.00060 -0.00417 -0.03460
Mo28 0.01892 0.01871 0.19164
Mo29 0.00104 -0.00388 -0.01877
Mo30 -0.00003 -0.00001 -0.00043
Re1 -0.00006 -0.00005 -0.00298
Re2 -0.00052 -0.00043 0.00634
Re3 -0.00354 0.00090 -0.01184
Re4 -0.00001 0.00001 -0.00013
Re5 0.00002 -0.00002 0.00012
Re6 -0.00038 -0.00040 -0.03421
Ba1 0.00000 0.00000 -0.00142
Ba2 0.00000 0.00000 -0.00139
Ba3 0.00001 0.00001 0.00214
Ba4 0.00000 0.00000 0.00173
Ba5 0.00000 0.00000 0.00055
Ba6 0.00000 -0.00001 0.00147

Mo29 moved by 0.00141 0.00141 0.01487; energy -250021.768167
Mo1 0.00000 0.00007 -0.00217
Mo2 0.00005 0.00000 0.00114
Mo3 -0.00022 -0.00008 -0.00427
Mo4 0.00015 0.00003 0.00081
Mo5 0.00001 -0.00002 -0.00158
Mo6 0.00030 0.00031 -0.00695
Mo7 -0.00035 -0.00037 -0.00148
Mo8 0.00018 0.00017 0.00318
Mo9 0.00370 -0.00105 0.01580
Mo10 0.00165 0.00138 0.00560
Mo11 0.00137 0.00184 0.00659
Mo12 0.00416 -0.00117 0.03345
Mo13 0.00044 0.00024 0.00559
Mo14 0.00027 0.00028 -0.00343
Mo15 -0.00042 -0.00057 -0.00232
Mo16 0.00004 -0.00001 -0.00022
Mo17 -0.00010 0.00002 0.00009
Mo18 0.00000 0.00001 0.00167
Mo19 -0.00019 -0.00015 -0.00564
Mo20 0.00008 0.00009 0.00385
Mo21 -0.00002 -0.00013 0.00733
Mo22 -0.00025 -0.00022 -0.00231
Mo23 0.00040 0.00028 0.00720
Mo24 -0.00115 0.00448 0.01899
Mo25 0.00040 0.00048 0.04708
Mo26 -0.00034 -0.00006 -0.00015
Mo27 0.00079 0.00028 0.03541
Mo28 -0.00099 0.00388 0.01629
Mo29 -0.01688 -0.01719 -0.20904
Mo30 -0.00002 -0.00003 -0.00013
Re1 0.00004 -0.00005 -0.00184
Re2 -0.00022 -0.00030 0.00571
Re3 0.00808 0.00809 0.01345
Re4 -0.00005 0.00001 0.00135
Re5 -0.00043 -0.00019 -0.00463
Re6 -0.00053 -0.00036 0.01201
Ba1 0.00000 0.00000 -0.00139
Ba2 0.00000 0.00000 -0.00116
Ba3 0.00007 0.00003 0.00289
Ba4 -0.00001 -0.00001 0.00141
Ba5 0.00000 0.00000 0.00056
Ba6 0.00000 0.00002 0.00128

Mo29 moved by -0.00141 -0.00141 -0.01487; energy -250021.768038
Mo1 0.00000 -0.00006 -0.00090
Mo2 -0.00005 0.00000 0.00054
Mo3 0.00023 0.00008 0.00499
Mo4 -0.00016 -0.00003 -0.00050
Mo5 -0.00001 0.00002 -0.00143
Mo6 -0.00030 -0.00028 0.00653
Mo7 0.00035 0.00036 0.00333
Mo8 -0.00018 -0.00017 -0.00405
Mo9 -0.00386 0.00106 -0.01377
Mo10 -0.00170 -0.00140 -0.00725
Mo11 -0.00133 -0.00180 -0.00764
Mo12 -0.00396 0.00112 -0.02854
Mo13 -0.00043 -0.00024 -0.00333
Mo14 -0.00029 -0.00031 0.00317
Mo15 0.00041 0.00058 -0.00283
Mo16 -0.00004 0.00001 -0.00190
Mo17 0.00010 -0.00002 0.00177
Mo18 0.00000 -0.00001 -0.00133
Mo19 0.00021 0.00016 0.00451
Mo20 -0.00009 -0.00009 -0.00415
Mo21 0.00004 0.00017 -0.00710
Mo22 0.00026 0.00021 0.00376
Mo23 -0.00041 -0.00029 -0.00701
Mo24 0.00119 -0.00469 -0.02196
Mo25 -0.00044 -0.00050 -0.04815
Mo26 0.00033 0.00002 -0.00001
Mo27 -0.00076 -0.00025 -0.03983
Mo28 0.00099 -0.00370 -0.01825
Mo29 0.01683 0.01726 0.20880
Mo30 0.00002 0.00003 0.00162
Re1 -0.00004 0.00004 -0.00034
Re2 0.00022 0.00028 -0.00728
Re3 -0.00808 -0.00811 -0.01135
Re4 0.00005 0.00000 0.00241
Re5 0.00044 0.00021 -0.00154
Re6 0.00053 0.00037 -0.00508
Ba1 0.00000 0.00000 -0.00145
Ba2 0.00000 0.00001 -0.00096
Ba3 -0.00006 -0.00003 0.00308
Ba4 0.00001 0.00001 0.00120
Ba5 0.00000 0.00000 0.00052
Ba6 0.00001 -0.00001 0.00171

Mo30 moved by 0.00141 0.00141 0.01487; energy -250021.768015
Mo1 -0.00060 -0.00011 0.00091
Mo2 0.00215 0.00505 0.07323
Mo3 0.00017 0.00017 0.00274
Mo4 -0.00036 -0.00019 -0.00028
Mo5 -0.00007 -0.00007 -0.00299
Mo6 -0.00012 -0.00021 -0.00194
Mo7 0.00013 0.00013 0.00225
Mo8 -0.00013 -0.00008 -0.00274
Mo9 0.00001 0.00002 0.00427
Mo10 -0.00004 -0.00006 -0.00204
Mo11 -0.00002 -0.00001 -0.00150
Mo12 0.00004 0.00004 0.00187
Mo13 -0.00003 0.00002 0.00116
Mo14 0.00001 -0.00004 -0.00035
Mo15 0.00006 0.00006 -0.00181
Mo16 -0.00012 -0.00061 0.00121
Mo17 0.00083 0.00083 0.03997
Mo18 0.00503 0.00213 0.07273
Mo19 0.00032 0.00033 0.00323
Mo20 -0.00018 -0.00035 -0.00066
Mo21 -0.00021 -0.00012 -0.00170
Mo22 0.00010 0.00010 0.00266
Mo23 -0.00008 -0.00013 -0.00191
Mo24 0.00003 0.00001 0.00037
Mo25 -0.00007 -0.00005 -0.00123
Mo26 0.00009 0.00008 -0.00042
Mo27 -0.00002 -0.00001 -0.00325
Mo28 0.00003 0.00001 -0.00059
Mo29 -0.00002 -0.00003 -0.00112
Mo30 -0.00927 -0.00928 -0.20895
Re1 -0.00041 -0.00040 0.01538
Re2 0.00014 0.00014 0.00101
Re3 -0.00005 -0.00002 0.00027
Re4 0.00043 0.00042 0.00298
Re5 -0.00002 -0.00002 -0.00299
Re6 0.00000 -0.00001 0.00323
Ba1 0.00003 0.00003 -0.00793
Ba2 0.00001 0.00001 -0.00081
Ba3 0.00000 0.00000 0.00293
Ba4 0.00222 0.00222 0.00990
Ba5 0.00000 0.00000 0.00150
Ba6 0.00000 0.00000 0.00140

Mo30 moved by -0.00141 -0.00141 -0.01487; energy -250021.768163
Mo1 0.00060 0.00008 -0.00421
Mo2 -0.00180 -0.00501 -0.07034
Mo3 -0.00017 -0.00017 -0.00176
Mo4 0.00035 0.00019 0.00040
Mo5 0.00009 0.00009 0.00018
Mo6 0.00012 0.00021 0.00129
Mo7 -0.00012 -0.00012 -0.00053
Mo8 0.00012 0.00007 0.00194
Mo9 0.00000 -0.00002 -0.00040
Mo10 0.00003 0.00005 0.00046
Mo11 0.00002 0.00000 0.00009
Mo12 -0.00004 -0.00004 0.00018
Mo13 0.00002 -0.00002 0.00155
Mo14 -0.00001 0.00003 0.00003
Mo15 -0.00006 -0.00005 -0.00350
Mo16 0.00009 0.00061 -0.00346
Mo17 -0.00086 -0.00086 -0.03658
Mo18 -0.00500 -0.00178 -0.07117
Mo19 -0.00031 -0.00032 -0.00435
Mo20 0.00019 0.00034 0.00016
Mo21 0.00020 0.00012 0.00174
Mo22 -0.00009 -0.00010 -0.00108
Mo23 0.00007 0.00012 0.00247
Mo24 -0.00002 0.00000 -0.00023
Mo25 0.00006 0.00004 0.00145
Mo26 -0.00009 -0.00008 0.00031
Mo27 0.00002 0.00001 -0.00234
Mo28 -0.00003 -0.00001 -0.00292
Mo29 0.00001 0.00003 0.00063
Mo30 0.00892 0.00893 0.20568
Re1 0.00044 0.00043 -0.01678
Re2 -0.00014 -0.00014 -0.00265
Re3 0.00004 0.00002 0.00175
Re4 -0.00042 -0.00041 0.00055
Re5 0.00003 0.00003 -0.00357
Re6 0.00001 0.00001 0.00401
Ba1 -0.00003 -0.00003 0.00510
Ba2 0.00000 0.00000 -0.00132
Ba3 0.00000 0.00000 0.00302
Ba4 -0.00224 -0.00225 -0.00693
Ba5 0.00000 0.00000 -0.00046
Ba6 0.00000 0.00000 0.00158

Re1 moved by 0.00141 0.00141 0.01487; energy -250021.768216
Mo1 -0.00040 0.00317 0.00057
Mo2 0.00158 0.00585 0.06184
Mo3 0.00025 0.00025 0.00449
Mo4 -0.00052 -0.00050 0.00776
Mo5 0.00053 0.00053 0.03829
Mo6 -0.00005 -0.00025 -0.00522
Mo7 0.00020 0.00018 0.00472
Mo8 -0.00039 -0.00016 -0.00366
Mo9 0.00005 0.00006 0.00330
Mo10 -0.00006 -0.00014 -0.00147
Mo11 -0.00001 -0.00004 -0.00128
Mo12 -0.00001 -0.00003 0.00207
Mo13 -0.00007 0.00004 0.00161
Mo14 0.00004 -0.00007 0.00001
Mo15 0.00011 0.00011 -0.00181
Mo16 0.00315 -0.00043 0.00133
Mo17 0.00753 0.00757 0.01047
Mo18 0.00584 0.00155 0.06090
Mo19 0.00042 0.00045 -0.00246
Mo20 -0.00049 -0.00051 0.00771
Mo21 -0.00027 -0.00008 -0.00520
Mo22 0.00014 0.00016 0.00446
Mo23 -0.00014 -0.00039 -0.00301
Mo24 0.00007 0.00006 -0.00040
Mo25 -0.00017 -0.00008 -0.00063
Mo26 0.00014 0.00014 0.00202
Mo27 -0.00005 -0.00002 -0.00355
Mo28 0.00006 0.00005 0.00005
Mo29 0.00004 -0.00004 -0.00104
Mo30 -0.00042 -0.00041 0.01692
Re1 -0.01817 -0.01819 -0.20914
Re2 0.00016 0.00016 0.00292
Re3 -0.00005 0.00005 0.00004
Re4 0.00126 0.00126 0.01056
Re5 -0.00003 -0.00003 -0.00396
Re6 -0.00004 -0.00004 0.00255
Ba1 -0.00001 0.00000 -0.00175
Ba2 0.00000 0.00000 -0.00111
Ba3 0.00001 0.00001 0.00285
Ba4 -0.00026 -0.00025 -0.00390
Ba5 0.00001 0.00001 0.00064
Ba6 0.00000 0.00000 0.00148

Re1 moved by -0.00141 -0.00141 -0.01487; energy -250021.767901
Mo1 0.00043 -0.00278 -0.00210
Mo2 -0.00158 -0.00623 -0.06389
Mo3 -0.00025 -0.00025 -0.00265
Mo4 0.00050 0.00050 -0.00840
Mo5 -0.00046 -0.00046 -0.03846
Mo6 0.00003 0.00024 0.00459
Mo7 -0.00019 -0.00016 -0.00284
Mo8 0.00033 0.00015 0.00234
Mo9 -0.00004 -0.00006 0.00048
Mo10 0.00006 0.00013 -0.00001
Mo11 0.00001 0.00005 -0.00001
Mo12 0.00001 0.00002 0.00000
Mo13 0.00007 -0.00004 0.00111
Mo14 -0.00004 0.00007 -0.00028
Mo15 -0.00012 -0.00011 -0.00347
Mo16 -0.00275 0.00046 -0.00180
Mo17 -0.00753 -0.00756 -0.00821
Mo18 -0.00622 -0.00155 -0.06428
Mo19 -0.00040 -0.00043 0.00206
Mo20 0.00049 0.00050 -0.00888
Mo21 0.00025 0.00006 0.00527
Mo22 -0.00011 -0.00013 -0.00285
Mo23 0.00013 0.00034 0.00305
Mo24 -0.00007 -0.00006 0.00064
Mo25 0.00015 0.00008 0.00092
Mo26 -0.00014 -0.00014 -0.00231
Mo27 0.00006 0.00002 -0.00192
Mo28 -0.00005 -0.00005 -0.00366
Mo29 -0.00004 0.00004 0.00046
Mo30 0.00043 0.00042 -0.01525
Re1 0.01806 0.01809 0.20844
Re2 -0.00015 -0.00015 -0.00441
Re3 0.00005 -0.00004 0.00188
Re4 -0.00126 -0.00127 -0.00705
Re5 0.00003 0.00003 -0.00270
Re6 0.00004 0.00004 0.00454
Ba1 0.00000 0.00000 -0.00109
Ba2 0.00000 0.00000 -0.00101
Ba3 -0.00001 -0.00001 0.00310
Ba4 0.00024 0.00024 0.00671
Ba5 -0.00001 -0.00001 0.00043
Ba6 0.00000 0.00000 0.00150

Re2 moved by 0.00141 0.00141 0.01487; energy -250021.768148
Mo1 -0.00001 -0.00027 -0.00534
Mo2 -0.00015 -0.00008 -0.00067
Mo3 -0.00005 -0.00002 0.01168
Mo4 -0.00029 -0.00023 -0.00227
Mo5 0.00038 0.00039 0.00157
Mo6 -0.00048 0.00360 0.02022
Mo7 0.00047 0.00051 0.05003
Mo8 0.00007 -0.00013 -0.00208
Mo9 0.00066 0.00054 0.05019
Mo10 -0.00071 0.00396 0.01261
Mo11 -0.00040 -0.00049 -0.00037
Mo12 0.00009 0.00013 0.00608
Mo13 -0.00031 -0.00017 -0.00142
Mo14 -0.00017 -0.00036 -0.00302
Mo15 0.00068 0.00067 0.00061
Mo16 -0.00028 0.00000 -0.00423
Mo17 0.00004 0.00005 0.00203
Mo18 -0.00009 -0.00018 -0.00129
Mo19 0.00003 0.00009 -0.00657
Mo20 -0.00018 -0.00031 -0.00204
Mo21 0.00353 -0.00053 0.01938
Mo22 0.00105 0.00104 0.00819
Mo23 -0.00014 0.00002 -0.00057
Mo24 0.00110 0.00108 0.00223
Mo25 0.00384 -0.00072 0.01537
Mo26 0.00847 0.00851 0.00478
Mo27 -0.00048 -0.00040 -0.00445
Mo28 0.00053 0.00044 -0.00912
Mo29 -0.00024 -0.00030 0.00607
Mo30 0.00014 0.00014 0.00253
Re1 0.00016 0.00015 0.00252
Re2 -0.01730 -0.01734 -0.19333
Re3 -0.00037 -0.00029 0.00808
Re4 0.00016 0.00017 0.00390
Re5 0.00007 0.00011 -0.00161
Re6 0.00018 0.00022 0.00658
Ba1 0.00000 0.00000 -0.00140
Ba2 0.00000 0.00000 -0.00114
Ba3 0.00000 0.00000 0.00301
Ba4 -0.00002 -0.00001 0.00124
Ba5 0.00000 0.00000 0.00054
Ba6 0.00001 0.00001 0.00147

Re2 moved by -0.00141 -0.00141 -0.01487; energy -250021.768251
Mo1 0.00000 0.00026 0.00226
Mo2 0.00016 0.00008 0.00245
Mo3 0.00007 0.00005 -0.01078
Mo4 0.00028 0.00020 0.00238
Mo5 -0.00036 -0.00037 -0.00491
Mo6 0.00047 -0.00392 -0.02315
Mo7 -0.00049 -0.00053 -0.04933
Mo8 -0.00009 0.00013 0.00127
Mo9 -0.00056 -0.00045 -0.04491
Mo10 0.00062 -0.00372 -0.01144
Mo11 0.00038 0.00047 -0.00093
Mo12 -0.00009 -0.00013 -0.00324
Mo13 0.00030 0.00016 0.00431
Mo14 0.00017 0.00035 0.00295
Mo15 -0.00067 -0.00065 -0.00586
Mo16 0.00027 0.00000 0.00223
Mo17 -0.00004 -0.00004 -0.00003
Mo18 0.00009 0.00018 0.00174
Mo19 -0.00003 -0.00009 0.00536
Mo20 0.00016 0.00031 0.00159
Mo21 -0.00386 0.00051 -0.02144
Mo22 -0.00105 -0.00104 -0.00730
Mo23 0.00014 -0.00003 0.00110
Mo24 -0.00103 -0.00102 -0.00257
Mo25 -0.00360 0.00064 -0.01225
Mo26 -0.00842 -0.00846 -0.00580
Mo27 0.00047 0.00038 -0.00107
Mo28 -0.00050 -0.00041 0.00559
Mo29 0.00020 0.00027 -0.00693
Mo30 -0.00014 -0.00014 -0.00112
Re1 -0.00015 -0.00015 -0.00480
Re2 0.01734 0.01738 0.19195
Re3 0.00034 0.00026 -0.00650
Re4 -0.00015 -0.00015 0.00001
Re5 -0.00007 -0.00010 -0.00523
Re6 -0.00016 -0.00020 0.00054
Ba1 0.00000 0.00000 -0.00143
Ba2 0.00000 0.00000 -0.00097
Ba3 0.00000 0.00000 0.00292
Ba4 0.00002 0.00001 0.00132
Ba5 0.00000 0.00000 0.00053
Ba6 -0.00001 -0.00001 0.00151

Re3 moved by 0.00141 0.00141 0.01487; energy -250021.768447
Mo1 -0.00001 0.00005 -0.00005
Mo2 0.00001 0.00000 0.00218
Mo3 -0.00006 -0.00024 -0.00491
Mo4 0.00009 0.00008 0.00382
Mo5 -0.00001 0.00001 -0.00159
Mo6 -0.00013 -0.00003 0.00607
Mo7 -0.00036 -0.00036 -0.00204
Mo8 0.00032 0.00042 0.00801
Mo9 -0.00099 0.00347 0.00910
Mo10 0.00083 0.00066 0.04465
Mo11 0.00065 0.00101 0.03467
Mo12 -0.00104 0.00396 0.02748
Mo13 0.00031 0.00024 -0.00184
Mo14 0.00031 0.00048 0.00406
Mo15 -0.00063 -0.00038 -0.00142
Mo16 0.00008 -0.00002 -0.00185
Mo17 0.00000 -0.00009 -0.00010
Mo18 0.00003 0.00005 0.00082
Mo19 -0.00017 -0.00019 -0.00570
Mo20 0.00001 0.00017 0.00046
Mo21 0.00033 0.00038 -0.00713
Mo22 -0.00022 -0.00027 -0.00269
Mo23 0.00017 0.00018 0.00435
Mo24 0.00413 -0.00102 0.01449
Mo25 0.00142 0.00162 0.00512
Mo26 -0.00011 -0.00036 0.00247
Mo27 0.00183 0.00137 0.00279
Mo28 0.00355 -0.00086 0.01071
Mo29 0.00807 0.00810 0.01220
Mo30 -0.00005 -0.00002 0.00004
Re1 -0.00005 0.00004 -0.00197
Re2 -0.00036 -0.00027 0.00648
Re3 -0.01733 -0.01719 -0.18260
Re4 0.00000 -0.00006 0.00148
Re5 -0.00019 -0.00045 -0.00521
Re6 -0.00046 -0.00053 0.01450
Ba1 0.00000 0.00000 -0.00140
Ba2 -0.00001 0.00001 -0.00115
Ba3 0.00002 0.00006 0.00259
Ba4 0.00000 -0.00001 0.00133
Ba5 0.00000 0.00000 0.00055
Ba6 0.00002 -0.00001 0.00125

Re3 moved by -0.00141 -0.00141 -0.01487; energy -250021.768144
Mo1 0.00001 -0.00005 -0.00314
Mo2 -0.00001 0.00000 -0.00053
Mo3 0.00006 0.00025 0.00561
Mo4 -0.00009 -0.00008 -0.00346
Mo5 0.00000 -0.00001 -0.00141
Mo6 0.00018 0.00005 -0.00679
Mo7 0.00034 0.00036 0.00396
Mo8 -0.00032 -0.00043 -0.00917
Mo9 0.00102 -0.00371 -0.00709
Mo10 -0.00088 -0.00072 -0.04758
Mo11 -0.00060 -0.00097 -0.03486
Mo12 0.00097 -0.00368 -0.02238
Mo13 -0.00032 -0.00026 0.00457
Mo14 -0.00031 -0.00048 -0.00468
Mo15 0.00062 0.00037 -0.00363
Mo16 -0.00007 0.00002 -0.00025
Mo17 -0.00001 0.00009 0.00194
Mo18 -0.00002 -0.00005 -0.00051
Mo19 0.00018 0.00020 0.00455
Mo20 -0.00001 -0.00018 -0.00072
Mo21 -0.00030 -0.00038 0.00728
Mo22 0.00020 0.00028 0.00414
Mo23 -0.00016 -0.00018 -0.00378
Mo24 -0.00440 0.00108 -0.01766
Mo25 -0.00144 -0.00167 -0.00478
Mo26 0.00007 0.00036 -0.00270
Mo27 -0.00178 -0.00131 -0.00815
Mo28 -0.00331 0.00083 -0.01246
Mo29 -0.00810 -0.00810 -0.01257
Mo30 0.00004 0.00002 0.00153
Re1 0.00005 -0.00005 -0.00013
Re2 0.00034 0.00028 -0.00808
Re3 0.01741 0.01712 0.18486
Re4 0.00000 0.00006 0.00230
Re5 0.00019 0.00047 -0.00097
Re6 0.00046 0.00051 -0.00768
Ba1 0.00000 0.00000 -0.00144
Ba2 0.00001 -0.00001 -0.00098
Ba3 -0.00002 -0.00005 0.00332
Ba4 0.00001 0.00001 0.00126
Ba5 0.00000 0.00000 0.00052
Ba6 -0.00002 0.00001 0.00173

Re4 moved by 0.00141 0.00141 0.01487; energy -250021.768027
Mo1 0.00280 -0.00134 0.01765
Mo2 -0.00028 -0.00036 0.00434
Mo3 0.00138 0.00138 0.01455
Mo4 0.00391 -0.00088 0.02323
Mo5 0.00888 0.00890 0.00490
Mo6 -0.00026 -0.00014 -0.00282
Mo7 0.00014 0.00011 -0.00390
Mo8 -0.00015 -0.00047 -0.00373
Mo9 0.00004 0.00005 0.00160
Mo10 -0.00015 -0.00010 -0.00490
Mo11 -0.00002 0.00005 -0.00280
Mo12 0.00006 0.00006 0.00116
Mo13 -0.00005 0.00001 0.00002
Mo14 0.00000 -0.00006 -0.00138
Mo15 -0.00002 -0.00001 -0.00108
Mo16 -0.00135 0.00280 0.01850
Mo17 0.00103 0.00103 0.04032
Mo18 -0.00037 -0.00028 0.00374
Mo19 0.00081 0.00079 0.05124
Mo20 -0.00084 0.00394 0.02223
Mo21 -0.00016 -0.00024 -0.00229
Mo22 -0.00001 -0.00003 0.00969
Mo23 -0.00049 -0.00012 -0.00325
Mo24 -0.00001 0.00000 0.00462
Mo25 -0.00010 -0.00018 -0.00428
Mo26 0.00041 0.00040 0.00778
Mo27 0.00003 -0.00003 -0.00483
Mo28 0.00000 -0.00002 0.00027
Mo29 -0.00004 0.00000 -0.00076
Mo30 0.00042 0.00041 0.00181
Re1 0.00124 0.00124 0.00800
Re2 0.00016 0.00016 0.00090
Re3 0.00000 -0.00006 0.00061
Re4 -0.01692 -0.01694 -0.20675
Re5 0.00004 0.00004 -0.00208
Re6 0.00000 0.00001 0.00592
Ba1 -0.00003 -0.00003 -0.00142
Ba2 0.00000 0.00000 -0.00107
Ba3 0.00000 0.00000 0.00269
Ba4 -0.00010 -0.00011 -0.00050
Ba5 0.00001 0.00001 0.00061
Ba6 0.00000 0.00000 0.00144

Re4 moved by -0.00141 -0.00141 -0.01487; energy -250021.768108
Mo1 -0.00311 0.00142 -0.02354
Mo2 0.00030 0.00035 -0.00271
Mo3 -0.00135 -0.00135 -0.01370
Mo4 -0.00360 0.00086 -0.02085
Mo5 -0.00889 -0.00891 -0.00709
Mo6 0.00028 0.00014 0.00206
Mo7 -0.00013 -0.00009 0.00603
Mo8 0.00012 0.00046 0.00283
Mo9 -0.00004 -0.00005 0.00200
Mo10 0.00015 0.00010 0.00357
Mo11 0.00002 -0.00005 0.00152
Mo12 -0.00007 -0.00007 0.00080
Mo13 0.00005 -0.00001 0.00267
Mo14 0.00000 0.00006 0.00106
Mo15 0.00001 0.00002 -0.00427
Mo16 0.00142 -0.00311 -0.02338
Mo17 -0.00104 -0.00103 -0.03988
Mo18 0.00035 0.00029 -0.00342
Mo19 -0.00076 -0.00075 -0.05136
Mo20 0.00082 -0.00363 -0.02044
Mo21 0.00016 0.00026 0.00226
Mo22 0.00000 0.00001 -0.00801
Mo23 0.00048 0.00009 0.00376
Mo24 0.00001 -0.00001 -0.00473
Mo25 0.00011 0.00019 0.00478
Mo26 -0.00042 -0.00042 -0.00758
Mo27 -0.00003 0.00004 -0.00065
Mo28 -0.00001 0.00001 -0.00373
Mo29 0.00005 -0.00001 0.00031
Mo30 -0.00043 -0.00042 -0.00068
Re1 -0.00128 -0.00128 -0.00961
Re2 -0.00016 -0.00016 -0.00298
Re3 0.00000 0.00007 0.00143
Re4 0.01688 0.01691 0.21076
Re5 -0.00004 -0.00004 -0.00451
Re6 0.00000 -0.00001 0.00133
Ba1 0.00003 0.00003 -0.00143
Ba2 0.00000 0.00000 -0.00106
Ba3 0.00000 0.00000 0.00322
Ba4 0.00010 0.00011 0.00321
Ba5 -0.00001 -0.00001 0.00047
Ba6 0.00000 0.00000 0.00154

Re5 moved by 0.00141 0.00141 0.01487; energy -250021.768085
Mo1 -0.00003 -0.00003 -0.00163
Mo2 -0.00002 0.00003 0.00068
Mo3 0.00005 0.00005 0.00114
Mo4 -0.00005 -0.00003 -0.00078
Mo5 0.00004 0.00004 -0.00033
Mo6 -0.00026 -0.00009 -0.00096
Mo7 0.00018 0.00016 0.00065
Mo8 -0.00007 -0.00011 -0.00138
Mo9 0.00038 0.00045 0.00963
Mo10 -0.00022 -0.00022 -0.00294
Mo11 -0.00015 -0.00075 0.00068
Mo12 0.00044 0.00046 0.00330
Mo13 0.00210 0.00377 0.06606
Mo14 0.00381 0.00224 0.06485
Mo15 0.00154 0.00154 0.03275
Mo16 -0.00002 -0.00003 -0.00119
Mo17 0.00006 0.00007 0.00109
Mo18 0.00003 -0.00002 0.00002
Mo19 0.00004 0.00005 0.00065
Mo20 -0.00005 -0.00005 -0.00123
Mo21 -0.00008 -0.00027 -0.00067
Mo22 0.00014 0.00015 0.00126
Mo23 -0.00011 -0.00008 -0.00081
Mo24 0.00030 0.00035 0.00229
Mo25 -0.00018 -0.00027 -0.00193
Mo26 0.00018 0.00019 -0.00142
Mo27 -0.00065 -0.00014 -0.00163
Mo28 -0.00002 0.00002 -0.00498
Mo29 -0.00043 -0.00020 -0.00173
Mo30 -0.00003 -0.00003 0.00102
Re1 -0.00003 -0.00003 -0.00174
Re2 0.00007 0.00010 0.00088
Re3 -0.00019 -0.00046 -0.00109
Re4 0.00004 0.00004 0.00311
Re5 -0.00925 -0.00933 -0.19705
Re6 0.00019 0.00020 0.01906
Ba1 0.00000 0.00000 -0.00143
Ba2 0.00001 0.00001 0.00053
Ba3 0.00200 0.00198 0.01833
Ba4 0.00000 0.00000 0.00140
Ba5 0.00000 0.00000 0.00083
Ba6 0.00024 0.00024 -0.00533

Re5 moved by -0.00141 -0.00141 -0.01487; energy -250021.768372
Mo1 0.00004 0.00003 -0.00153
Mo2 0.00003 -0.00003 0.00100
Mo3 -0.00006 -0.00006 -0.00037
Mo4 0.00004 0.00004 0.00097
Mo5 -0.00004 -0.00005 -0.00262
Mo6 0.00027 0.00009 0.00037
Mo7 -0.00018 -0.00015 0.00095
Mo8 0.00007 0.00011 0.00048
Mo9 -0.00038 -0.00045 -0.00574
Mo10 0.00022 0.00022 0.00121
Mo11 0.00019 0.00075 -0.00220
Mo12 -0.00044 -0.00047 -0.00093
Mo13 -0.00265 -0.00356 -0.06494
Mo14 -0.00358 -0.00280 -0.06678
Mo15 -0.00150 -0.00150 -0.03945
Mo16 0.00002 0.00003 -0.00093
Mo17 -0.00007 -0.00006 0.00089
Mo18 -0.00003 0.00003 0.00031
Mo19 -0.00004 -0.00005 -0.00171
Mo20 0.00005 0.00005 0.00081
Mo21 0.00008 0.00028 0.00076
Mo22 -0.00014 -0.00015 0.00049
Mo23 0.00012 0.00008 0.00126
Mo24 -0.00030 -0.00034 -0.00181
Mo25 0.00018 0.00028 0.00200
Mo26 -0.00018 -0.00020 0.00131
Mo27 0.00065 0.00019 -0.00405
Mo28 0.00000 -0.00004 0.00144
Mo29 0.00043 0.00020 0.00137
Mo30 0.00002 0.00002 0.00044
Re1 0.00003 0.00003 -0.00047
Re2 -0.00007 -0.00011 -0.00272
Re3 0.00019 0.00046 0.00316
Re4 -0.00004 -0.00004 0.00068
Re5 0.00954 0.00965 0.19446
Re6 -0.00029 -0.00029 -0.01092
Ba1 0.00000 0.00000 -0.00143
Ba2 -0.00001 -0.00001 -0.00262
Ba3 -0.00191 -0.00189 -0.01296
Ba4 0.00000 0.00000 0.00122
Ba5 0.00000 0.00000 0.00024
Ba6 -0.00025 -0.00025 0.00835

Re6 moved by 0.00141 0.00141 0.01487; energy -250021.767923
Mo1 -0.00007 -0.00003 -0.00216
Mo2 -0.00006 0.00002 0.00073
Mo3 0.00007 0.00008 0.00007
Mo4 0.00001 -0.00007 -0.00164
Mo5 0.00007 0.00008 -0.00041
Mo6 -0.00035 -0.00008 -0.00599
Mo7 0.00016 0.00017 0.00215
Mo8 -0.00014 -0.00012 -0.00027
Mo9 0.00046 0.00053 -0.00198
Mo10 -0.00029 -0.00038 -0.00275
Mo11 0.00282 -0.00028 -0.00439
Mo12 0.00093 0.00096 0.00873
Mo13 0.00082 0.00604 0.05697
Mo14 0.00617 0.00093 0.05849
Mo15 0.00713 0.00710 0.00539
Mo16 -0.00002 -0.00006 -0.00200
Mo17 0.00012 0.00011 0.00200
Mo18 0.00002 -0.00006 0.00043
Mo19 0.00007 0.00008 0.00066
Mo20 -0.00007 -0.00001 -0.00161
Mo21 -0.00004 -0.00033 -0.00517
Mo22 0.00020 0.00021 0.00443
Mo23 -0.00012 -0.00015 -0.00005
Mo24 0.00043 0.00030 0.00448
Mo25 -0.00041 -0.00030 -0.00332
Mo26 0.00027 0.00025 0.00436
Mo27 -0.00034 0.00271 -0.00476
Mo28 0.00035 0.00037 0.03577
Mo29 -0.00052 -0.00036 0.00852
Mo30 -0.00001 -0.00001 0.00037
Re1 -0.00004 -0.00004 -0.00204
Re2 0.00017 0.00021 0.00197
Re3 -0.00045 -0.00052 0.01234
Re4 0.00000 0.00001 0.00411
Re5 0.00026 0.00026 0.01187
Re6 -0.01720 -0.01720 -0.18298
Ba1 -0.00001 0.00000 -0.00140
Ba2 0.00001 0.00001 -0.00097
Ba3 -0.00042 -0.00043 -0.00313
Ba4 0.00000 0.00000 0.00138
Ba5 0.00000 0.00000 0.00046
Ba6 0.00000 0.00001 0.00132

Re6 moved by -0.00141 -0.00141 -0.01487; energy -250021.768591
Mo1 0.00007 0.00003 -0.00108
Mo2 0.00006 -0.00002 0.00090
Mo3 -0.00007 -0.00008 0.00066
Mo4 -0.00001 0.00007 0.00210
Mo5 -0.00007 -0.00008 -0.00241
Mo6 0.00036 0.00007 0.00568
Mo7 -0.00016 -0.00016 -0.00050
Mo8 0.00015 0.00012 -0.00069
Mo9 -0.00050 -0.00056 0.00570
Mo10 0.00030 0.00042 0.00145
Mo11 -0.00316 0.00027 0.00168
Mo12 -0.00093 -0.00096 -0.00658
Mo13 -0.00085 -0.00564 -0.05030
Mo14 -0.00578 -0.00097 -0.05476
Mo15 -0.00716 -0.00714 -0.01164
Mo16 0.00002 0.00006 -0.00023
Mo17 -0.00013 -0.00011 -0.00001
Mo18 -0.00002 0.00006 -0.00017
Mo19 -0.00007 -0.00008 -0.00180
Mo20 0.00008 0.00001 0.00136
Mo21 0.00004 0.00034 0.00554
Mo22 -0.00020 -0.00021 -0.00314
Mo23 0.00011 0.00015 0.00047
Mo24 -0.00043 -0.00030 -0.00469
Mo25 0.00044 0.00030 0.00399
Mo26 -0.00029 -0.00026 -0.00499
Mo27 0.00032 -0.00305 -0.00210
Mo28 -0.00043 -0.00046 -0.04196
Mo29 0.00053 0.00037 -0.00855
Mo30 0.00000 0.00001 0.00114
Re1 0.00004 0.00004 -0.00005
Re2 -0.00018 -0.00021 -0.00404
Re3 0.00046 0.00052 -0.00982
Re4 0.00000 -0.00001 -0.00049
Re5 -0.00023 -0.00023 -0.01813
Re6 0.01725 0.01727 0.18784
Ba1 0.00000 0.00001 -0.00146
Ba2 -0.00001 -0.00001 -0.00115
Ba3 0.00043 0.00045 0.00869
Ba4 0.00000 0.00000 0.00122
Ba5 0.00000 0.00000 0.00062
Ba6 0.00000 0.00000 0.00169

Ba1 moved by 0.00141 0.00141 0.01487; energy -250021.769503
Mo1 0.00001 0.00000 -0.00177
Mo2 -0.00012 -0.00001 0.00245
Mo3 0.00000 0.00000 0.00036
Mo4 0.00000 0.00002 0.00005
Mo5 -0.00001 -0.00001 -0.00153
Mo6 0.00000 0.00000 -0.00031
Mo7 0.00000 0.00000 0.00087
Mo8 0.00001 0.00000 -0.00039
Mo9 0.00000 0.00000 0.00184
Mo10 0.00000 0.00000 -0.00078
Mo11 0.00000 0.00000 -0.00071
Mo12 0.00000 0.00000 0.00093
Mo13 -0.00001 0.00001 0.00131
Mo14 0.00001 -0.00001 -0.00020
Mo15 0.00001 0.00001 -0.00264
Mo16 0.00001 0.00001 -0.00123
Mo17 0.00000 0.00001 0.00163
Mo18 -0.00001 -0.00012 0.00177
Mo19 0.00000 0.00000 -0.00055
Mo20 0.00002 0.00000 -0.00026
Mo21 0.00000 0.00000 0.00004
Mo22 0.00001 0.00001 0.00069
Mo23 0.00000 0.00001 0.00028
Mo24 0.00000 -0.00001 0.00015
Mo25 0.00000 0.00000 0.00012
Mo26 0.00000 0.00000 0.00000
Mo27 0.00000 0.00000 -0.00282
Mo28 0.00000 0.00000 -0.00172
Mo29 -0.00001 0.00000 -0.00017
Mo30 0.00003 0.00003 -0.00576
Re1 0.00000 0.00000 -0.00142
Re2 0.00000 0.00000 -0.00087
Re3 0.00000 -0.00001 0.00107
Re4 -0.00003 -0.00003 0.00186
Re5 0.00000 0.00000 -0.00327
Re6 0.00000 0.00000 0.00364
Ba1 -0.00073 -0.00073 -0.02204
Ba2 -0.00001 -0.00001 -0.00331
Ba3 0.00000 0.00000 0.00317
Ba4 0.00050 0.00050 0.01392
Ba5 0.00033 0.00033 0.01430
Ba6 0.00002 0.00002 0.00130

Ba1 moved by -0.00141 -0.00141 -0.01487; energy -250021.769482
Mo1 0.00000 -0.00001 -0.00131
Mo2 0.00012 0.00001 -0.00077
Mo3 0.00000 0.00000 0.00042
Mo4 0.00000 -0.00002 0.00018
Mo5 0.00001 0.00001 -0.00145
Mo6 0.00000 0.00000 -0.00022
Mo7 0.00000 0.00000 0.00085
Mo8 -0.00001 0.00000 -0.00049
Mo9 0.00000 0.00000 0.00197
Mo10 0.00000 0.00000 -0.00070
Mo11 0.00000 0.00000 -0.00071
Mo12 0.00000 0.00000 0.00101
Mo13 0.00001 -0.00001 0.00140
Mo14 -0.00001 0.00001 -0.00012
Mo15 -0.00001 0.00000 -0.00270
Mo16 -0.00001 -0.00001 -0.00082
Mo17 -0.00001 0.00000 0.00028
Mo18 0.00001 0.00012 -0.00146
Mo19 0.00000 0.00000 -0.00061
Mo20 -0.00002 0.00000 -0.00015
Mo21 0.00000 0.00000 0.00011
Mo22 -0.00001 -0.00001 0.00082
Mo23 0.00000 -0.00001 0.00019
Mo24 0.00000 0.00001 -0.00002
Mo25 0.00000 0.00000 0.00020
Mo26 0.00000 0.00001 -0.00025
Mo27 0.00000 0.00000 -0.00278
Mo28 0.00001 0.00000 -0.00173
Mo29 0.00000 0.00000 -0.00023
Mo30 -0.00003 -0.00003 0.00728
Re1 0.00000 0.00000 -0.00076
Re2 0.00000 0.00000 -0.00090
Re3 0.00000 0.00000 0.00104
Re4 0.00003 0.00003 0.00184
Re5 0.00000 0.00000 -0.00328
Re6 0.00001 0.00001 0.00358
Ba1 0.00073 0.00073 0.01918
Ba2 0.00001 0.00001 0.00124
Ba3 0.00000 0.00000 0.00277
Ba4 -0.00048 -0.00048 -0.01116
Ba5 -0.00033 -0.00033 -0.01339
Ba6 -0.00002 -0.00002 0.00167

Ba2 moved by 0.00141 0.00141 0.01487; energy -250021.769499
Mo1 0.00000 0.00000 -0.00152
Mo2 0.00000 0.00000 0.00076
Mo3 0.00000 0.00000 0.00039
Mo4 0.00000 0.00000 0.00013
Mo5 0.00001 0.00000 -0.00151
Mo6 0.00000 0.00000 -0.00021
Mo7 0.00000 0.00000 0.00084
Mo8 0.00000 0.00000 -0.00050
Mo9 0.00000 0.00000 0.00195
Mo10 0.00000 0.00000 -0.00074
Mo11 0.00000 0.00000 -0.00080
Mo12 0.00001 0.00001 0.00092
Mo13 0.00001 0.00000 0.00137
Mo14 0.00000 0.00001 -0.00017
Mo15 -0.00001 0.00000 -0.00340
Mo16 0.00000 0.00000 -0.00101
Mo17 0.00000 0.00000 0.00103
Mo18 0.00000 0.00000 0.00007
Mo19 0.00000 0.00000 -0.00051
Mo20 0.00000 0.00000 -0.00019
Mo21 0.00000 0.00000 0.00014
Mo22 0.00000 0.00000 0.00076
Mo23 0.00000 0.00000 0.00019
Mo24 0.00000 0.00000 0.00013
Mo25 0.00000 0.00000 0.00018
Mo26 -0.00001 0.00000 -0.00016
Mo27 0.00001 0.00000 -0.00288
Mo28 0.00000 0.00000 -0.00140
Mo29 0.00000 0.00000 -0.00030
Mo30 0.00000 0.00000 0.00100
Re1 0.00000 0.00000 -0.00114
Re2 0.00000 0.00000 -0.00097
Re3 -0.00001 0.00001 0.00097
Re4 0.00000 0.00000 0.00184
Re5 0.00001 0.00001 -0.00170
Re6 0.00001 0.00001 0.00370
Ba1 -0.00001 -0.00001 -0.00372
Ba2 -0.00070 -0.00070 -0.02404
Ba3 -0.00002 -0.00002 -0.00016
Ba4 0.00000 0.00000 0.00134
Ba5 0.00034 0.00034 0.01402
Ba6 0.00035 0.00035 0.01533

Ba2 moved by -0.00141 -0.00141 -0.01487; energy -250021.769450
Mo1 0.00000 0.00000 -0.00156
Mo2 0.00000 0.00000 0.00092
Mo3 0.00000 0.00000 0.00039
Mo4 0.00000 0.00000 0.00011
Mo5 -0.00001 0.00000 -0.00148
Mo6 0.00000 0.00000 -0.00032
Mo7 0.00000 0.00000 0.00088
Mo8 0.00000 0.00000 -0.00038
Mo9 0.00000 0.00000 0.00186
Mo10 0.00000 0.00000 -0.00074
Mo11 0.00000 -0.00001 -0.00062
Mo12 -0.00001 0.00000 0.00102
Mo13 -0.00001 0.00000 0.00132
Mo14 0.00000 -0.00001 -0.00016
Mo15 0.00001 0.00001 -0.00195
Mo16 0.00000 0.00000 -0.00104
Mo17 0.00000 0.00000 0.00092
Mo18 0.00000 0.00000 0.00024
Mo19 0.00000 0.00000 -0.00065
Mo20 0.00000 0.00000 -0.00021
Mo21 0.00000 0.00000 0.00001
Mo22 0.00000 0.00000 0.00075
Mo23 0.00000 0.00000 0.00028
Mo24 0.00000 0.00000 0.00000
Mo25 0.00000 0.00000 0.00015
Mo26 0.00000 0.00001 -0.00009
Mo27 0.00000 0.00000 -0.00272
Mo28 0.00000 0.00000 -0.00205
Mo29 0.00000 0.00001 -0.00010
Mo30 -0.00001 -0.00001 0.00048
Re1 0.00000 0.00000 -0.00105
Re2 0.00000 0.00000 -0.00080
Re3 0.00001 -0.00001 0.00114
Re4 0.00000 0.00000 0.00185
Re5 -0.00001 -0.00001 -0.00486
Re6 -0.00001 -0.00001 0.00352
Ba1 0.00001 0.00001 0.00083
Ba2 0.00070 0.00070 0.02188
Ba3 0.00002 0.00002 0.00618
Ba4 0.00000 0.00000 0.00129
Ba5 -0.00034 -0.00034 -0.01277
Ba6 -0.00036 -0.00036 -0.01247

Ba3 moved by 0.00141 0.00141 0.01487; energy -250021.769231
Mo1 -0.00001 0.00000 -0.00149
Mo2 0.00001 0.00001 0.00096
Mo3 -0.00001 -0.00001 0.00013
Mo4 -0.00001 -0.00002 0.00023
Mo5 0.00000 0.00000 -0.00158
Mo6 0.00003 0.00002 -0.00021
Mo7 -0.00003 -0.00002 0.00091
Mo8 -0.00001 0.00000 -0.00040
Mo9 -0.00001 -0.00002 0.00091
Mo10 0.00004 0.00004 -0.00063
Mo11 -0.00003 0.00016 0.00082
Mo12 -0.00010 -0.00009 0.00002
Mo13 0.00015 0.00104 0.01701
Mo14 0.00101 0.00015 0.01566
Mo15 -0.00028 -0.00031 -0.00293
Mo16 0.00000 -0.00001 -0.00087
Mo17 0.00000 0.00000 0.00088
Mo18 0.00001 0.00001 0.00029
Mo19 0.00000 0.00000 -0.00051
Mo20 -0.00001 0.00000 -0.00009
Mo21 0.00001 0.00003 0.00013
Mo22 -0.00002 -0.00002 0.00074
Mo23 0.00000 -0.00001 0.00023
Mo24 -0.00005 -0.00004 0.00012
Mo25 0.00003 0.00004 0.00036
Mo26 0.00001 0.00001 0.00024
Mo27 0.00016 -0.00002 -0.00127
Mo28 0.00000 -0.00001 -0.00091
Mo29 0.00006 0.00003 -0.00028
Mo30 0.00000 0.00000 0.00070
Re1 0.00001 0.00001 -0.00121
Re2 0.00000 0.00000 -0.00085
Re3 0.00002 0.00005 0.00071
Re4 0.00000 0.00000 0.00159
Re5 0.00189 0.00187 0.01207
Re6 -0.00042 -0.00043 -0.00217
Ba1 0.00000 0.00000 -0.00122
Ba2 -0.00002 -0.00002 -0.00427
Ba3 -0.00303 -0.00300 -0.04971
Ba4 -0.00001 -0.00001 0.00111
Ba5 0.00001 0.00001 0.00066
Ba6 0.00058 0.00058 0.01410

Ba3 moved by -0.00141 -0.00141 -0.01487; energy -250021.769292
Mo1 0.00001 0.00000 -0.00160
Mo2 0.00000 -0.00001 0.00070
Mo3 0.00001 0.00001 0.00064
Mo4 0.00001 0.00002 0.00000
Mo5 0.00000 0.00000 -0.00142
Mo6 -0.00003 -0.00002 -0.00032
Mo7 0.00003 0.00002 0.00079
Mo8 0.00001 0.00000 -0.00048
Mo9 0.00001 0.00002 0.00285
Mo10 -0.00004 -0.00004 -0.00086
Mo11 0.00003 -0.00017 -0.00229
Mo12 0.00010 0.00009 0.00197
Mo13 -0.00009 -0.00110 -0.01463
Mo14 -0.00108 -0.00010 -0.01628
Mo15 0.00027 0.00031 -0.00233
Mo16 0.00000 0.00001 -0.00120
Mo17 0.00000 0.00000 0.00109
Mo18 -0.00001 0.00000 0.00000
Mo19 0.00000 0.00000 -0.00064
Mo20 0.00001 0.00001 -0.00032
Mo21 -0.00001 -0.00003 0.00001
Mo22 0.00002 0.00002 0.00079
Mo23 0.00000 0.00001 0.00025
Mo24 0.00005 0.00004 0.00004
Mo25 -0.00003 -0.00004 -0.00006
Mo26 -0.00001 0.00000 -0.00046
Mo27 -0.00016 0.00002 -0.00438
Mo28 0.00000 0.00001 -0.00254
Mo29 -0.00007 -0.00003 -0.00009
Mo30 0.00000 0.00000 0.00079
Re1 -0.00001 -0.00001 -0.00096
Re2 0.00000 0.00000 -0.00094
Re3 -0.00002 -0.00006 0.00143
Re4 0.00000 0.00000 0.00212
Re5 -0.00202 -0.00201 -0.01924
Re6 0.00044 0.00045 0.00965
Ba1 0.00000 0.00000 -0.00162
Ba2 0.00002 0.00002 0.00208
Ba3 0.00315 0.00313 0.05669
Ba4 0.00001 0.00001 0.00151
Ba5 -0.00001 0.00000 0.00041
Ba6 -0.00057 -0.00057 -0.01115

Ba4 moved by 0.00141 0.00141 0.01487; energy -250021.769332
Mo1 0.00008 0.00002 0.00032
Mo2 -0.00024 0.00072 0.01845
Mo3 -0.00003 -0.00003 0.00076
Mo4 0.00007 0.00001 -0.00025
Mo5 0.00004 0.00003 -0.00080
Mo6 0.00001 0.00001 0.00011
Mo7 -0.00001 0.00000 0.00050
Mo8 0.00003 0.00002 0.00000
Mo9 0.00001 0.00000 0.00167
Mo10 -0.00001 -0.00001 -0.00056
Mo11 0.00000 -0.00001 -0.00043
Mo12 0.00000 0.00000 0.00080
Mo13 0.00001 0.00001 0.00142
Mo14 0.00001 0.00000 -0.00009
Mo15 -0.00001 -0.00001 -0.00297
Mo16 0.00002 0.00008 0.00093
Mo17 -0.00021 -0.00021 0.00306
Mo18 0.00072 -0.00024 0.01781
Mo19 0.00002 0.00001 -0.00141
Mo20 0.00001 0.00007 -0.00050
Mo21 0.00001 0.00000 0.00047
Mo22 0.00000 0.00000 0.00028
Mo23 0.00002 0.00003 0.00062
Mo24 0.00000 -0.00001 -0.00004
Mo25 -0.00001 -0.00001 0.00037
Mo26 -0.00001 -0.00001 -0.00033
Mo27 0.00000 0.00001 -0.00251
Mo28 0.00000 0.00000 -0.00213
Mo29 -0.00001 -0.00001 -0.00010
Mo30 0.00225 0.00225 0.00913
Re1 -0.00026 -0.00026 -0.00644
Re2 -0.00002 -0.00001 -0.00093
Re3 0.00000 -0.00001 0.00109
Re4 -0.00010 -0.00011 -0.00004
Re5 0.00000 0.00000 -0.00319
Re6 0.00000 0.00000 0.00369
Ba1 0.00048 0.00049 0.01103
Ba2 0.00000 0.00000 -0.00104
Ba3 -0.00001 -0.00001 0.00277
Ba4 -0.00285 -0.00285 -0.05148
Ba5 -0.00001 -0.00001 -0.00167
Ba6 0.00000 0.00000 0.00162

Ba4 moved by -0.00141 -0.00141 -0.01487; energy -250021.769173
Mo1 -0.00007 -0.00002 -0.00337
Mo2 0.00021 -0.00064 -0.01638
Mo3 0.00003 0.00003 0.00001
Mo4 -0.00006 -0.00001 0.00047
Mo5 -0.00004 -0.00003 -0.00216
Mo6 -0.00001 -0.00001 -0.00064
Mo7 0.00000 0.00000 0.00121
Mo8 -0.00003 -0.00002 -0.00087
Mo9 -0.00001 0.00000 0.00214
Mo10 0.00001 0.00001 -0.00093
Mo11 0.00000 0.00001 -0.00098
Mo12 0.00001 0.00000 0.00115
Mo13 -0.00001 -0.00001 0.00129
Mo14 -0.00001 -0.00001 -0.00022
Mo15 0.00001 0.00001 -0.00238
Mo16 -0.00002 -0.00008 -0.00295
Mo17 0.00021 0.00021 -0.00118
Mo18 -0.00065 0.00021 -0.01710
Mo19 -0.00001 -0.00001 0.00026
Mo20 -0.00001 -0.00007 0.00008
Mo21 -0.00001 -0.00001 -0.00031
Mo22 0.00000 0.00000 0.00124
Mo23 -0.00002 -0.00003 -0.00014
Mo24 0.00000 0.00001 0.00017
Mo25 0.00001 0.00001 -0.00006
Mo26 0.00000 0.00001 0.00008
Mo27 0.00000 0.00000 -0.00309
Mo28 0.00000 -0.00001 -0.00131
Mo29 0.00001 0.00001 -0.00030
Mo30 -0.00221 -0.00221 -0.00769
Re1 0.00024 0.00024 0.00417
Re2 0.00002 0.00001 -0.00084
Re3 0.00001 0.00001 0.00102
Re4 0.00010 0.00011 0.00367
Re5 0.00000 0.00000 -0.00336
Re6 0.00000 0.00000 0.00352
Ba1 -0.00050 -0.00050 -0.01404
Ba2 0.00000 0.00000 -0.00109
Ba3 0.00001 0.00001 0.00317
Ba4 0.00279 0.00279 0.05360
Ba5 0.00001 0.00001 0.00279
Ba6 0.00000 0.00000 0.00136

Ba5 moved by 0.00141 0.00141 0.01487; energy -250021.769475
Mo1 0.00000 0.00000 -0.00156
Mo2 0.00002 0.00000 0.00070
Mo3 0.00000 0.00000 0.00040
Mo4 0.00000 -0.00001 -0.00003
Mo5 0.00000 0.00000 -0.00126
Mo6 0.00000 0.00000 -0.00027
Mo7 0.00000 0.00000 0.00084
Mo8 -0.00001 0.00000 -0.00042
Mo9 0.00000 0.00000 0.00191
Mo10 0.00000 0.00000 -0.00075
Mo11 0.00000 0.00000 -0.00069
Mo12 0.00000 0.00000 0.00094
Mo13 -0.00001 0.00000 0.00127
Mo14 0.00000 -0.00001 -0.00026
Mo15 0.00000 0.00000 -0.00257
Mo16 0.00000 0.00000 -0.00104
Mo17 0.00000 0.00000 0.00042
Mo18 0.00000 0.00002 0.00003
Mo19 0.00000 0.00000 -0.00052
Mo20 -0.00001 0.00000 -0.00034
Mo21 0.00000 0.00000 0.00007
Mo22 0.00000 0.00000 0.00074
Mo23 0.00000 0.00000 0.00026
Mo24 0.00000 0.00000 0.00006
Mo25 0.00000 0.00000 0.00013
Mo26 0.00000 0.00000 -0.00012
Mo27 0.00000 0.00000 -0.00279
Mo28 0.00000 0.00000 -0.00174
Mo29 0.00000 0.00000 -0.00018
Mo30 0.00000 0.00000 0.00173
Re1 0.00001 0.00001 -0.00099
Re2 0.00000 0.00000 -0.00088
Re3 0.00000 0.00000 0.00107
Re4 0.00001 0.00001 0.00192
Re5 0.00000 0.00000 -0.00298
Re6 0.00000 0.00000 0.00353
Ba1 0.00033 0.00033 0.01251
Ba2 0.00034 0.00034 0.01225
Ba3 0.00001 0.00001 0.00309
Ba4 -0.00001 -0.00001 -0.00094
Ba5 -0.00068 -0.00068 -0.02262
Ba6 -0.00001 -0.00001 -0.00094

Ba5 moved by -0.00141 -0.00141 -0.01487; energy -250021.769471
Mo1 0.00000 0.00000 -0.00153
Mo2 -0.00001 0.00000 0.00098
Mo3 0.00000 0.00000 0.00037
Mo4 0.00000 0.00001 0.00026
Mo5 0.00000 0.00000 -0.00172
Mo6 0.00000 0.00000 -0.00026
Mo7 0.00000 0.00000 0.00088
Mo8 0.00000 0.00000 -0.00047
Mo9 0.00000 0.00000 0.00190
Mo10 0.00000 0.00000 -0.00073
Mo11 0.00000 0.00000 -0.00073
Mo12 0.00000 0.00000 0.00100
Mo13 0.00001 0.00000 0.00144
Mo14 0.00000 0.00000 -0.00006
Mo15 0.00000 0.00000 -0.00278
Mo16 0.00000 0.00000 -0.00102
Mo17 0.00000 0.00000 0.00152
Mo18 0.00000 -0.00001 0.00029
Mo19 0.00000 0.00000 -0.00063
Mo20 0.00000 0.00000 -0.00006
Mo21 0.00000 0.00000 0.00008
Mo22 0.00000 0.00000 0.00077
Mo23 0.00000 0.00000 0.00020
Mo24 0.00000 0.00000 0.00007
Mo25 0.00000 0.00000 0.00019
Mo26 0.00000 0.00000 -0.00012
Mo27 0.00000 0.00000 -0.00281
Mo28 0.00000 0.00000 -0.00171
Mo29 0.00000 0.00000 -0.00022
Mo30 0.00000 0.00000 -0.00023
Re1 -0.00001 -0.00001 -0.00121
Re2 0.00000 0.00000 -0.00089
Re3 0.00000 0.00000 0.00103
Re4 -0.00001 -0.00001 0.00178
Re5 0.00000 0.00000 -0.00357
Re6 0.00000 0.00000 0.00369
Ba1 -0.00033 -0.00033 -0.01518
Ba2 -0.00034 -0.00034 -0.01454
Ba3 -0.00001 0.00000 0.00284
Ba4 0.00001 0.00001 0.00352
Ba5 0.00068 0.00068 0.02368
Ba6 0.00001 0.00001 0.00398

Ba6 moved by 0.00141 0.00141 0.01487; energy -250021.769530
Mo1 0.00000 0.00000 -0.00152
Mo2 -0.00001 0.00000 0.00087
Mo3 0.00000 0.00000 0.00047
Mo4 0.00000 0.00000 0.00011
Mo5 0.00000 -0.00001 -0.00144
Mo6 0.00000 0.00000 -0.00043
Mo7 0.00000 0.00000 0.00100
Mo8 0.00000 0.00000 -0.00054
Mo9 0.00000 0.00000 0.00199
Mo10 0.00000 0.00001 -0.00068
Mo11 0.00001 -0.00003 -0.00083
Mo12 -0.00003 -0.00002 0.00113
Mo13 -0.00033 -0.00006 0.00229
Mo14 -0.00006 -0.00032 0.00082
Mo15 0.00003 0.00003 -0.00250
Mo16 0.00000 0.00001 -0.00101
Mo17 0.00000 0.00000 0.00096
Mo18 0.00000 -0.00001 0.00019
Mo19 0.00000 0.00000 -0.00055
Mo20 0.00000 0.00000 -0.00021
Mo21 0.00000 0.00000 -0.00007
Mo22 0.00000 0.00000 0.00087
Mo23 0.00000 0.00000 0.00014
Mo24 0.00000 0.00000 0.00017
Mo25 0.00001 -0.00001 0.00025
Mo26 0.00000 0.00001 -0.00005
Mo27 -0.00002 0.00001 -0.00298
Mo28 0.00000 0.00001 -0.00170
Mo29 -0.00001 0.00002 -0.00042
Mo30 0.00000 0.00000 0.00065
Re1 0.00000 0.00000 -0.00110
Re2 0.00001 0.00001 -0.00090
Re3 0.00002 -0.00001 0.00082
Re4 0.00000 0.00000 0.00180
Re5 0.00025 0.00024 -0.01017
Re6 0.00000 0.00000 0.00342
Ba1 0.00002 0.00002 -0.00160
Ba2 0.00036 0.00036 0.01291
Ba3 0.00057 0.00057 0.01559
Ba4 0.00000 0.00000 0.00144
Ba5 -0.00001 -0.00001 -0.00195
Ba6 -0.00082 -0.00082 -0.01722

Ba6 moved by -0.00141 -0.00141 -0.01487; energy -250021.769482
Mo1 0.00000 0.00000 -0.00156
Mo2 0.00001 0.00000 0.00080
Mo3 0.00000 0.00000 0.00030
Mo4 0.00000 0.00000 0.00013
Mo5 0.00001 0.00001 -0.00155
Mo6 0.00000 0.00000 -0.00010
Mo7 0.00000 0.00000 0.00071
Mo8 0.00000 0.00000 -0.00033
Mo9 0.00001 0.00000 0.00182
Mo10 0.00000 0.00000 -0.00079
Mo11 -0.00001 0.00002 -0.00058
Mo12 0.00003 0.00002 0.00081
Mo13 0.00034 0.00006 0.00043
Mo14 0.00007 0.00033 -0.00112
Mo15 -0.00004 -0.00003 -0.00282
Mo16 0.00000 0.00000 -0.00104
Mo17 -0.00001 0.00000 0.00099
Mo18 0.00000 0.00001 0.00012
Mo19 0.00000 0.00000 -0.00061
Mo20 0.00000 0.00001 -0.00019
Mo21 0.00000 0.00000 0.00023
Mo22 0.00000 0.00000 0.00064
Mo23 0.00000 0.00000 0.00034
Mo24 0.00000 0.00000 -0.00004
Mo25 -0.00001 0.00001 0.00007
Mo26 -0.00001 -0.00001 -0.00020
Mo27 0.00002 -0.00001 -0.00262
Mo28 0.00000 -0.00001 -0.00176
Mo29 0.00000 -0.00001 0.00002
Mo30 0.00000 0.00000 0.00083
Re1 0.00000 0.00000 -0.00109
Re2 -0.00001 -0.00001 -0.00086
Re3 -0.00002 0.00001 0.00129
Re4 0.00000 0.00000 0.00190
Re5 -0.00025 -0.00025 0.00351
Re6 0.00000 0.00000 0.00379
Ba1 -0.00002 -0.00002 -0.00123
Ba2 -0.00035 -0.00035 -0.01490
Ba3 -0.00058 -0.00058 -0.00966
Ba4 0.00000 0.00000 0.00118
Ba5 0.00001 0.00001 0.00297
Ba6 0.00082 0.00082 0.02017
```

The force constants are Φ(iα, jβ) = −ΔF(jβ)/Δu(iα), with the forces at rest taken off. In the first cell the force on Mo1 changes by -0.20083 eV/Å along its shift, so its spring that way is 0.20083/0.015 = 13.388 eV/Å² from this one sense. The two senses are averaged, and symmetry supplies the other atoms.

An exact Φ is symmetric, and each row sums to zero over the atoms, since moving the whole crystal costs nothing. The raw one is asymmetric by 0.00027 eV/Å² in root mean square and 0.0053 at most, and its sums miss zero by up to 0.001. Both faults were taken out. That repair, weighted by the masses and applied to a mode's eigenvector, measures the mode's noise, which is taken as no less than the root-mean-square asymmetry divided by the mode's mean mass, weighted by the squared displacements. For the lowest mode its size is 4.83e-06 eV/Å²/amu, which is worth 521.47 × √4.83e-06 = 1.1 cm⁻¹. A mode whose frequency is under its own noise can't be told from zero.

Each site's own block of Φ gives the springs that hold it when all other atoms stand still, and the frequencies at which it would rattle alone:

| Site | Atoms | Principal springs (eV/Å²) | Lone frequencies (cm⁻¹) |
| --- | --- | --- | --- |
| Mo1 | 1 | 12.16 12.85 13.48 | 186 191 195 |
| Mo2 | 1 | 9.46 12.76 15.40 | 164 190 209 |
| Mo3 | 1 | 13.58 13.61 13.91 | 196 196 199 |
| Mo4 | 1 | 12.92 12.98 13.30 | 191 192 194 |
| Mo5 | 1 | 13.02 13.04 13.64 | 192 192 197 |
| Mo6 | 1 | 12.56 12.58 13.70 | 189 189 197 |
| Mo7 | 1 | 13.48 13.50 14.17 | 195 196 200 |
| Mo8 | 1 | 13.22 13.25 14.39 | 194 194 202 |
| Mo9 | 1 | 12.99 13.00 13.32 | 192 192 194 |
| Mo10 | 1 | 13.00 13.22 13.34 | 192 194 194 |
| Mo11 | 1 | 12.71 13.22 13.28 | 190 194 194 |
| Mo12 | 1 | 12.47 12.60 15.19 | 188 189 208 |
| Mo13 | 1 | 9.39 11.96 14.48 | 163 184 203 |
| Mo14 | 1 | 9.54 12.17 14.75 | 164 186 204 |
| Mo15 | 1 | 10.52 10.52 16.06 | 173 173 213 |
| Mo16 | 1 | 12.16 12.81 13.57 | 186 191 196 |
| Mo17 | 1 | 11.65 11.66 15.20 | 182 182 208 |
| Mo18 | 1 | 9.44 12.72 15.38 | 164 190 209 |
| Mo19 | 1 | 13.47 13.49 13.72 | 195 196 197 |
| Mo20 | 1 | 12.93 13.01 13.27 | 191 192 194 |
| Mo21 | 1 | 12.52 12.58 13.52 | 188 189 196 |
| Mo22 | 1 | 13.50 13.50 14.05 | 196 196 200 |
| Mo23 | 1 | 13.15 13.17 14.35 | 193 193 202 |
| Mo24 | 1 | 13.06 13.10 13.12 | 192 193 193 |
| Mo25 | 1 | 12.70 12.96 13.58 | 190 192 196 |
| Mo26 | 1 | 12.04 12.16 14.19 | 185 186 201 |
| Mo27 | 1 | 12.54 12.88 13.73 | 189 191 197 |
| Mo28 | 1 | 13.05 13.35 13.46 | 192 195 195 |
| Mo29 | 1 | 11.99 12.25 14.05 | 184 186 200 |
| Mo30 | 1 | 6.47 6.48 13.94 | 135 135 199 |
| Re1 | 1 | 12.89 12.90 14.04 | 137 137 143 |
| Re2 | 1 | 12.32 12.35 12.96 | 134 134 138 |
| Re3 | 1 | 12.20 12.35 12.36 | 133 134 134 |
| Re4 | 1 | 12.02 12.04 14.04 | 133 133 143 |
| Re5 | 1 | 6.68 6.75 13.17 | 99 99 139 |
| Re6 | 1 | 12.25 12.26 12.47 | 134 134 135 |
| Ba1 | 1 | 0.52 0.52 1.39 | 32 32 52 |
| Ba2 | 1 | 0.50 0.50 1.54 | 31 31 55 |
| Ba3 | 1 | 2.18 2.20 3.58 | 66 66 84 |
| Ba4 | 1 | 2.00 2.01 3.53 | 63 63 84 |
| Ba5 | 1 | 0.48 0.49 1.56 | 31 31 56 |
| Ba6 | 1 | 0.58 0.59 1.26 | 34 34 50 |

#### The modes

Dividing Φ by the square roots of the two masses gives the dynamical matrix, whose eigenvalues are the squared frequencies. Three are the crystal's rigid translations, which leaves 123 optical modes. The matrix was first split by the point group's representations, so that each mode has a label however close two frequencies lie. By symmetry the optical modes are 41A1 + 41B1 + 41B2, allowed in both Raman and infrared spectra.

For the highest mode the eigenvalue is 0.2743 eV/Å²/amu, and 521.47 × √0.2743 = 273.1 cm⁻¹. The number of atoms that take part is the inverse of the sum of the squares of their shares of the kinetic energy.

| Mode | cm⁻¹ | THz | Symmetry | Allowed in | Atoms taking part | Kinetic energy and motion |
| --- | --- | --- | --- | --- | --- | --- |
| 1 | 13.9 | 0.42 | B1 | Raman and infrared | 4.6 | Ba 86% |
| 2 | 13.9 | 0.42 | B2 | Raman and infrared | 4.6 | Ba 86% |
| 3 | 15.6 | 0.47 | A1 | Raman and infrared | 4.6 | Ba 88% |
| 4 | 17.1 | 0.51 | B2 | Raman and infrared | 23.1 | Mo 45%, Ba 30%, Re 24% |
| 5 | 17.1 | 0.51 | B1 | Raman and infrared | 23.0 | Mo 45%, Ba 30%, Re 24% |
| 6 | 26.0 | 0.78 | B2 | Raman and infrared | 5.6 | Ba 78%, Mo 15% |
| 7 | 26.0 | 0.78 | B1 | Raman and infrared | 5.6 | Ba 77%, Mo 15% |
| 8 | 29.7 | 0.89 | A1 | Raman and infrared | 5.6 | Ba 82% |
| 9 | 32.0 | 0.96 | B2 | Raman and infrared | 8.8 | Ba 76%, Mo 17% |
| 10 | 32.0 | 0.96 | B1 | Raman and infrared | 9.0 | Ba 76%, Mo 17% |
| 11 | 38.2 | 1.14 | B1 | Raman and infrared | 16.7 | Mo 43%, Ba 37%, Re 20% |
| 12 | 38.2 | 1.15 | B2 | Raman and infrared | 17.1 | Mo 43%, Ba 37%, Re 20% |
| 13 | 38.2 | 1.15 | A1 | Raman and infrared | 22.4 | Mo 45%, Ba 29%, Re 26% |
| 14 | 41.2 | 1.23 | B2 | Raman and infrared | 3.5 | Ba 96% |
| 15 | 41.2 | 1.24 | B1 | Raman and infrared | 3.5 | Ba 95% |
| 16 | 51.0 | 1.53 | B1 | Raman and infrared | 9.6 | Ba 47%, Mo 40% |
| 17 | 51.1 | 1.53 | B2 | Raman and infrared | 9.6 | Ba 47%, Mo 40% |
| 18 | 54.2 | 1.62 | A1 | Raman and infrared | 5.7 | Ba 94% |
| 19 | 58.9 | 1.77 | B2 | Raman and infrared | 8.1 | Ba 54%, Mo 31%, Re 16% |
| 20 | 59.0 | 1.77 | B1 | Raman and infrared | 8.2 | Ba 53%, Mo 32%, Re 16% |
| 21 | 67.1 | 2.01 | B2 | Raman and infrared | 9.0 | Ba 43%, Mo 40%, Re 17% |
| 22 | 67.3 | 2.02 | B1 | Raman and infrared | 8.8 | Ba 43%, Mo 40%, Re 17% |
| 23 | 70.0 | 2.10 | A1 | Raman and infrared | 20.5 | Mo 43%, Ba 32%, Re 25% |
| 24 | 74.1 | 2.22 | A1 | Raman and infrared | 4.5 | Ba 94% |
| 25 | 78.9 | 2.36 | B2 | Raman and infrared | 18.6 | Mo 46%, Re 37%, Ba 17% |
| 26 | 78.9 | 2.37 | B1 | Raman and infrared | 18.7 | Mo 47%, Re 37%, Ba 17% |
| 27 | 87.4 | 2.62 | A1 | Raman and infrared | 5.7 | Ba 83% |
| 28 | 92.8 | 2.78 | A1 | Raman and infrared | 5.3 | Ba 65%, Re 18%, Mo 17% |
| 29 | 95.6 | 2.87 | B2 | Raman and infrared | 14.8 | Mo 56%, Re 39% |
| 30 | 95.8 | 2.87 | B1 | Raman and infrared | 14.8 | Mo 56%, Re 38% |
| 31 | 105.2 | 3.15 | B1 | Raman and infrared | 4.9 | Re 69%, Mo 23% |
| 32 | 105.4 | 3.16 | B2 | Raman and infrared | 5.0 | Re 68%, Mo 25% |
| 33 | 110.4 | 3.31 | A1 | Raman and infrared | 14.7 | Re 47%, Mo 43% |
| 34 | 116.2 | 3.48 | B1 | Raman and infrared | 19.5 | Mo 86% |
| 35 | 116.8 | 3.50 | B2 | Raman and infrared | 20.0 | Mo 86% |
| 36 | 121.7 | 3.65 | A1 | Raman and infrared | 5.9 | Re 74%, Mo 24% |
| 37 | 123.3 | 3.70 | B1 | Raman and infrared | 11.8 | Mo 81%, Re 15% |
| 38 | 123.4 | 3.70 | B2 | Raman and infrared | 12.3 | Mo 81%, Re 15% |
| 39 | 128.2 | 3.84 | B1 | Raman and infrared | 10.0 | Mo 60%, Re 38% |
| 40 | 128.3 | 3.85 | B2 | Raman and infrared | 9.8 | Mo 59%, Re 39% |
| 41 | 132.2 | 3.96 | A1 | Raman and infrared | 12.5 | Mo 61%, Re 39% |
| 42 | 134.5 | 4.03 | B1 | Raman and infrared | 14.5 | Mo 61%, Re 39% |
| 43 | 134.8 | 4.04 | B2 | Raman and infrared | 14.9 | Mo 61%, Re 39% |
| 44 | 138.4 | 4.15 | A1 | Raman and infrared | 6.2 | Re 57%, Mo 43% |
| 45 | 138.9 | 4.16 | B1 | Raman and infrared | 12.4 | Mo 61%, Re 38% |
| 46 | 138.9 | 4.16 | B2 | Raman and infrared | 12.5 | Mo 61%, Re 39% |
| 47 | 140.2 | 4.20 | A1 | Raman and infrared | 8.1 | Re 69%, Mo 30% |
| 48 | 144.2 | 4.32 | B2 | Raman and infrared | 8.8 | Mo 55%, Re 45% |
| 49 | 144.4 | 4.33 | A1 | Raman and infrared | 13.3 | Mo 66%, Re 34% |
| 50 | 145.0 | 4.35 | B1 | Raman and infrared | 8.8 | Mo 54%, Re 45% |
| 51 | 154.8 | 4.64 | B2 | Raman and infrared | 11.3 | Mo 92% |
| 52 | 154.9 | 4.64 | B1 | Raman and infrared | 11.4 | Mo 91% |
| 53 | 157.5 | 4.72 | A1 | Raman and infrared | 16.5 | Mo 71%, Re 29% |
| 54 | 159.0 | 4.77 | B1 | Raman and infrared | 4.9 | Mo 85%, Re 15% |
| 55 | 160.6 | 4.81 | A1 | Raman and infrared | 9.8 | Mo 59%, Re 41% |
| 56 | 160.8 | 4.82 | B2 | Raman and infrared | 5.0 | Mo 84%, Re 16% |
| 57 | 166.9 | 5.00 | B1 | Raman and infrared | 12.8 | Mo 94% |
| 58 | 166.9 | 5.00 | B2 | Raman and infrared | 6.6 | Mo 93% |
| 59 | 167.8 | 5.03 | B1 | Raman and infrared | 6.4 | Mo 82%, Re 18% |
| 60 | 168.0 | 5.04 | B2 | Raman and infrared | 11.8 | Mo 84%, Re 16% |
| 61 | 169.8 | 5.09 | A1 | Raman and infrared | 16.2 | Mo 92% |
| 62 | 170.2 | 5.10 | B1 | Raman and infrared | 15.3 | Mo 90% |
| 63 | 170.2 | 5.10 | B2 | Raman and infrared | 12.2 | Mo 90% |
| 64 | 173.9 | 5.21 | A1 | Raman and infrared | 16.6 | Mo 81%, Re 18% |
| 65 | 174.3 | 5.22 | B2 | Raman and infrared | 10.5 | Mo 93% |
| 66 | 175.2 | 5.25 | B1 | Raman and infrared | 6.8 | Mo 93% |
| 67 | 177.9 | 5.33 | A1 | Raman and infrared | 11.2 | Mo 91% |
| 68 | 179.7 | 5.39 | B1 | Raman and infrared | 11.1 | Mo 92% |
| 69 | 179.8 | 5.39 | B2 | Raman and infrared | 10.0 | Mo 92% |
| 70 | 183.4 | 5.50 | A1 | Raman and infrared | 8.3 | Mo 88% |
| 71 | 185.6 | 5.56 | B1 | Raman and infrared | 4.6 | Mo 91% |
| 72 | 185.7 | 5.57 | A1 | Raman and infrared | 10.1 | Mo 95% |
| 73 | 186.3 | 5.58 | B2 | Raman and infrared | 9.6 | Mo 95% |
| 74 | 186.8 | 5.60 | B2 | Raman and infrared | 8.3 | Mo 93% |
| 75 | 186.8 | 5.60 | B1 | Raman and infrared | 5.6 | Mo 95% |
| 76 | 187.6 | 5.62 | B2 | Raman and infrared | 6.4 | Mo 91% |
| 77 | 188.3 | 5.65 | B1 | Raman and infrared | 3.6 | Mo 92% |
| 78 | 191.6 | 5.74 | A1 | Raman and infrared | 14.9 | Mo 91% |
| 79 | 193.9 | 5.81 | B1 | Raman and infrared | 11.7 | Mo 97% |
| 80 | 194.0 | 5.82 | B2 | Raman and infrared | 12.3 | Mo 97% |
| 81 | 195.4 | 5.86 | A1 | Raman and infrared | 17.2 | Mo 93% |
| 82 | 197.8 | 5.93 | A1 | Raman and infrared | 12.4 | Mo 97% |
| 83 | 205.3 | 6.15 | A1 | Raman and infrared | 7.3 | Mo 100% |
| 84 | 206.4 | 6.19 | B2 | Raman and infrared | 7.2 | Mo 100% |
| 85 | 206.6 | 6.19 | B1 | Raman and infrared | 7.1 | Mo 100% |
| 86 | 206.8 | 6.20 | A1 | Raman and infrared | 15.4 | Mo 98% |
| 87 | 208.5 | 6.25 | A1 | Raman and infrared | 13.8 | Mo 100% |
| 88 | 209.5 | 6.28 | B2 | Raman and infrared | 11.6 | Mo 99% |
| 89 | 210.1 | 6.30 | B1 | Raman and infrared | 17.6 | Mo 99% |
| 90 | 211.6 | 6.34 | A1 | Raman and infrared | 12.8 | Mo 99% |
| 91 | 213.0 | 6.38 | A1 | Raman and infrared | 14.0 | Mo 99% |
| 92 | 213.0 | 6.38 | B2 | Raman and infrared | 17.8 | Mo 98% |
| 93 | 213.5 | 6.40 | B1 | Raman and infrared | 14.8 | Mo 98% |
| 94 | 217.0 | 6.51 | A1 | Raman and infrared | 12.1 | Mo 98% |
| 95 | 218.1 | 6.54 | A1 | Raman and infrared | 11.6 | Mo 99% |
| 96 | 220.2 | 6.60 | B1 | Raman and infrared | 17.5 | Mo 96% |
| 97 | 220.8 | 6.62 | B2 | Raman and infrared | 17.5 | Mo 97% |
| 98 | 220.8 | 6.62 | A1 | Raman and infrared | 7.9 | Mo 99% |
| 99 | 222.6 | 6.67 | A1 | Raman and infrared | 6.2 | Mo 98% |
| 100 | 225.7 | 6.77 | B1 | Raman and infrared | 12.6 | Mo 93% |
| 101 | 225.9 | 6.77 | A1 | Raman and infrared | 7.8 | Mo 99% |
| 102 | 225.9 | 6.77 | B2 | Raman and infrared | 14.7 | Mo 93% |
| 103 | 229.3 | 6.87 | B2 | Raman and infrared | 14.9 | Mo 93% |
| 104 | 230.2 | 6.90 | B1 | Raman and infrared | 12.5 | Mo 94% |
| 105 | 230.5 | 6.91 | A1 | Raman and infrared | 11.8 | Mo 99% |
| 106 | 232.1 | 6.96 | A1 | Raman and infrared | 4.8 | Mo 100% |
| 107 | 233.2 | 6.99 | B1 | Raman and infrared | 16.0 | Mo 95% |
| 108 | 233.5 | 7.00 | B2 | Raman and infrared | 16.0 | Mo 96% |
| 109 | 235.1 | 7.05 | A1 | Raman and infrared | 14.8 | Mo 96% |
| 110 | 239.7 | 7.19 | A1 | Raman and infrared | 12.4 | Mo 99% |
| 111 | 242.6 | 7.27 | B2 | Raman and infrared | 12.8 | Mo 97% |
| 112 | 242.7 | 7.28 | B1 | Raman and infrared | 12.5 | Mo 97% |
| 113 | 246.2 | 7.38 | A1 | Raman and infrared | 15.5 | Mo 96% |
| 114 | 249.3 | 7.47 | A1 | Raman and infrared | 13.6 | Mo 96% |
| 115 | 252.3 | 7.56 | B2 | Raman and infrared | 17.7 | Mo 98% |
| 116 | 252.5 | 7.57 | B1 | Raman and infrared | 17.5 | Mo 98% |
| 117 | 259.7 | 7.79 | B1 | Raman and infrared | 18.2 | Mo 97% |
| 118 | 259.8 | 7.79 | B2 | Raman and infrared | 18.5 | Mo 97% |
| 119 | 260.9 | 7.82 | A1 | Raman and infrared | 4.8 | Mo 96% |
| 120 | 267.4 | 8.02 | B1 | Raman and infrared | 11.3 | Mo 96% |
| 121 | 268.3 | 8.04 | B2 | Raman and infrared | 11.8 | Mo 97% |
| 122 | 273.0 | 8.19 | B1 | Raman and infrared | 12.1 | Mo 99% |
| 123 | 273.1 | 8.19 | B2 | Raman and infrared | 13.0 | Mo 99% |

The eigenvectors of the lowest and highest modes follow, weighted by mass and of unit length, with one partner of any degenerate set:

| Atom | 14 cm⁻¹ (B1) | 14 cm⁻¹ (B2) | 16 cm⁻¹ (A1) | 273 cm⁻¹ (B1) | 273 cm⁻¹ (B2) |
| --- | --- | --- | --- | --- | --- |
| Mo1 | 0.054 0.000 0.000 | 0.000 -0.053 0.000 | 0.000 0.000 0.050 | 0.099 0.000 0.000 | 0.000 0.128 0.000 |
| Mo2 | 0.044 0.000 0.000 | 0.000 -0.035 0.000 | 0.000 0.000 0.044 | 0.012 0.000 0.000 | 0.000 0.021 0.000 |
| Mo3 | 0.066 0.000 0.000 | 0.000 -0.065 0.000 | 0.000 0.000 0.055 | 0.343 0.000 0.000 | 0.000 -0.334 0.000 |
| Mo4 | 0.063 0.000 0.000 | 0.000 -0.062 0.000 | 0.000 0.000 0.054 | 0.264 0.000 0.000 | 0.000 0.275 0.000 |
| Mo5 | 0.059 0.000 0.000 | 0.000 -0.058 0.000 | 0.000 0.000 0.052 | 0.172 0.000 0.000 | 0.000 -0.168 0.000 |
| Mo6 | 0.071 0.000 0.000 | 0.000 -0.070 0.000 | 0.000 0.000 0.057 | 0.212 0.000 0.000 | 0.000 0.198 0.000 |
| Mo7 | 0.070 0.000 0.000 | 0.000 -0.069 0.000 | 0.000 0.000 0.057 | 0.294 0.000 0.000 | 0.000 -0.293 0.000 |
| Mo8 | 0.068 0.000 0.000 | 0.000 -0.068 0.000 | 0.000 0.000 0.056 | 0.326 0.000 0.000 | 0.000 0.319 0.000 |
| Mo9 | 0.065 0.000 0.000 | 0.000 -0.065 0.000 | 0.000 0.000 0.058 | 0.107 0.000 0.000 | 0.000 -0.130 0.000 |
| Mo10 | 0.069 0.000 0.000 | 0.000 -0.068 0.000 | 0.000 0.000 0.057 | 0.140 0.000 0.000 | 0.000 0.138 0.000 |
| Mo11 | 0.051 0.000 0.000 | 0.000 -0.052 0.000 | 0.000 0.000 0.053 | 0.009 0.000 0.000 | 0.000 0.026 0.000 |
| Mo12 | 0.057 0.000 0.000 | 0.000 -0.057 0.000 | 0.000 0.000 0.056 | 0.026 0.000 0.000 | 0.000 -0.042 0.000 |
| Mo13 | 0.041 0.000 0.000 | 0.000 -0.032 0.000 | 0.000 0.000 0.048 | 0.000 0.000 0.000 | 0.000 0.001 0.000 |
| Mo14 | 0.032 0.000 0.000 | 0.000 -0.041 0.000 | 0.000 0.000 0.048 | -0.002 0.000 0.000 | 0.000 0.002 0.000 |
| Mo15 | 0.045 0.000 0.000 | 0.000 -0.046 0.000 | 0.000 0.000 0.054 | 0.001 0.000 0.000 | 0.000 -0.008 0.000 |
| Mo16 | 0.054 0.000 0.000 | 0.000 -0.054 0.000 | 0.000 0.000 0.050 | -0.128 0.000 0.000 | 0.000 -0.099 0.000 |
| Mo17 | 0.050 0.000 0.000 | 0.000 -0.049 0.000 | 0.000 0.000 0.049 | -0.033 0.000 0.000 | 0.000 0.032 0.000 |
| Mo18 | 0.036 0.000 0.000 | 0.000 -0.044 0.000 | 0.000 0.000 0.044 | -0.022 0.000 0.000 | 0.000 -0.011 0.000 |
| Mo19 | 0.066 0.000 0.000 | 0.000 -0.065 0.000 | 0.000 0.000 0.055 | -0.350 0.000 0.000 | 0.000 0.339 0.000 |
| Mo20 | 0.063 0.000 0.000 | 0.000 -0.062 0.000 | 0.000 0.000 0.054 | -0.283 0.000 0.000 | 0.000 -0.257 0.000 |
| Mo21 | 0.071 0.000 0.000 | 0.000 -0.070 0.000 | 0.000 0.000 0.057 | -0.197 0.000 0.000 | 0.000 -0.212 0.000 |
| Mo22 | 0.070 0.000 0.000 | 0.000 -0.069 0.000 | 0.000 0.000 0.057 | -0.289 0.000 0.000 | 0.000 0.285 0.000 |
| Mo23 | 0.068 0.000 0.000 | 0.000 -0.068 0.000 | 0.000 0.000 0.056 | -0.321 0.000 0.000 | 0.000 -0.318 0.000 |
| Mo24 | 0.065 0.000 0.000 | 0.000 -0.065 0.000 | 0.000 0.000 0.057 | -0.105 0.000 0.000 | 0.000 0.133 0.000 |
| Mo25 | 0.069 0.000 0.000 | 0.000 -0.069 0.000 | 0.000 0.000 0.057 | -0.114 0.000 0.000 | 0.000 -0.151 0.000 |
| Mo26 | 0.069 0.000 0.000 | 0.000 -0.069 0.000 | 0.000 0.000 0.057 | -0.132 0.000 0.000 | 0.000 0.136 0.000 |
| Mo27 | 0.051 0.000 0.000 | 0.000 -0.051 0.000 | 0.000 0.000 0.053 | -0.007 0.000 0.000 | 0.000 -0.027 0.000 |
| Mo28 | 0.057 0.000 0.000 | 0.000 -0.057 0.000 | 0.000 0.000 0.055 | -0.023 0.000 0.000 | 0.000 0.054 0.000 |
| Mo29 | 0.062 0.000 0.000 | 0.000 -0.062 0.000 | 0.000 0.000 0.057 | -0.052 0.000 0.000 | 0.000 -0.075 0.000 |
| Mo30 | 0.018 0.000 0.000 | 0.000 -0.017 0.000 | 0.000 0.000 0.051 | 0.011 0.000 0.000 | 0.000 -0.010 0.000 |
| Re1 | 0.067 0.000 0.000 | 0.000 -0.066 0.000 | 0.000 0.000 0.070 | 0.022 0.000 0.000 | 0.000 -0.022 0.000 |
| Re2 | 0.097 0.000 0.000 | 0.000 -0.097 0.000 | 0.000 0.000 0.082 | 0.066 0.000 0.000 | 0.000 -0.072 0.000 |
| Re3 | 0.087 0.000 0.000 | 0.000 -0.088 0.000 | 0.000 0.000 0.080 | 0.030 0.000 0.000 | 0.000 0.041 0.000 |
| Re4 | 0.083 0.000 0.000 | 0.000 -0.082 0.000 | 0.000 0.000 0.075 | -0.089 0.000 0.000 | 0.000 0.087 0.000 |
| Re5 | 0.014 0.000 0.000 | 0.000 -0.016 0.000 | 0.000 0.000 0.075 | 0.000 0.000 0.000 | 0.000 0.000 0.000 |
| Re6 | 0.060 0.000 0.000 | 0.000 -0.062 0.000 | 0.000 0.000 0.075 | 0.000 0.000 0.000 | 0.000 0.003 0.000 |
| Ba1 | -0.357 0.000 0.000 | 0.000 0.356 0.000 | 0.000 0.000 -0.333 | 0.000 0.000 0.000 | 0.000 0.000 0.000 |
| Ba2 | -0.548 0.000 0.000 | 0.000 0.549 0.000 | 0.000 0.000 -0.564 | 0.000 0.000 0.000 | 0.000 0.000 0.000 |
| Ba3 | -0.054 0.000 0.000 | 0.000 0.052 0.000 | 0.000 0.000 -0.022 | 0.000 0.000 0.000 | 0.000 0.000 0.000 |
| Ba4 | -0.046 0.000 0.000 | 0.000 0.047 0.000 | 0.000 0.000 -0.016 | -0.001 0.000 0.000 | 0.000 0.001 0.000 |
| Ba5 | -0.552 0.000 0.000 | 0.000 0.553 0.000 | 0.000 0.000 -0.519 | 0.000 0.000 0.000 | 0.000 0.000 0.000 |
| Ba6 | -0.356 0.000 0.000 | 0.000 0.355 0.000 | 0.000 0.000 -0.423 | 0.000 0.000 0.000 | 0.000 0.000 0.000 |

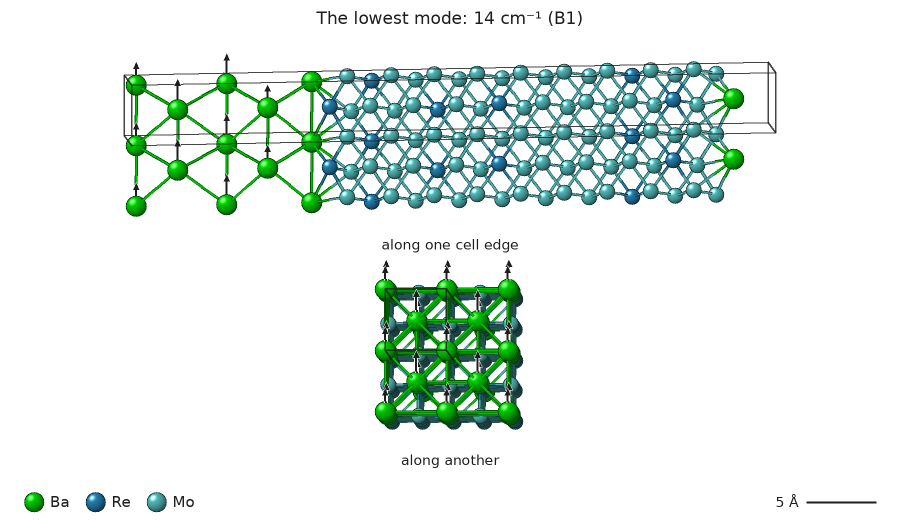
The lowest mode of ordering F1-345 (Pmm2), at 14 cm⁻¹ (B1). Its kinetic energy and motion: Ba 86%. The arrows give the atoms' displacements, much enlarged and seen along two edges of the cell. Those under 15% of the largest are left out.

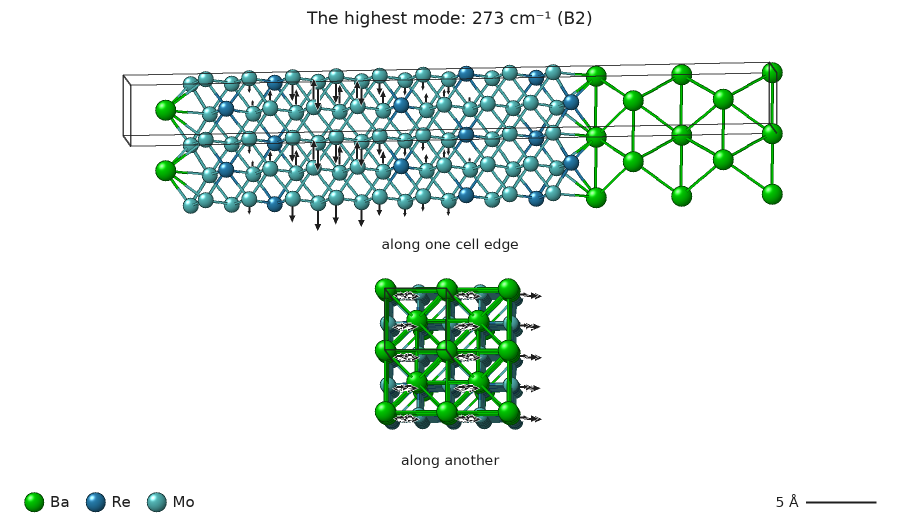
The highest mode of ordering F1-345 (Pmm2), at 273 cm⁻¹ (B2). Its kinetic energy and motion: Mo 99%. The arrows give the atoms' displacements, much enlarged and seen along two edges of the cell. Those under 15% of the largest are left out.

#### Convergence and error bars

To test the settings, a mode was frozen in, by 0.03 Å for the atom that moves most, in both senses. The table has its normal coordinate Q in Å √amu, and the returned forces projected on it, in eV/(Å √amu). The frequency is 521.47 times the root of (F₋ − F₊)/2Q.

| Mode | k-mesh | Cutoff (eV) | Q | F₊ | F₋ | cm⁻¹ |
| --- | --- | --- | --- | --- | --- | --- |
| 14 cm⁻¹ (B1) | 8×8×1 | 500 | 0.63642 | -0.000452 | 0.000452 | 13.90 |
| 14 cm⁻¹ (B1) | 12×12×1 | 500 | 0.63642 | -0.000454 | 0.000454 | 13.93 |
| 14 cm⁻¹ (B1) | 8×8×1 | 650 | 0.63642 | -0.000452 | 0.000452 | 13.90 |
| 273 cm⁻¹ (B2) | 8×8×1 | 500 | 0.86657 | -0.237360 | 0.237360 | 272.92 |
| 273 cm⁻¹ (B2) | 12×12×1 | 500 | 0.86657 | -0.238444 | 0.238444 | 273.54 |
| 273 cm⁻¹ (B2) | 8×8×1 | 650 | 0.86657 | -0.237468 | 0.237468 | 272.98 |

So the mode at 14 cm⁻¹ (B1) moves by 0.04 for the finer mesh, 0.00 for the higher cutoff, 0.00 for freezing the mode in place of single atoms and 0.05 for the noise in the force constants, which add in quadrature to ±0.1 cm⁻¹.

So the mode at 273 cm⁻¹ (B2) moves by 0.62 for the finer mesh, 0.06 for the higher cutoff, 0.20 for freezing the mode in place of single atoms and 0.01 for the noise in the force constants, which add in quadrature to ±0.7 cm⁻¹.

The error bars are numerical, and rounded up. They leave out the functional's own error, which is usually the larger, and all effects of temperature.

#### Against the learned potential

The search kept no frequencies for this cell, so they can't be compared.

```
Our DFT code, r²SCAN+rVV10, a relaxation of the cell and the atoms: 42 atoms (P4mm at rest), 8×8×1 k-points, 500 eV, 10 s on one NVIDIA H100 GPU
Our DFT code, r²SCAN+rVV10, the forces and stress at rest: 42 atoms (P4mm at rest), 8×8×1 k-points, 500 eV, 4 s on one NVIDIA H100 GPU
Our DFT code, r²SCAN+rVV10, the forces of a displaced cell: 42 atoms (P4mm at rest), 8×8×1 k-points, 500 eV, 6 s (median of 66 runs) on one NVIDIA H100 GPU
Our DFT code, r²SCAN+rVV10, the forces of a frozen mode: 42 atoms (P4mm at rest), 8×8×1 k-points, 500 eV, 7 s (median of 4 runs) on one NVIDIA H100 GPU
Our DFT code, r²SCAN+rVV10, the forces of a frozen mode: 42 atoms (P4mm at rest), 12×12×1 k-points, 500 eV, 11 s (median of 4 runs) on one NVIDIA H100 GPU
Our DFT code, r²SCAN+rVV10, the forces of a frozen mode: 42 atoms (P4mm at rest), 8×8×1 k-points, 650 eV, 8 s (median of 4 runs) on one NVIDIA H100 GPU
Our DFT code, r²SCAN+rVV10, a relaxation of the cell and the atoms: 42 atoms (Pmm2 at rest), 8×8×1 k-points, 500 eV, 13 s on one NVIDIA H100 GPU
Our DFT code, r²SCAN+rVV10, the forces and stress at rest: 42 atoms (Pmm2 at rest), 8×8×1 k-points, 500 eV, 6 s on one NVIDIA H100 GPU
Our DFT code, r²SCAN+rVV10, the forces of a displaced cell: 42 atoms (Pmm2 at rest), 8×8×1 k-points, 500 eV, 7 s (median of 84 runs) on one NVIDIA H100 GPU
Our DFT code, r²SCAN+rVV10, the forces of a frozen mode: 42 atoms (Pmm2 at rest), 8×8×1 k-points, 500 eV, 6 s (median of 4 runs) on one NVIDIA H100 GPU
Our DFT code, r²SCAN+rVV10, the forces of a frozen mode: 42 atoms (Pmm2 at rest), 12×12×1 k-points, 500 eV, 8 s (median of 4 runs) on one NVIDIA H100 GPU
Our DFT code, r²SCAN+rVV10, the forces of a frozen mode: 42 atoms (Pmm2 at rest), 8×8×1 k-points, 650 eV, 7 s (median of 4 runs) on one NVIDIA H100 GPU
```

### Limits

Only Γ was calculated, so these modes say nothing of distortions that enlarge the cell. They are harmonic, at 0 K.

## The vibrations under pressure: polymorph F1 of BaReMo5

### Ordering F1-1 (P4mm)

It stands for 65% of the polymorph at 300 K. Its modes are its own, so what follows isn't averaged with other orderings.

The modes are from r²SCAN+rVV10, in our DFT code. The log of the vibrations tells of the occupations.

Pressure shortens bonds and usually raises their frequencies, and a mode that falls instead may point to a coming distortion. The elastic constants and the atoms' shifts under strain, from strained cells, gave the cell and the atoms for a small pressure of each sign. Each of those cells then had its force constants calculated as the relaxed one had, by displacements of 0.015 Å in r²SCAN+rVV10, in our DFT code.

The relaxed cell was strained in each of the six ways, in both senses, with the atoms held at their fractional places. The stress in GPa, positive in tension, and the forces in eV/Å are from r²SCAN+rVV10 on a mesh of 9×9×1 k-points. Shears are engineering strains, and tensors are listed as xx, yy, zz, yz, xz and xy. Our DFT code returned:

```
strain xx +1%
stress 2.7580 1.3701 1.0651 0.0000 0.0000 0.0000
Mo1 0.00000 0.00000 -0.01620
Mo2 0.00000 0.00000 -0.03949
Mo3 0.00000 0.00000 -0.02755
Mo4 0.00000 0.00000 0.02291
Mo5 0.00000 0.00000 -0.01616
Mo6 0.00000 0.00000 -0.05708
Mo7 0.00000 0.00000 -0.00846
Mo8 0.00000 0.00000 -0.04371
Mo9 0.00000 0.00000 0.02102
Mo10 0.00000 0.00000 -0.01944
Mo11 0.00000 0.00000 -0.01189
Mo12 0.00000 0.00000 0.00579
Mo13 0.00000 0.00000 0.04049
Mo14 0.00000 0.00000 -0.05650
Mo15 0.00000 0.00000 -0.00008
Mo16 0.00000 0.00000 0.00315
Mo17 0.00000 0.00000 -0.00108
Mo18 0.00000 0.00000 0.05938
Mo19 0.00000 0.00000 0.04778
Mo20 0.00000 0.00000 -0.03073
Mo21 0.00000 0.00000 -0.00607
Mo22 0.00000 0.00000 -0.00923
Mo23 0.00000 0.00000 0.07559
Mo24 0.00000 0.00000 -0.01687
Mo25 0.00000 0.00000 0.05141
Mo26 0.00000 0.00000 0.01309
Mo27 0.00000 0.00000 0.09991
Mo28 0.00000 0.00000 0.00384
Mo29 0.00000 0.00000 -0.00447
Mo30 0.00000 0.00000 0.00922
Ba1 0.00000 0.00000 -0.00632
Ba2 0.00000 0.00000 0.00604
Ba3 0.00000 0.00000 0.04373
Ba4 0.00000 0.00000 -0.04102
Ba5 0.00000 0.00000 -0.00553
Ba6 0.00000 0.00000 0.00510
Re1 0.00000 0.00000 0.06537
Re2 0.00000 0.00000 -0.03668
Re3 0.00000 0.00000 -0.04359
Re4 0.00000 0.00000 0.20416
Re5 0.00000 0.00000 -0.20563
Re6 0.00000 0.00000 -0.07431

strain xx -1%
stress -2.8818 -1.3917 -1.3165 0.0000 0.0000 0.0000
Mo1 0.00000 0.00000 -0.00402
Mo2 0.00000 0.00000 0.08543
Mo3 0.00000 0.00000 -0.00232
Mo4 0.00000 0.00000 -0.01797
Mo5 0.00000 0.00000 0.02044
Mo6 0.00000 0.00000 -0.07865
Mo7 0.00000 0.00000 -0.03435
Mo8 0.00000 0.00000 -0.07855
Mo9 0.00000 0.00000 -0.00857
Mo10 0.00000 0.00000 0.01226
Mo11 0.00000 0.00000 -0.01020
Mo12 0.00000 0.00000 0.00851
Mo13 0.00000 0.00000 -0.08244
Mo14 0.00000 0.00000 0.02845
Mo15 0.00000 0.00000 -0.02570
Mo16 0.00000 0.00000 -0.02382
Mo17 0.00000 0.00000 0.01954
Mo18 0.00000 0.00000 -0.02746
Mo19 0.00000 0.00000 0.06751
Mo20 0.00000 0.00000 -0.00137
Mo21 0.00000 0.00000 -0.01117
Mo22 0.00000 0.00000 0.01133
Mo23 0.00000 0.00000 0.08856
Mo24 0.00000 0.00000 -0.02551
Mo25 0.00000 0.00000 0.06376
Mo26 0.00000 0.00000 0.00069
Mo27 0.00000 0.00000 0.11171
Mo28 0.00000 0.00000 -0.01266
Mo29 0.00000 0.00000 0.05747
Mo30 0.00000 0.00000 0.00343
Ba1 0.00000 0.00000 0.00071
Ba2 0.00000 0.00000 0.00175
Ba3 0.00000 0.00000 -0.05396
Ba4 0.00000 0.00000 0.05676
Ba5 0.00000 0.00000 -0.00106
Ba6 0.00000 0.00000 -0.00241
Re1 0.00000 0.00000 -0.00408
Re2 0.00000 0.00000 -0.05870
Re3 0.00000 0.00000 -0.06233
Re4 0.00000 0.00000 -0.15493
Re5 0.00000 0.00000 0.15573
Re6 0.00000 0.00000 -0.01184

strain yy +1%
stress 1.3701 2.7580 1.0651 0.0000 0.0000 0.0000
Mo1 0.00000 0.00000 0.00315
Mo2 0.00000 0.00000 0.05938
Mo3 0.00000 0.00000 -0.03073
Mo4 0.00000 0.00000 0.02291
Mo5 0.00000 0.00000 -0.00923
Mo6 0.00000 0.00000 -0.05708
Mo7 0.00000 0.00000 -0.01687
Mo8 0.00000 0.00000 -0.04371
Mo9 0.00000 0.00000 0.01309
Mo10 0.00000 0.00000 0.00384
Mo11 0.00000 0.00000 -0.01189
Mo12 0.00000 0.00000 0.00922
Mo13 0.00000 0.00000 -0.05650
Mo14 0.00000 0.00000 0.04049
Mo15 0.00000 0.00000 -0.00008
Mo16 0.00000 0.00000 -0.01620
Mo17 0.00000 0.00000 -0.00108
Mo18 0.00000 0.00000 -0.03949
Mo19 0.00000 0.00000 0.04778
Mo20 0.00000 0.00000 -0.02755
Mo21 0.00000 0.00000 -0.00607
Mo22 0.00000 0.00000 -0.01616
Mo23 0.00000 0.00000 0.07559
Mo24 0.00000 0.00000 -0.00846
Mo25 0.00000 0.00000 0.05141
Mo26 0.00000 0.00000 0.02102
Mo27 0.00000 0.00000 0.09991
Mo28 0.00000 0.00000 -0.01944
Mo29 0.00000 0.00000 -0.00447
Mo30 0.00000 0.00000 0.00579
Ba1 0.00000 0.00000 -0.00632
Ba2 0.00000 0.00000 0.00604
Ba3 0.00000 0.00000 0.04373
Ba4 0.00000 0.00000 -0.04102
Ba5 0.00000 0.00000 -0.00553
Ba6 0.00000 0.00000 0.00510
Re1 0.00000 0.00000 0.06537
Re2 0.00000 0.00000 -0.03668
Re3 0.00000 0.00000 -0.04359
Re4 0.00000 0.00000 0.20416
Re5 0.00000 0.00000 -0.20563
Re6 0.00000 0.00000 -0.07431

strain yy -1%
stress -1.3917 -2.8818 -1.3165 0.0000 0.0000 0.0000
Mo1 0.00000 0.00000 -0.02382
Mo2 0.00000 0.00000 -0.02746
Mo3 0.00000 0.00000 -0.00137
Mo4 0.00000 0.00000 -0.01797
Mo5 0.00000 0.00000 0.01133
Mo6 0.00000 0.00000 -0.07865
Mo7 0.00000 0.00000 -0.02551
Mo8 0.00000 0.00000 -0.07855
Mo9 0.00000 0.00000 0.00069
Mo10 0.00000 0.00000 -0.01266
Mo11 0.00000 0.00000 -0.01020
Mo12 0.00000 0.00000 0.00343
Mo13 0.00000 0.00000 0.02845
Mo14 0.00000 0.00000 -0.08244
Mo15 0.00000 0.00000 -0.02570
Mo16 0.00000 0.00000 -0.00402
Mo17 0.00000 0.00000 0.01954
Mo18 0.00000 0.00000 0.08543
Mo19 0.00000 0.00000 0.06751
Mo20 0.00000 0.00000 -0.00232
Mo21 0.00000 0.00000 -0.01117
Mo22 0.00000 0.00000 0.02044
Mo23 0.00000 0.00000 0.08856
Mo24 0.00000 0.00000 -0.03435
Mo25 0.00000 0.00000 0.06376
Mo26 0.00000 0.00000 -0.00857
Mo27 0.00000 0.00000 0.11171
Mo28 0.00000 0.00000 0.01226
Mo29 0.00000 0.00000 0.05747
Mo30 0.00000 0.00000 0.00851
Ba1 0.00000 0.00000 0.00071
Ba2 0.00000 0.00000 0.00175
Ba3 0.00000 0.00000 -0.05396
Ba4 0.00000 0.00000 0.05676
Ba5 0.00000 0.00000 -0.00106
Ba6 0.00000 0.00000 -0.00241
Re1 0.00000 0.00000 -0.00408
Re2 0.00000 0.00000 -0.05870
Re3 0.00000 0.00000 -0.06233
Re4 0.00000 0.00000 -0.15493
Re5 0.00000 0.00000 0.15573
Re6 0.00000 0.00000 -0.01184

strain zz +1%
stress 1.1862 1.1862 2.6910 0.0000 0.0000 0.0000
Mo1 0.00000 0.00000 -0.00750
Mo2 0.00000 0.00000 -0.10936
Mo3 0.00000 0.00000 -0.03421
Mo4 0.00000 0.00000 0.00237
Mo5 0.00000 0.00000 -0.00907
Mo6 0.00000 0.00000 -0.06833
Mo7 0.00000 0.00000 -0.00515
Mo8 0.00000 0.00000 -0.06646
Mo9 0.00000 0.00000 0.01688
Mo10 0.00000 0.00000 0.00185
Mo11 0.00000 0.00000 -0.01110
Mo12 0.00000 0.00000 0.01292
Mo13 0.00000 0.00000 0.10846
Mo14 0.00000 0.00000 0.10846
Mo15 0.00000 0.00000 0.02444
Mo16 0.00000 0.00000 -0.00750
Mo17 0.00000 0.00000 -0.03200
Mo18 0.00000 0.00000 -0.10936
Mo19 0.00000 0.00000 0.05930
Mo20 0.00000 0.00000 -0.03421
Mo21 0.00000 0.00000 -0.01645
Mo22 0.00000 0.00000 -0.00907
Mo23 0.00000 0.00000 0.07785
Mo24 0.00000 0.00000 -0.00515
Mo25 0.00000 0.00000 0.05574
Mo26 0.00000 0.00000 0.01688
Mo27 0.00000 0.00000 0.10227
Mo28 0.00000 0.00000 0.00185
Mo29 0.00000 0.00000 0.03883
Mo30 0.00000 0.00000 0.01292
Ba1 0.00000 0.00000 0.00768
Ba2 0.00000 0.00000 0.00380
Ba3 0.00000 0.00000 0.04430
Ba4 0.00000 0.00000 -0.04255
Ba5 0.00000 0.00000 -0.00344
Ba6 0.00000 0.00000 -0.00939
Re1 0.00000 0.00000 0.01514
Re2 0.00000 0.00000 -0.04873
Re3 0.00000 0.00000 -0.05058
Re4 0.00000 0.00000 0.24901
Re5 0.00000 0.00000 -0.24733
Re6 0.00000 0.00000 -0.03412

strain zz -1%
stress -1.1967 -1.1967 -3.0340 0.0000 0.0000 0.0000
Mo1 0.00000 0.00000 -0.01040
Mo2 0.00000 0.00000 0.15878
Mo3 0.00000 0.00000 -0.00292
Mo4 0.00000 0.00000 0.00148
Mo5 0.00000 0.00000 0.01219
Mo6 0.00000 0.00000 -0.06160
Mo7 0.00000 0.00000 -0.04028
Mo8 0.00000 0.00000 -0.05157
Mo9 0.00000 0.00000 -0.00072
Mo10 0.00000 0.00000 -0.01093
Mo11 0.00000 0.00000 -0.01586
Mo12 0.00000 0.00000 0.00274
Mo13 0.00000 0.00000 -0.15213
Mo14 0.00000 0.00000 -0.15213
Mo15 0.00000 0.00000 -0.04845
Mo16 0.00000 0.00000 -0.01040
Mo17 0.00000 0.00000 0.04887
Mo18 0.00000 0.00000 0.15878
Mo19 0.00000 0.00000 0.05326
Mo20 0.00000 0.00000 -0.00292
Mo21 0.00000 0.00000 0.00331
Mo22 0.00000 0.00000 0.01219
Mo23 0.00000 0.00000 0.08298
Mo24 0.00000 0.00000 -0.04028
Mo25 0.00000 0.00000 0.05956
Mo26 0.00000 0.00000 -0.00072
Mo27 0.00000 0.00000 0.10367
Mo28 0.00000 0.00000 -0.01093
Mo29 0.00000 0.00000 0.01409
Mo30 0.00000 0.00000 0.00274
Ba1 0.00000 0.00000 -0.01307
Ba2 0.00000 0.00000 0.00319
Ba3 0.00000 0.00000 -0.05556
Ba4 0.00000 0.00000 0.05871
Ba5 0.00000 0.00000 -0.00257
Ba6 0.00000 0.00000 0.01194
Re1 0.00000 0.00000 0.06425
Re2 0.00000 0.00000 -0.04056
Re3 0.00000 0.00000 -0.05450
Re4 0.00000 0.00000 -0.19292
Re5 0.00000 0.00000 0.18836
Re6 0.00000 0.00000 -0.06968

strain yz +2%
stress 0.0069 -0.0724 -0.1160 1.4236 0.0000 0.0000
Mo1 0.00000 0.00713 -0.00872
Mo2 0.00000 -0.10763 0.02285
Mo3 0.00000 -0.01699 -0.01937
Mo4 0.00000 -0.00407 0.00440
Mo5 0.00000 -0.00617 0.00121
Mo6 0.00000 0.01286 -0.06680
Mo7 0.00000 0.00941 -0.02056
Mo8 0.00000 0.00380 -0.05894
Mo9 0.00000 0.00579 0.00764
Mo10 0.00000 -0.02207 -0.00167
Mo11 0.00000 0.00079 -0.01327
Mo12 0.00000 -0.00329 0.00695
Mo13 0.00000 0.10863 -0.02247
Mo14 0.00000 0.06377 -0.02288
Mo15 0.00000 0.02628 -0.01276
Mo16 0.00000 0.02827 -0.01280
Mo17 0.00000 -0.02736 0.01034
Mo18 0.00000 -0.06502 0.02375
Mo19 0.00000 0.00182 0.05650
Mo20 0.00000 -0.01343 -0.01791
Mo21 0.00000 -0.00094 -0.00701
Mo22 0.00000 -0.03366 0.00050
Mo23 0.00000 -0.00429 0.08004
Mo24 0.00000 0.02570 -0.02306
Mo25 0.00000 0.00525 0.05954
Mo26 0.00000 0.02190 0.00655
Mo27 0.00000 -0.01043 0.10549
Mo28 0.00000 -0.00568 -0.00386
Mo29 0.00000 -0.00620 0.02343
Mo30 0.00000 0.00677 0.00862
Ba1 0.00000 0.00639 -0.00326
Ba2 0.00000 0.00275 0.00337
Ba3 0.00000 0.03501 -0.00570
Ba4 0.00000 -0.03366 0.00811
Ba5 0.00000 -0.00255 -0.00276
Ba6 0.00000 -0.00632 0.00186
Re1 0.00000 0.01653 0.03120
Re2 0.00000 -0.00421 -0.04646
Re3 0.00000 0.01129 -0.04946
Re4 0.00000 0.08294 0.02991
Re5 0.00000 -0.08374 -0.03014
Re6 0.00000 -0.02540 -0.04239

strain yz -2%
stress 0.0069 -0.0724 -0.1160 -1.4236 0.0000 0.0000
Mo1 0.00000 -0.00713 -0.00872
Mo2 0.00000 0.10763 0.02285
Mo3 0.00000 0.01699 -0.01937
Mo4 0.00000 0.00407 0.00440
Mo5 0.00000 0.00617 0.00121
Mo6 0.00000 -0.01286 -0.06680
Mo7 0.00000 -0.00941 -0.02056
Mo8 0.00000 -0.00380 -0.05894
Mo9 0.00000 -0.00579 0.00764
Mo10 0.00000 0.02207 -0.00167
Mo11 0.00000 -0.00079 -0.01327
Mo12 0.00000 0.00329 0.00695
Mo13 0.00000 -0.10863 -0.02247
Mo14 0.00000 -0.06377 -0.02288
Mo15 0.00000 -0.02628 -0.01276
Mo16 0.00000 -0.02827 -0.01280
Mo17 0.00000 0.02736 0.01034
Mo18 0.00000 0.06502 0.02375
Mo19 0.00000 -0.00182 0.05650
Mo20 0.00000 0.01343 -0.01791
Mo21 0.00000 0.00094 -0.00701
Mo22 0.00000 0.03366 0.00050
Mo23 0.00000 0.00429 0.08004
Mo24 0.00000 -0.02570 -0.02306
Mo25 0.00000 -0.00525 0.05954
Mo26 0.00000 -0.02190 0.00655
Mo27 0.00000 0.01043 0.10549
Mo28 0.00000 0.00568 -0.00386
Mo29 0.00000 0.00620 0.02343
Mo30 0.00000 -0.00677 0.00862
Ba1 0.00000 -0.00639 -0.00326
Ba2 0.00000 -0.00275 0.00337
Ba3 0.00000 -0.03501 -0.00570
Ba4 0.00000 0.03366 0.00811
Ba5 0.00000 0.00255 -0.00276
Ba6 0.00000 0.00632 0.00186
Re1 0.00000 -0.01653 0.03120
Re2 0.00000 0.00421 -0.04646
Re3 0.00000 -0.01129 -0.04946
Re4 0.00000 -0.08294 0.02991
Re5 0.00000 0.08374 -0.03014
Re6 0.00000 0.02540 -0.04239

strain xz +2%
stress -0.0724 0.0069 -0.1160 0.0000 1.4236 0.0000
Mo1 0.02827 0.00000 -0.01280
Mo2 -0.06502 0.00000 0.02375
Mo3 -0.01343 0.00000 -0.01791
Mo4 -0.00407 0.00000 0.00440
Mo5 -0.03366 0.00000 0.00050
Mo6 0.01286 0.00000 -0.06680
Mo7 0.02570 0.00000 -0.02306
Mo8 0.00380 0.00000 -0.05894
Mo9 0.02190 0.00000 0.00655
Mo10 -0.00568 0.00000 -0.00386
Mo11 0.00079 0.00000 -0.01327
Mo12 0.00677 0.00000 0.00862
Mo13 0.06377 0.00000 -0.02288
Mo14 0.10863 0.00000 -0.02247
Mo15 0.02628 0.00000 -0.01276
Mo16 0.00713 0.00000 -0.00872
Mo17 -0.02736 0.00000 0.01034
Mo18 -0.10763 0.00000 0.02285
Mo19 0.00182 0.00000 0.05650
Mo20 -0.01699 0.00000 -0.01937
Mo21 -0.00094 0.00000 -0.00701
Mo22 -0.00617 0.00000 0.00121
Mo23 -0.00429 0.00000 0.08004
Mo24 0.00941 0.00000 -0.02056
Mo25 0.00525 0.00000 0.05954
Mo26 0.00579 0.00000 0.00764
Mo27 -0.01043 0.00000 0.10549
Mo28 -0.02207 0.00000 -0.00167
Mo29 -0.00620 0.00000 0.02343
Mo30 -0.00329 0.00000 0.00695
Ba1 0.00639 0.00000 -0.00326
Ba2 0.00275 0.00000 0.00337
Ba3 0.03501 0.00000 -0.00570
Ba4 -0.03366 0.00000 0.00811
Ba5 -0.00255 0.00000 -0.00276
Ba6 -0.00632 0.00000 0.00186
Re1 0.01653 0.00000 0.03120
Re2 -0.00421 0.00000 -0.04646
Re3 0.01129 0.00000 -0.04946
Re4 0.08294 0.00000 0.02991
Re5 -0.08374 0.00000 -0.03014
Re6 -0.02540 0.00000 -0.04239

strain xz -2%
stress -0.0724 0.0069 -0.1160 0.0000 -1.4236 0.0000
Mo1 -0.02827 0.00000 -0.01280
Mo2 0.06502 0.00000 0.02375
Mo3 0.01343 0.00000 -0.01791
Mo4 0.00407 0.00000 0.00440
Mo5 0.03366 0.00000 0.00050
Mo6 -0.01286 0.00000 -0.06680
Mo7 -0.02570 0.00000 -0.02306
Mo8 -0.00380 0.00000 -0.05894
Mo9 -0.02190 0.00000 0.00655
Mo10 0.00568 0.00000 -0.00386
Mo11 -0.00079 0.00000 -0.01327
Mo12 -0.00677 0.00000 0.00862
Mo13 -0.06377 0.00000 -0.02288
Mo14 -0.10863 0.00000 -0.02247
Mo15 -0.02628 0.00000 -0.01276
Mo16 -0.00713 0.00000 -0.00872
Mo17 0.02736 0.00000 0.01034
Mo18 0.10763 0.00000 0.02285
Mo19 -0.00182 0.00000 0.05650
Mo20 0.01699 0.00000 -0.01937
Mo21 0.00094 0.00000 -0.00701
Mo22 0.00617 0.00000 0.00121
Mo23 0.00429 0.00000 0.08004
Mo24 -0.00941 0.00000 -0.02056
Mo25 -0.00525 0.00000 0.05954
Mo26 -0.00579 0.00000 0.00764
Mo27 0.01043 0.00000 0.10549
Mo28 0.02207 0.00000 -0.00167
Mo29 0.00620 0.00000 0.02343
Mo30 0.00329 0.00000 0.00695
Ba1 -0.00639 0.00000 -0.00326
Ba2 -0.00275 0.00000 0.00337
Ba3 -0.03501 0.00000 -0.00570
Ba4 0.03366 0.00000 0.00811
Ba5 0.00255 0.00000 -0.00276
Ba6 0.00632 0.00000 0.00186
Re1 -0.01653 0.00000 0.03120
Re2 0.00421 0.00000 -0.04646
Re3 -0.01129 0.00000 -0.04946
Re4 -0.08294 0.00000 0.02991
Re5 0.08374 0.00000 -0.03014
Re6 0.02540 0.00000 -0.04239

strain xy +2%
stress -0.0206 -0.0206 -0.0948 0.0000 0.0000 1.7812
Mo1 0.00000 0.00000 -0.00706
Mo2 0.00000 0.00000 0.01886
Mo3 0.00000 0.00000 -0.01822
Mo4 0.00000 0.00000 0.00465
Mo5 0.00000 0.00000 0.00091
Mo6 0.00000 0.00000 -0.06931
Mo7 0.00000 0.00000 -0.01790
Mo8 0.00000 0.00000 -0.05895
Mo9 0.00000 0.00000 0.00459
Mo10 0.00000 0.00000 -0.00639
Mo11 0.00000 0.00000 -0.01420
Mo12 0.00000 0.00000 0.00824
Mo13 0.00000 0.00000 -0.01756
Mo14 0.00000 0.00000 -0.01756
Mo15 0.00000 0.00000 -0.00728
Mo16 0.00000 0.00000 -0.00706
Mo17 0.00000 0.00000 0.00308
Mo18 0.00000 0.00000 0.01886
Mo19 0.00000 0.00000 0.05349
Mo20 0.00000 0.00000 -0.01822
Mo21 0.00000 0.00000 -0.00736
Mo22 0.00000 0.00000 0.00091
Mo23 0.00000 0.00000 0.07800
Mo24 0.00000 0.00000 -0.01790
Mo25 0.00000 0.00000 0.05624
Mo26 0.00000 0.00000 0.00459
Mo27 0.00000 0.00000 0.10696
Mo28 0.00000 0.00000 -0.00639
Mo29 0.00000 0.00000 0.02528
Mo30 0.00000 0.00000 0.00824
Ba1 0.00000 0.00000 -0.00321
Ba2 0.00000 0.00000 0.00353
Ba3 0.00000 0.00000 -0.00286
Ba4 0.00000 0.00000 0.00495
Ba5 0.00000 0.00000 -0.00298
Ba6 0.00000 0.00000 0.00176
Re1 0.00000 0.00000 0.03309
Re2 0.00000 0.00000 -0.04256
Re3 0.00000 0.00000 -0.04991
Re4 0.00000 0.00000 0.02920
Re5 0.00000 0.00000 -0.02874
Re6 0.00000 0.00000 -0.04392

strain xy -2%
stress -0.0206 -0.0206 -0.0947 0.0000 0.0000 -1.7812
Mo1 0.00000 0.00000 -0.00706
Mo2 0.00000 0.00000 0.01886
Mo3 0.00000 0.00000 -0.01822
Mo4 0.00000 0.00000 0.00465
Mo5 0.00000 0.00000 0.00091
Mo6 0.00000 0.00000 -0.06931
Mo7 0.00000 0.00000 -0.01790
Mo8 0.00000 0.00000 -0.05895
Mo9 0.00000 0.00000 0.00459
Mo10 0.00000 0.00000 -0.00639
Mo11 0.00000 0.00000 -0.01419
Mo12 0.00000 0.00000 0.00824
Mo13 0.00000 0.00000 -0.01756
Mo14 0.00000 0.00000 -0.01756
Mo15 0.00000 0.00000 -0.00728
Mo16 0.00000 0.00000 -0.00706
Mo17 0.00000 0.00000 0.00308
Mo18 0.00000 0.00000 0.01886
Mo19 0.00000 0.00000 0.05349
Mo20 0.00000 0.00000 -0.01822
Mo21 0.00000 0.00000 -0.00736
Mo22 0.00000 0.00000 0.00091
Mo23 0.00000 0.00000 0.07800
Mo24 0.00000 0.00000 -0.01790
Mo25 0.00000 0.00000 0.05624
Mo26 0.00000 0.00000 0.00459
Mo27 0.00000 0.00000 0.10696
Mo28 0.00000 0.00000 -0.00639
Mo29 0.00000 0.00000 0.02528
Mo30 0.00000 0.00000 0.00824
Ba1 0.00000 0.00000 -0.00321
Ba2 0.00000 0.00000 0.00353
Ba3 0.00000 0.00000 -0.00286
Ba4 0.00000 0.00000 0.00495
Ba5 0.00000 0.00000 -0.00298
Ba6 0.00000 0.00000 0.00176
Re1 0.00000 0.00000 0.03309
Re2 0.00000 0.00000 -0.04256
Re3 0.00000 0.00000 -0.04991
Re4 0.00000 0.00000 0.02920
Re5 0.00000 0.00000 -0.02874
Re6 0.00000 0.00000 -0.04392
```

### The squeezed cell

Its vectors, as rows in Å, are:

```
 4.4240   0.0000   0.0000
 0.0000   4.4240   0.0000
 0.0000   0.0000  45.8795
```

It returned this stress in GPa, positive in tension:

```
-0.2447   0.0000   0.0000
 0.0000  -0.2447   0.0000
 0.0000   0.0000  -0.2270
```

So its pressure is +0.2388 GPa from the relaxed cell's -0.0000, at a volume -1.20% from it. The largest force left on an atom is 22.5 meV/Å. Its displaced cells returned these forces in eV/Å, with the shifts in Å:

```
at rest
Mo1 0.00000 0.00000 0.01139
Mo2 0.00000 0.00000 0.00102
Mo3 0.00000 0.00000 -0.00001
Mo4 0.00000 0.00000 -0.00683
Mo5 0.00000 0.00000 0.00364
Mo6 0.00000 0.00000 -0.00197
Mo7 0.00000 0.00000 0.00697
Mo8 0.00000 0.00000 0.00233
Mo9 0.00000 0.00000 -0.01014
Mo10 0.00000 0.00000 -0.01389
Mo11 0.00000 0.00000 -0.00377
Mo12 0.00000 0.00000 0.00717
Mo13 0.00000 0.00000 -0.00407
Mo14 0.00000 0.00000 -0.00407
Mo15 0.00000 0.00000 -0.01089
Mo16 0.00000 0.00000 0.01139
Mo17 0.00000 0.00000 0.01381
Mo18 0.00000 0.00000 0.00102
Mo19 0.00000 0.00000 -0.00552
Mo20 0.00000 0.00000 -0.00001
Mo21 0.00000 0.00000 -0.00421
Mo22 0.00000 0.00000 0.00364
Mo23 0.00000 0.00000 -0.01206
Mo24 0.00000 0.00000 0.00697
Mo25 0.00000 0.00000 0.00913
Mo26 0.00000 0.00000 -0.01014
Mo27 0.00000 0.00000 0.00466
Mo28 0.00000 0.00000 -0.01389
Mo29 0.00000 0.00000 0.00621
Mo30 0.00000 0.00000 0.00717
Ba1 0.00000 0.00000 0.00422
Ba2 0.00000 0.00000 0.00138
Ba3 0.00000 0.00000 -0.00473
Ba4 0.00000 0.00000 0.00428
Ba5 0.00000 0.00000 -0.00151
Ba6 0.00000 0.00000 -0.00503
Re1 0.00000 0.00000 -0.01605
Re2 0.00000 0.00000 -0.00761
Re3 0.00000 0.00000 0.00690
Re4 0.00000 0.00000 0.01401
Re5 0.00000 0.00000 -0.01335
Re6 0.00000 0.00000 0.02249

Mo1 moved by 0.00143 0.00143 0.01486
Mo1 -0.01842 -0.01784 -0.19780
Mo2 0.00087 0.00017 0.04337
Mo3 -0.00006 0.00063 0.03333
Mo4 0.00483 -0.00010 0.02961
Mo5 0.00050 0.00040 0.01187
Mo6 -0.00035 -0.00028 -0.00411
Mo7 0.00016 0.00010 0.01383
Mo8 -0.00009 -0.00019 0.00175
Mo9 0.00018 0.00013 -0.00690
Mo10 0.00014 0.00016 -0.01181
Mo11 -0.00009 -0.00005 -0.00570
Mo12 0.00011 0.00007 0.00852
Mo13 0.00004 0.00012 -0.00370
Mo14 0.00017 0.00003 -0.00345
Mo15 -0.00026 -0.00009 -0.01096
Mo16 0.00862 0.00865 0.01083
Mo17 -0.00009 0.00387 0.05117
Mo18 0.00118 0.00177 0.02048
Mo19 -0.00041 -0.00054 -0.00522
Mo20 0.00115 0.00157 0.00770
Mo21 -0.00061 0.00312 0.02173
Mo22 0.00011 0.00001 0.00741
Mo23 -0.00033 -0.00021 -0.01514
Mo24 0.00042 0.00065 0.00414
Mo25 -0.00017 0.00001 0.00895
Mo26 0.00020 0.00023 -0.01035
Mo27 -0.00019 -0.00035 -0.00020
Mo28 0.00021 0.00003 -0.01266
Mo29 -0.00018 -0.00008 0.00391
Mo30 0.00015 0.00006 0.00710
Ba1 0.00001 -0.00003 0.00403
Ba2 0.00000 0.00000 0.00139
Ba3 0.00001 0.00000 -0.00457
Ba4 -0.00001 0.00016 0.00609
Ba5 0.00000 0.00000 -0.00159
Ba6 0.00000 0.00000 -0.00500
Re1 0.00313 -0.00035 -0.01715
Re2 -0.00021 -0.00081 -0.00617
Re3 -0.00034 -0.00011 0.00267
Re4 -0.00005 -0.00004 0.01362
Re5 -0.00020 -0.00075 -0.01252
Re6 -0.00010 -0.00013 0.02153

Mo1 moved by -0.00143 -0.00143 -0.01486
Mo1 0.01834 0.01779 0.21885
Mo2 -0.00088 -0.00018 -0.03997
Mo3 0.00003 -0.00065 -0.03421
Mo4 -0.00504 0.00010 -0.04556
Mo5 -0.00048 -0.00040 -0.00474
Mo6 0.00031 0.00026 0.00014
Mo7 -0.00013 -0.00008 0.00038
Mo8 0.00009 0.00018 0.00300
Mo9 -0.00017 -0.00011 -0.01354
Mo10 -0.00014 -0.00014 -0.01608
Mo11 0.00008 0.00005 -0.00191
Mo12 -0.00010 -0.00007 0.00608
Mo13 -0.00003 -0.00011 -0.00447
Mo14 -0.00016 -0.00003 -0.00467
Mo15 0.00026 0.00009 -0.01083
Mo16 -0.00863 -0.00860 0.01216
Mo17 0.00010 -0.00362 -0.02115
Mo18 -0.00119 -0.00175 -0.01830
Mo19 0.00038 0.00056 -0.00595
Mo20 -0.00112 -0.00162 -0.00749
Mo21 0.00066 -0.00334 -0.03225
Mo22 -0.00011 -0.00001 0.00003
Mo23 0.00033 0.00019 -0.00910
Mo24 -0.00038 -0.00063 0.01005
Mo25 0.00016 -0.00002 0.00933
Mo26 -0.00019 -0.00022 -0.00987
Mo27 0.00019 0.00035 0.00945
Mo28 -0.00021 -0.00003 -0.01520
Mo29 0.00018 0.00007 0.00839
Mo30 -0.00013 -0.00006 0.00741
Ba1 0.00000 0.00003 0.00445
Ba2 0.00000 0.00000 0.00136
Ba3 -0.00001 0.00001 -0.00490
Ba4 0.00002 -0.00014 0.00228
Ba5 0.00000 -0.00001 -0.00144
Ba6 0.00000 0.00000 -0.00507
Re1 -0.00287 0.00035 -0.01208
Re2 0.00016 0.00081 -0.00996
Re3 0.00034 0.00011 0.01122
Re4 0.00004 0.00004 0.01442
Re5 0.00023 0.00072 -0.01377
Re6 0.00009 0.00012 0.02353

Mo2 moved by 0.00143 0.00143 0.01486
Mo1 0.00086 0.00016 0.05218
Mo2 -0.01716 -0.01387 -0.21460
Mo3 0.00033 0.00041 0.00485
Mo4 -0.00036 -0.00017 -0.01021
Mo5 0.00020 0.00024 0.00711
Mo6 -0.00018 -0.00015 -0.00417
Mo7 0.00025 0.00029 0.00862
Mo8 -0.00005 -0.00011 0.00076
Mo9 0.00013 0.00015 -0.00855
Mo10 0.00003 0.00015 -0.01338
Mo11 -0.00005 -0.00008 -0.00500
Mo12 0.00006 0.00011 0.00881
Mo13 -0.00003 0.00016 -0.00314
Mo14 0.00007 0.00007 -0.00471
Mo15 -0.00006 -0.00016 -0.01165
Mo16 0.00175 0.00119 0.03078
Mo17 -0.00177 0.00314 0.04860
Mo18 0.00628 0.00624 -0.01289
Mo19 -0.00047 -0.00035 -0.00816
Mo20 0.00030 0.00022 -0.00338
Mo21 -0.00037 -0.00041 -0.00168
Mo22 0.00020 0.00028 0.00550
Mo23 -0.00015 -0.00034 -0.01506
Mo24 0.00022 0.00021 0.00997
Mo25 -0.00002 -0.00010 0.00865
Mo26 0.00005 0.00016 -0.00936
Mo27 -0.00015 -0.00016 0.00349
Mo28 0.00005 0.00009 -0.01368
Mo29 -0.00007 -0.00012 0.00551
Mo30 0.00003 0.00010 0.00793
Ba1 -0.00009 -0.00040 0.00460
Ba2 0.00000 -0.00001 0.00127
Ba3 0.00002 0.00003 -0.00466
Ba4 0.00126 0.00013 0.02095
Ba5 0.00000 0.00001 -0.00134
Ba6 0.00000 -0.00001 -0.00508
Re1 0.00604 0.00096 0.03877
Re2 -0.00040 -0.00040 -0.00972
Re3 -0.00014 -0.00024 0.00506
Re4 -0.00002 -0.00009 0.01404
Re5 0.00342 0.00281 0.05048
Re6 -0.00003 -0.00014 0.02252

Mo2 moved by -0.00143 -0.00143 -0.01486
Mo1 -0.00088 -0.00019 -0.03115
Mo2 0.01764 0.01375 0.21978
Mo3 -0.00034 -0.00040 -0.00453
Mo4 0.00037 0.00017 -0.00384
Mo5 -0.00019 -0.00024 0.00015
Mo6 0.00018 0.00013 0.00021
Mo7 -0.00025 -0.00027 0.00525
Mo8 0.00006 0.00011 0.00395
Mo9 -0.00013 -0.00015 -0.01173
Mo10 -0.00003 -0.00015 -0.01440
Mo11 0.00004 0.00007 -0.00256
Mo12 -0.00006 -0.00011 0.00558
Mo13 0.00003 -0.00015 -0.00499
Mo14 -0.00007 -0.00006 -0.00344
Mo15 0.00006 0.00016 -0.01012
Mo16 -0.00177 -0.00118 -0.00802
Mo17 0.00174 -0.00333 -0.02222
Mo18 -0.00619 -0.00624 0.01517
Mo19 0.00045 0.00033 -0.00304
Mo20 -0.00032 -0.00022 0.00351
Mo21 0.00039 0.00040 -0.00669
Mo22 -0.00020 -0.00027 0.00188
Mo23 0.00015 0.00033 -0.00912
Mo24 -0.00022 -0.00021 0.00400
Mo25 0.00002 0.00010 0.00959
Mo26 -0.00005 -0.00015 -0.01094
Mo27 0.00015 0.00016 0.00576
Mo28 -0.00006 -0.00009 -0.01416
Mo29 0.00007 0.00012 0.00691
Mo30 -0.00003 -0.00009 0.00647
Ba1 0.00010 0.00040 0.00377
Ba2 0.00000 0.00001 0.00148
Ba3 -0.00002 -0.00002 -0.00479
Ba4 -0.00117 -0.00016 -0.01245
Ba5 0.00000 -0.00001 -0.00165
Ba6 0.00000 0.00001 -0.00501
Re1 -0.00645 -0.00103 -0.07316
Re2 0.00041 0.00040 -0.00554
Re3 0.00013 0.00023 0.00879
Re4 0.00002 0.00008 0.01399
Re5 -0.00360 -0.00238 -0.07515
Re6 0.00003 0.00013 0.02248

Mo3 moved by 0.00143 0.00143 0.01486
Mo1 -0.00004 0.00066 0.04549
Mo2 0.00035 0.00042 0.00551
Mo3 -0.01843 -0.01787 -0.19780
Mo4 0.00404 -0.00029 0.01024
Mo5 -0.00005 -0.00014 0.01093
Mo6 -0.00014 -0.00032 -0.00301
Mo7 0.00096 0.00030 0.06221
Mo8 -0.00024 -0.00025 -0.00221
Mo9 0.00045 0.00040 -0.00267
Mo10 0.00010 0.00013 -0.01305
Mo11 -0.00009 -0.00016 -0.00470
Mo12 0.00011 0.00012 0.01179
Mo13 0.00005 0.00010 -0.00341
Mo14 0.00013 0.00007 -0.00232
Mo15 -0.00011 -0.00017 -0.01185
Mo16 0.00161 0.00116 0.01904
Mo17 -0.00054 -0.00054 0.01373
Mo18 0.00022 0.00031 -0.00238
Mo19 -0.00118 0.00384 0.00895
Mo20 0.00886 0.00888 0.00340
Mo21 -0.00052 0.00365 0.02932
Mo22 0.00024 0.00032 -0.00329
Mo23 -0.00030 -0.00015 -0.00910
Mo24 0.00157 0.00180 0.01841
Mo25 -0.00015 -0.00030 0.00344
Mo26 0.00023 0.00026 -0.00760
Mo27 -0.00037 -0.00027 0.00266
Mo28 0.00019 0.00005 -0.01439
Mo29 -0.00007 -0.00005 0.00582
Mo30 0.00010 0.00026 0.00799
Ba1 0.00001 0.00000 0.00414
Ba2 0.00000 0.00000 0.00138
Ba3 -0.00001 0.00000 -0.00455
Ba4 0.00003 0.00009 0.00432
Ba5 0.00000 0.00000 -0.00162
Ba6 0.00000 -0.00001 -0.00506
Re1 -0.00033 -0.00046 -0.00758
Re2 0.00410 -0.00103 0.00217
Re3 -0.00033 -0.00031 0.00518
Re4 -0.00007 -0.00005 0.01285
Re5 -0.00017 -0.00043 -0.01403
Re6 -0.00018 -0.00002 0.02169

Mo3 moved by -0.00143 -0.00143 -0.01486
Mo1 0.00005 -0.00063 -0.02200
Mo2 -0.00033 -0.00040 -0.00387
Mo3 0.01855 0.01782 0.19828
Mo4 -0.00383 0.00030 -0.02229
Mo5 0.00008 0.00014 -0.00366
Mo6 0.00011 0.00031 -0.00113
Mo7 -0.00099 -0.00031 -0.04963
Mo8 0.00024 0.00027 0.00707
Mo9 -0.00044 -0.00041 -0.01822
Mo10 -0.00009 -0.00013 -0.01473
Mo11 0.00008 0.00016 -0.00275
Mo12 -0.00011 -0.00014 0.00265
Mo13 -0.00005 -0.00010 -0.00464
Mo14 -0.00013 -0.00007 -0.00571
Mo15 0.00010 0.00017 -0.00992
Mo16 -0.00159 -0.00112 0.00384
Mo17 0.00054 0.00051 0.01394
Mo18 -0.00023 -0.00032 0.00451
Mo19 0.00119 -0.00405 -0.02188
Mo20 -0.00890 -0.00889 -0.00317
Mo21 0.00047 -0.00344 -0.03444
Mo22 -0.00022 -0.00031 0.01058
Mo23 0.00031 0.00016 -0.01467
Mo24 -0.00157 -0.00184 -0.00452
Mo25 0.00015 0.00031 0.01491
Mo26 -0.00023 -0.00026 -0.01282
Mo27 0.00035 0.00027 0.00686
Mo28 -0.00018 -0.00005 -0.01337
Mo29 0.00007 0.00007 0.00639
Mo30 -0.00010 -0.00028 0.00648
Ba1 -0.00001 0.00000 0.00432
Ba2 0.00000 0.00000 0.00137
Ba3 0.00001 0.00001 -0.00489
Ba4 -0.00003 -0.00008 0.00429
Ba5 0.00000 0.00000 -0.00140
Ba6 0.00000 0.00000 -0.00501
Re1 0.00033 0.00043 -0.02442
Re2 -0.00437 0.00109 -0.02114
Re3 0.00031 0.00031 0.00886
Re4 0.00007 0.00005 0.01507
Re5 0.00018 0.00044 -0.01231
Re6 0.00018 0.00002 0.02321

Mo4 moved by 0.00144 0.00000 0.01493
Mo1 0.00507 0.00000 0.05035
Mo2 -0.00038 0.00000 -0.00222
Mo3 0.00387 0.00000 0.01512
Mo4 -0.02047 0.00000 -0.21373
Mo5 -0.00027 0.00000 0.00017
Mo6 0.00008 0.00000 0.00468
Mo7 -0.00042 0.00000 0.00539
Mo8 0.00001 0.00000 0.00529
Mo9 -0.00028 0.00000 -0.01337
Mo10 -0.00006 0.00000 -0.01572
Mo11 0.00006 0.00000 -0.00204
Mo12 -0.00004 0.00000 0.00709
Mo13 -0.00009 0.00000 -0.00461
Mo14 -0.00014 0.00000 -0.00461
Mo15 0.00021 0.00000 -0.01008
Mo16 -0.00009 0.00000 0.05035
Mo17 0.00125 0.00000 0.02643
Mo18 -0.00018 0.00000 -0.00222
Mo19 0.00137 0.00000 0.00467
Mo20 -0.00026 0.00000 0.01512
Mo21 0.00938 0.00000 -0.00654
Mo22 -0.00028 0.00000 0.00016
Mo23 0.00037 0.00000 -0.01471
Mo24 -0.00049 0.00000 0.00539
Mo25 0.00012 0.00000 0.00932
Mo26 -0.00012 0.00000 -0.01337
Mo27 0.00017 0.00000 0.00679
Mo28 -0.00021 0.00000 -0.01572
Mo29 0.00012 0.00000 0.00648
Mo30 -0.00009 0.00000 0.00709
Ba1 0.00002 0.00000 0.00426
Ba2 0.00000 0.00000 0.00138
Ba3 0.00000 0.00000 -0.00499
Ba4 0.00000 0.00000 0.00457
Ba5 0.00000 0.00000 -0.00125
Ba6 0.00000 0.00000 -0.00502
Re1 0.00041 0.00000 0.02625
Re2 0.00070 0.00000 0.03910
Re3 0.00049 0.00000 0.01245
Re4 0.00004 0.00000 0.01490
Re5 0.00000 0.00000 -0.01654
Re6 0.00015 0.00000 0.02394

Mo4 moved by -0.00144 0.00000 -0.01493
Mo1 -0.00485 0.00000 -0.02511
Mo2 0.00036 0.00000 0.00419
Mo3 -0.00404 0.00000 -0.01754
Mo4 0.02047 0.00000 0.19922
Mo5 0.00028 0.00000 0.00706
Mo6 -0.00009 0.00000 -0.00897
Mo7 0.00044 0.00000 0.00911
Mo8 -0.00001 0.00000 -0.00058
Mo9 0.00028 0.00000 -0.00683
Mo10 0.00007 0.00000 -0.01213
Mo11 -0.00007 0.00000 -0.00558
Mo12 0.00005 0.00000 0.00739
Mo13 0.00009 0.00000 -0.00350
Mo14 0.00014 0.00000 -0.00350
Mo15 -0.00021 0.00000 -0.01166
Mo16 0.00011 0.00000 -0.02511
Mo17 -0.00122 0.00000 0.00133
Mo18 0.00015 0.00000 0.00419
Mo19 -0.00143 0.00000 -0.01539
Mo20 0.00033 0.00000 -0.01754
Mo21 -0.00947 0.00000 -0.00154
Mo22 0.00028 0.00000 0.00706
Mo23 -0.00037 0.00000 -0.00961
Mo24 0.00052 0.00000 0.00911
Mo25 -0.00013 0.00000 0.00889
Mo26 0.00013 0.00000 -0.00683
Mo27 -0.00017 0.00000 0.00270
Mo28 0.00021 0.00000 -0.01214
Mo29 -0.00012 0.00000 0.00593
Mo30 0.00010 0.00000 0.00739
Ba1 -0.00002 0.00000 0.00420
Ba2 0.00000 0.00000 0.00137
Ba3 0.00000 0.00000 -0.00444
Ba4 0.00001 0.00000 0.00397
Ba5 0.00000 0.00000 -0.00177
Ba6 0.00000 0.00000 -0.00505
Re1 -0.00037 0.00000 -0.05679
Re2 -0.00078 0.00000 -0.05657
Re3 -0.00050 0.00000 0.00092
Re4 -0.00004 0.00000 0.01308
Re5 0.00001 0.00000 -0.00993
Re6 -0.00015 0.00000 0.02102

Mo5 moved by 0.00143 0.00143 0.01486
Mo1 0.00050 0.00040 0.01974
Mo2 0.00020 0.00024 0.00444
Mo3 -0.00007 -0.00015 0.00719
Mo4 -0.00028 -0.00027 -0.01021
Mo5 -0.01764 -0.01738 -0.19459
Mo6 0.00377 -0.00053 0.01550
Mo7 -0.00010 0.00019 0.05250
Mo8 -0.00021 -0.00028 0.00199
Mo9 0.00083 0.00019 0.04485
Mo10 0.00044 0.00033 -0.00844
Mo11 -0.00030 -0.00025 -0.00562
Mo12 0.00004 -0.00009 0.01600
Mo13 0.00022 0.00026 -0.00239
Mo14 0.00018 0.00022 -0.00073
Mo15 -0.00041 -0.00003 -0.01332
Mo16 0.00002 0.00011 0.01493
Mo17 -0.00015 -0.00038 0.01034
Mo18 0.00028 0.00020 0.00285
Mo19 -0.00017 -0.00002 -0.00409
Mo20 0.00033 0.00021 -0.00690
Mo21 -0.00025 -0.00023 -0.00618
Mo22 0.00911 0.00909 0.00786
Mo23 -0.00023 0.00368 0.01094
Mo24 0.00109 0.00101 0.01281
Mo25 -0.00024 -0.00018 0.01024
Mo26 0.00151 0.00153 -0.00239
Mo27 -0.00110 0.00352 0.02104
Mo28 0.00017 -0.00002 -0.01091
Mo29 -0.00041 -0.00015 0.00347
Mo30 0.00031 0.00041 0.00068
Ba1 0.00000 0.00000 0.00407
Ba2 0.00000 0.00000 0.00145
Ba3 0.00002 0.00004 -0.00449
Ba4 0.00003 0.00001 0.00438
Ba5 0.00000 0.00000 -0.00149
Ba6 0.00000 0.00000 -0.00515
Re1 -0.00031 -0.00011 -0.02251
Re2 -0.00012 -0.00003 -0.00464
Re3 0.00344 -0.00076 0.02377
Re4 -0.00011 -0.00030 0.01233
Re5 -0.00027 -0.00014 -0.01532
Re6 -0.00010 -0.00033 0.01604

Mo5 moved by -0.00143 -0.00143 -0.01486
Mo1 -0.00048 -0.00040 0.00313
Mo2 -0.00019 -0.00023 -0.00252
Mo3 0.00006 0.00013 -0.00740
Mo4 0.00027 0.00029 -0.00334
Mo5 0.01772 0.01731 0.20174
Mo6 -0.00356 0.00054 -0.01716
Mo7 0.00011 -0.00019 -0.03767
Mo8 0.00019 0.00027 0.00295
Mo9 -0.00084 -0.00020 -0.06667
Mo10 -0.00044 -0.00036 -0.01967
Mo11 0.00029 0.00027 -0.00203
Mo12 -0.00001 0.00010 -0.00173
Mo13 -0.00022 -0.00026 -0.00577
Mo14 -0.00019 -0.00022 -0.00743
Mo15 0.00042 0.00004 -0.00835
Mo16 0.00000 -0.00011 0.00751
Mo17 0.00012 0.00038 0.01728
Mo18 -0.00027 -0.00020 -0.00076
Mo19 0.00019 0.00005 -0.00697
Mo20 -0.00031 -0.00024 0.00699
Mo21 0.00023 0.00025 -0.00226
Mo22 -0.00910 -0.00912 -0.00042
Mo23 0.00019 -0.00344 -0.03194
Mo24 -0.00106 -0.00099 0.00093
Mo25 0.00024 0.00017 0.00843
Mo26 -0.00152 -0.00156 -0.01786
Mo27 0.00113 -0.00371 -0.01368
Mo28 -0.00018 0.00001 -0.01692
Mo29 0.00039 0.00015 0.00899
Mo30 -0.00029 -0.00041 0.01364
Ba1 0.00000 0.00001 0.00438
Ba2 0.00000 0.00000 0.00130
Ba3 -0.00002 -0.00003 -0.00496
Ba4 -0.00002 -0.00001 0.00417
Ba5 0.00000 0.00000 -0.00153
Ba6 0.00000 0.00000 -0.00491
Re1 0.00029 0.00010 -0.00929
Re2 0.00010 0.00004 -0.01040
Re3 -0.00373 0.00082 -0.01301
Re4 0.00012 0.00030 0.01581
Re5 0.00028 0.00014 -0.01151
Re6 0.00011 0.00035 0.02892

Mo6 moved by 0.00144 0.00000 0.01493
Mo1 -0.00032 0.00000 0.00939
Mo2 -0.00018 0.00000 -0.00114
Mo3 -0.00012 0.00000 -0.00107
Mo4 0.00008 0.00000 -0.00009
Mo5 0.00359 0.00000 0.01859
Mo6 -0.01967 0.00000 -0.20384
Mo7 0.00435 0.00000 0.03555
Mo8 0.00012 0.00000 0.01110
Mo9 -0.00047 0.00000 -0.01187
Mo10 -0.00041 0.00000 -0.01827
Mo11 0.00047 0.00000 0.00185
Mo12 -0.00024 0.00000 0.00386
Mo13 -0.00017 0.00000 -0.00565
Mo14 -0.00015 0.00000 -0.00565
Mo15 0.00031 0.00000 -0.00692
Mo16 -0.00027 0.00000 0.00939
Mo17 0.00019 0.00000 0.01623
Mo18 -0.00014 0.00000 -0.00114
Mo19 0.00123 0.00000 0.00073
Mo20 -0.00031 0.00000 -0.00107
Mo21 0.00023 0.00000 -0.00832
Mo22 -0.00050 0.00000 0.01859
Mo23 0.00952 0.00000 -0.01019
Mo24 -0.00034 0.00000 0.03554
Mo25 0.00034 0.00000 0.00729
Mo26 -0.00033 0.00000 -0.01187
Mo27 0.00141 0.00000 0.01265
Mo28 -0.00015 0.00000 -0.01828
Mo29 0.00023 0.00000 0.00897
Mo30 -0.00046 0.00000 0.00386
Ba1 0.00001 0.00000 0.00433
Ba2 0.00000 0.00000 0.00139
Ba3 -0.00002 0.00000 -0.00482
Ba4 -0.00001 0.00000 0.00476
Ba5 0.00000 0.00000 -0.00155
Ba6 0.00000 0.00000 -0.00489
Re1 0.00023 0.00000 -0.01135
Re2 0.00063 0.00000 0.03919
Re3 0.00087 0.00000 0.05960
Re4 0.00013 0.00000 0.01431
Re5 0.00020 0.00000 -0.01406
Re6 0.00014 0.00000 0.02492

Mo6 moved by -0.00144 0.00000 -0.01493
Mo1 0.00034 0.00000 0.01365
Mo2 0.00018 0.00000 0.00326
Mo3 0.00013 0.00000 0.00081
Mo4 -0.00009 0.00000 -0.01374
Mo5 -0.00377 0.00000 -0.01417
Mo6 0.01965 0.00000 0.19980
Mo7 -0.00413 0.00000 -0.01907
Mo8 -0.00013 0.00000 -0.00669
Mo9 0.00049 0.00000 -0.00810
Mo10 0.00042 0.00000 -0.00948
Mo11 -0.00049 0.00000 -0.00998
Mo12 0.00025 0.00000 0.01068
Mo13 0.00017 0.00000 -0.00246
Mo14 0.00017 0.00000 -0.00246
Mo15 -0.00032 0.00000 -0.01479
Mo16 0.00028 0.00000 0.01366
Mo17 -0.00020 0.00000 0.01134
Mo18 0.00014 0.00000 0.00325
Mo19 -0.00121 0.00000 -0.01152
Mo20 0.00031 0.00000 0.00081
Mo21 -0.00026 0.00000 -0.00010
Mo22 0.00058 0.00000 -0.01416
Mo23 -0.00957 0.00000 -0.01358
Mo24 0.00033 0.00000 -0.01907
Mo25 -0.00037 0.00000 0.01100
Mo26 0.00035 0.00000 -0.00810
Mo27 -0.00146 0.00000 -0.00289
Mo28 0.00017 0.00000 -0.00948
Mo29 -0.00025 0.00000 0.00335
Mo30 0.00049 0.00000 0.01068
Ba1 -0.00001 0.00000 0.00412
Ba2 0.00000 0.00000 0.00138
Ba3 0.00002 0.00000 -0.00464
Ba4 0.00001 0.00000 0.00377
Ba5 0.00000 0.00000 -0.00148
Ba6 0.00000 0.00000 -0.00517
Re1 -0.00024 0.00000 -0.02071
Re2 -0.00059 0.00000 -0.05309
Re3 -0.00094 0.00000 -0.04758
Re4 -0.00014 0.00000 0.01372
Re5 -0.00020 0.00000 -0.01271
Re6 -0.00015 0.00000 0.01995

Mo7 moved by 0.00143 0.00143 0.01486
Mo1 0.00014 0.00009 0.01826
Mo2 0.00027 0.00028 0.00278
Mo3 0.00100 0.00032 0.05666
Mo4 -0.00043 -0.00050 -0.00893
Mo5 -0.00010 0.00016 0.04848
Mo6 0.00411 -0.00032 0.02394
Mo7 -0.01814 -0.01834 -0.19818
Mo8 -0.00035 -0.00041 -0.00171
Mo9 0.00023 0.00011 -0.00027
Mo10 0.00015 0.00022 -0.00940
Mo11 -0.00029 -0.00013 -0.00826
Mo12 0.00043 0.00034 0.01492
Mo13 0.00009 0.00016 -0.00267
Mo14 0.00015 0.00014 -0.00229
Mo15 -0.00019 -0.00021 -0.01240
Mo16 0.00065 0.00039 0.00852
Mo17 -0.00046 -0.00037 0.01174
Mo18 0.00022 0.00022 0.00406
Mo19 -0.00109 0.00434 0.02136
Mo20 0.00184 0.00156 0.01140
Mo21 -0.00061 -0.00012 -0.00761
Mo22 0.00100 0.00106 0.00964
Mo23 -0.00024 0.00377 0.00764
Mo24 0.00886 0.00887 0.00266
Mo25 -0.00049 -0.00026 0.00309
Mo26 0.00047 0.00028 -0.01408
Mo27 -0.00026 -0.00025 0.00463
Mo28 0.00021 0.00017 -0.01401
Mo29 -0.00009 -0.00025 0.00252
Mo30 0.00024 0.00028 0.01095
Ba1 -0.00001 0.00001 0.00429
Ba2 0.00000 0.00000 0.00130
Ba3 0.00000 -0.00001 -0.00451
Ba4 0.00003 0.00004 0.00436
Ba5 -0.00001 0.00000 -0.00151
Ba6 0.00000 -0.00001 -0.00515
Re1 -0.00025 -0.00033 -0.01826
Re2 0.00371 -0.00073 0.00967
Re3 -0.00033 -0.00010 0.00720
Re4 -0.00011 -0.00012 0.01217
Re5 -0.00021 -0.00017 -0.01481
Re6 -0.00014 -0.00019 0.02181

Mo7 moved by -0.00143 -0.00143 -0.01486
Mo1 -0.00014 -0.00010 0.00482
Mo2 -0.00024 -0.00028 -0.00058
Mo3 -0.00094 -0.00029 -0.05521
Mo4 0.00041 0.00051 -0.00521
Mo5 0.00010 -0.00021 -0.04171
Mo6 -0.00434 0.00035 -0.03044
Mo7 0.01813 0.01831 0.21142
Mo8 0.00033 0.00040 0.00664
Mo9 -0.00020 -0.00011 -0.02028
Mo10 -0.00015 -0.00022 -0.01831
Mo11 0.00028 0.00014 0.00065
Mo12 -0.00041 -0.00035 -0.00074
Mo13 -0.00008 -0.00015 -0.00531
Mo14 -0.00014 -0.00013 -0.00584
Mo15 0.00018 0.00020 -0.00935
Mo16 -0.00063 -0.00040 0.01445
Mo17 0.00044 0.00038 0.01592
Mo18 -0.00020 -0.00022 -0.00192
Mo19 0.00103 -0.00413 -0.02928
Mo20 -0.00180 -0.00158 -0.01157
Mo21 0.00058 0.00013 -0.00102
Mo22 -0.00099 -0.00110 -0.00223
Mo23 0.00025 -0.00396 -0.03399
Mo24 -0.00885 -0.00884 0.01071
Mo25 0.00048 0.00027 0.01537
Mo26 -0.00046 -0.00029 -0.00626
Mo27 0.00023 0.00027 0.00482
Mo28 -0.00019 -0.00018 -0.01364
Mo29 0.00008 0.00026 0.00967
Mo30 -0.00024 -0.00029 0.00347
Ba1 0.00001 -0.00001 0.00415
Ba2 0.00000 0.00000 0.00145
Ba3 0.00000 0.00001 -0.00493
Ba4 -0.00003 -0.00004 0.00421
Ba5 0.00000 0.00000 -0.00152
Ba6 0.00000 0.00000 -0.00492
Re1 0.00023 0.00034 -0.01395
Re2 -0.00348 0.00070 -0.02239
Re3 0.00030 0.00013 0.00616
Re4 0.00011 0.00012 0.01576
Re5 0.00020 0.00017 -0.01210
Re6 0.00013 0.00019 0.02306

Mo8 moved by 0.00144 0.00000 0.01493
Mo1 -0.00009 0.00000 0.01070
Mo2 -0.00005 0.00000 -0.00067
Mo3 -0.00024 0.00000 -0.00468
Mo4 0.00001 0.00000 -0.00379
Mo5 -0.00020 0.00000 0.00307
Mo6 0.00011 0.00000 0.00704
Mo7 -0.00034 0.00000 0.00281
Mo8 -0.01931 0.00000 -0.20100
Mo9 0.00433 0.00000 0.01442
Mo10 -0.00046 0.00000 -0.01530
Mo11 0.00044 0.00000 0.04506
Mo12 0.00398 0.00000 0.02300
Mo13 -0.00044 0.00000 -0.00692
Mo14 -0.00025 0.00000 -0.00692
Mo15 0.00020 0.00000 -0.00176
Mo16 -0.00018 0.00000 0.01070
Mo17 0.00022 0.00000 0.01390
Mo18 -0.00011 0.00000 -0.00067
Mo19 0.00030 0.00000 -0.00215
Mo20 -0.00025 0.00000 -0.00468
Mo21 0.00016 0.00000 -0.00365
Mo22 -0.00029 0.00000 0.00307
Mo23 0.00027 0.00000 -0.01644
Mo24 -0.00040 0.00000 0.00281
Mo25 0.00918 0.00000 0.01145
Mo26 -0.00042 0.00000 0.01441
Mo27 0.00134 0.00000 0.01069
Mo28 -0.00028 0.00000 -0.01530
Mo29 0.00127 0.00000 0.02017
Mo30 -0.00028 0.00000 0.02301
Ba1 0.00000 0.00000 0.00425
Ba2 0.00000 0.00000 0.00152
Ba3 -0.00001 0.00000 -0.00561
Ba4 0.00001 0.00000 0.00415
Ba5 0.00000 0.00000 -0.00145
Ba6 0.00001 0.00000 -0.00502
Re1 0.00009 0.00000 -0.01430
Re2 0.00049 0.00000 0.00118
Re3 0.00049 0.00000 0.05712
Re4 0.00036 0.00000 0.01912
Re5 0.00005 0.00000 -0.01141
Re6 0.00030 0.00000 0.01808

Mo8 moved by -0.00144 0.00000 -0.01493
Mo1 0.00009 0.00000 0.01195
Mo2 0.00005 0.00000 0.00253
Mo3 0.00025 0.00000 0.00465
Mo4 -0.00002 0.00000 -0.00967
Mo5 0.00020 0.00000 0.00403
Mo6 -0.00013 0.00000 -0.01073
Mo7 0.00035 0.00000 0.01119
Mo8 0.01927 0.00000 0.20615
Mo9 -0.00412 0.00000 -0.03234
Mo10 0.00048 0.00000 -0.01224
Mo11 -0.00047 0.00000 -0.05415
Mo12 -0.00414 0.00000 -0.01173
Mo13 0.00045 0.00000 -0.00118
Mo14 0.00027 0.00000 -0.00118
Mo15 -0.00022 0.00000 -0.01965
Mo16 0.00019 0.00000 0.01195
Mo17 -0.00023 0.00000 0.01382
Mo18 0.00011 0.00000 0.00253
Mo19 -0.00030 0.00000 -0.00924
Mo20 0.00027 0.00000 0.00465
Mo21 -0.00016 0.00000 -0.00493
Mo22 0.00028 0.00000 0.00403
Mo23 -0.00028 0.00000 -0.00771
Mo24 0.00041 0.00000 0.01119
Mo25 -0.00922 0.00000 0.00761
Mo26 0.00041 0.00000 -0.03235
Mo27 -0.00131 0.00000 -0.00097
Mo28 0.00029 0.00000 -0.01224
Mo29 -0.00130 0.00000 -0.00756
Mo30 0.00032 0.00000 -0.01173
Ba1 0.00000 0.00000 0.00419
Ba2 0.00000 0.00000 0.00122
Ba3 0.00002 0.00000 -0.00374
Ba4 -0.00001 0.00000 0.00440
Ba5 0.00000 0.00000 -0.00157
Ba6 -0.00001 0.00000 -0.00506
Re1 -0.00009 0.00000 -0.01763
Re2 -0.00049 0.00000 -0.01604
Re3 -0.00045 0.00000 -0.04239
Re4 -0.00037 0.00000 0.00870
Re5 -0.00005 0.00000 -0.01516
Re6 -0.00031 0.00000 0.02638

Mo9 moved by 0.00143 0.00143 0.01486
Mo1 0.00018 0.00012 0.01462
Mo2 0.00013 0.00014 0.00257
Mo3 0.00044 0.00040 0.00784
Mo4 -0.00028 -0.00012 -0.01001
Mo5 0.00087 0.00020 0.06010
Mo6 -0.00049 -0.00034 -0.00400
Mo7 0.00021 0.00010 0.01714
Mo8 0.00412 -0.00040 0.02434
Mo9 -0.01868 -0.01844 -0.21703
Mo10 0.00017 0.00013 -0.00347
Mo11 -0.00021 -0.00056 -0.00972
Mo12 0.00008 0.00028 0.05508
Mo13 0.00027 0.00016 -0.00199
Mo14 0.00025 0.00020 -0.00257
Mo15 -0.00028 -0.00043 -0.01263
Mo16 0.00023 0.00019 0.01108
Mo17 -0.00021 -0.00014 0.01258
Mo18 0.00015 0.00005 0.00176
Mo19 -0.00037 -0.00028 -0.00904
Mo20 0.00027 0.00023 0.00256
Mo21 -0.00021 -0.00026 -0.00950
Mo22 0.00156 0.00152 0.01125
Mo23 -0.00024 -0.00026 -0.01373
Mo24 0.00030 0.00046 0.00306
Mo25 -0.00026 0.00378 0.02641
Mo26 0.00898 0.00898 -0.01558
Mo27 -0.00086 0.00425 0.03558
Mo28 0.00043 0.00060 -0.01789
Mo29 -0.00046 -0.00033 0.00582
Mo30 0.00117 0.00138 0.02033
Ba1 0.00000 0.00000 0.00411
Ba2 0.00000 -0.00001 0.00138
Ba3 0.00003 0.00003 -0.00433
Ba4 -0.00001 0.00000 0.00445
Ba5 0.00000 0.00000 -0.00154
Ba6 0.00001 -0.00001 -0.00493
Re1 -0.00017 -0.00012 -0.01599
Re2 -0.00031 -0.00042 -0.01080
Re3 0.00393 -0.00069 0.02533
Re4 -0.00022 -0.00014 0.01258
Re5 -0.00010 -0.00009 -0.01460
Re6 -0.00042 -0.00015 0.01941

Mo9 moved by -0.00143 -0.00143 -0.01486
Mo1 -0.00018 -0.00012 0.00798
Mo2 -0.00013 -0.00016 -0.00061
Mo3 -0.00044 -0.00042 -0.00771
Mo4 0.00027 0.00012 -0.00350
Mo5 -0.00080 -0.00019 -0.05142
Mo6 0.00046 0.00034 -0.00023
Mo7 -0.00021 -0.00012 -0.00289
Mo8 -0.00430 0.00043 -0.02217
Mo9 0.01862 0.01838 0.19640
Mo10 -0.00017 -0.00014 -0.02429
Mo11 0.00021 0.00059 0.00209
Mo12 -0.00011 -0.00032 -0.04212
Mo13 -0.00026 -0.00017 -0.00617
Mo14 -0.00025 -0.00021 -0.00574
Mo15 0.00028 0.00044 -0.00918
Mo16 -0.00023 -0.00020 0.01156
Mo17 0.00021 0.00015 0.01506
Mo18 -0.00015 -0.00005 0.00018
Mo19 0.00036 0.00031 -0.00216
Mo20 -0.00025 -0.00024 -0.00267
Mo21 0.00021 0.00027 0.00108
Mo22 -0.00152 -0.00151 -0.00420
Mo23 0.00021 0.00027 -0.01035
Mo24 -0.00028 -0.00047 0.01088
Mo25 0.00027 -0.00393 -0.00984
Mo26 -0.00899 -0.00899 -0.00492
Mo27 0.00080 -0.00399 -0.02336
Mo28 -0.00043 -0.00063 -0.01005
Mo29 0.00046 0.00036 0.00696
Mo30 -0.00116 -0.00141 -0.00620
Ba1 0.00000 0.00000 0.00434
Ba2 0.00000 0.00001 0.00137
Ba3 -0.00004 -0.00004 -0.00514
Ba4 0.00001 0.00000 0.00408
Ba5 0.00000 0.00000 -0.00147
Ba6 -0.00001 0.00001 -0.00513
Re1 0.00017 0.00014 -0.01596
Re2 0.00030 0.00044 -0.00446
Re3 -0.00367 0.00065 -0.00924
Re4 0.00022 0.00015 0.01565
Re5 0.00011 0.00010 -0.01201
Re6 0.00041 0.00016 0.02563

Mo10 moved by 0.00143 0.00143 0.01486
Mo1 0.00013 0.00015 0.01360
Mo2 0.00003 0.00015 0.00149
Mo3 0.00009 0.00013 0.00072
Mo4 -0.00006 -0.00020 -0.00858
Mo5 0.00043 0.00034 0.00929
Mo6 -0.00041 -0.00016 -0.00628
Mo7 0.00014 0.00022 0.01146
Mo8 -0.00047 -0.00027 0.00081
Mo9 0.00016 0.00013 -0.00001
Mo10 -0.01794 -0.01859 -0.22665
Mo11 0.00341 -0.00044 0.02528
Mo12 0.00033 -0.00009 0.04796
Mo13 0.00168 0.00117 0.01503
Mo14 0.00007 0.00094 0.03640
Mo15 0.00375 0.00009 0.02463
Mo16 0.00003 0.00021 0.01270
Mo17 -0.00006 -0.00026 0.01375
Mo18 0.00009 0.00005 0.00127
Mo19 -0.00016 -0.00015 -0.00611
Mo20 0.00005 0.00017 -0.00059
Mo21 -0.00006 -0.00009 -0.00589
Mo22 -0.00001 0.00018 0.00661
Mo23 0.00000 -0.00032 -0.01519
Mo24 0.00017 0.00020 0.00672
Mo25 -0.00076 -0.00017 0.00726
Mo26 0.00061 0.00042 -0.01419
Mo27 -0.00036 -0.00021 0.00265
Mo28 0.00862 0.00866 -0.01916
Mo29 0.00016 0.00490 0.04343
Mo30 0.00153 0.00111 0.01747
Ba1 0.00000 0.00000 0.00422
Ba2 0.00001 0.00000 0.00130
Ba3 0.00015 0.00001 -0.00302
Ba4 0.00000 0.00001 0.00443
Ba5 0.00000 -0.00001 -0.00153
Ba6 -0.00003 0.00000 -0.00527
Re1 -0.00010 -0.00010 -0.01735
Re2 -0.00003 -0.00018 -0.00724
Re3 -0.00015 -0.00043 0.00402
Re4 -0.00065 -0.00030 0.01390
Re5 -0.00004 -0.00004 -0.01358
Re6 -0.00033 0.00279 0.02430

Mo10 moved by -0.00143 -0.00143 -0.01486
Mo1 -0.00015 -0.00015 0.00932
Mo2 -0.00003 -0.00015 0.00047
Mo3 -0.00010 -0.00013 -0.00097
Mo4 0.00007 0.00021 -0.00502
Mo5 -0.00044 -0.00035 -0.00196
Mo6 0.00041 0.00016 0.00247
Mo7 -0.00016 -0.00023 0.00256
Mo8 0.00047 0.00029 0.00388
Mo9 -0.00018 -0.00014 -0.02085
Mo10 0.01799 0.01863 0.19939
Mo11 -0.00319 0.00041 -0.03069
Mo12 -0.00032 0.00010 -0.03218
Mo13 -0.00171 -0.00117 -0.02336
Mo14 -0.00006 -0.00092 -0.04607
Mo15 -0.00401 -0.00010 -0.04853
Mo16 -0.00003 -0.00021 0.01016
Mo17 0.00006 0.00027 0.01389
Mo18 -0.00010 -0.00005 0.00079
Mo19 0.00017 0.00016 -0.00501
Mo20 -0.00005 -0.00020 0.00041
Mo21 0.00007 0.00009 -0.00248
Mo22 0.00002 -0.00017 0.00061
Mo23 0.00001 0.00033 -0.00879
Mo24 -0.00018 -0.00021 0.00709
Mo25 0.00075 0.00019 0.01170
Mo26 -0.00062 -0.00045 -0.00637
Mo27 0.00037 0.00025 0.00682
Mo28 -0.00867 -0.00864 -0.00907
Mo29 -0.00014 -0.00465 -0.02879
Mo30 -0.00150 -0.00114 -0.00322
Ba1 0.00000 0.00000 0.00423
Ba2 -0.00001 0.00000 0.00145
Ba3 -0.00016 -0.00001 -0.00624
Ba4 0.00000 -0.00001 0.00416
Ba5 0.00000 0.00000 -0.00149
Ba6 0.00003 -0.00001 -0.00482
Re1 0.00012 0.00010 -0.01484
Re2 0.00004 0.00019 -0.00797
Re3 0.00016 0.00044 0.00995
Re4 0.00067 0.00028 0.01377
Re5 0.00004 0.00005 -0.01312
Re6 0.00034 -0.00304 0.01875

Mo11 moved by 0.00144 0.00000 0.01493
Mo1 -0.00009 0.00000 0.00952
Mo2 -0.00005 0.00000 -0.00029
Mo3 -0.00009 0.00000 -0.00098
Mo4 0.00006 0.00000 -0.00506
Mo5 -0.00029 0.00000 0.00168
Mo6 0.00048 0.00000 0.00432
Mo7 -0.00029 0.00000 0.00255
Mo8 0.00048 0.00000 0.05236
Mo9 -0.00022 0.00000 -0.01620
Mo10 0.00320 0.00000 0.01285
Mo11 -0.01846 0.00000 -0.24009
Mo12 0.00407 0.00000 0.04187
Mo13 -0.00035 0.00000 -0.00221
Mo14 -0.00043 0.00000 -0.00221
Mo15 0.00053 0.00000 0.03237
Mo16 -0.00005 0.00000 0.00952
Mo17 0.00007 0.00000 0.01606
Mo18 -0.00008 0.00000 -0.00029
Mo19 0.00019 0.00000 -0.00451
Mo20 -0.00016 0.00000 -0.00098
Mo21 0.00013 0.00000 -0.00366
Mo22 -0.00026 0.00000 0.00168
Mo23 0.00014 0.00000 -0.00981
Mo24 -0.00014 0.00000 0.00255
Mo25 0.00134 0.00000 0.02620
Mo26 -0.00058 0.00000 -0.01620
Mo27 0.00029 0.00000 0.00148
Mo28 -0.00042 0.00000 0.01285
Mo29 0.00911 0.00000 0.00095
Mo30 0.00010 0.00000 0.04186
Ba1 0.00000 0.00000 0.00423
Ba2 0.00001 0.00000 0.00141
Ba3 -0.00012 0.00000 -0.00612
Ba4 -0.00001 0.00000 0.00419
Ba5 0.00001 0.00000 -0.00154
Ba6 -0.00002 0.00000 -0.00498
Re1 0.00006 0.00000 -0.01485
Re2 0.00010 0.00000 -0.00420
Re3 0.00004 0.00000 0.01763
Re4 0.00046 0.00000 0.01638
Re5 0.00006 0.00000 -0.01232
Re6 0.00117 0.00000 0.03202

Mo11 moved by -0.00144 0.00000 -0.01493
Mo1 0.00009 0.00000 0.01333
Mo2 0.00005 0.00000 0.00216
Mo3 0.00009 0.00000 0.00098
Mo4 -0.00007 0.00000 -0.00861
Mo5 0.00030 0.00000 0.00528
Mo6 -0.00048 0.00000 -0.00749
Mo7 0.00029 0.00000 0.01150
Mo8 -0.00043 0.00000 -0.04687
Mo9 0.00019 0.00000 -0.00433
Mo10 -0.00343 0.00000 -0.04334
Mo11 0.01845 0.00000 0.23247
Mo12 -0.00388 0.00000 -0.02458
Mo13 0.00033 0.00000 -0.00565
Mo14 0.00044 0.00000 -0.00565
Mo15 -0.00050 0.00000 -0.05554
Mo16 0.00005 0.00000 0.01333
Mo17 -0.00006 0.00000 0.01160
Mo18 0.00007 0.00000 0.00216
Mo19 -0.00019 0.00000 -0.00678
Mo20 0.00017 0.00000 0.00098
Mo21 -0.00014 0.00000 -0.00487
Mo22 0.00026 0.00000 0.00528
Mo23 -0.00013 0.00000 -0.01447
Mo24 0.00013 0.00000 0.01150
Mo25 -0.00131 0.00000 -0.00796
Mo26 0.00057 0.00000 -0.00433
Mo27 -0.00029 0.00000 0.00803
Mo28 0.00043 0.00000 -0.04333
Mo29 -0.00911 0.00000 0.01196
Mo30 -0.00011 0.00000 -0.02458
Ba1 0.00000 0.00000 0.00421
Ba2 0.00000 0.00000 0.00135
Ba3 0.00012 0.00000 -0.00324
Ba4 0.00001 0.00000 0.00435
Ba5 -0.00001 0.00000 -0.00148
Ba6 0.00002 0.00000 -0.00509
Re1 -0.00005 0.00000 -0.01709
Re2 -0.00010 0.00000 -0.01125
Re3 -0.00003 0.00000 -0.00355
Re4 -0.00048 0.00000 0.01100
Re5 -0.00006 0.00000 -0.01430
Re6 -0.00119 0.00000 0.01289

Mo12 moved by 0.00143 0.00143 0.01486
Mo1 0.00010 0.00007 0.01263
Mo2 0.00006 0.00011 0.00257
Mo3 0.00011 0.00013 0.00442
Mo4 -0.00005 -0.00010 -0.00694
Mo5 0.00003 -0.00011 0.01243
Mo6 -0.00024 -0.00046 -0.00534
Mo7 0.00042 0.00035 0.01496
Mo8 0.00414 -0.00029 0.02095
Mo9 0.00010 0.00031 0.03878
Mo10 0.00032 -0.00010 0.02558
Mo11 0.00387 0.00011 0.02772
Mo12 -0.01825 -0.01876 -0.20461
Mo13 0.00029 0.00022 -0.00715
Mo14 0.00039 0.00036 0.00244
Mo15 -0.00039 -0.00052 -0.01056
Mo16 0.00007 0.00014 0.01121
Mo17 -0.00017 -0.00006 0.01241
Mo18 0.00009 0.00002 0.00172
Mo19 -0.00025 -0.00025 -0.01079
Mo20 0.00028 0.00010 0.00069
Mo21 -0.00014 -0.00007 -0.00493
Mo22 0.00041 0.00029 -0.00283
Mo23 -0.00043 -0.00016 -0.01522
Mo24 0.00029 0.00024 0.01066
Mo25 -0.00008 0.00466 0.03564
Mo26 0.00141 0.00117 0.00315
Mo27 -0.00036 -0.00003 0.00385
Mo28 0.00110 0.00150 -0.00373
Mo29 0.00004 0.00398 0.02409
Mo30 0.00825 0.00827 0.00571
Ba1 -0.00001 0.00000 0.00418
Ba2 0.00000 0.00000 0.00126
Ba3 0.00011 0.00002 -0.00451
Ba4 -0.00001 0.00000 0.00435
Ba5 0.00000 0.00000 -0.00154
Ba6 0.00000 0.00001 -0.00518
Re1 -0.00001 -0.00013 -0.01715
Re2 -0.00038 -0.00010 -0.01336
Re3 -0.00025 -0.00026 0.00816
Re4 -0.00046 -0.00014 0.01139
Re5 -0.00005 -0.00007 -0.01437
Re6 -0.00036 -0.00043 0.02729

Mo12 moved by -0.00143 -0.00143 -0.01486
Mo1 -0.00011 -0.00007 0.01020
Mo2 -0.00006 -0.00011 -0.00065
Mo3 -0.00010 -0.00013 -0.00472
Mo4 0.00004 0.00010 -0.00664
Mo5 -0.00003 0.00009 -0.00529
Mo6 0.00025 0.00048 0.00144
Mo7 -0.00041 -0.00034 -0.00072
Mo8 -0.00395 0.00031 -0.01363
Mo9 -0.00009 -0.00029 -0.05841
Mo10 -0.00033 0.00010 -0.05454
Mo11 -0.00405 -0.00010 -0.03844
Mo12 0.01826 0.01872 0.21845
Mo13 -0.00028 -0.00022 -0.00106
Mo14 -0.00041 -0.00039 -0.01033
Mo15 0.00041 0.00054 -0.01106
Mo16 -0.00006 -0.00015 0.01153
Mo17 0.00017 0.00007 0.01526
Mo18 -0.00010 -0.00003 0.00027
Mo19 0.00023 0.00025 -0.00029
Mo20 -0.00026 -0.00010 -0.00082
Mo21 0.00014 0.00007 -0.00348
Mo22 -0.00041 -0.00031 0.01015
Mo23 0.00042 0.00017 -0.00882
Mo24 -0.00028 -0.00024 0.00317
Mo25 0.00010 -0.00446 -0.01334
Mo26 -0.00138 -0.00117 -0.02336
Mo27 0.00035 0.00006 0.00552
Mo28 -0.00115 -0.00153 -0.02443
Mo29 -0.00006 -0.00417 -0.01357
Mo30 -0.00827 -0.00825 0.00832
Ba1 0.00001 0.00001 0.00427
Ba2 0.00000 0.00000 0.00149
Ba3 -0.00011 -0.00001 -0.00496
Ba4 0.00001 0.00000 0.00420
Ba5 0.00000 0.00000 -0.00148
Ba6 0.00000 -0.00001 -0.00491
Re1 0.00001 0.00013 -0.01486
Re2 0.00037 0.00010 -0.00171
Re3 0.00025 0.00026 0.00538
Re4 0.00047 0.00015 0.01618
Re5 0.00005 0.00007 -0.01228
Re6 0.00039 0.00043 0.01804

Mo13 moved by 0.00143 0.00143 0.01486
Mo1 0.00004 0.00011 0.01181
Mo2 -0.00003 0.00014 0.00194
Mo3 0.00005 0.00010 0.00058
Mo4 -0.00009 -0.00014 -0.00739
Mo5 0.00022 0.00025 0.00529
Mo6 -0.00017 -0.00016 -0.00351
Mo7 0.00008 0.00015 0.00827
Mo8 -0.00044 -0.00025 -0.00046
Mo9 0.00026 0.00017 -0.00809
Mo10 0.00170 0.00117 0.00529
Mo11 -0.00034 -0.00043 -0.00209
Mo12 0.00029 0.00022 0.00403
Mo13 -0.01767 -0.01369 -0.22433
Mo14 0.00616 0.00621 -0.01777
Mo15 -0.00165 0.00345 0.02541
Mo16 0.00003 0.00016 0.01202
Mo17 -0.00005 -0.00017 0.01270
Mo18 0.00006 0.00007 0.00038
Mo19 -0.00007 -0.00011 -0.00716
Mo20 0.00007 0.00012 0.00166
Mo21 -0.00006 -0.00010 -0.00549
Mo22 0.00022 0.00018 0.00698
Mo23 -0.00013 -0.00022 -0.01408
Mo24 0.00014 0.00014 0.00873
Mo25 -0.00036 -0.00038 0.00616
Mo26 0.00021 0.00025 -0.00858
Mo27 -0.00017 -0.00008 0.00256
Mo28 0.00094 0.00009 0.02814
Mo29 -0.00051 -0.00012 0.00357
Mo30 0.00038 0.00040 0.01340
Ba1 0.00000 -0.00001 0.00420
Ba2 0.00000 0.00001 0.00150
Ba3 0.00118 0.00018 0.01206
Ba4 0.00002 0.00002 0.00441
Ba5 0.00000 -0.00001 -0.00160
Ba6 -0.00011 -0.00040 -0.00461
Re1 -0.00001 -0.00013 -0.01620
Re2 -0.00006 -0.00011 -0.00792
Re3 -0.00015 -0.00031 0.00450
Re4 0.00367 0.00230 0.07595
Re5 -0.00002 -0.00009 -0.01329
Re6 0.00635 0.00099 0.08105

Mo13 moved by -0.00143 -0.00143 -0.01486
Mo1 -0.00003 -0.00011 0.01104
Mo2 0.00003 -0.00016 0.00009
Mo3 -0.00005 -0.00010 -0.00066
Mo4 0.00009 0.00015 -0.00629
Mo5 -0.00022 -0.00027 0.00191
Mo6 0.00017 0.00016 -0.00033
Mo7 -0.00009 -0.00016 0.00563
Mo8 0.00044 0.00026 0.00525
Mo9 -0.00027 -0.00017 -0.01226
Mo10 -0.00169 -0.00118 -0.03312
Mo11 0.00034 0.00044 -0.00552
Mo12 -0.00028 -0.00022 0.01012
Mo13 0.01719 0.01380 0.21296
Mo14 -0.00625 -0.00620 0.00937
Mo15 0.00169 -0.00325 -0.04585
Mo16 -0.00003 -0.00017 0.01080
Mo17 0.00004 0.00018 0.01491
Mo18 -0.00007 -0.00007 0.00165
Mo19 0.00007 0.00012 -0.00391
Mo20 -0.00006 -0.00013 -0.00173
Mo21 0.00006 0.00010 -0.00294
Mo22 -0.00022 -0.00019 0.00027
Mo23 0.00014 0.00022 -0.01002
Mo24 -0.00014 -0.00015 0.00519
Mo25 0.00035 0.00037 0.01228
Mo26 -0.00021 -0.00026 -0.01176
Mo27 0.00016 0.00009 0.00682
Mo28 -0.00093 -0.00005 -0.05433
Mo29 0.00051 0.00012 0.00928
Mo30 -0.00037 -0.00040 0.00063
Ba1 0.00000 0.00001 0.00426
Ba2 -0.00001 -0.00001 0.00123
Ba3 -0.00127 -0.00015 -0.02146
Ba4 -0.00001 -0.00002 0.00412
Ba5 0.00000 0.00001 -0.00143
Ba6 0.00010 0.00040 -0.00538
Re1 0.00001 0.00013 -0.01591
Re2 0.00006 0.00011 -0.00729
Re3 0.00015 0.00031 0.00942
Re4 -0.00350 -0.00273 -0.04992
Re5 0.00002 0.00009 -0.01342
Re6 -0.00594 -0.00093 -0.03365

Mo15 moved by 0.00144 0.00000 0.01493
Mo1 -0.00027 0.00000 0.01132
Mo2 -0.00006 0.00000 0.00020
Mo3 -0.00011 0.00000 -0.00101
Mo4 0.00021 0.00000 -0.00600
Mo5 -0.00041 0.00000 0.00121
Mo6 0.00031 0.00000 0.00198
Mo7 -0.00019 0.00000 0.00542
Mo8 0.00022 0.00000 0.01099
Mo9 -0.00028 0.00000 -0.01186
Mo10 0.00401 0.00000 0.02398
Mo11 0.00053 0.00000 0.04083
Mo12 -0.00041 0.00000 0.00752
Mo13 -0.00167 0.00000 0.03076
Mo14 0.00328 0.00000 0.03075
Mo15 -0.01546 0.00000 -0.25786
Mo16 -0.00009 0.00000 0.01132
Mo17 0.00011 0.00000 0.01323
Mo18 -0.00016 0.00000 0.00020
Mo19 0.00021 0.00000 -0.00584
Mo20 -0.00017 0.00000 -0.00101
Mo21 0.00010 0.00000 -0.00248
Mo22 -0.00004 0.00000 0.00121
Mo23 0.00011 0.00000 -0.01037
Mo24 -0.00021 0.00000 0.00542
Mo25 0.00056 0.00000 0.00461
Mo26 -0.00045 0.00000 -0.01186
Mo27 0.00018 0.00000 0.00564
Mo28 0.00011 0.00000 0.02397
Mo29 0.00124 0.00000 0.01779
Mo30 -0.00053 0.00000 0.00752
Ba1 0.00001 0.00000 0.00417
Ba2 0.00000 0.00000 0.00073
Ba3 -0.00033 0.00000 -0.00478
Ba4 -0.00002 0.00000 0.00414
Ba5 0.00000 0.00000 -0.00136
Ba6 0.00005 0.00000 -0.00516
Re1 0.00018 0.00000 -0.01516
Re2 0.00013 0.00000 -0.00668
Re3 0.00042 0.00000 0.00922
Re4 0.00154 0.00000 0.05111
Re5 0.00011 0.00000 -0.01243
Re6 0.00721 0.00000 0.02865

Mo15 moved by -0.00144 0.00000 -0.01493
Mo1 0.00026 0.00000 0.01146
Mo2 0.00006 0.00000 0.00174
Mo3 0.00011 0.00000 0.00093
Mo4 -0.00021 0.00000 -0.00758
Mo5 0.00042 0.00000 0.00621
Mo6 -0.00031 0.00000 -0.00590
Mo7 0.00018 0.00000 0.00848
Mo8 -0.00021 0.00000 -0.00692
Mo9 0.00028 0.00000 -0.00839
Mo10 -0.00378 0.00000 -0.04946
Mo11 -0.00050 0.00000 -0.04708
Mo12 0.00039 0.00000 0.00702
Mo13 0.00169 0.00000 -0.04086
Mo14 -0.00344 0.00000 -0.04086
Mo15 0.01540 0.00000 0.23672
Mo16 0.00009 0.00000 0.01146
Mo17 -0.00011 0.00000 0.01451
Mo18 0.00016 0.00000 0.00174
Mo19 -0.00021 0.00000 -0.00521
Mo20 0.00017 0.00000 0.00093
Mo21 -0.00009 0.00000 -0.00586
Mo22 0.00003 0.00000 0.00621
Mo23 -0.00011 0.00000 -0.01391
Mo24 0.00020 0.00000 0.00848
Mo25 -0.00055 0.00000 0.01318
Mo26 0.00042 0.00000 -0.00839
Mo27 -0.00018 0.00000 0.00375
Mo28 -0.00008 0.00000 -0.04947
Mo29 -0.00122 0.00000 -0.00494
Mo30 0.00054 0.00000 0.00702
Ba1 0.00000 0.00000 0.00430
Ba2 0.00001 0.00000 0.00203
Ba3 0.00034 0.00000 -0.00482
Ba4 0.00002 0.00000 0.00443
Ba5 0.00000 0.00000 -0.00165
Ba6 -0.00005 0.00000 -0.00497
Re1 -0.00017 0.00000 -0.01697
Re2 -0.00013 0.00000 -0.00866
Re3 -0.00042 0.00000 0.00482
Re4 -0.00159 0.00000 -0.02564
Re5 -0.00011 0.00000 -0.01421
Re6 -0.00728 0.00000 0.01638

Mo17 moved by 0.00144 0.00000 0.01493
Mo1 -0.00011 0.00000 0.04645
Mo2 -0.00178 0.00000 0.03752
Mo3 -0.00054 0.00000 -0.00018
Mo4 0.00123 0.00000 0.00556
Mo5 -0.00013 0.00000 0.00007
Mo6 0.00019 0.00000 0.00047
Mo7 -0.00044 0.00000 0.00485
Mo8 0.00023 0.00000 0.00236
Mo9 -0.00021 0.00000 -0.01131
Mo10 -0.00006 0.00000 -0.01394
Mo11 0.00006 0.00000 -0.00161
Mo12 -0.00017 0.00000 0.00576
Mo13 -0.00005 0.00000 -0.00515
Mo14 -0.00017 0.00000 -0.00515
Mo15 0.00011 0.00000 -0.01159
Mo16 0.00365 0.00000 0.04645
Mo17 -0.01521 0.00000 -0.23311
Mo18 0.00333 0.00000 0.03752
Mo19 0.00034 0.00000 0.00351
Mo20 -0.00051 0.00000 -0.00018
Mo21 0.00071 0.00000 0.03757
Mo22 -0.00038 0.00000 0.00007
Mo23 0.00047 0.00000 -0.00957
Mo24 -0.00038 0.00000 0.00485
Mo25 0.00008 0.00000 0.01072
Mo26 -0.00015 0.00000 -0.01131
Mo27 0.00024 0.00000 0.00812
Mo28 -0.00026 0.00000 -0.01394
Mo29 0.00017 0.00000 0.00732
Mo30 -0.00007 0.00000 0.00576
Ba1 0.00005 0.00000 0.00415
Ba2 0.00000 0.00000 0.00154
Ba3 -0.00001 0.00000 -0.00482
Ba4 -0.00031 0.00000 0.00426
Ba5 -0.00001 0.00000 -0.00219
Ba6 0.00001 0.00000 -0.00513
Re1 0.00733 0.00000 -0.00872
Re2 0.00062 0.00000 -0.00981
Re3 0.00019 0.00000 0.00863
Re4 0.00011 0.00000 0.01493
Re5 0.00166 0.00000 0.02562
Re6 0.00018 0.00000 0.02362

Mo17 moved by -0.00144 0.00000 -0.01493
Mo1 0.00008 0.00000 -0.02615
Mo2 0.00175 0.00000 -0.03366
Mo3 0.00054 0.00000 0.00004
Mo4 -0.00125 0.00000 -0.01957
Mo5 0.00014 0.00000 0.00707
Mo6 -0.00020 0.00000 -0.00443
Mo7 0.00046 0.00000 0.00905
Mo8 -0.00022 0.00000 0.00227
Mo9 0.00021 0.00000 -0.00883
Mo10 0.00006 0.00000 -0.01380
Mo11 -0.00007 0.00000 -0.00607
Mo12 0.00017 0.00000 0.00863
Mo13 0.00004 0.00000 -0.00292
Mo14 0.00018 0.00000 -0.00292
Mo15 -0.00011 0.00000 -0.01030
Mo16 -0.00388 0.00000 -0.02616
Mo17 0.01526 0.00000 0.26016
Mo18 -0.00317 0.00000 -0.03366
Mo19 -0.00034 0.00000 -0.01410
Mo20 0.00053 0.00000 0.00004
Mo21 -0.00074 0.00000 -0.04735
Mo22 0.00038 0.00000 0.00707
Mo23 -0.00048 0.00000 -0.01475
Mo24 0.00038 0.00000 0.00905
Mo25 -0.00008 0.00000 0.00760
Mo26 0.00015 0.00000 -0.00883
Mo27 -0.00025 0.00000 0.00113
Mo28 0.00027 0.00000 -0.01380
Mo29 -0.00018 0.00000 0.00499
Mo30 0.00007 0.00000 0.00863
Ba1 -0.00005 0.00000 0.00434
Ba2 0.00000 0.00000 0.00120
Ba3 0.00002 0.00000 -0.00466
Ba4 0.00030 0.00000 0.00445
Ba5 0.00001 0.00000 -0.00083
Ba6 -0.00001 0.00000 -0.00496
Re1 -0.00725 0.00000 -0.02313
Re2 -0.00063 0.00000 -0.00490
Re3 -0.00018 0.00000 0.00529
Re4 -0.00011 0.00000 0.01300
Re5 -0.00161 0.00000 -0.04960
Re6 -0.00018 0.00000 0.02142

Mo19 moved by 0.00144 0.00000 0.01493
Mo1 -0.00040 0.00000 0.01157
Mo2 -0.00047 0.00000 -0.00157
Mo3 -0.00123 0.00000 0.01657
Mo4 0.00142 0.00000 0.00306
Mo5 -0.00018 0.00000 0.00521
Mo6 0.00120 0.00000 0.00394
Mo7 -0.00107 0.00000 0.03110
Mo8 0.00029 0.00000 0.00605
Mo9 -0.00037 0.00000 -0.01357
Mo10 -0.00017 0.00000 -0.01441
Mo11 0.00019 0.00000 -0.00259
Mo12 -0.00024 0.00000 0.00187
Mo13 -0.00007 0.00000 -0.00565
Mo14 -0.00011 0.00000 -0.00565
Mo15 0.00021 0.00000 -0.01119
Mo16 -0.00057 0.00000 0.01157
Mo17 0.00035 0.00000 0.02256
Mo18 -0.00035 0.00000 -0.00157
Mo19 -0.01749 0.00000 -0.21875
Mo20 0.00404 0.00000 0.01657
Mo21 0.00070 0.00000 0.04559
Mo22 -0.00003 0.00000 0.00521
Mo23 0.00037 0.00000 0.03620
Mo24 0.00412 0.00000 0.03109
Mo25 0.00042 0.00000 0.01746
Mo26 -0.00029 0.00000 -0.01357
Mo27 -0.00001 0.00000 0.01286
Mo28 -0.00015 0.00000 -0.01441
Mo29 0.00005 0.00000 0.01076
Mo30 -0.00025 0.00000 0.00187
Ba1 0.00000 0.00000 0.00425
Ba2 0.00000 0.00000 0.00141
Ba3 0.00000 0.00000 -0.00481
Ba4 -0.00001 0.00000 0.00342
Ba5 0.00000 0.00000 -0.00140
Ba6 0.00000 0.00000 -0.00504
Re1 0.00045 0.00000 -0.01967
Re2 0.00881 0.00000 0.00330
Re3 0.00026 0.00000 -0.00028
Re4 0.00006 0.00000 0.01585
Re5 0.00036 0.00000 -0.00822
Re6 0.00014 0.00000 0.02302

Mo19 moved by -0.00144 0.00000 -0.01493
Mo1 0.00039 0.00000 0.01082
Mo2 0.00046 0.00000 0.00358
Mo3 0.00115 0.00000 -0.01433
Mo4 -0.00138 0.00000 -0.01703
Mo5 0.00019 0.00000 0.00233
Mo6 -0.00124 0.00000 -0.00829
Mo7 0.00106 0.00000 -0.01980
Mo8 -0.00030 0.00000 -0.00106
Mo9 0.00036 0.00000 -0.00667
Mo10 0.00016 0.00000 -0.01330
Mo11 -0.00018 0.00000 -0.00488
Mo12 0.00024 0.00000 0.01243
Mo13 0.00007 0.00000 -0.00239
Mo14 0.00012 0.00000 -0.00239
Mo15 -0.00021 0.00000 -0.01055
Mo16 0.00054 0.00000 0.01082
Mo17 -0.00033 0.00000 0.00499
Mo18 0.00033 0.00000 0.00358
Mo19 0.01753 0.00000 0.20904
Mo20 -0.00387 0.00000 -0.01433
Mo21 -0.00063 0.00000 -0.05208
Mo22 0.00003 0.00000 0.00233
Mo23 -0.00039 0.00000 -0.06149
Mo24 -0.00439 0.00000 -0.01980
Mo25 -0.00042 0.00000 0.00049
Mo26 0.00030 0.00000 -0.00667
Mo27 0.00001 0.00000 -0.00378
Mo28 0.00016 0.00000 -0.01330
Mo29 -0.00005 0.00000 0.00162
Mo30 0.00024 0.00000 0.01242
Ba1 0.00000 0.00000 0.00419
Ba2 0.00000 0.00000 0.00134
Ba3 0.00000 0.00000 -0.00463
Ba4 0.00001 0.00000 0.00513
Ba5 0.00000 0.00000 -0.00162
Ba6 0.00000 0.00000 -0.00502
Re1 -0.00044 0.00000 -0.01197
Re2 -0.00873 0.00000 -0.01903
Re3 -0.00025 0.00000 0.01396
Re4 -0.00007 0.00000 0.01205
Re5 -0.00035 0.00000 -0.01841
Re6 -0.00014 0.00000 0.02173

Mo21 moved by 0.00144 0.00000 0.01493
Mo1 -0.00067 0.00000 0.03989
Mo2 -0.00038 0.00000 0.00335
Mo3 -0.00049 0.00000 0.03071
Mo4 0.00944 0.00000 -0.00970
Mo5 -0.00024 0.00000 0.00164
Mo6 0.00024 0.00000 -0.00615
Mo7 -0.00059 0.00000 0.00364
Mo8 0.00016 0.00000 0.00303
Mo9 -0.00021 0.00000 -0.01549
Mo10 -0.00007 0.00000 -0.01562
Mo11 0.00014 0.00000 -0.00313
Mo12 -0.00015 0.00000 0.00643
Mo13 -0.00006 0.00000 -0.00527
Mo14 -0.00009 0.00000 -0.00527
Mo15 0.00009 0.00000 -0.00922
Mo16 0.00335 0.00000 0.03990
Mo17 0.00072 0.00000 0.05705
Mo18 -0.00041 0.00000 0.00335
Mo19 0.00065 0.00000 0.04298
Mo20 0.00345 0.00000 0.03070
Mo21 -0.01810 0.00000 -0.23661
Mo22 -0.00025 0.00000 0.00164
Mo23 -0.00002 0.00000 -0.00429
Mo24 -0.00011 0.00000 0.00364
Mo25 0.00005 0.00000 0.01413
Mo26 -0.00026 0.00000 -0.01549
Mo27 0.00050 0.00000 0.01174
Mo28 -0.00009 0.00000 -0.01562
Mo29 0.00007 0.00000 0.00746
Mo30 -0.00007 0.00000 0.00642
Ba1 -0.00003 0.00000 0.00425
Ba2 0.00001 0.00000 0.00133
Ba3 -0.00001 0.00000 -0.00488
Ba4 -0.00011 0.00000 0.00283
Ba5 0.00001 0.00000 -0.00146
Ba6 0.00000 0.00000 -0.00501
Re1 0.00115 0.00000 -0.00644
Re2 0.00154 0.00000 0.00569
Re3 0.00020 0.00000 0.00992
Re4 0.00006 0.00000 0.01529
Re5 0.00050 0.00000 -0.01118
Re6 0.00008 0.00000 0.02383

Mo21 moved by -0.00144 0.00000 -0.01493
Mo1 0.00061 0.00000 -0.01428
Mo2 0.00039 0.00000 -0.00166
Mo3 0.00051 0.00000 -0.03334
Mo4 -0.00941 0.00000 -0.00475
Mo5 0.00024 0.00000 0.00557
Mo6 -0.00024 0.00000 0.00208
Mo7 0.00060 0.00000 0.01025
Mo8 -0.00016 0.00000 0.00177
Mo9 0.00021 0.00000 -0.00488
Mo10 0.00006 0.00000 -0.01219
Mo11 -0.00013 0.00000 -0.00433
Mo12 0.00014 0.00000 0.00788
Mo13 0.00006 0.00000 -0.00272
Mo14 0.00010 0.00000 -0.00272
Mo15 -0.00010 0.00000 -0.01260
Mo16 -0.00313 0.00000 -0.01428
Mo17 -0.00074 0.00000 -0.02787
Mo18 0.00040 0.00000 -0.00166
Mo19 -0.00068 0.00000 -0.05466
Mo20 -0.00367 0.00000 -0.03335
Mo21 0.01812 0.00000 0.22749
Mo22 0.00023 0.00000 0.00557
Mo23 0.00002 0.00000 -0.01985
Mo24 0.00014 0.00000 0.01025
Mo25 -0.00005 0.00000 0.00437
Mo26 0.00026 0.00000 -0.00488
Mo27 -0.00050 0.00000 -0.00286
Mo28 0.00009 0.00000 -0.01219
Mo29 -0.00007 0.00000 0.00485
Mo30 0.00007 0.00000 0.00788
Ba1 0.00003 0.00000 0.00419
Ba2 -0.00001 0.00000 0.00142
Ba3 0.00001 0.00000 -0.00457
Ba4 0.00011 0.00000 0.00568
Ba5 -0.00001 0.00000 -0.00156
Ba6 0.00000 0.00000 -0.00505
Re1 -0.00112 0.00000 -0.02551
Re2 -0.00157 0.00000 -0.02050
Re3 -0.00020 0.00000 0.00428
Re4 -0.00006 0.00000 0.01263
Re5 -0.00049 0.00000 -0.01495
Re6 -0.00008 0.00000 0.02106

Mo23 moved by 0.00144 0.00000 0.01493
Mo1 -0.00034 0.00000 0.00826
Mo2 -0.00016 0.00000 -0.00193
Mo3 -0.00031 0.00000 0.00274
Mo4 0.00038 0.00000 -0.00940
Mo5 -0.00021 0.00000 0.02378
Mo6 0.00957 0.00000 -0.00064
Mo7 -0.00028 0.00000 0.02921
Mo8 0.00028 0.00000 -0.00205
Mo9 -0.00023 0.00000 -0.01184
Mo10 0.00000 0.00000 -0.01711
Mo11 0.00014 0.00000 -0.00136
Mo12 -0.00043 0.00000 0.00401
Mo13 -0.00013 0.00000 -0.00608
Mo14 -0.00022 0.00000 -0.00608
Mo15 0.00011 0.00000 -0.00909
Mo16 -0.00022 0.00000 0.00826
Mo17 0.00049 0.00000 0.01643
Mo18 -0.00034 0.00000 -0.00193
Mo19 0.00042 0.00000 0.04402
Mo20 -0.00017 0.00000 0.00274
Mo21 -0.00001 0.00000 0.00377
Mo22 0.00345 0.00000 0.02378
Mo23 -0.01887 0.00000 -0.21426
Mo24 0.00396 0.00000 0.02921
Mo25 0.00005 0.00000 0.02091
Mo26 -0.00027 0.00000 -0.01184
Mo27 0.00053 0.00000 0.05643
Mo28 -0.00032 0.00000 -0.01712
Mo29 0.00035 0.00000 0.00864
Mo30 -0.00017 0.00000 0.00401
Ba1 0.00001 0.00000 0.00425
Ba2 0.00000 0.00000 0.00137
Ba3 -0.00003 0.00000 -0.00492
Ba4 0.00000 0.00000 0.00420
Ba5 0.00000 0.00000 -0.00155
Ba6 0.00000 0.00000 -0.00494
Re1 0.00017 0.00000 -0.01185
Re2 0.00106 0.00000 -0.00737
Re3 0.00122 0.00000 0.01330
Re4 0.00018 0.00000 0.01538
Re5 0.00012 0.00000 -0.01063
Re6 0.00024 0.00000 0.02731

Mo23 moved by -0.00144 0.00000 -0.01493
Mo1 0.00033 0.00000 0.01434
Mo2 0.00015 0.00000 0.00403
Mo3 0.00029 0.00000 -0.00287
Mo4 -0.00036 0.00000 -0.00431
Mo5 0.00022 0.00000 -0.01933
Mo6 -0.00952 0.00000 -0.00401
Mo7 0.00022 0.00000 -0.01261
Mo8 -0.00027 0.00000 0.00668
Mo9 0.00021 0.00000 -0.00844
Mo10 0.00000 0.00000 -0.01068
Mo11 -0.00013 0.00000 -0.00604
Mo12 0.00042 0.00000 0.01045
Mo13 0.00014 0.00000 -0.00201
Mo14 0.00022 0.00000 -0.00201
Mo15 -0.00011 0.00000 -0.01263
Mo16 0.00019 0.00000 0.01434
Mo17 -0.00047 0.00000 0.01123
Mo18 0.00034 0.00000 0.00403
Mo19 -0.00035 0.00000 -0.05367
Mo20 0.00014 0.00000 -0.00287
Mo21 0.00003 0.00000 -0.01180
Mo22 -0.00370 0.00000 -0.01934
Mo23 0.01891 0.00000 0.19149
Mo24 -0.00380 0.00000 -0.01261
Mo25 -0.00003 0.00000 -0.00242
Mo26 0.00026 0.00000 -0.00844
Mo27 -0.00052 0.00000 -0.04809
Mo28 0.00032 0.00000 -0.01068
Mo29 -0.00035 0.00000 0.00310
Mo30 0.00016 0.00000 0.01045
Ba1 -0.00001 0.00000 0.00420
Ba2 0.00000 0.00000 0.00138
Ba3 0.00003 0.00000 -0.00459
Ba4 0.00000 0.00000 0.00438
Ba5 0.00000 0.00000 -0.00146
Ba6 0.00000 0.00000 -0.00512
Re1 -0.00016 0.00000 -0.02020
Re2 -0.00102 0.00000 -0.00839
Re3 -0.00122 0.00000 0.00020
Re4 -0.00018 0.00000 0.01271
Re5 -0.00011 0.00000 -0.01609
Re6 -0.00025 0.00000 0.01771

Mo25 moved by 0.00144 0.00000 0.01493
Mo1 -0.00017 0.00000 0.01114
Mo2 -0.00002 0.00000 0.00049
Mo3 -0.00015 0.00000 -0.00594
Mo4 0.00012 0.00000 -0.00653
Mo5 -0.00025 0.00000 0.00454
Mo6 0.00036 0.00000 -0.00385
Mo7 -0.00049 0.00000 0.00077
Mo8 0.00922 0.00000 0.00423
Mo9 -0.00028 0.00000 0.00896
Mo10 -0.00077 0.00000 -0.01596
Mo11 0.00133 0.00000 0.01289
Mo12 -0.00011 0.00000 0.02985
Mo13 -0.00036 0.00000 -0.00718
Mo14 -0.00038 0.00000 -0.00718
Mo15 0.00056 0.00000 -0.01532
Mo16 0.00001 0.00000 0.01114
Mo17 0.00008 0.00000 0.01543
Mo18 -0.00010 0.00000 0.00048
Mo19 0.00043 0.00000 0.00314
Mo20 -0.00031 0.00000 -0.00594
Mo21 0.00005 0.00000 0.00073
Mo22 -0.00018 0.00000 0.00454
Mo23 0.00004 0.00000 -0.00036
Mo24 -0.00027 0.00000 0.00077
Mo25 -0.01927 0.00000 -0.19317
Mo26 0.00395 0.00000 0.00896
Mo27 0.00028 0.00000 0.05432
Mo28 -0.00018 0.00000 -0.01596
Mo29 0.00024 0.00000 0.05082
Mo30 0.00447 0.00000 0.02984
Ba1 0.00000 0.00000 0.00434
Ba2 0.00001 0.00000 0.00140
Ba3 -0.00006 0.00000 -0.00517
Ba4 -0.00001 0.00000 0.00402
Ba5 0.00000 0.00000 -0.00151
Ba6 0.00000 0.00000 -0.00499
Re1 0.00012 0.00000 -0.01657
Re2 0.00028 0.00000 -0.00308
Re3 0.00120 0.00000 0.00933
Re4 0.00023 0.00000 0.01764
Re5 0.00007 0.00000 -0.01308
Re6 0.00032 0.00000 0.03201

Mo25 moved by -0.00144 0.00000 -0.01493
Mo1 0.00016 0.00000 0.01152
Mo2 0.00002 0.00000 0.00144
Mo3 0.00015 0.00000 0.00561
Mo4 -0.00013 0.00000 -0.00697
Mo5 0.00023 0.00000 0.00273
Mo6 -0.00035 0.00000 -0.00015
Mo7 0.00048 0.00000 0.01312
Mo8 -0.00918 0.00000 0.00039
Mo9 0.00025 0.00000 -0.02750
Mo10 0.00075 0.00000 -0.01151
Mo11 -0.00132 0.00000 -0.02124
Mo12 0.00008 0.00000 -0.01937
Mo13 0.00035 0.00000 -0.00102
Mo14 0.00037 0.00000 -0.00102
Mo15 -0.00055 0.00000 -0.00674
Mo16 -0.00002 0.00000 0.01152
Mo17 -0.00008 0.00000 0.01230
Mo18 0.00010 0.00000 0.00143
Mo19 -0.00042 0.00000 -0.01384
Mo20 0.00031 0.00000 0.00561
Mo21 -0.00005 0.00000 -0.00902
Mo22 0.00017 0.00000 0.00272
Mo23 -0.00003 0.00000 -0.02369
Mo24 0.00026 0.00000 0.01312
Mo25 0.01932 0.00000 0.21460
Mo26 -0.00379 0.00000 -0.02750
Mo27 -0.00023 0.00000 -0.04298
Mo28 0.00018 0.00000 -0.01151
Mo29 -0.00026 0.00000 -0.03879
Mo30 -0.00469 0.00000 -0.01938
Ba1 0.00000 0.00000 0.00411
Ba2 -0.00001 0.00000 0.00136
Ba3 0.00006 0.00000 -0.00432
Ba4 0.00002 0.00000 0.00455
Ba5 0.00000 0.00000 -0.00151
Ba6 0.00000 0.00000 -0.00509
Re1 -0.00011 0.00000 -0.01537
Re2 -0.00027 0.00000 -0.01187
Re3 -0.00116 0.00000 0.00399
Re4 -0.00022 0.00000 0.01061
Re5 -0.00007 0.00000 -0.01351
Re6 -0.00031 0.00000 0.01321

Mo27 moved by 0.00144 0.00000 0.01493
Mo1 -0.00020 0.00000 0.00647
Mo2 -0.00015 0.00000 -0.00015
Mo3 -0.00038 0.00000 -0.00213
Mo4 0.00018 0.00000 -0.00475
Mo5 -0.00116 0.00000 0.02226
Mo6 0.00146 0.00000 0.00567
Mo7 -0.00026 0.00000 0.00666
Mo8 0.00133 0.00000 0.00783
Mo9 -0.00084 0.00000 0.01832
Mo10 -0.00037 0.00000 -0.01607
Mo11 0.00030 0.00000 -0.00716
Mo12 -0.00036 0.00000 0.00644
Mo13 -0.00017 0.00000 -0.00629
Mo14 -0.00009 0.00000 -0.00630
Mo15 0.00018 0.00000 -0.00987
Mo16 -0.00036 0.00000 0.00648
Mo17 0.00025 0.00000 0.01733
Mo18 -0.00016 0.00000 -0.00016
Mo19 0.00000 0.00000 0.00291
Mo20 -0.00029 0.00000 -0.00213
Mo21 0.00052 0.00000 0.00325
Mo22 0.00373 0.00000 0.02227
Mo23 0.00055 0.00000 0.04121
Mo24 -0.00027 0.00000 0.00666
Mo25 0.00025 0.00000 0.05704
Mo26 0.00400 0.00000 0.01832
Mo27 -0.01743 0.00000 -0.21024
Mo28 -0.00024 0.00000 -0.01607
Mo29 0.00008 0.00000 0.01365
Mo30 -0.00005 0.00000 0.00644
Ba1 0.00000 0.00000 0.00438
Ba2 0.00000 0.00000 0.00129
Ba3 0.00001 0.00000 -0.00466
Ba4 -0.00002 0.00000 0.00413
Ba5 0.00000 0.00000 -0.00149
Ba6 0.00000 0.00000 -0.00499
Re1 0.00019 0.00000 -0.01452
Re2 0.00033 0.00000 -0.01279
Re3 0.00892 0.00000 0.01206
Re4 0.00018 0.00000 0.01473
Re5 0.00013 0.00000 -0.01275
Re6 0.00020 0.00000 0.02672

Mo27 moved by -0.00144 0.00000 -0.01493
Mo1 0.00018 0.00000 0.01617
Mo2 0.00015 0.00000 0.00213
Mo3 0.00034 0.00000 0.00209
Mo4 -0.00016 0.00000 -0.00886
Mo5 0.00108 0.00000 -0.01261
Mo6 -0.00141 0.00000 -0.00987
Mo7 0.00024 0.00000 0.00688
Mo8 -0.00133 0.00000 -0.00384
Mo9 0.00082 0.00000 -0.04088
Mo10 0.00037 0.00000 -0.01190
Mo11 -0.00029 0.00000 -0.00061
Mo12 0.00036 0.00000 0.00810
Mo13 0.00016 0.00000 -0.00202
Mo14 0.00009 0.00000 -0.00202
Mo15 -0.00018 0.00000 -0.01175
Mo16 0.00035 0.00000 0.01617
Mo17 -0.00024 0.00000 0.01034
Mo18 0.00015 0.00000 0.00213
Mo19 0.00002 0.00000 -0.01377
Mo20 0.00026 0.00000 0.00209
Mo21 -0.00049 0.00000 -0.01136
Mo22 -0.00353 0.00000 -0.01260
Mo23 -0.00050 0.00000 -0.06335
Mo24 0.00025 0.00000 0.00688
Mo25 -0.00026 0.00000 -0.04025
Mo26 -0.00428 0.00000 -0.04089
Mo27 0.01750 0.00000 0.22054
Mo28 0.00022 0.00000 -0.01190
Mo29 -0.00007 0.00000 -0.00093
Mo30 0.00004 0.00000 0.00810
Ba1 0.00000 0.00000 0.00406
Ba2 0.00000 0.00000 0.00147
Ba3 -0.00001 0.00000 -0.00474
Ba4 0.00002 0.00000 0.00440
Ba5 0.00000 0.00000 -0.00154
Ba6 0.00000 0.00000 -0.00508
Re1 -0.00019 0.00000 -0.01736
Re2 -0.00030 0.00000 -0.00233
Re3 -0.00886 0.00000 0.00123
Re4 -0.00018 0.00000 0.01335
Re5 -0.00013 0.00000 -0.01394
Re6 -0.00020 0.00000 0.01825

Mo29 moved by 0.00144 0.00000 0.01493
Mo1 -0.00018 0.00000 0.00920
Mo2 -0.00007 0.00000 0.00028
Mo3 -0.00007 0.00000 -0.00037
Mo4 0.00012 0.00000 -0.00659
Mo5 -0.00041 0.00000 0.00087
Mo6 0.00024 0.00000 0.00079
Mo7 -0.00009 0.00000 0.00325
Mo8 0.00130 0.00000 0.01622
Mo9 -0.00047 0.00000 -0.01112
Mo10 0.00014 0.00000 0.02114
Mo11 0.00915 0.00000 -0.00941
Mo12 0.00004 0.00000 0.02730
Mo13 -0.00051 0.00000 -0.00688
Mo14 -0.00011 0.00000 -0.00688
Mo15 0.00122 0.00000 0.00045
Mo16 -0.00008 0.00000 0.00920
Mo17 0.00018 0.00000 0.01489
Mo18 -0.00012 0.00000 0.00028
Mo19 0.00005 0.00000 -0.00094
Mo20 -0.00006 0.00000 -0.00037
Mo21 0.00007 0.00000 -0.00288
Mo22 -0.00016 0.00000 0.00087
Mo23 0.00036 0.00000 -0.00898
Mo24 -0.00026 0.00000 0.00325
Mo25 0.00026 0.00000 0.05495
Mo26 -0.00036 0.00000 -0.01112
Mo27 0.00008 0.00000 0.01210
Mo28 0.00466 0.00000 0.02114
Mo29 -0.02021 0.00000 -0.19680
Mo30 0.00419 0.00000 0.02730
Ba1 0.00000 0.00000 0.00430
Ba2 0.00000 0.00000 0.00164
Ba3 -0.00001 0.00000 -0.00415
Ba4 0.00001 0.00000 0.00404
Ba5 0.00000 0.00000 -0.00146
Ba6 0.00002 0.00000 -0.00502
Re1 0.00013 0.00000 -0.01386
Re2 0.00008 0.00000 -0.00682
Re3 0.00041 0.00000 0.00144
Re4 0.00008 0.00000 0.01194
Re5 0.00004 0.00000 -0.01208
Re6 0.00034 0.00000 0.05887

Mo29 moved by -0.00144 0.00000 -0.01493
Mo1 0.00018 0.00000 0.01370
Mo2 0.00007 0.00000 0.00169
Mo3 0.00007 0.00000 0.00021
Mo4 -0.00012 0.00000 -0.00713
Mo5 0.00040 0.00000 0.00643
Mo6 -0.00023 0.00000 -0.00482
Mo7 0.00007 0.00000 0.01045
Mo8 -0.00127 0.00000 -0.01150
Mo9 0.00045 0.00000 -0.00996
Mo10 -0.00016 0.00000 -0.05138
Mo11 -0.00908 0.00000 0.00164
Mo12 -0.00006 0.00000 -0.01055
Mo13 0.00052 0.00000 -0.00114
Mo14 0.00012 0.00000 -0.00114
Mo15 -0.00124 0.00000 -0.02224
Mo16 0.00007 0.00000 0.01370
Mo17 -0.00018 0.00000 0.01257
Mo18 0.00013 0.00000 0.00169
Mo19 -0.00005 0.00000 -0.01006
Mo20 0.00006 0.00000 0.00021
Mo21 -0.00007 0.00000 -0.00549
Mo22 0.00014 0.00000 0.00643
Mo23 -0.00034 0.00000 -0.01456
Mo24 0.00026 0.00000 0.01045
Mo25 -0.00024 0.00000 -0.03467
Mo26 0.00034 0.00000 -0.00996
Mo27 -0.00007 0.00000 -0.00250
Mo28 -0.00493 0.00000 -0.05139
Mo29 0.02025 0.00000 0.21009
Mo30 -0.00400 0.00000 -0.01055
Ba1 0.00000 0.00000 0.00414
Ba2 0.00000 0.00000 0.00111
Ba3 0.00000 0.00000 -0.00525
Ba4 0.00000 0.00000 0.00450
Ba5 0.00000 0.00000 -0.00156
Ba6 -0.00002 0.00000 -0.00505
Re1 -0.00013 0.00000 -0.01813
Re2 -0.00007 0.00000 -0.00820
Re3 -0.00039 0.00000 0.01277
Re4 -0.00008 0.00000 0.01575
Re5 -0.00004 0.00000 -0.01452
Re6 -0.00037 0.00000 -0.01573

Ba1 moved by 0.00144 0.00000 0.01493
Mo1 0.00000 0.00000 0.01118
Mo2 -0.00009 0.00000 0.00145
Mo3 0.00001 0.00000 -0.00010
Mo4 0.00002 0.00000 -0.00680
Mo5 0.00000 0.00000 0.00348
Mo6 0.00001 0.00000 -0.00187
Mo7 -0.00001 0.00000 0.00704
Mo8 0.00000 0.00000 0.00236
Mo9 0.00000 0.00000 -0.01025
Mo10 0.00000 0.00000 -0.01389
Mo11 0.00000 0.00000 -0.00376
Mo12 -0.00001 0.00000 0.00714
Mo13 0.00000 0.00000 -0.00410
Mo14 -0.00001 0.00000 -0.00410
Mo15 0.00000 0.00000 -0.01095
Mo16 -0.00003 0.00000 0.01118
Mo17 0.00005 0.00000 0.01373
Mo18 -0.00040 0.00000 0.00145
Mo19 0.00000 0.00000 -0.00550
Mo20 0.00000 0.00000 -0.00010
Mo21 -0.00003 0.00000 -0.00419
Mo22 0.00000 0.00000 0.00348
Mo23 0.00001 0.00000 -0.01204
Mo24 0.00001 0.00000 0.00704
Mo25 0.00000 0.00000 0.00925
Mo26 0.00000 0.00000 -0.01025
Mo27 0.00000 0.00000 0.00481
Mo28 0.00000 0.00000 -0.01389
Mo29 0.00000 0.00000 0.00629
Mo30 -0.00001 0.00000 0.00713
Ba1 -0.00093 0.00000 -0.01488
Ba2 -0.00002 0.00000 -0.00181
Ba3 0.00000 0.00000 -0.00446
Ba4 0.00066 0.00000 0.01736
Ba5 0.00040 0.00000 0.01287
Ba6 0.00002 0.00000 -0.00512
Re1 0.00001 0.00000 -0.01625
Re2 0.00000 0.00000 -0.00759
Re3 0.00000 0.00000 0.00697
Re4 0.00000 0.00000 0.01404
Re5 0.00031 0.00000 -0.01874
Re6 0.00000 0.00000 0.02242

Ba1 moved by -0.00144 0.00000 -0.01493
Mo1 0.00000 0.00000 0.01161
Mo2 0.00010 0.00000 0.00061
Mo3 -0.00001 0.00000 0.00008
Mo4 -0.00002 0.00000 -0.00687
Mo5 0.00000 0.00000 0.00379
Mo6 -0.00001 0.00000 -0.00207
Mo7 0.00001 0.00000 0.00689
Mo8 0.00000 0.00000 0.00230
Mo9 0.00000 0.00000 -0.01002
Mo10 0.00000 0.00000 -0.01389
Mo11 0.00000 0.00000 -0.00378
Mo12 0.00001 0.00000 0.00722
Mo13 -0.00001 0.00000 -0.00404
Mo14 0.00001 0.00000 -0.00404
Mo15 -0.00001 0.00000 -0.01083
Mo16 0.00003 0.00000 0.01161
Mo17 -0.00006 0.00000 0.01392
Mo18 0.00041 0.00000 0.00061
Mo19 0.00000 0.00000 -0.00555
Mo20 0.00000 0.00000 0.00008
Mo21 0.00003 0.00000 -0.00425
Mo22 0.00001 0.00000 0.00379
Mo23 -0.00001 0.00000 -0.01209
Mo24 -0.00001 0.00000 0.00689
Mo25 0.00000 0.00000 0.00901
Mo26 0.00000 0.00000 -0.01002
Mo27 0.00000 0.00000 0.00449
Mo28 0.00000 0.00000 -0.01389
Mo29 0.00000 0.00000 0.00613
Mo30 0.00001 0.00000 0.00722
Ba1 0.00093 0.00000 0.02337
Ba2 0.00002 0.00000 0.00451
Ba3 0.00000 0.00000 -0.00499
Ba4 -0.00067 0.00000 -0.00875
Ba5 -0.00040 0.00000 -0.01585
Ba6 -0.00002 0.00000 -0.00494
Re1 -0.00001 0.00000 -0.01583
Re2 0.00000 0.00000 -0.00763
Re3 0.00000 0.00000 0.00684
Re4 0.00000 0.00000 0.01397
Re5 -0.00032 0.00000 -0.00817
Re6 0.00000 0.00000 0.02256

Ba2 moved by 0.00144 0.00000 0.01493
Mo1 0.00000 0.00000 0.01140
Mo2 0.00000 0.00000 0.00091
Mo3 0.00000 0.00000 -0.00001
Mo4 0.00000 0.00000 -0.00683
Mo5 0.00000 0.00000 0.00371
Mo6 0.00000 0.00000 -0.00196
Mo7 0.00000 0.00000 0.00689
Mo8 0.00000 0.00000 0.00248
Mo9 -0.00001 0.00000 -0.01013
Mo10 0.00001 0.00000 -0.01397
Mo11 0.00001 0.00000 -0.00374
Mo12 0.00000 0.00000 0.00706
Mo13 0.00000 0.00000 -0.00392
Mo14 0.00001 0.00000 -0.00392
Mo15 0.00000 0.00000 -0.01153
Mo16 0.00000 0.00000 0.01140
Mo17 0.00000 0.00000 0.01398
Mo18 -0.00001 0.00000 0.00091
Mo19 0.00000 0.00000 -0.00549
Mo20 0.00000 0.00000 -0.00001
Mo21 0.00001 0.00000 -0.00426
Mo22 0.00000 0.00000 0.00371
Mo23 0.00000 0.00000 -0.01207
Mo24 0.00000 0.00000 0.00689
Mo25 0.00000 0.00000 0.00915
Mo26 -0.00001 0.00000 -0.01013
Mo27 -0.00001 0.00000 0.00457
Mo28 0.00000 0.00000 -0.01397
Mo29 0.00000 0.00000 0.00648
Mo30 0.00000 0.00000 0.00706
Ba1 -0.00002 0.00000 0.00109
Ba2 -0.00076 0.00000 -0.02172
Ba3 -0.00003 0.00000 -0.00890
Ba4 0.00001 0.00000 0.00437
Ba5 0.00035 0.00000 0.01270
Ba6 0.00040 0.00000 0.00932
Re1 0.00000 0.00000 -0.01608
Re2 0.00000 0.00000 -0.00758
Re3 0.00000 0.00000 0.00687
Re4 0.00001 0.00000 0.01581
Re5 0.00001 0.00000 -0.01300
Re6 0.00001 0.00000 0.02252

Ba2 moved by -0.00144 0.00000 -0.01493
Mo1 0.00000 0.00000 0.01138
Mo2 0.00000 0.00000 0.00112
Mo3 0.00000 0.00000 -0.00002
Mo4 0.00000 0.00000 -0.00684
Mo5 0.00000 0.00000 0.00356
Mo6 0.00000 0.00000 -0.00197
Mo7 0.00000 0.00000 0.00704
Mo8 0.00000 0.00000 0.00218
Mo9 0.00000 0.00000 -0.01014
Mo10 -0.00001 0.00000 -0.01381
Mo11 0.00000 0.00000 -0.00380
Mo12 0.00000 0.00000 0.00729
Mo13 -0.00001 0.00000 -0.00419
Mo14 -0.00001 0.00000 -0.00419
Mo15 0.00000 0.00000 -0.01024
Mo16 0.00000 0.00000 0.01138
Mo17 0.00000 0.00000 0.01363
Mo18 0.00001 0.00000 0.00112
Mo19 0.00000 0.00000 -0.00555
Mo20 0.00000 0.00000 -0.00002
Mo21 -0.00001 0.00000 -0.00417
Mo22 0.00000 0.00000 0.00356
Mo23 0.00000 0.00000 -0.01206
Mo24 0.00000 0.00000 0.00704
Mo25 -0.00001 0.00000 0.00911
Mo26 0.00001 0.00000 -0.01014
Mo27 0.00000 0.00000 0.00474
Mo28 0.00000 0.00000 -0.01381
Mo29 0.00000 0.00000 0.00595
Mo30 0.00000 0.00000 0.00729
Ba1 0.00002 0.00000 0.00742
Ba2 0.00076 0.00000 0.02456
Ba3 0.00003 0.00000 -0.00066
Ba4 -0.00001 0.00000 0.00418
Ba5 -0.00036 0.00000 -0.01585
Ba6 -0.00039 0.00000 -0.01936
Re1 0.00000 0.00000 -0.01601
Re2 0.00000 0.00000 -0.00764
Re3 0.00000 0.00000 0.00694
Re4 -0.00001 0.00000 0.01222
Re5 -0.00001 0.00000 -0.01369
Re6 -0.00001 0.00000 0.02246

Ba3 moved by 0.00144 0.00000 0.01493
Mo1 0.00001 0.00000 0.01156
Mo2 0.00002 0.00000 0.00109
Mo3 -0.00001 0.00000 0.00015
Mo4 0.00000 0.00000 -0.00710
Mo5 0.00002 0.00000 0.00388
Mo6 -0.00002 0.00000 -0.00205
Mo7 0.00000 0.00000 0.00717
Mo8 -0.00001 0.00000 0.00141
Mo9 0.00004 0.00000 -0.00971
Mo10 0.00016 0.00000 -0.01225
Mo11 -0.00012 0.00000 -0.00524
Mo12 0.00011 0.00000 0.00739
Mo13 0.00126 0.00000 0.01297
Mo14 0.00013 0.00000 0.01297
Mo15 -0.00033 0.00000 -0.01089
Mo16 0.00000 0.00000 0.01156
Mo17 -0.00002 0.00000 0.01372
Mo18 0.00002 0.00000 0.00108
Mo19 0.00000 0.00000 -0.00562
Mo20 0.00000 0.00000 0.00015
Mo21 -0.00001 0.00000 -0.00438
Mo22 0.00004 0.00000 0.00388
Mo23 -0.00003 0.00000 -0.01224
Mo24 -0.00001 0.00000 0.00717
Mo25 -0.00006 0.00000 0.00868
Mo26 0.00004 0.00000 -0.00971
Mo27 0.00001 0.00000 0.00468
Mo28 0.00001 0.00000 -0.01225
Mo29 -0.00001 0.00000 0.00677
Mo30 0.00002 0.00000 0.00739
Ba1 0.00000 0.00000 0.00449
Ba2 -0.00003 0.00000 -0.00270
Ba3 -0.00339 0.00000 -0.05850
Ba4 -0.00001 0.00000 0.00421
Ba5 0.00001 0.00000 -0.00141
Ba6 0.00067 0.00000 0.00813
Re1 0.00000 0.00000 -0.01602
Re2 -0.00001 0.00000 -0.00792
Re3 -0.00001 0.00000 0.00646
Re4 0.00200 0.00000 0.02870
Re5 -0.00001 0.00000 -0.01351
Re6 -0.00046 0.00000 0.01587

Ba3 moved by -0.00144 0.00000 -0.01493
Mo1 -0.00001 0.00000 0.01124
Mo2 -0.00002 0.00000 0.00096
Mo3 0.00001 0.00000 -0.00018
Mo4 0.00000 0.00000 -0.00656
Mo5 -0.00002 0.00000 0.00341
Mo6 0.00002 0.00000 -0.00187
Mo7 0.00000 0.00000 0.00675
Mo8 0.00002 0.00000 0.00328
Mo9 -0.00004 0.00000 -0.01053
Mo10 -0.00016 0.00000 -0.01549
Mo11 0.00012 0.00000 -0.00235
Mo12 -0.00011 0.00000 0.00694
Mo13 -0.00120 0.00000 -0.02071
Mo14 -0.00020 0.00000 -0.02071
Mo15 0.00034 0.00000 -0.01092
Mo16 0.00000 0.00000 0.01124
Mo17 0.00001 0.00000 0.01388
Mo18 -0.00002 0.00000 0.00096
Mo19 0.00000 0.00000 -0.00544
Mo20 0.00001 0.00000 -0.00018
Mo21 0.00001 0.00000 -0.00406
Mo22 -0.00003 0.00000 0.00341
Mo23 0.00003 0.00000 -0.01191
Mo24 0.00001 0.00000 0.00675
Mo25 0.00006 0.00000 0.00952
Mo26 -0.00004 0.00000 -0.01053
Mo27 -0.00001 0.00000 0.00459
Mo28 -0.00001 0.00000 -0.01549
Mo29 0.00001 0.00000 0.00566
Mo30 -0.00002 0.00000 0.00694
Ba1 0.00000 0.00000 0.00396
Ba2 0.00003 0.00000 0.00554
Ba3 0.00325 0.00000 0.04762
Ba4 0.00001 0.00000 0.00433
Ba5 -0.00001 0.00000 -0.00161
Ba6 -0.00067 0.00000 -0.01804
Re1 0.00000 0.00000 -0.01609
Re2 0.00001 0.00000 -0.00729
Re3 0.00001 0.00000 0.00736
Re4 -0.00185 0.00000 -0.00007
Re5 0.00001 0.00000 -0.01318
Re6 0.00044 0.00000 0.02888

Ba4 moved by 0.00144 0.00000 0.01493
Mo1 -0.00002 0.00000 0.01328
Mo2 0.00119 0.00000 0.01758
Mo3 0.00003 0.00000 0.00001
Mo4 -0.00001 0.00000 -0.00653
Mo5 0.00003 0.00000 0.00374
Mo6 -0.00001 0.00000 -0.00146
Mo7 0.00003 0.00000 0.00703
Mo8 0.00001 0.00000 0.00221
Mo9 -0.00001 0.00000 -0.00995
Mo10 -0.00001 0.00000 -0.01376
Mo11 -0.00001 0.00000 -0.00385
Mo12 -0.00001 0.00000 0.00726
Mo13 0.00001 0.00000 -0.00393
Mo14 0.00002 0.00000 -0.00393
Mo15 -0.00002 0.00000 -0.01103
Mo16 0.00015 0.00000 0.01328
Mo17 -0.00031 0.00000 0.01373
Mo18 0.00018 0.00000 0.01758
Mo19 -0.00001 0.00000 -0.00638
Mo20 0.00009 0.00000 0.00000
Mo21 -0.00011 0.00000 -0.00561
Mo22 0.00001 0.00000 0.00374
Mo23 0.00000 0.00000 -0.01216
Mo24 0.00004 0.00000 0.00703
Mo25 -0.00001 0.00000 0.00886
Mo26 0.00000 0.00000 -0.00995
Mo27 -0.00002 0.00000 0.00451
Mo28 0.00001 0.00000 -0.01376
Mo29 0.00000 0.00000 0.00598
Mo30 0.00000 0.00000 0.00725
Ba1 0.00067 0.00000 0.01720
Ba2 0.00001 0.00000 0.00148
Ba3 -0.00001 0.00000 -0.00478
Ba4 -0.00322 0.00000 -0.04813
Ba5 -0.00003 0.00000 -0.00565
Ba6 0.00000 0.00000 -0.00477
Re1 -0.00044 0.00000 -0.02257
Re2 -0.00005 0.00000 -0.00759
Re3 -0.00002 0.00000 0.00695
Re4 -0.00001 0.00000 0.01379
Re5 0.00185 0.00000 0.00087
Re6 0.00000 0.00000 0.02247

Ba4 moved by -0.00144 0.00000 -0.01493
Mo1 0.00002 0.00000 0.00945
Mo2 -0.00125 0.00000 -0.01596
Mo3 -0.00003 0.00000 -0.00003
Mo4 0.00000 0.00000 -0.00713
Mo5 -0.00003 0.00000 0.00353
Mo6 0.00001 0.00000 -0.00245
Mo7 -0.00003 0.00000 0.00688
Mo8 -0.00001 0.00000 0.00246
Mo9 0.00000 0.00000 -0.01032
Mo10 0.00000 0.00000 -0.01403
Mo11 0.00001 0.00000 -0.00369
Mo12 0.00001 0.00000 0.00710
Mo13 -0.00002 0.00000 -0.00422
Mo14 -0.00002 0.00000 -0.00422
Mo15 0.00002 0.00000 -0.01074
Mo16 -0.00015 0.00000 0.00945
Mo17 0.00030 0.00000 0.01393
Mo18 -0.00011 0.00000 -0.01596
Mo19 0.00001 0.00000 -0.00468
Mo20 -0.00009 0.00000 -0.00003
Mo21 0.00011 0.00000 -0.00276
Mo22 0.00000 0.00000 0.00353
Mo23 0.00000 0.00000 -0.01198
Mo24 -0.00005 0.00000 0.00688
Mo25 0.00001 0.00000 0.00939
Mo26 0.00000 0.00000 -0.01032
Mo27 0.00002 0.00000 0.00478
Mo28 -0.00001 0.00000 -0.01403
Mo29 0.00000 0.00000 0.00643
Mo30 0.00000 0.00000 0.00710
Ba1 -0.00066 0.00000 -0.00890
Ba2 -0.00001 0.00000 0.00128
Ba3 0.00001 0.00000 -0.00466
Ba4 0.00336 0.00000 0.05811
Ba5 0.00003 0.00000 0.00254
Ba6 0.00000 0.00000 -0.00530
Re1 0.00046 0.00000 -0.00929
Re2 0.00005 0.00000 -0.00757
Re3 0.00002 0.00000 0.00687
Re4 0.00001 0.00000 0.01423
Re5 -0.00200 0.00000 -0.02815
Re6 0.00000 0.00000 0.02253

Ba5 moved by 0.00144 0.00000 0.01493
Mo1 0.00000 0.00000 0.01131
Mo2 0.00000 0.00000 0.00116
Mo3 0.00000 0.00000 -0.00012
Mo4 0.00000 0.00000 -0.00657
Mo5 0.00000 0.00000 0.00366
Mo6 0.00000 0.00000 -0.00200
Mo7 -0.00001 0.00000 0.00697
Mo8 0.00000 0.00000 0.00239
Mo9 0.00000 0.00000 -0.01017
Mo10 0.00000 0.00000 -0.01391
Mo11 0.00001 0.00000 -0.00381
Mo12 0.00000 0.00000 0.00715
Mo13 0.00000 0.00000 -0.00416
Mo14 -0.00001 0.00000 -0.00416
Mo15 0.00000 0.00000 -0.01074
Mo16 0.00001 0.00000 0.01132
Mo17 -0.00001 0.00000 0.01312
Mo18 0.00001 0.00000 0.00115
Mo19 0.00000 0.00000 -0.00542
Mo20 0.00000 0.00000 -0.00012
Mo21 0.00001 0.00000 -0.00416
Mo22 0.00000 0.00000 0.00365
Mo23 0.00000 0.00000 -0.01211
Mo24 0.00000 0.00000 0.00697
Mo25 0.00000 0.00000 0.00913
Mo26 0.00000 0.00000 -0.01017
Mo27 0.00000 0.00000 0.00468
Mo28 -0.00001 0.00000 -0.01391
Mo29 0.00000 0.00000 0.00627
Mo30 0.00000 0.00000 0.00715
Ba1 0.00040 0.00000 0.01857
Ba2 0.00036 0.00000 0.01571
Ba3 0.00001 0.00000 -0.00463
Ba4 -0.00003 0.00000 0.00023
Ba5 -0.00076 0.00000 -0.02469
Ba6 -0.00001 0.00000 -0.00824
Re1 0.00002 0.00000 -0.01602
Re2 0.00000 0.00000 -0.00759
Re3 0.00000 0.00000 0.00689
Re4 0.00001 0.00000 0.01434
Re5 0.00001 0.00000 -0.01160
Re6 0.00000 0.00000 0.02246

Ba5 moved by -0.00144 0.00000 -0.01493
Mo1 0.00000 0.00000 0.01147
Mo2 0.00000 0.00000 0.00085
Mo3 0.00000 0.00000 0.00010
Mo4 0.00000 0.00000 -0.00709
Mo5 0.00000 0.00000 0.00362
Mo6 0.00000 0.00000 -0.00193
Mo7 0.00000 0.00000 0.00696
Mo8 0.00000 0.00000 0.00226
Mo9 0.00000 0.00000 -0.01010
Mo10 0.00000 0.00000 -0.01388
Mo11 -0.00001 0.00000 -0.00374
Mo12 0.00000 0.00000 0.00720
Mo13 0.00000 0.00000 -0.00399
Mo14 0.00001 0.00000 -0.00399
Mo15 0.00000 0.00000 -0.01104
Mo16 0.00000 0.00000 0.01147
Mo17 0.00001 0.00000 0.01448
Mo18 -0.00001 0.00000 0.00085
Mo19 0.00000 0.00000 -0.00563
Mo20 0.00000 0.00000 0.00010
Mo21 -0.00001 0.00000 -0.00427
Mo22 0.00000 0.00000 0.00362
Mo23 0.00000 0.00000 -0.01201
Mo24 0.00000 0.00000 0.00696
Mo25 0.00000 0.00000 0.00913
Mo26 0.00000 0.00000 -0.01010
Mo27 0.00000 0.00000 0.00463
Mo28 0.00000 0.00000 -0.01388
Mo29 0.00000 0.00000 0.00616
Mo30 0.00000 0.00000 0.00720
Ba1 -0.00040 0.00000 -0.01015
Ba2 -0.00035 0.00000 -0.01283
Ba3 -0.00001 0.00000 -0.00483
Ba4 0.00003 0.00000 0.00843
Ba5 0.00076 0.00000 0.02158
Ba6 0.00001 0.00000 -0.00189
Re1 -0.00002 0.00000 -0.01606
Re2 0.00000 0.00000 -0.00763
Re3 0.00000 0.00000 0.00691
Re4 -0.00001 0.00000 0.01367
Re5 -0.00001 0.00000 -0.01511
Re6 0.00000 0.00000 0.02252

Ba6 moved by 0.00144 0.00000 0.01493
Mo1 0.00000 0.00000 0.01143
Mo2 0.00000 0.00000 0.00098
Mo3 0.00000 0.00000 -0.00004
Mo4 0.00000 0.00000 -0.00681
Mo5 0.00000 0.00000 0.00352
Mo6 0.00000 0.00000 -0.00183
Mo7 0.00000 0.00000 0.00685
Mo8 0.00001 0.00000 0.00235
Mo9 0.00001 0.00000 -0.01004
Mo10 -0.00003 0.00000 -0.01412
Mo11 -0.00002 0.00000 -0.00372
Mo12 0.00000 0.00000 0.00704
Mo13 -0.00011 0.00000 -0.00370
Mo14 -0.00041 0.00000 -0.00370
Mo15 0.00005 0.00000 -0.01100
Mo16 0.00000 0.00000 0.01143
Mo17 0.00001 0.00000 0.01373
Mo18 -0.00001 0.00000 0.00098
Mo19 0.00000 0.00000 -0.00553
Mo20 0.00000 0.00000 -0.00004
Mo21 0.00000 0.00000 -0.00420
Mo22 0.00000 0.00000 0.00352
Mo23 0.00000 0.00000 -0.01197
Mo24 0.00000 0.00000 0.00685
Mo25 0.00000 0.00000 0.00918
Mo26 -0.00001 0.00000 -0.01004
Mo27 0.00000 0.00000 0.00470
Mo28 0.00001 0.00000 -0.01412
Mo29 0.00002 0.00000 0.00623
Mo30 0.00001 0.00000 0.00703
Ba1 0.00002 0.00000 0.00413
Ba2 0.00039 0.00000 0.01569
Ba3 0.00067 0.00000 0.00833
Ba4 0.00000 0.00000 0.00454
Ba5 -0.00001 0.00000 -0.00466
Ba6 -0.00093 0.00000 -0.02425
Re1 0.00000 0.00000 -0.01613
Re2 0.00000 0.00000 -0.00750
Re3 0.00001 0.00000 0.00693
Re4 0.00033 0.00000 0.00899
Re5 0.00000 0.00000 -0.01330
Re6 0.00001 0.00000 0.02228

Ba6 moved by -0.00144 0.00000 -0.01493
Mo1 0.00000 0.00000 0.01135
Mo2 0.00000 0.00000 0.00105
Mo3 0.00000 0.00000 0.00001
Mo4 0.00000 0.00000 -0.00685
Mo5 0.00000 0.00000 0.00376
Mo6 0.00000 0.00000 -0.00210
Mo7 0.00000 0.00000 0.00708
Mo8 -0.00001 0.00000 0.00231
Mo9 -0.00001 0.00000 -0.01024
Mo10 0.00003 0.00000 -0.01367
Mo11 0.00003 0.00000 -0.00383
Mo12 0.00001 0.00000 0.00731
Mo13 0.00010 0.00000 -0.00447
Mo14 0.00040 0.00000 -0.00447
Mo15 -0.00005 0.00000 -0.01082
Mo16 0.00000 0.00000 0.01135
Mo17 -0.00001 0.00000 0.01389
Mo18 0.00001 0.00000 0.00105
Mo19 0.00000 0.00000 -0.00551
Mo20 0.00001 0.00000 0.00001
Mo21 0.00000 0.00000 -0.00423
Mo22 0.00000 0.00000 0.00375
Mo23 0.00000 0.00000 -0.01215
Mo24 0.00001 0.00000 0.00708
Mo25 0.00000 0.00000 0.00908
Mo26 0.00001 0.00000 -0.01024
Mo27 -0.00001 0.00000 0.00461
Mo28 -0.00001 0.00000 -0.01367
Mo29 -0.00002 0.00000 0.00620
Mo30 -0.00001 0.00000 0.00731
Ba1 -0.00002 0.00000 0.00432
Ba2 -0.00040 0.00000 -0.01298
Ba3 -0.00066 0.00000 -0.01785
Ba4 0.00000 0.00000 0.00400
Ba5 0.00001 0.00000 0.00169
Ba6 0.00093 0.00000 0.01413
Re1 0.00000 0.00000 -0.01596
Re2 0.00000 0.00000 -0.00772
Re3 -0.00001 0.00000 0.00688
Re4 -0.00031 0.00000 0.01924
Re5 0.00000 0.00000 -0.01339
Re6 -0.00001 0.00000 0.02270

Re1 moved by 0.00144 0.00000 0.01493
Mo1 0.00283 0.00000 0.00784
Mo2 0.00647 0.00000 0.05905
Mo3 -0.00033 0.00000 0.00890
Mo4 0.00036 0.00000 0.03332
Mo5 -0.00029 0.00000 -0.00293
Mo6 0.00022 0.00000 0.00261
Mo7 -0.00024 0.00000 0.00499
Mo8 0.00009 0.00000 0.00404
Mo9 -0.00017 0.00000 -0.01020
Mo10 -0.00011 0.00000 -0.01523
Mo11 0.00005 0.00000 -0.00270
Mo12 -0.00001 0.00000 0.00614
Mo13 -0.00001 0.00000 -0.00426
Mo14 -0.00013 0.00000 -0.00426
Mo15 0.00017 0.00000 -0.00997
Mo16 -0.00039 0.00000 0.00784
Mo17 0.00728 0.00000 0.02080
Mo18 0.00097 0.00000 0.05904
Mo19 0.00042 0.00000 -0.00969
Mo20 -0.00045 0.00000 0.00890
Mo21 0.00114 0.00000 0.00544
Mo22 -0.00010 0.00000 -0.00293
Mo23 0.00016 0.00000 -0.00801
Mo24 -0.00031 0.00000 0.00499
Mo25 0.00011 0.00000 0.00846
Mo26 -0.00013 0.00000 -0.01020
Mo27 0.00019 0.00000 0.00609
Mo28 -0.00010 0.00000 -0.01523
Mo29 0.00013 0.00000 0.00838
Mo30 -0.00013 0.00000 0.00614
Ba1 0.00001 0.00000 0.00405
Ba2 0.00000 0.00000 0.00134
Ba3 0.00000 0.00000 -0.00470
Ba4 -0.00045 0.00000 -0.00259
Ba5 0.00002 0.00000 -0.00149
Ba6 0.00000 0.00000 -0.00512
Re1 -0.01799 0.00000 -0.20479
Re2 0.00025 0.00000 -0.00461
Re3 0.00018 0.00000 0.01059
Re4 0.00002 0.00000 0.01363
Re5 0.00019 0.00000 0.00345
Re6 0.00004 0.00000 0.02287

Re1 moved by -0.00144 0.00000 -0.01493
Mo1 -0.00320 0.00000 0.01293
Mo2 -0.00607 0.00000 -0.05335
Mo3 0.00034 0.00000 -0.00799
Mo4 -0.00042 0.00000 -0.04972
Mo5 0.00031 0.00000 0.01034
Mo6 -0.00025 0.00000 -0.00676
Mo7 0.00025 0.00000 0.00932
Mo8 -0.00009 0.00000 0.00070
Mo9 0.00018 0.00000 -0.01016
Mo10 0.00011 0.00000 -0.01272
Mo11 -0.00005 0.00000 -0.00494
Mo12 0.00001 0.00000 0.00846
Mo13 0.00001 0.00000 -0.00396
Mo14 0.00013 0.00000 -0.00396
Mo15 -0.00018 0.00000 -0.01178
Mo16 0.00032 0.00000 0.01294
Mo17 -0.00730 0.00000 0.00633
Mo18 -0.00102 0.00000 -0.05336
Mo19 -0.00047 0.00000 -0.00201
Mo20 0.00045 0.00000 -0.00799
Mo21 -0.00113 0.00000 -0.01359
Mo22 0.00011 0.00000 0.01034
Mo23 -0.00017 0.00000 -0.01634
Mo24 0.00036 0.00000 0.00932
Mo25 -0.00011 0.00000 0.00965
Mo26 0.00013 0.00000 -0.01016
Mo27 -0.00019 0.00000 0.00326
Mo28 0.00010 0.00000 -0.01272
Mo29 -0.00013 0.00000 0.00412
Mo30 0.00013 0.00000 0.00846
Ba1 0.00000 0.00000 0.00446
Ba2 0.00000 0.00000 0.00141
Ba3 0.00000 0.00000 -0.00477
Ba4 0.00045 0.00000 0.01070
Ba5 -0.00002 0.00000 -0.00153
Ba6 0.00000 0.00000 -0.00495
Re1 0.01810 0.00000 0.17152
Re2 -0.00027 0.00000 -0.01173
Re3 -0.00020 0.00000 0.00308
Re4 -0.00003 0.00000 0.01451
Re5 -0.00017 0.00000 -0.02965
Re6 -0.00004 0.00000 0.02228

Re2 moved by 0.00144 0.00000 0.01493
Mo1 -0.00019 0.00000 0.01320
Mo2 -0.00040 0.00000 -0.00103
Mo3 0.00440 0.00000 0.01318
Mo4 0.00076 0.00000 0.04114
Mo5 -0.00009 0.00000 0.00685
Mo6 0.00056 0.00000 0.04314
Mo7 0.00350 0.00000 0.02156
Mo8 0.00048 0.00000 0.01081
Mo9 -0.00030 0.00000 -0.01329
Mo10 -0.00003 0.00000 -0.01346
Mo11 0.00010 0.00000 -0.00034
Mo12 -0.00037 0.00000 0.00143
Mo13 -0.00006 0.00000 -0.00434
Mo14 -0.00011 0.00000 -0.00434
Mo15 0.00013 0.00000 -0.00990
Mo16 -0.00081 0.00000 0.01320
Mo17 0.00062 0.00000 0.01167
Mo18 -0.00039 0.00000 -0.00103
Mo19 0.00875 0.00000 0.00622
Mo20 -0.00106 0.00000 0.01317
Mo21 0.00156 0.00000 0.00912
Mo22 -0.00002 0.00000 0.00684
Mo23 0.00101 0.00000 -0.01124
Mo24 -0.00069 0.00000 0.02157
Mo25 0.00026 0.00000 0.01353
Mo26 -0.00042 0.00000 -0.01329
Mo27 0.00030 0.00000 -0.00062
Mo28 -0.00019 0.00000 -0.01346
Mo29 0.00007 0.00000 0.00679
Mo30 -0.00009 0.00000 0.00143
Ba1 0.00000 0.00000 0.00424
Ba2 0.00000 0.00000 0.00140
Ba3 -0.00001 0.00000 -0.00506
Ba4 -0.00005 0.00000 0.00431
Ba5 0.00000 0.00000 -0.00149
Ba6 0.00000 0.00000 -0.00492
Re1 0.00025 0.00000 -0.01246
Re2 -0.01791 0.00000 -0.19267
Re3 -0.00007 0.00000 0.01426
Re4 0.00009 0.00000 0.01422
Re5 0.00029 0.00000 -0.01148
Re6 0.00012 0.00000 0.02117

Re2 moved by -0.00144 0.00000 -0.01493
Mo1 0.00019 0.00000 0.00934
Mo2 0.00041 0.00000 0.00316
Mo3 -0.00410 0.00000 -0.01019
Mo4 -0.00072 0.00000 -0.05447
Mo5 0.00014 0.00000 0.00104
Mo6 -0.00066 0.00000 -0.04916
Mo7 -0.00373 0.00000 -0.01062
Mo8 -0.00050 0.00000 -0.00640
Mo9 0.00032 0.00000 -0.00692
Mo10 0.00004 0.00000 -0.01420
Mo11 -0.00010 0.00000 -0.00739
Mo12 0.00038 0.00000 0.01313
Mo13 0.00006 0.00000 -0.00371
Mo14 0.00011 0.00000 -0.00371
Mo15 -0.00013 0.00000 -0.01187
Mo16 0.00082 0.00000 0.00935
Mo17 -0.00064 0.00000 0.01659
Mo18 0.00042 0.00000 0.00316
Mo19 -0.00878 0.00000 -0.01611
Mo20 0.00106 0.00000 -0.01019
Mo21 -0.00155 0.00000 -0.01709
Mo22 0.00005 0.00000 0.00104
Mo23 -0.00107 0.00000 -0.01224
Mo24 0.00075 0.00000 -0.01062
Mo25 -0.00029 0.00000 0.00473
Mo26 0.00045 0.00000 -0.00692
Mo27 -0.00032 0.00000 0.00983
Mo28 0.00018 0.00000 -0.01420
Mo29 -0.00008 0.00000 0.00541
Mo30 0.00011 0.00000 0.01313
Ba1 0.00000 0.00000 0.00420
Ba2 0.00000 0.00000 0.00135
Ba3 0.00001 0.00000 -0.00442
Ba4 0.00005 0.00000 0.00433
Ba5 0.00000 0.00000 -0.00154
Ba6 0.00000 0.00000 -0.00515
Re1 -0.00027 0.00000 -0.01954
Re2 0.01788 0.00000 0.17663
Re3 0.00005 0.00000 -0.00137
Re4 -0.00009 0.00000 0.01369
Re5 -0.00030 0.00000 -0.01579
Re6 -0.00012 0.00000 0.02370

Re3 moved by 0.00144 0.00000 0.01493
Mo1 -0.00033 0.00000 0.00699
Mo2 -0.00013 0.00000 -0.00095
Mo3 -0.00031 0.00000 -0.00190
Mo4 0.00048 0.00000 -0.00079
Mo5 0.00376 0.00000 0.02349
Mo6 0.00092 0.00000 0.05226
Mo7 -0.00032 0.00000 0.00732
Mo8 0.00043 0.00000 0.05121
Mo9 0.00371 0.00000 0.00590
Mo10 -0.00014 0.00000 -0.01689
Mo11 0.00003 0.00000 0.00655
Mo12 -0.00024 0.00000 0.00869
Mo13 -0.00015 0.00000 -0.00660
Mo14 -0.00031 0.00000 -0.00660
Mo15 0.00041 0.00000 -0.00870
Mo16 -0.00011 0.00000 0.00699
Mo17 0.00018 0.00000 0.01546
Mo18 -0.00023 0.00000 -0.00095
Mo19 0.00025 0.00000 -0.01265
Mo20 -0.00030 0.00000 -0.00190
Mo21 0.00020 0.00000 -0.00151
Mo22 -0.00080 0.00000 0.02348
Mo23 0.00123 0.00000 -0.00538
Mo24 -0.00011 0.00000 0.00732
Mo25 0.00116 0.00000 0.01211
Mo26 -0.00065 0.00000 0.00590
Mo27 0.00886 0.00000 0.01046
Mo28 -0.00044 0.00000 -0.01689
Mo29 0.00038 0.00000 0.00063
Mo30 -0.00025 0.00000 0.00869
Ba1 0.00000 0.00000 0.00429
Ba2 0.00000 0.00000 0.00134
Ba3 -0.00001 0.00000 -0.00517
Ba4 -0.00002 0.00000 0.00434
Ba5 0.00000 0.00000 -0.00152
Ba6 0.00001 0.00000 -0.00501
Re1 0.00019 0.00000 -0.01209
Re2 -0.00008 0.00000 0.00050
Re3 -0.01782 0.00000 -0.18992
Re4 0.00013 0.00000 0.01698
Re5 0.00018 0.00000 -0.01218
Re6 0.00023 0.00000 0.02676

Re3 moved by -0.00144 0.00000 -0.01493
Mo1 0.00034 0.00000 0.01558
Mo2 0.00014 0.00000 0.00279
Mo3 0.00033 0.00000 0.00179
Mo4 -0.00050 0.00000 -0.01228
Mo5 -0.00343 0.00000 -0.01344
Mo6 -0.00089 0.00000 -0.05490
Mo7 0.00031 0.00000 0.00625
Mo8 -0.00051 0.00000 -0.04830
Mo9 -0.00393 0.00000 -0.02878
Mo10 0.00017 0.00000 -0.01094
Mo11 -0.00004 0.00000 -0.01461
Mo12 0.00027 0.00000 0.00589
Mo13 0.00016 0.00000 -0.00166
Mo14 0.00032 0.00000 -0.00166
Mo15 -0.00043 0.00000 -0.01310
Mo16 0.00011 0.00000 0.01558
Mo17 -0.00018 0.00000 0.01211
Mo18 0.00024 0.00000 0.00279
Mo19 -0.00025 0.00000 0.00160
Mo20 0.00032 0.00000 0.00179
Mo21 -0.00021 0.00000 -0.00717
Mo22 0.00079 0.00000 -0.01345
Mo23 -0.00121 0.00000 -0.01849
Mo24 0.00013 0.00000 0.00625
Mo25 -0.00120 0.00000 0.00676
Mo26 0.00070 0.00000 -0.02878
Mo27 -0.00892 0.00000 -0.00035
Mo28 0.00044 0.00000 -0.01095
Mo29 -0.00042 0.00000 0.01198
Mo30 0.00028 0.00000 0.00589
Ba1 0.00000 0.00000 0.00416
Ba2 0.00000 0.00000 0.00141
Ba3 0.00001 0.00000 -0.00428
Ba4 0.00002 0.00000 0.00426
Ba5 0.00000 0.00000 -0.00150
Ba6 -0.00001 0.00000 -0.00506
Re1 -0.00019 0.00000 -0.01960
Re2 0.00005 0.00000 -0.01512
Re3 0.01778 0.00000 0.20254
Re4 -0.00014 0.00000 0.01119
Re5 -0.00019 0.00000 -0.01442
Re6 -0.00024 0.00000 0.01823

Re4 moved by 0.00144 0.00000 0.01493
Mo1 -0.00005 0.00000 0.01103
Mo2 -0.00002 0.00000 0.00104
Mo3 -0.00007 0.00000 -0.00112
Mo4 0.00004 0.00000 -0.00596
Mo5 -0.00012 0.00000 0.00189
Mo6 0.00013 0.00000 -0.00159
Mo7 -0.00011 0.00000 0.00516
Mo8 0.00036 0.00000 0.00747
Mo9 -0.00022 0.00000 -0.01159
Mo10 -0.00066 0.00000 -0.01384
Mo11 0.00048 0.00000 -0.00125
Mo12 -0.00047 0.00000 0.00470
Mo13 0.00349 0.00000 0.06018
Mo14 0.00282 0.00000 0.06019
Mo15 0.00153 0.00000 0.02829
Mo16 -0.00004 0.00000 0.01103
Mo17 0.00011 0.00000 0.01476
Mo18 -0.00009 0.00000 0.00104
Mo19 0.00006 0.00000 -0.00368
Mo20 -0.00005 0.00000 -0.00112
Mo21 0.00006 0.00000 -0.00291
Mo22 -0.00030 0.00000 0.00189
Mo23 0.00019 0.00000 -0.01076
Mo24 -0.00012 0.00000 0.00516
Mo25 0.00022 0.00000 0.01257
Mo26 -0.00015 0.00000 -0.01159
Mo27 0.00018 0.00000 0.00531
Mo28 -0.00032 0.00000 -0.01384
Mo29 0.00009 0.00000 0.00437
Mo30 -0.00014 0.00000 0.00470
Ba1 0.00000 0.00000 0.00428
Ba2 0.00001 0.00000 0.00316
Ba3 0.00188 0.00000 0.00994
Ba4 -0.00001 0.00000 0.00404
Ba5 0.00001 0.00000 -0.00118
Ba6 0.00033 0.00000 -0.01020
Re1 0.00003 0.00000 -0.01649
Re2 0.00010 0.00000 -0.00735
Re3 0.00014 0.00000 0.00983
Re4 -0.00968 0.00000 -0.18259
Re5 0.00002 0.00000 -0.01337
Re6 0.00032 0.00000 0.03840

Re4 moved by -0.00144 0.00000 -0.01493
Mo1 0.00004 0.00000 0.01182
Mo2 0.00002 0.00000 0.00098
Mo3 0.00007 0.00000 0.00111
Mo4 -0.00004 0.00000 -0.00778
Mo5 0.00011 0.00000 0.00539
Mo6 -0.00013 0.00000 -0.00218
Mo7 0.00011 0.00000 0.00877
Mo8 -0.00037 0.00000 -0.00293
Mo9 0.00022 0.00000 -0.00850
Mo10 0.00067 0.00000 -0.01396
Mo11 -0.00047 0.00000 -0.00662
Mo12 0.00047 0.00000 0.00952
Mo13 -0.00370 0.00000 -0.06636
Mo14 -0.00224 0.00000 -0.06635
Mo15 -0.00159 0.00000 -0.04861
Mo16 0.00004 0.00000 0.01182
Mo17 -0.00011 0.00000 0.01282
Mo18 0.00008 0.00000 0.00098
Mo19 -0.00006 0.00000 -0.00748
Mo20 0.00005 0.00000 0.00111
Mo21 -0.00006 0.00000 -0.00556
Mo22 0.00030 0.00000 0.00539
Mo23 -0.00018 0.00000 -0.01344
Mo24 0.00011 0.00000 0.00877
Mo25 -0.00023 0.00000 0.00555
Mo26 0.00014 0.00000 -0.00850
Mo27 -0.00018 0.00000 0.00393
Mo28 0.00027 0.00000 -0.01396
Mo29 -0.00007 0.00000 0.00818
Mo30 0.00015 0.00000 0.00952
Ba1 0.00000 0.00000 0.00421
Ba2 -0.00002 0.00000 -0.00043
Ba3 -0.00197 0.00000 -0.01882
Ba4 0.00001 0.00000 0.00448
Ba5 -0.00001 0.00000 -0.00185
Ba6 -0.00031 0.00000 0.00005
Re1 -0.00002 0.00000 -0.01560
Re2 -0.00009 0.00000 -0.00787
Re3 -0.00013 0.00000 0.00406
Re4 0.00937 0.00000 0.20583
Re5 -0.00002 0.00000 -0.01331
Re6 -0.00022 0.00000 0.00584

Re5 moved by 0.00144 0.00000 0.01493
Mo1 -0.00019 0.00000 0.01196
Mo2 0.00363 0.00000 0.06318
Mo3 -0.00017 0.00000 -0.00087
Mo4 -0.00002 0.00000 -0.01019
Mo5 -0.00028 0.00000 0.00170
Mo6 0.00020 0.00000 -0.00259
Mo7 -0.00020 0.00000 0.00546
Mo8 0.00005 0.00000 0.00427
Mo9 -0.00010 0.00000 -0.01146
Mo10 -0.00004 0.00000 -0.01415
Mo11 0.00006 0.00000 -0.00276
Mo12 -0.00005 0.00000 0.00610
Mo13 -0.00002 0.00000 -0.00400
Mo14 -0.00009 0.00000 -0.00400
Mo15 0.00011 0.00000 -0.00998
Mo16 -0.00074 0.00000 0.01196
Mo17 0.00166 0.00000 0.05077
Mo18 0.00232 0.00000 0.06316
Mo19 0.00036 0.00000 -0.00035
Mo20 -0.00044 0.00000 -0.00087
Mo21 0.00048 0.00000 -0.00210
Mo22 -0.00014 0.00000 0.00170
Mo23 0.00011 0.00000 -0.00935
Mo24 -0.00017 0.00000 0.00546
Mo25 0.00007 0.00000 0.00936
Mo26 -0.00010 0.00000 -0.01146
Mo27 0.00013 0.00000 0.00519
Mo28 -0.00004 0.00000 -0.01415
Mo29 0.00004 0.00000 0.00748
Mo30 -0.00007 0.00000 0.00610
Ba1 0.00031 0.00000 -0.00102
Ba2 0.00001 0.00000 0.00172
Ba3 -0.00001 0.00000 -0.00487
Ba4 0.00197 0.00000 0.01849
Ba5 0.00002 0.00000 0.00026
Ba6 0.00000 0.00000 -0.00500
Re1 0.00013 0.00000 0.00087
Re2 0.00030 0.00000 -0.00524
Re3 0.00019 0.00000 0.00813
Re4 0.00002 0.00000 0.01396
Re5 -0.00934 0.00000 -0.20441
Re6 0.00003 0.00000 0.02154

Re5 moved by -0.00144 0.00000 -0.01493
Mo1 0.00023 0.00000 0.01072
Mo2 -0.00342 0.00000 -0.06314
Mo3 0.00017 0.00000 0.00086
Mo4 0.00000 0.00000 -0.00358
Mo5 0.00028 0.00000 0.00552
Mo6 -0.00020 0.00000 -0.00124
Mo7 0.00020 0.00000 0.00819
Mo8 -0.00005 0.00000 0.00052
Mo9 0.00010 0.00000 -0.00886
Mo10 0.00004 0.00000 -0.01369
Mo11 -0.00006 0.00000 -0.00473
Mo12 0.00005 0.00000 0.00819
Mo13 0.00002 0.00000 -0.00413
Mo14 0.00009 0.00000 -0.00414
Mo15 -0.00011 0.00000 -0.01176
Mo16 0.00074 0.00000 0.01072
Mo17 -0.00160 0.00000 -0.02461
Mo18 -0.00289 0.00000 -0.06315
Mo19 -0.00036 0.00000 -0.01054
Mo20 0.00044 0.00000 0.00086
Mo21 -0.00050 0.00000 -0.00586
Mo22 0.00014 0.00000 0.00552
Mo23 -0.00012 0.00000 -0.01479
Mo24 0.00017 0.00000 0.00819
Mo25 -0.00007 0.00000 0.00893
Mo26 0.00010 0.00000 -0.00886
Mo27 -0.00013 0.00000 0.00401
Mo28 0.00004 0.00000 -0.01369
Mo29 -0.00004 0.00000 0.00503
Mo30 0.00007 0.00000 0.00819
Ba1 -0.00032 0.00000 0.00955
Ba2 -0.00001 0.00000 0.00103
Ba3 0.00001 0.00000 -0.00455
Ba4 -0.00188 0.00000 -0.01051
Ba5 -0.00001 0.00000 -0.00326
Ba6 0.00000 0.00000 -0.00510
Re1 -0.00023 0.00000 -0.03221
Re2 -0.00029 0.00000 -0.00956
Re3 -0.00018 0.00000 0.00587
Re4 -0.00002 0.00000 0.01403
Re5 0.00965 0.00000 0.18258
Re6 -0.00003 0.00000 0.02343

Re6 moved by 0.00144 0.00000 0.01493
Mo1 -0.00010 0.00000 0.01046
Mo2 -0.00003 0.00000 0.00106
Mo3 -0.00018 0.00000 -0.00086
Mo4 0.00015 0.00000 -0.00541
Mo5 -0.00011 0.00000 -0.00295
Mo6 0.00015 0.00000 0.00059
Mo7 -0.00014 0.00000 0.00633
Mo8 0.00032 0.00000 -0.00160
Mo9 -0.00044 0.00000 -0.01357
Mo10 -0.00031 0.00000 -0.01066
Mo11 0.00117 0.00000 0.00569
Mo12 -0.00037 0.00000 0.01162
Mo13 0.00596 0.00000 0.05156
Mo14 0.00099 0.00000 0.05157
Mo15 0.00726 0.00000 -0.00434
Mo16 -0.00012 0.00000 0.01046
Mo17 0.00018 0.00000 0.01487
Mo18 -0.00014 0.00000 0.00106
Mo19 0.00014 0.00000 -0.00492
Mo20 -0.00002 0.00000 -0.00086
Mo21 0.00008 0.00000 -0.00281
Mo22 -0.00035 0.00000 -0.00295
Mo23 0.00025 0.00000 -0.00706
Mo24 -0.00020 0.00000 0.00633
Mo25 0.00031 0.00000 0.01888
Mo26 -0.00016 0.00000 -0.01357
Mo27 0.00021 0.00000 0.00905
Mo28 0.00312 0.00000 -0.01066
Mo29 0.00038 0.00000 0.04489
Mo30 -0.00043 0.00000 0.01161
Ba1 0.00000 0.00000 0.00416
Ba2 0.00001 0.00000 0.00140
Ba3 -0.00045 0.00000 -0.01103
Ba4 0.00000 0.00000 0.00425
Ba5 0.00000 0.00000 -0.00154
Ba6 0.00001 0.00000 -0.00527
Re1 0.00004 0.00000 -0.01582
Re2 0.00012 0.00000 -0.00883
Re3 0.00024 0.00000 0.01135
Re4 0.00026 0.00000 0.03013
Re5 0.00003 0.00000 -0.01432
Re6 -0.01785 0.00000 -0.16827

Re6 moved by -0.00144 0.00000 -0.01493
Mo1 0.00009 0.00000 0.01248
Mo2 0.00003 0.00000 0.00102
Mo3 0.00018 0.00000 0.00067
Mo4 -0.00015 0.00000 -0.00831
Mo5 0.00010 0.00000 0.00999
Mo6 -0.00014 0.00000 -0.00437
Mo7 0.00013 0.00000 0.00757
Mo8 -0.00029 0.00000 0.00670
Mo9 0.00039 0.00000 -0.00731
Mo10 0.00036 0.00000 -0.01621
Mo11 -0.00119 0.00000 -0.01341
Mo12 0.00038 0.00000 0.00232
Mo13 -0.00638 0.00000 -0.06361
Mo14 -0.00094 0.00000 -0.06360
Mo15 -0.00723 0.00000 -0.01668
Mo16 0.00012 0.00000 0.01248
Mo17 -0.00018 0.00000 0.01266
Mo18 0.00013 0.00000 0.00102
Mo19 -0.00014 0.00000 -0.00621
Mo20 0.00003 0.00000 0.00067
Mo21 -0.00008 0.00000 -0.00558
Mo22 0.00033 0.00000 0.00999
Mo23 -0.00023 0.00000 -0.01666
Mo24 0.00019 0.00000 0.00757
Mo25 -0.00031 0.00000 0.00010
Mo26 0.00015 0.00000 -0.00731
Mo27 -0.00019 0.00000 0.00057
Mo28 -0.00274 0.00000 -0.01621
Mo29 -0.00032 0.00000 -0.02970
Mo30 0.00043 0.00000 0.00231
Ba1 0.00000 0.00000 0.00430
Ba2 -0.00001 0.00000 0.00134
Ba3 0.00045 0.00000 0.00199
Ba4 0.00000 0.00000 0.00432
Ba5 0.00000 0.00000 -0.00148
Ba6 -0.00001 0.00000 -0.00485
Re1 -0.00004 0.00000 -0.01641
Re2 -0.00012 0.00000 -0.00630
Re3 -0.00022 0.00000 0.00281
Re4 -0.00028 0.00000 -0.00244
Re5 -0.00003 0.00000 -0.01244
Re6 0.01775 0.00000 0.21621
```

### The stretched cell

Its vectors, as rows in Å, are:

```
 4.4250   0.0000   0.0000
 0.0000   4.4250   0.0000
 0.0000   0.0000  46.9731
```

It returned this stress in GPa, positive in tension:

```
0.2229  0.0000  0.0000
0.0000  0.2229  0.0000
0.0000  0.0000  0.2358
```

So its pressure is -0.2272 GPa from the relaxed cell's -0.0000, at a volume +1.20% from it. The largest force left on an atom is 23.6 meV/Å. Its displaced cells returned these forces in eV/Å, with the shifts in Å:

```
at rest
Mo1 0.00000 0.00000 -0.01020
Mo2 0.00000 0.00000 -0.00006
Mo3 0.00000 0.00000 -0.00046
Mo4 0.00000 0.00000 0.00701
Mo5 0.00000 0.00000 -0.00268
Mo6 0.00000 0.00000 0.00178
Mo7 0.00000 0.00000 -0.00701
Mo8 0.00000 0.00000 -0.00206
Mo9 0.00000 0.00000 0.01014
Mo10 0.00000 0.00000 0.01360
Mo11 0.00000 0.00000 0.00367
Mo12 0.00000 0.00000 -0.00726
Mo13 0.00000 0.00000 0.00341
Mo14 0.00000 0.00000 0.00341
Mo15 0.00000 0.00000 0.00946
Mo16 0.00000 0.00000 -0.01020
Mo17 0.00000 0.00000 -0.01287
Mo18 0.00000 0.00000 -0.00006
Mo19 0.00000 0.00000 0.00551
Mo20 0.00000 0.00000 -0.00046
Mo21 0.00000 0.00000 0.00384
Mo22 0.00000 0.00000 -0.00268
Mo23 0.00000 0.00000 0.01005
Mo24 0.00000 0.00000 -0.00701
Mo25 0.00000 0.00000 -0.00972
Mo26 0.00000 0.00000 0.01014
Mo27 0.00000 0.00000 -0.00516
Mo28 0.00000 0.00000 0.01360
Mo29 0.00000 0.00000 -0.00621
Mo30 0.00000 0.00000 -0.00726
Ba1 0.00000 0.00000 0.00235
Ba2 0.00000 0.00000 0.00079
Ba3 0.00000 0.00000 -0.00014
Ba4 0.00000 0.00000 0.00083
Ba5 0.00000 0.00000 -0.00043
Ba6 0.00000 0.00000 -0.00259
Re1 0.00000 0.00000 0.01675
Re2 0.00000 0.00000 0.00861
Re3 0.00000 0.00000 -0.00645
Re4 0.00000 0.00000 -0.00242
Re5 0.00000 0.00000 0.00210
Re6 0.00000 0.00000 -0.02365

Mo1 moved by 0.00140 0.00140 0.01487
Mo1 -0.01798 -0.01739 -0.21842
Mo2 0.00083 0.00015 0.04204
Mo3 -0.00007 0.00060 0.03249
Mo4 0.00466 -0.00009 0.04320
Mo5 0.00048 0.00038 0.00543
Mo6 -0.00035 -0.00027 -0.00019
Mo7 0.00016 0.00010 -0.00020
Mo8 -0.00010 -0.00019 -0.00274
Mo9 0.00018 0.00013 0.01340
Mo10 0.00014 0.00016 0.01518
Mo11 -0.00009 -0.00006 0.00181
Mo12 0.00012 0.00009 -0.00560
Mo13 0.00004 0.00012 0.00356
Mo14 0.00017 0.00004 0.00388
Mo15 -0.00026 -0.00009 0.00960
Mo16 0.00840 0.00843 -0.01099
Mo17 -0.00008 0.00380 0.02406
Mo18 0.00115 0.00173 0.01959
Mo19 -0.00041 -0.00052 0.00537
Mo20 0.00114 0.00154 0.00720
Mo21 -0.00057 0.00301 0.02987
Mo22 0.00010 0.00001 0.00085
Mo23 -0.00032 -0.00021 0.00728
Mo24 0.00041 0.00063 -0.00971
Mo25 -0.00018 0.00000 -0.01002
Mo26 0.00020 0.00023 0.00990
Mo27 -0.00017 -0.00033 -0.00997
Mo28 0.00021 0.00004 0.01461
Mo29 -0.00018 -0.00008 -0.00845
Mo30 0.00015 0.00006 -0.00728
Ba1 0.00000 -0.00002 0.00227
Ba2 0.00000 0.00000 0.00080
Ba3 0.00000 -0.00001 0.00000
Ba4 -0.00002 0.00013 0.00234
Ba5 0.00000 0.00000 -0.00054
Ba6 0.00000 0.00000 -0.00259
Re1 0.00313 -0.00032 0.01634
Re2 -0.00020 -0.00078 0.00966
Re3 -0.00033 -0.00010 -0.01057
Re4 -0.00004 -0.00005 -0.00261
Re5 -0.00021 -0.00074 0.00335
Re6 -0.00010 -0.00012 -0.02422

Mo1 moved by -0.00140 -0.00140 -0.01487
Mo1 0.01790 0.01734 0.19623
Mo2 -0.00084 -0.00016 -0.04076
Mo3 0.00004 -0.00062 -0.03417
Mo4 -0.00486 0.00009 -0.03142
Mo5 -0.00047 -0.00038 -0.01098
Mo6 0.00032 0.00025 0.00372
Mo7 -0.00012 -0.00008 -0.01355
Mo8 0.00009 0.00018 -0.00130
Mo9 -0.00017 -0.00012 0.00673
Mo10 -0.00014 -0.00014 0.01189
Mo11 0.00009 0.00006 0.00546
Mo12 -0.00011 -0.00008 -0.00865
Mo13 -0.00003 -0.00011 0.00322
Mo14 -0.00017 -0.00004 0.00294
Mo15 0.00026 0.00009 0.00933
Mo16 -0.00842 -0.00838 -0.00925
Mo17 0.00009 -0.00356 -0.04746
Mo18 -0.00117 -0.00171 -0.01959
Mo19 0.00038 0.00054 0.00553
Mo20 -0.00111 -0.00158 -0.00788
Mo21 0.00062 -0.00322 -0.02425
Mo22 -0.00011 0.00000 -0.00608
Mo23 0.00032 0.00019 0.01275
Mo24 -0.00037 -0.00061 -0.00403
Mo25 0.00016 -0.00001 -0.00943
Mo26 -0.00019 -0.00023 0.01046
Mo27 0.00018 0.00034 -0.00039
Mo28 -0.00021 -0.00004 0.01251
Mo29 0.00018 0.00007 -0.00410
Mo30 -0.00013 -0.00006 -0.00708
Ba1 0.00000 0.00002 0.00244
Ba2 0.00000 0.00000 0.00076
Ba3 -0.00001 0.00001 -0.00030
Ba4 0.00002 -0.00011 -0.00086
Ba5 0.00000 0.00000 -0.00031
Ba6 0.00000 0.00000 -0.00259
Re1 -0.00287 0.00032 0.02007
Re2 0.00015 0.00078 0.00660
Re3 0.00033 0.00010 -0.00225
Re4 0.00004 0.00004 -0.00222
Re5 0.00024 0.00071 0.00125
Re6 0.00010 0.00011 -0.02297

Mo2 moved by 0.00140 0.00140 0.01487
Mo1 0.00082 0.00014 0.03031
Mo2 -0.01648 -0.01317 -0.21529
Mo3 0.00034 0.00044 0.00467
Mo4 -0.00034 -0.00015 0.00351
Mo5 0.00019 0.00023 0.00066
Mo6 -0.00017 -0.00014 -0.00027
Mo7 0.00026 0.00029 -0.00532
Mo8 -0.00005 -0.00012 -0.00364
Mo9 0.00013 0.00016 0.01171
Mo10 0.00004 0.00016 0.01395
Mo11 -0.00005 -0.00007 0.00241
Mo12 0.00005 0.00012 -0.00558
Mo13 -0.00002 0.00016 0.00428
Mo14 0.00006 0.00006 0.00262
Mo15 -0.00006 -0.00017 0.00897
Mo16 0.00171 0.00116 0.00936
Mo17 -0.00170 0.00296 0.02129
Mo18 0.00599 0.00595 -0.01312
Mo19 -0.00048 -0.00035 0.00289
Mo20 0.00029 0.00022 -0.00377
Mo21 -0.00036 -0.00042 0.00675
Mo22 0.00020 0.00028 -0.00082
Mo23 -0.00015 -0.00035 0.00717
Mo24 0.00023 0.00022 -0.00408
Mo25 -0.00002 -0.00011 -0.01027
Mo26 0.00005 0.00016 0.01090
Mo27 -0.00014 -0.00016 -0.00628
Mo28 0.00006 0.00010 0.01362
Mo29 -0.00008 -0.00014 -0.00677
Mo30 0.00003 0.00010 -0.00640
Ba1 -0.00004 -0.00029 0.00358
Ba2 0.00000 -0.00001 0.00066
Ba3 0.00002 0.00001 0.00003
Ba4 0.00103 0.00003 0.01591
Ba5 0.00000 0.00001 -0.00049
Ba6 0.00000 -0.00001 -0.00266
Re1 0.00572 0.00098 0.06982
Re2 -0.00041 -0.00042 0.00617
Re3 -0.00013 -0.00024 -0.00833
Re4 -0.00002 -0.00008 -0.00231
Re5 0.00351 0.00258 0.06782
Re6 -0.00003 -0.00013 -0.02363

Mo2 moved by -0.00140 -0.00140 -0.01487
Mo1 -0.00084 -0.00017 -0.05247
Mo2 0.01694 0.01309 0.21824
Mo3 -0.00035 -0.00043 -0.00527
Mo4 0.00034 0.00015 0.01013
Mo5 -0.00018 -0.00023 -0.00605
Mo6 0.00017 0.00013 0.00381
Mo7 -0.00025 -0.00028 -0.00874
Mo8 0.00005 0.00012 -0.00043
Mo9 -0.00012 -0.00016 0.00856
Mo10 -0.00004 -0.00015 0.01326
Mo11 0.00005 0.00007 0.00492
Mo12 -0.00005 -0.00011 -0.00891
Mo13 0.00002 -0.00016 0.00254
Mo14 -0.00007 -0.00005 0.00419
Mo15 0.00007 0.00016 0.00996
Mo16 -0.00173 -0.00115 -0.02983
Mo17 0.00167 -0.00314 -0.04825
Mo18 -0.00591 -0.00595 0.01328
Mo19 0.00046 0.00034 0.00798
Mo20 -0.00030 -0.00021 0.00303
Mo21 0.00037 0.00041 0.00099
Mo22 -0.00020 -0.00027 -0.00445
Mo23 0.00015 0.00034 0.01288
Mo24 -0.00022 -0.00021 -0.00990
Mo25 0.00002 0.00010 -0.00920
Mo26 -0.00004 -0.00015 0.00935
Mo27 0.00014 0.00016 -0.00408
Mo28 -0.00006 -0.00009 0.01352
Mo29 0.00008 0.00013 -0.00566
Mo30 -0.00002 -0.00010 -0.00806
Ba1 0.00005 0.00028 0.00105
Ba2 0.00000 0.00001 0.00092
Ba3 -0.00002 -0.00001 -0.00030
Ba4 -0.00094 -0.00006 -0.01430
Ba5 0.00000 -0.00001 -0.00034
Ba6 0.00000 0.00001 -0.00253
Re1 -0.00612 -0.00104 -0.03862
Re2 0.00042 0.00042 0.01101
Re3 0.00012 0.00024 -0.00451
Re4 0.00002 0.00007 -0.00251
Re5 -0.00368 -0.00218 -0.06157
Re6 0.00003 0.00013 -0.02364

Mo3 moved by 0.00140 0.00140 0.01487
Mo1 -0.00005 0.00062 0.02343
Mo2 0.00035 0.00044 0.00469
Mo3 -0.01791 -0.01737 -0.19674
Mo4 0.00392 -0.00030 0.02381
Mo5 -0.00005 -0.00013 0.00450
Mo6 -0.00013 -0.00031 0.00075
Mo7 0.00093 0.00028 0.04791
Mo8 -0.00025 -0.00025 -0.00630
Mo9 0.00044 0.00040 0.01751
Mo10 0.00011 0.00015 0.01472
Mo11 -0.00009 -0.00016 0.00284
Mo12 0.00010 0.00012 -0.00288
Mo13 0.00006 0.00010 0.00415
Mo14 0.00013 0.00006 0.00516
Mo15 -0.00011 -0.00017 0.00841
Mo16 0.00157 0.00114 -0.00263
Mo17 -0.00052 -0.00052 -0.01294
Mo18 0.00021 0.00029 -0.00342
Mo19 -0.00115 0.00372 0.02045
Mo20 0.00863 0.00864 0.00233
Mo21 -0.00051 0.00354 0.03755
Mo22 0.00022 0.00031 -0.00956
Mo23 -0.00028 -0.00014 0.01299
Mo24 0.00154 0.00175 0.00403
Mo25 -0.00016 -0.00030 -0.01536
Mo26 0.00024 0.00026 0.01248
Mo27 -0.00037 -0.00027 -0.00711
Mo28 0.00019 0.00005 0.01314
Mo29 -0.00007 -0.00006 -0.00656
Mo30 0.00012 0.00027 -0.00664
Ba1 0.00001 0.00000 0.00226
Ba2 0.00000 0.00000 0.00080
Ba3 -0.00001 -0.00001 -0.00001
Ba4 0.00003 0.00009 0.00082
Ba5 0.00000 0.00000 -0.00049
Ba6 0.00000 0.00000 -0.00260
Re1 -0.00033 -0.00045 0.02486
Re2 0.00397 -0.00098 0.01854
Re3 -0.00032 -0.00031 -0.00800
Re4 -0.00008 -0.00004 -0.00357
Re5 -0.00017 -0.00043 0.00128
Re6 -0.00019 -0.00003 -0.02460

Mo3 moved by -0.00140 -0.00140 -0.01487
Mo1 0.00006 -0.00060 -0.04319
Mo2 -0.00034 -0.00042 -0.00524
Mo3 0.01803 0.01733 0.19633
Mo4 -0.00372 0.00031 -0.00818
Mo5 0.00008 0.00013 -0.00994
Mo6 0.00011 0.00030 0.00262
Mo7 -0.00095 -0.00029 -0.06324
Mo8 0.00025 0.00027 0.00236
Mo9 -0.00043 -0.00042 0.00215
Mo10 -0.00010 -0.00014 0.01248
Mo11 0.00008 0.00017 0.00460
Mo12 -0.00010 -0.00013 -0.01155
Mo13 -0.00005 -0.00010 0.00275
Mo14 -0.00013 -0.00006 0.00175
Mo15 0.00011 0.00017 0.01052
Mo16 -0.00155 -0.00110 -0.01772
Mo17 0.00053 0.00049 -0.01273
Mo18 -0.00022 -0.00030 0.00338
Mo19 0.00116 -0.00392 -0.01132
Mo20 -0.00867 -0.00865 -0.00295
Mo21 0.00046 -0.00334 -0.02660
Mo22 -0.00021 -0.00030 0.00419
Mo23 0.00029 0.00015 0.00749
Mo24 -0.00154 -0.00179 -0.01808
Mo25 0.00015 0.00032 -0.00401
Mo26 -0.00023 -0.00027 0.00765
Mo27 0.00036 0.00027 -0.00297
Mo28 -0.00018 -0.00005 0.01409
Mo29 0.00007 0.00007 -0.00609
Mo30 -0.00011 -0.00029 -0.00775
Ba1 -0.00001 0.00000 0.00244
Ba2 0.00000 0.00000 0.00077
Ba3 0.00001 0.00001 -0.00024
Ba4 -0.00003 -0.00008 0.00088
Ba5 0.00000 0.00000 -0.00038
Ba6 0.00000 0.00000 -0.00258
Re1 0.00032 0.00042 0.00880
Re2 -0.00423 0.00103 -0.00508
Re3 0.00030 0.00031 -0.00463
Re4 0.00007 0.00005 -0.00138
Re5 0.00018 0.00044 0.00330
Re6 0.00019 0.00003 -0.02276

Mo4 moved by 0.00141 0.00000 0.01493
Mo1 0.00489 0.00000 0.02846
Mo2 -0.00035 0.00000 -0.00343
Mo3 0.00375 0.00000 0.01441
Mo4 -0.01990 0.00000 -0.19808
Mo5 -0.00027 0.00000 -0.00616
Mo6 0.00008 0.00000 0.00856
Mo7 -0.00039 0.00000 -0.00859
Mo8 0.00002 0.00000 0.00078
Mo9 -0.00027 0.00000 0.00692
Mo10 -0.00006 0.00000 0.01190
Mo11 0.00006 0.00000 0.00541
Mo12 -0.00004 0.00000 -0.00733
Mo13 -0.00009 0.00000 0.00302
Mo14 -0.00016 0.00000 0.00302
Mo15 0.00022 0.00000 0.01029
Mo16 -0.00008 0.00000 0.02845
Mo17 0.00120 0.00000 -0.00093
Mo18 -0.00016 0.00000 -0.00343
Mo19 0.00134 0.00000 0.01553
Mo20 -0.00027 0.00000 0.01442
Mo21 0.00917 0.00000 0.00136
Mo22 -0.00027 0.00000 -0.00616
Mo23 0.00034 0.00000 0.00743
Mo24 -0.00048 0.00000 -0.00859
Mo25 0.00012 0.00000 -0.00952
Mo26 -0.00012 0.00000 0.00692
Mo27 0.00017 0.00000 -0.00309
Mo28 -0.00021 0.00000 0.01190
Mo29 0.00012 0.00000 -0.00609
Mo30 -0.00010 0.00000 -0.00733
Ba1 0.00001 0.00000 0.00227
Ba2 0.00000 0.00000 0.00078
Ba3 0.00000 0.00000 -0.00036
Ba4 0.00000 0.00000 0.00135
Ba5 0.00000 0.00000 -0.00018
Ba6 0.00000 0.00000 -0.00257
Re1 0.00039 0.00000 0.05939
Re2 0.00068 0.00000 0.05522
Re3 0.00048 0.00000 -0.00087
Re4 0.00004 0.00000 -0.00180
Re5 0.00000 0.00000 -0.00092
Re6 0.00015 0.00000 -0.02241

Mo4 moved by -0.00141 0.00000 -0.01493
Mo1 -0.00467 0.00000 -0.04644
Mo2 0.00034 0.00000 0.00323
Mo3 -0.00392 0.00000 -0.01771
Mo4 0.01989 0.00000 0.21123
Mo5 0.00028 0.00000 0.00076
Mo6 -0.00009 0.00000 -0.00540
Mo7 0.00042 0.00000 -0.00486
Mo8 -0.00002 0.00000 -0.00486
Mo9 0.00028 0.00000 0.01342
Mo10 0.00007 0.00000 0.01525
Mo11 -0.00007 0.00000 0.00185
Mo12 0.00005 0.00000 -0.00706
Mo13 0.00009 0.00000 0.00384
Mo14 0.00016 0.00000 0.00384
Mo15 -0.00021 0.00000 0.00865
Mo16 0.00010 0.00000 -0.04644
Mo17 -0.00117 0.00000 -0.02463
Mo18 0.00014 0.00000 0.00324
Mo19 -0.00139 0.00000 -0.00416
Mo20 0.00034 0.00000 -0.01770
Mo21 -0.00926 0.00000 0.00671
Mo22 0.00027 0.00000 0.00076
Mo23 -0.00035 0.00000 0.01249
Mo24 0.00051 0.00000 -0.00486
Mo25 -0.00013 0.00000 -0.00999
Mo26 0.00014 0.00000 0.01342
Mo27 -0.00018 0.00000 -0.00704
Mo28 0.00021 0.00000 0.01525
Mo29 -0.00012 0.00000 -0.00637
Mo30 0.00010 0.00000 -0.00706
Ba1 -0.00001 0.00000 0.00243
Ba2 0.00000 0.00000 0.00079
Ba3 -0.00001 0.00000 0.00011
Ba4 0.00000 0.00000 0.00030
Ba5 0.00000 0.00000 -0.00069
Ba6 0.00000 0.00000 -0.00260
Re1 -0.00034 0.00000 -0.02437
Re2 -0.00076 0.00000 -0.04027
Re3 -0.00049 0.00000 -0.01246
Re4 -0.00005 0.00000 -0.00307
Re5 0.00001 0.00000 0.00536
Re6 -0.00016 0.00000 -0.02491

Mo5 moved by 0.00140 0.00140 0.01487
Mo1 0.00049 0.00038 -0.00196
Mo2 0.00019 0.00024 0.00324
Mo3 -0.00007 -0.00015 0.00668
Mo4 -0.00028 -0.00026 0.00363
Mo5 -0.01720 -0.01696 -0.20029
Mo6 0.00366 -0.00051 0.01936
Mo7 -0.00009 0.00019 0.03881
Mo8 -0.00022 -0.00029 -0.00285
Mo9 0.00081 0.00018 0.06504
Mo10 0.00042 0.00032 0.01910
Mo11 -0.00027 -0.00024 0.00197
Mo12 0.00005 -0.00009 0.00156
Mo13 0.00022 0.00026 0.00503
Mo14 0.00017 0.00022 0.00666
Mo15 -0.00040 -0.00003 0.00723
Mo16 0.00001 0.00011 -0.00689
Mo17 -0.00014 -0.00037 -0.01630
Mo18 0.00028 0.00020 0.00177
Mo19 -0.00018 -0.00003 0.00638
Mo20 0.00031 0.00020 -0.00728
Mo21 -0.00023 -0.00022 0.00229
Mo22 0.00888 0.00887 0.00084
Mo23 -0.00021 0.00359 0.03313
Mo24 0.00107 0.00098 -0.00083
Mo25 -0.00024 -0.00016 -0.00894
Mo26 0.00147 0.00149 0.01815
Mo27 -0.00106 0.00343 0.01147
Mo28 0.00017 -0.00002 0.01634
Mo29 -0.00040 -0.00015 -0.00896
Mo30 0.00029 0.00040 -0.01365
Ba1 0.00000 0.00000 0.00225
Ba2 0.00000 0.00000 0.00082
Ba3 0.00002 0.00003 0.00002
Ba4 0.00002 0.00001 0.00093
Ba5 0.00000 0.00000 -0.00044
Ba6 0.00000 0.00000 -0.00269
Re1 -0.00030 -0.00010 0.01042
Re2 -0.00012 -0.00004 0.01126
Re3 0.00335 -0.00072 0.01052
Re4 -0.00012 -0.00029 -0.00401
Re5 -0.00027 -0.00014 0.00022
Re6 -0.00009 -0.00033 -0.03002

Mo5 moved by -0.00140 -0.00140 -0.01487
Mo1 -0.00046 -0.00038 -0.01837
Mo2 -0.00019 -0.00023 -0.00347
Mo3 0.00006 0.00012 -0.00775
Mo4 0.00027 0.00028 0.01051
Mo5 0.01728 0.01690 0.19481
Mo6 -0.00346 0.00051 -0.01352
Mo7 0.00010 -0.00018 -0.05188
Mo8 0.00019 0.00028 -0.00099
Mo9 -0.00083 -0.00019 -0.04634
Mo10 -0.00042 -0.00035 0.00778
Mo11 0.00026 0.00025 0.00528
Mo12 -0.00002 0.00010 -0.01618
Mo13 -0.00022 -0.00027 0.00176
Mo14 -0.00018 -0.00022 0.00014
Mo15 0.00041 0.00004 0.01179
Mo16 0.00000 -0.00010 -0.01386
Mo17 0.00012 0.00037 -0.00941
Mo18 -0.00027 -0.00020 -0.00185
Mo19 0.00020 0.00005 0.00462
Mo20 -0.00030 -0.00023 0.00648
Mo21 0.00022 0.00023 0.00536
Mo22 -0.00888 -0.00889 -0.00601
Mo23 0.00017 -0.00336 -0.00996
Mo24 -0.00104 -0.00097 -0.01339
Mo25 0.00024 0.00016 -0.01008
Mo26 -0.00148 -0.00152 0.00216
Mo27 0.00109 -0.00362 -0.02376
Mo28 -0.00017 0.00001 0.01080
Mo29 0.00038 0.00015 -0.00343
Mo30 -0.00028 -0.00040 -0.00089
Ba1 0.00000 0.00000 0.00244
Ba2 0.00000 0.00000 0.00075
Ba3 -0.00002 -0.00003 -0.00029
Ba4 -0.00002 -0.00001 0.00073
Ba5 0.00000 0.00000 -0.00042
Ba6 0.00000 0.00000 -0.00249
Re1 0.00028 0.00010 0.02337
Re2 0.00010 0.00004 0.00616
Re3 -0.00363 0.00078 -0.02642
Re4 0.00012 0.00030 -0.00071
Re5 0.00027 0.00014 0.00385
Re6 0.00010 0.00034 -0.01730

Mo6 moved by 0.00141 0.00000 0.01493
Mo1 -0.00033 0.00000 -0.01204
Mo2 -0.00017 0.00000 -0.00207
Mo3 -0.00012 0.00000 -0.00149
Mo4 0.00008 0.00000 0.01391
Mo5 0.00349 0.00000 0.01239
Mo6 -0.01916 0.00000 -0.19894
Mo7 0.00422 0.00000 0.02101
Mo8 0.00012 0.00000 0.00683
Mo9 -0.00046 0.00000 0.00842
Mo10 -0.00039 0.00000 0.00913
Mo11 0.00045 0.00000 0.00929
Mo12 -0.00024 0.00000 -0.01052
Mo13 -0.00017 0.00000 0.00181
Mo14 -0.00016 0.00000 0.00181
Mo15 0.00029 0.00000 0.01342
Mo16 -0.00026 0.00000 -0.01204
Mo17 0.00018 0.00000 -0.01069
Mo18 -0.00013 0.00000 -0.00207
Mo19 0.00121 0.00000 0.01187
Mo20 -0.00031 0.00000 -0.00149
Mo21 0.00022 0.00000 -0.00046
Mo22 -0.00047 0.00000 0.01239
Mo23 0.00927 0.00000 0.01202
Mo24 -0.00033 0.00000 0.02101
Mo25 0.00034 0.00000 -0.01161
Mo26 -0.00032 0.00000 0.00842
Mo27 0.00137 0.00000 0.00261
Mo28 -0.00014 0.00000 0.00913
Mo29 0.00023 0.00000 -0.00344
Mo30 -0.00045 0.00000 -0.01052
Ba1 0.00001 0.00000 0.00245
Ba2 0.00000 0.00000 0.00080
Ba3 -0.00002 0.00000 -0.00014
Ba4 0.00000 0.00000 0.00135
Ba5 0.00000 0.00000 -0.00046
Ba6 0.00000 0.00000 -0.00249
Re1 0.00023 0.00000 0.02114
Re2 0.00062 0.00000 0.05544
Re3 0.00085 0.00000 0.04588
Re4 0.00013 0.00000 -0.00211
Re5 0.00019 0.00000 0.00123
Re6 0.00015 0.00000 -0.02116

Mo6 moved by -0.00141 0.00000 -0.01493
Mo1 0.00034 0.00000 -0.00812
Mo2 0.00018 0.00000 0.00203
Mo3 0.00013 0.00000 0.00037
Mo4 -0.00009 0.00000 -0.00005
Mo5 -0.00366 0.00000 -0.02058
Mo6 0.01914 0.00000 0.20240
Mo7 -0.00401 0.00000 -0.03246
Mo8 -0.00014 0.00000 -0.01122
Mo9 0.00049 0.00000 0.01216
Mo10 0.00040 0.00000 0.01810
Mo11 -0.00047 0.00000 -0.00252
Mo12 0.00025 0.00000 -0.00380
Mo13 0.00018 0.00000 0.00503
Mo14 0.00017 0.00000 0.00503
Mo15 -0.00030 0.00000 0.00559
Mo16 0.00027 0.00000 -0.00812
Mo17 -0.00019 0.00000 -0.01508
Mo18 0.00014 0.00000 0.00203
Mo19 -0.00120 0.00000 -0.00062
Mo20 0.00031 0.00000 0.00037
Mo21 -0.00024 0.00000 0.00812
Mo22 0.00055 0.00000 -0.02058
Mo23 -0.00932 0.00000 0.00838
Mo24 0.00032 0.00000 -0.03247
Mo25 -0.00036 0.00000 -0.00783
Mo26 0.00034 0.00000 0.01216
Mo27 -0.00142 0.00000 -0.01247
Mo28 0.00016 0.00000 0.01810
Mo29 -0.00025 0.00000 -0.00911
Mo30 0.00048 0.00000 -0.00380
Ba1 -0.00001 0.00000 0.00224
Ba2 0.00000 0.00000 0.00078
Ba3 0.00002 0.00000 -0.00014
Ba4 0.00000 0.00000 0.00029
Ba5 0.00000 0.00000 -0.00041
Ba6 0.00000 0.00000 -0.00269
Re1 -0.00023 0.00000 0.01238
Re2 -0.00058 0.00000 -0.03692
Re3 -0.00092 0.00000 -0.06052
Re4 -0.00014 0.00000 -0.00269
Re5 -0.00020 0.00000 0.00289
Re6 -0.00016 0.00000 -0.02626

Mo7 moved by 0.00140 0.00140 0.01487
Mo1 0.00014 0.00009 -0.00338
Mo2 0.00027 0.00029 0.00173
Mo3 0.00097 0.00030 0.05588
Mo4 -0.00041 -0.00049 0.00491
Mo5 -0.00010 0.00016 0.04241
Mo6 0.00398 -0.00031 0.02713
Mo7 -0.01770 -0.01788 -0.21125
Mo8 -0.00036 -0.00039 -0.00593
Mo9 0.00023 0.00011 0.01989
Mo10 0.00016 0.00023 0.01803
Mo11 -0.00029 -0.00013 -0.00061
Mo12 0.00043 0.00033 0.00029
Mo13 0.00009 0.00017 0.00483
Mo14 0.00017 0.00015 0.00523
Mo15 -0.00019 -0.00020 0.00777
Mo16 0.00063 0.00039 -0.01296
Mo17 -0.00045 -0.00038 -0.01493
Mo18 0.00022 0.00023 0.00291
Mo19 -0.00106 0.00425 0.03290
Mo20 0.00179 0.00153 0.01054
Mo21 -0.00059 -0.00010 0.00043
Mo22 0.00098 0.00104 0.00366
Mo23 -0.00023 0.00365 0.02886
Mo24 0.00864 0.00864 -0.01146
Mo25 -0.00048 -0.00025 -0.01554
Mo26 0.00046 0.00026 0.00609
Mo27 -0.00025 -0.00026 -0.00515
Mo28 0.00021 0.00017 0.01350
Mo29 -0.00009 -0.00026 -0.00983
Mo30 0.00025 0.00028 -0.00370
Ba1 0.00000 0.00001 0.00237
Ba2 0.00000 0.00000 0.00074
Ba3 0.00000 -0.00001 -0.00002
Ba4 0.00002 0.00004 0.00082
Ba5 0.00000 0.00000 -0.00042
Ba6 0.00000 -0.00001 -0.00264
Re1 -0.00026 -0.00034 0.01449
Re2 0.00364 -0.00070 0.02628
Re3 -0.00033 -0.00009 -0.00626
Re4 -0.00012 -0.00013 -0.00420
Re5 -0.00021 -0.00017 0.00089
Re6 -0.00015 -0.00021 -0.02432

Mo7 moved by -0.00140 -0.00140 -0.01487
Mo1 -0.00014 -0.00010 -0.01672
Mo2 -0.00024 -0.00029 -0.00168
Mo3 -0.00091 -0.00027 -0.05530
Mo4 0.00039 0.00050 0.00863
Mo5 0.00010 -0.00021 -0.04829
Mo6 -0.00420 0.00034 -0.02612
Mo7 0.01768 0.01785 0.19656
Mo8 0.00033 0.00040 0.00208
Mo9 -0.00019 -0.00012 0.00009
Mo10 -0.00015 -0.00022 0.00924
Mo11 0.00028 0.00015 0.00791
Mo12 -0.00040 -0.00034 -0.01502
Mo13 -0.00008 -0.00017 0.00215
Mo14 -0.00016 -0.00014 0.00158
Mo15 0.00018 0.00020 0.01120
Mo16 -0.00061 -0.00039 -0.00727
Mo17 0.00043 0.00038 -0.01076
Mo18 -0.00021 -0.00023 -0.00292
Mo19 0.00100 -0.00403 -0.01875
Mo20 -0.00176 -0.00154 -0.01160
Mo21 0.00057 0.00012 0.00703
Mo22 -0.00097 -0.00107 -0.00889
Mo23 0.00024 -0.00384 -0.01100
Mo24 -0.00862 -0.00862 -0.00311
Mo25 0.00047 0.00027 -0.00370
Mo26 -0.00044 -0.00027 0.01412
Mo27 0.00023 0.00027 -0.00501
Mo28 -0.00020 -0.00018 0.01382
Mo29 0.00009 0.00026 -0.00282
Mo30 -0.00024 -0.00030 -0.01076
Ba1 0.00000 -0.00001 0.00233
Ba2 0.00000 0.00000 0.00082
Ba3 0.00000 0.00001 -0.00024
Ba4 -0.00002 -0.00004 0.00084
Ba5 0.00000 0.00000 -0.00044
Ba6 0.00000 0.00000 -0.00254
Re1 0.00024 0.00035 0.01887
Re2 -0.00341 0.00066 -0.00658
Re3 0.00030 0.00012 -0.00706
Re4 0.00011 0.00012 -0.00072
Re5 0.00020 0.00017 0.00312
Re6 0.00014 0.00020 -0.02308

Mo8 moved by 0.00141 0.00000 0.01493
Mo1 -0.00009 0.00000 -0.01099
Mo2 -0.00005 0.00000 -0.00176
Mo3 -0.00025 0.00000 -0.00480
Mo4 0.00001 0.00000 0.00995
Mo5 -0.00020 0.00000 -0.00369
Mo6 0.00012 0.00000 0.01092
Mo7 -0.00034 0.00000 -0.01100
Mo8 -0.01886 0.00000 -0.20493
Mo9 0.00422 0.00000 0.03517
Mo10 -0.00044 0.00000 0.01173
Mo11 0.00044 0.00000 0.05255
Mo12 0.00385 0.00000 0.00883
Mo13 -0.00045 0.00000 0.00057
Mo14 -0.00027 0.00000 0.00057
Mo15 0.00021 0.00000 0.01830
Mo16 -0.00018 0.00000 -0.01099
Mo17 0.00021 0.00000 -0.01270
Mo18 -0.00012 0.00000 -0.00176
Mo19 0.00030 0.00000 0.00853
Mo20 -0.00026 0.00000 -0.00480
Mo21 0.00016 0.00000 0.00421
Mo22 -0.00029 0.00000 -0.00369
Mo23 0.00026 0.00000 0.00565
Mo24 -0.00039 0.00000 -0.01100
Mo25 0.00897 0.00000 -0.00809
Mo26 -0.00040 0.00000 0.03517
Mo27 0.00133 0.00000 0.00094
Mo28 -0.00028 0.00000 0.01173
Mo29 0.00125 0.00000 0.00776
Mo30 -0.00028 0.00000 0.00884
Ba1 0.00000 0.00000 0.00234
Ba2 0.00000 0.00000 0.00084
Ba3 -0.00001 0.00000 -0.00108
Ba4 0.00001 0.00000 0.00080
Ba5 0.00000 0.00000 -0.00039
Ba6 0.00000 0.00000 -0.00257
Re1 0.00010 0.00000 0.01862
Re2 0.00048 0.00000 0.01721
Re3 0.00050 0.00000 0.04368
Re4 0.00037 0.00000 0.00259
Re5 0.00006 0.00000 0.00397
Re6 0.00030 0.00000 -0.02725

Mo8 moved by -0.00141 0.00000 -0.01493
Mo1 0.00009 0.00000 -0.00955
Mo2 0.00005 0.00000 0.00147
Mo3 0.00026 0.00000 0.00390
Mo4 -0.00002 0.00000 0.00429
Mo5 0.00021 0.00000 -0.00183
Mo6 -0.00014 0.00000 -0.00711
Mo7 0.00035 0.00000 -0.00296
Mo8 0.01881 0.00000 0.20132
Mo9 -0.00400 0.00000 -0.01257
Mo10 0.00046 0.00000 0.01570
Mo11 -0.00048 0.00000 -0.04674
Mo12 -0.00400 0.00000 -0.02643
Mo13 0.00045 0.00000 0.00628
Mo14 0.00028 0.00000 0.00628
Mo15 -0.00022 0.00000 0.00097
Mo16 0.00019 0.00000 -0.00955
Mo17 -0.00022 0.00000 -0.01294
Mo18 0.00012 0.00000 0.00147
Mo19 -0.00031 0.00000 0.00214
Mo20 0.00027 0.00000 0.00390
Mo21 -0.00017 0.00000 0.00331
Mo22 0.00028 0.00000 -0.00183
Mo23 -0.00027 0.00000 0.01440
Mo24 0.00041 0.00000 -0.00296
Mo25 -0.00902 0.00000 -0.01055
Mo26 0.00040 0.00000 -0.01258
Mo27 -0.00130 0.00000 -0.01087
Mo28 0.00030 0.00000 0.01570
Mo29 -0.00128 0.00000 -0.02001
Mo30 0.00032 0.00000 -0.02643
Ba1 0.00000 0.00000 0.00234
Ba2 0.00000 0.00000 0.00072
Ba3 0.00002 0.00000 0.00090
Ba4 -0.00001 0.00000 0.00085
Ba5 0.00000 0.00000 -0.00047
Ba6 0.00000 0.00000 -0.00260
Re1 -0.00010 0.00000 0.01503
Re2 -0.00049 0.00000 0.00036
Re3 -0.00047 0.00000 -0.05562
Re4 -0.00038 0.00000 -0.00759
Re5 -0.00006 0.00000 0.00037
Re6 -0.00032 0.00000 -0.02055

Mo9 moved by 0.00140 0.00140 0.01487
Mo1 0.00017 0.00012 -0.00696
Mo2 0.00012 0.00015 0.00148
Mo3 0.00044 0.00040 0.00732
Mo4 -0.00028 -0.00013 0.00386
Mo5 0.00085 0.00019 0.05371
Mo6 -0.00049 -0.00033 -0.00023
Mo7 0.00022 0.00010 0.00308
Mo8 0.00400 -0.00039 0.02047
Mo9 -0.01818 -0.01796 -0.19557
Mo10 0.00018 0.00013 0.02437
Mo11 -0.00020 -0.00055 -0.00227
Mo12 0.00008 0.00027 0.04046
Mo13 0.00027 0.00017 0.00546
Mo14 0.00026 0.00020 0.00492
Mo15 -0.00030 -0.00043 0.00762
Mo16 0.00023 0.00019 -0.01055
Mo17 -0.00020 -0.00014 -0.01415
Mo18 0.00015 0.00004 0.00066
Mo19 -0.00037 -0.00028 0.00212
Mo20 0.00027 0.00023 0.00192
Mo21 -0.00022 -0.00026 -0.00125
Mo22 0.00152 0.00148 0.00520
Mo23 -0.00022 -0.00026 0.00839
Mo24 0.00028 0.00044 -0.01101
Mo25 -0.00025 0.00368 0.00782
Mo26 0.00875 0.00875 0.00447
Mo27 -0.00084 0.00410 0.02510
Mo28 0.00044 0.00059 0.00975
Mo29 -0.00046 -0.00033 -0.00695
Mo30 0.00116 0.00136 0.00565
Ba1 0.00000 0.00000 0.00228
Ba2 0.00000 0.00000 0.00080
Ba3 0.00003 0.00003 0.00023
Ba4 -0.00001 0.00000 0.00096
Ba5 0.00000 0.00000 -0.00045
Ba6 0.00001 0.00000 -0.00251
Re1 -0.00018 -0.00013 0.01680
Re2 -0.00030 -0.00042 0.00551
Re3 0.00380 -0.00067 0.01118
Re4 -0.00022 -0.00014 -0.00362
Re5 -0.00010 -0.00009 0.00091
Re6 -0.00042 -0.00015 -0.02699

Mo9 moved by -0.00140 -0.00140 -0.01487
Mo1 -0.00017 -0.00012 -0.01363
Mo2 -0.00013 -0.00016 -0.00168
Mo3 -0.00043 -0.00042 -0.00805
Mo4 0.00027 0.00013 0.01033
Mo5 -0.00079 -0.00018 -0.05767
Mo6 0.00046 0.00034 0.00350
Mo7 -0.00021 -0.00013 -0.01674
Mo8 -0.00418 0.00041 -0.02704
Mo9 0.01813 0.01791 0.21550
Mo10 -0.00018 -0.00014 0.00285
Mo11 0.00021 0.00058 0.00951
Mo12 -0.00011 -0.00032 -0.05635
Mo13 -0.00026 -0.00018 0.00132
Mo14 -0.00026 -0.00021 0.00173
Mo15 0.00029 0.00043 0.01127
Mo16 -0.00023 -0.00020 -0.00999
Mo17 0.00020 0.00015 -0.01157
Mo18 -0.00016 -0.00005 -0.00088
Mo19 0.00036 0.00031 0.00874
Mo20 -0.00025 -0.00024 -0.00291
Mo21 0.00021 0.00027 0.00889
Mo22 -0.00149 -0.00147 -0.01078
Mo23 0.00019 0.00027 0.01171
Mo24 -0.00025 -0.00045 -0.00298
Mo25 0.00026 -0.00384 -0.02901
Mo26 -0.00876 -0.00877 0.01557
Mo27 0.00078 -0.00385 -0.03252
Mo28 -0.00044 -0.00062 0.01731
Mo29 0.00046 0.00035 -0.00513
Mo30 -0.00115 -0.00138 -0.02039
Ba1 0.00000 0.00000 0.00241
Ba2 0.00000 0.00000 0.00077
Ba3 -0.00003 -0.00003 -0.00051
Ba4 0.00001 0.00000 0.00067
Ba5 0.00000 0.00000 -0.00041
Ba6 -0.00001 0.00000 -0.00267
Re1 0.00018 0.00014 0.01682
Re2 0.00030 0.00044 0.01166
Re3 -0.00355 0.00063 -0.02177
Re4 0.00022 0.00014 -0.00102
Re5 0.00011 0.00010 0.00339
Re6 0.00041 0.00016 -0.02025

Mo10 moved by 0.00140 0.00140 0.01487
Mo1 0.00013 0.00015 -0.00847
Mo2 0.00004 0.00015 0.00025
Mo3 0.00010 0.00014 0.00054
Mo4 -0.00007 -0.00020 0.00538
Mo5 0.00042 0.00033 0.00302
Mo6 -0.00039 -0.00015 -0.00262
Mo7 0.00015 0.00022 -0.00258
Mo8 -0.00045 -0.00028 -0.00405
Mo9 0.00018 0.00013 0.02064
Mo10 -0.01750 -0.01814 -0.19766
Mo11 0.00329 -0.00041 0.03287
Mo12 0.00031 -0.00009 0.03291
Mo13 0.00164 0.00116 0.02283
Mo14 0.00006 0.00090 0.04370
Mo15 0.00367 0.00008 0.04436
Mo16 0.00004 0.00021 -0.00912
Mo17 -0.00006 -0.00026 -0.01269
Mo18 0.00009 0.00006 0.00001
Mo19 -0.00017 -0.00015 0.00496
Mo20 0.00005 0.00018 -0.00101
Mo21 -0.00007 -0.00009 0.00218
Mo22 -0.00001 0.00017 0.00007
Mo23 0.00000 -0.00032 0.00682
Mo24 0.00017 0.00020 -0.00723
Mo25 -0.00074 -0.00015 -0.01209
Mo26 0.00060 0.00043 0.00622
Mo27 -0.00036 -0.00023 -0.00708
Mo28 0.00842 0.00845 0.00805
Mo29 0.00016 0.00470 0.03078
Mo30 0.00148 0.00109 0.00295
Ba1 0.00000 0.00000 0.00233
Ba2 0.00000 0.00000 0.00065
Ba3 0.00013 0.00000 0.00125
Ba4 -0.00001 0.00000 0.00098
Ba5 0.00000 0.00000 -0.00041
Ba6 -0.00001 0.00000 -0.00269
Re1 -0.00010 -0.00010 0.01580
Re2 -0.00003 -0.00018 0.00898
Re3 -0.00016 -0.00042 -0.00923
Re4 -0.00063 -0.00032 -0.00227
Re5 -0.00005 -0.00004 0.00205
Re6 -0.00029 0.00280 -0.02139

Mo10 moved by -0.00140 -0.00140 -0.01487
Mo1 -0.00014 -0.00015 -0.01177
Mo2 -0.00004 -0.00015 -0.00044
Mo3 -0.00011 -0.00014 -0.00170
Mo4 0.00007 0.00021 0.00871
Mo5 -0.00043 -0.00034 -0.00831
Mo6 0.00040 0.00015 0.00631
Mo7 -0.00016 -0.00023 -0.01135
Mo8 0.00045 0.00030 -0.00008
Mo9 -0.00018 -0.00014 -0.00091
Mo10 0.01755 0.01818 0.22536
Mo11 -0.00307 0.00038 -0.02342
Mo12 -0.00030 0.00010 -0.04602
Mo13 -0.00166 -0.00115 -0.01619
Mo14 -0.00005 -0.00088 -0.03844
Mo15 -0.00392 -0.00009 -0.02748
Mo16 -0.00004 -0.00021 -0.01122
Mo17 0.00007 0.00026 -0.01305
Mo18 -0.00010 -0.00006 -0.00009
Mo19 0.00018 0.00016 0.00599
Mo20 -0.00005 -0.00019 -0.00007
Mo21 0.00008 0.00010 0.00554
Mo22 0.00001 -0.00017 -0.00547
Mo23 0.00000 0.00033 0.01343
Mo24 -0.00018 -0.00021 -0.00691
Mo25 0.00073 0.00017 -0.00668
Mo26 -0.00061 -0.00045 0.01376
Mo27 0.00037 0.00026 -0.00310
Mo28 -0.00847 -0.00845 0.01870
Mo29 -0.00014 -0.00446 -0.04104
Mo30 -0.00146 -0.00112 -0.01753
Ba1 0.00000 0.00000 0.00237
Ba2 0.00000 0.00000 0.00092
Ba3 -0.00014 -0.00001 -0.00134
Ba4 0.00001 0.00000 0.00071
Ba5 0.00000 0.00000 -0.00045
Ba6 0.00001 -0.00001 -0.00250
Re1 0.00011 0.00011 0.01757
Re2 0.00004 0.00020 0.00829
Re3 0.00018 0.00043 -0.00355
Re4 0.00065 0.00029 -0.00290
Re5 0.00005 0.00004 0.00217
Re6 0.00030 -0.00304 -0.02784

Mo11 moved by 0.00141 0.00000 0.01493
Mo1 -0.00009 0.00000 -0.01201
Mo2 -0.00005 0.00000 -0.00140
Mo3 -0.00009 0.00000 -0.00133
Mo4 0.00006 0.00000 0.00879
Mo5 -0.00027 0.00000 -0.00449
Mo6 0.00046 0.00000 0.00806
Mo7 -0.00028 0.00000 -0.01122
Mo8 0.00048 0.00000 0.04801
Mo9 -0.00022 0.00000 0.00410
Mo10 0.00308 0.00000 0.04051
Mo11 -0.01796 0.00000 -0.23101
Mo12 0.00394 0.00000 0.02725
Mo13 -0.00033 0.00000 0.00551
Mo14 -0.00044 0.00000 0.00551
Mo15 0.00054 0.00000 0.05232
Mo16 -0.00006 0.00000 -0.01201
Mo17 0.00008 0.00000 -0.01065
Mo18 -0.00008 0.00000 -0.00140
Mo19 0.00019 0.00000 0.00626
Mo20 -0.00016 0.00000 -0.00133
Mo21 0.00014 0.00000 0.00430
Mo22 -0.00025 0.00000 -0.00449
Mo23 0.00013 0.00000 0.01191
Mo24 -0.00015 0.00000 -0.01122
Mo25 0.00130 0.00000 0.00671
Mo26 -0.00057 0.00000 0.00410
Mo27 0.00029 0.00000 -0.00850
Mo28 -0.00039 0.00000 0.04051
Mo29 0.00891 0.00000 -0.01170
Mo30 0.00010 0.00000 0.02725
Ba1 0.00000 0.00000 0.00234
Ba2 0.00001 0.00000 0.00081
Ba3 -0.00012 0.00000 -0.00141
Ba4 0.00000 0.00000 0.00076
Ba5 0.00000 0.00000 -0.00046
Ba6 -0.00003 0.00000 -0.00255
Re1 0.00006 0.00000 0.01793
Re2 0.00010 0.00000 0.01189
Re3 0.00003 0.00000 0.00438
Re4 0.00046 0.00000 -0.00045
Re5 0.00006 0.00000 0.00314
Re6 0.00112 0.00000 -0.01474

Mo11 moved by -0.00141 0.00000 -0.01493
Mo1 0.00009 0.00000 -0.00834
Mo2 0.00005 0.00000 0.00112
Mo3 0.00008 0.00000 0.00045
Mo4 -0.00007 0.00000 0.00523
Mo5 0.00028 0.00000 -0.00117
Mo6 -0.00046 0.00000 -0.00372
Mo7 0.00029 0.00000 -0.00267
Mo8 -0.00044 0.00000 -0.05130
Mo9 0.00019 0.00000 0.01593
Mo10 -0.00330 0.00000 -0.01598
Mo11 0.01795 0.00000 0.23828
Mo12 -0.00375 0.00000 -0.03884
Mo13 0.00032 0.00000 0.00159
Mo14 0.00045 0.00000 0.00159
Mo15 -0.00051 0.00000 -0.03476
Mo16 0.00006 0.00000 -0.00834
Mo17 -0.00007 0.00000 -0.01505
Mo18 0.00007 0.00000 0.00112
Mo19 -0.00020 0.00000 0.00450
Mo20 0.00017 0.00000 0.00045
Mo21 -0.00014 0.00000 0.00327
Mo22 0.00024 0.00000 -0.00117
Mo23 -0.00012 0.00000 0.00801
Mo24 0.00014 0.00000 -0.00267
Mo25 -0.00127 0.00000 -0.02618
Mo26 0.00057 0.00000 0.01593
Mo27 -0.00028 0.00000 -0.00162
Mo28 0.00040 0.00000 -0.01598
Mo29 -0.00890 0.00000 -0.00024
Mo30 -0.00010 0.00000 -0.03885
Ba1 0.00000 0.00000 0.00235
Ba2 -0.00001 0.00000 0.00077
Ba3 0.00011 0.00000 0.00123
Ba4 0.00000 0.00000 0.00088
Ba5 0.00000 0.00000 -0.00041
Ba6 0.00003 0.00000 -0.00263
Re1 -0.00006 0.00000 0.01572
Re2 -0.00011 0.00000 0.00511
Re3 -0.00003 0.00000 -0.01700
Re4 -0.00048 0.00000 -0.00504
Re5 -0.00006 0.00000 0.00115
Re6 -0.00114 0.00000 -0.03267

Mo12 moved by 0.00140 0.00140 0.01487
Mo1 0.00011 0.00008 -0.00866
Mo2 0.00005 0.00012 0.00154
Mo3 0.00010 0.00013 0.00373
Mo4 -0.00005 -0.00010 0.00692
Mo5 0.00004 -0.00011 0.00613
Mo6 -0.00024 -0.00046 -0.00155
Mo7 0.00042 0.00034 0.00081
Mo8 0.00400 -0.00029 0.01682
Mo9 0.00011 0.00030 0.05885
Mo10 0.00030 -0.00009 0.05247
Mo11 0.00374 0.00010 0.03499
Mo12 -0.01774 -0.01823 -0.21693
Mo13 0.00028 0.00021 0.00036
Mo14 0.00042 0.00038 0.01025
Mo15 -0.00038 -0.00051 0.00993
Mo16 0.00006 0.00014 -0.01034
Mo17 -0.00017 -0.00007 -0.01441
Mo18 0.00010 0.00002 0.00074
Mo19 -0.00025 -0.00026 0.00055
Mo20 0.00029 0.00011 0.00004
Mo21 -0.00014 -0.00007 0.00323
Mo22 0.00040 0.00028 -0.00905
Mo23 -0.00042 -0.00016 0.00706
Mo24 0.00029 0.00025 -0.00353
Mo25 -0.00006 0.00451 0.01670
Mo26 0.00138 0.00116 0.02319
Mo27 -0.00036 -0.00003 -0.00599
Mo28 0.00109 0.00146 0.02364
Mo29 0.00002 0.00385 0.01129
Mo30 0.00805 0.00806 -0.00930
Ba1 0.00000 -0.00001 0.00234
Ba2 0.00000 0.00000 0.00071
Ba3 0.00010 0.00001 0.00005
Ba4 -0.00001 0.00000 0.00080
Ba5 0.00000 0.00000 -0.00044
Ba6 -0.00001 0.00001 -0.00267
Re1 -0.00001 -0.00014 0.01541
Re2 -0.00038 -0.00011 0.00298
Re3 -0.00025 -0.00025 -0.00539
Re4 -0.00046 -0.00015 -0.00526
Re5 -0.00004 -0.00007 0.00114
Re6 -0.00035 -0.00042 -0.01918

Mo12 moved by -0.00140 -0.00140 -0.01487
Mo1 -0.00012 -0.00008 -0.01171
Mo2 -0.00005 -0.00011 -0.00178
Mo3 -0.00010 -0.00012 -0.00494
Mo4 0.00004 0.00010 0.00719
Mo5 -0.00004 0.00009 -0.01160
Mo6 0.00025 0.00047 0.00514
Mo7 -0.00041 -0.00034 -0.01452
Mo8 -0.00382 0.00031 -0.01830
Mo9 -0.00008 -0.00029 -0.03795
Mo10 -0.00031 0.00009 -0.02644
Mo11 -0.00392 -0.00009 -0.03083
Mo12 0.01774 0.01818 0.20192
Mo13 -0.00027 -0.00021 0.00640
Mo14 -0.00044 -0.00040 -0.00318
Mo15 0.00040 0.00053 0.00915
Mo16 -0.00006 -0.00015 -0.01013
Mo17 0.00017 0.00007 -0.01128
Mo18 -0.00010 -0.00003 -0.00091
Mo19 0.00023 0.00026 0.01044
Mo20 -0.00027 -0.00012 -0.00107
Mo21 0.00014 0.00007 0.00445
Mo22 -0.00040 -0.00029 0.00374
Mo23 0.00041 0.00016 0.01311
Mo24 -0.00028 -0.00025 -0.01058
Mo25 0.00008 -0.00431 -0.03213
Mo26 -0.00136 -0.00115 -0.00284
Mo27 0.00036 0.00006 -0.00427
Mo28 -0.00113 -0.00148 0.00315
Mo29 -0.00003 -0.00404 -0.02563
Mo30 -0.00806 -0.00804 -0.00552
Ba1 0.00000 0.00000 0.00236
Ba2 0.00000 0.00000 0.00086
Ba3 -0.00010 -0.00001 -0.00034
Ba4 0.00001 0.00000 0.00084
Ba5 0.00000 0.00000 -0.00042
Ba6 0.00001 -0.00001 -0.00252
Re1 0.00001 0.00014 0.01817
Re2 0.00037 0.00010 0.01440
Re3 0.00025 0.00025 -0.00777
Re4 0.00047 0.00015 -0.00002
Re5 0.00004 0.00007 0.00312
Re6 0.00037 0.00042 -0.02779

Mo13 moved by 0.00140 0.00140 0.01487
Mo1 0.00004 0.00011 -0.01000
Mo2 -0.00002 0.00016 0.00081
Mo3 0.00005 0.00010 0.00022
Mo4 -0.00009 -0.00015 0.00660
Mo5 0.00022 0.00026 -0.00108
Mo6 -0.00017 -0.00016 0.00022
Mo7 0.00009 0.00016 -0.00568
Mo8 -0.00045 -0.00027 -0.00484
Mo9 0.00027 0.00017 0.01217
Mo10 0.00165 0.00115 0.03312
Mo11 -0.00032 -0.00044 0.00559
Mo12 0.00028 0.00021 -0.01039
Mo13 -0.01693 -0.01299 -0.21618
Mo14 0.00587 0.00591 -0.00931
Mo15 -0.00158 0.00324 0.04506
Mo16 0.00004 0.00017 -0.00972
Mo17 -0.00005 -0.00018 -0.01381
Mo18 0.00005 0.00006 -0.00085
Mo19 -0.00008 -0.00013 0.00380
Mo20 0.00007 0.00013 0.00123
Mo21 -0.00006 -0.00009 0.00261
Mo22 0.00021 0.00017 0.00057
Mo23 -0.00013 -0.00023 0.00796
Mo24 0.00014 0.00016 -0.00519
Mo25 -0.00036 -0.00038 -0.01303
Mo26 0.00021 0.00026 0.01170
Mo27 -0.00016 -0.00008 -0.00716
Mo28 0.00089 0.00007 0.05546
Mo29 -0.00049 -0.00011 -0.00899
Mo30 0.00039 0.00043 -0.00069
Ba1 0.00000 -0.00001 0.00227
Ba2 0.00000 0.00001 0.00069
Ba3 0.00095 0.00008 0.01501
Ba4 0.00002 0.00001 0.00106
Ba5 0.00000 -0.00001 -0.00053
Ba6 -0.00005 -0.00028 -0.00130
Re1 -0.00001 -0.00012 0.01666
Re2 -0.00006 -0.00012 0.00825
Re3 -0.00015 -0.00031 -0.00869
Re4 0.00375 0.00209 0.06138
Re5 -0.00002 -0.00008 0.00226
Re6 0.00600 0.00100 0.03271

Mo13 moved by -0.00140 -0.00140 -0.01487
Mo1 -0.00004 -0.00012 -0.01034
Mo2 0.00002 -0.00017 -0.00094
Mo3 -0.00006 -0.00010 -0.00118
Mo4 0.00009 0.00016 0.00741
Mo5 -0.00022 -0.00027 -0.00436
Mo6 0.00017 0.00016 0.00343
Mo7 -0.00009 -0.00017 -0.00835
Mo8 0.00045 0.00028 0.00084
Mo9 -0.00027 -0.00017 0.00804
Mo10 -0.00164 -0.00116 -0.00592
Mo11 0.00032 0.00045 0.00167
Mo12 -0.00027 -0.00021 -0.00434
Mo13 0.01647 0.01306 0.21984
Mo14 -0.00595 -0.00591 0.01583
Mo15 0.00161 -0.00305 -0.02484
Mo16 -0.00004 -0.00017 -0.01066
Mo17 0.00006 0.00018 -0.01194
Mo18 -0.00006 -0.00007 0.00072
Mo19 0.00007 0.00013 0.00719
Mo20 -0.00006 -0.00013 -0.00219
Mo21 0.00006 0.00009 0.00504
Mo22 -0.00022 -0.00018 -0.00595
Mo23 0.00014 0.00024 0.01215
Mo24 -0.00014 -0.00016 -0.00883
Mo25 0.00035 0.00038 -0.00625
Mo26 -0.00020 -0.00027 0.00851
Mo27 0.00016 0.00009 -0.00307
Mo28 -0.00089 -0.00003 -0.02667
Mo29 0.00050 0.00010 -0.00301
Mo30 -0.00038 -0.00043 -0.01412
Ba1 0.00000 0.00000 0.00244
Ba2 0.00000 -0.00001 0.00085
Ba3 -0.00104 -0.00005 -0.01522
Ba4 -0.00002 -0.00001 0.00058
Ba5 0.00000 0.00001 -0.00034
Ba6 0.00005 0.00029 -0.00382
Re1 0.00001 0.00013 0.01680
Re2 0.00006 0.00012 0.00898
Re3 0.00015 0.00032 -0.00409
Re4 -0.00358 -0.00249 -0.06822
Re5 0.00002 0.00008 0.00194
Re6 -0.00560 -0.00094 -0.07761

Mo15 moved by 0.00141 0.00000 0.01493
Mo1 -0.00026 0.00000 -0.01006
Mo2 -0.00006 0.00000 -0.00060
Mo3 -0.00011 0.00000 -0.00155
Mo4 0.00022 0.00000 0.00788
Mo5 -0.00041 0.00000 -0.00489
Mo6 0.00030 0.00000 0.00571
Mo7 -0.00019 0.00000 -0.00875
Mo8 0.00022 0.00000 0.00633
Mo9 -0.00029 0.00000 0.00832
Mo10 0.00392 0.00000 0.05081
Mo11 0.00054 0.00000 0.04785
Mo12 -0.00040 0.00000 -0.00678
Mo13 -0.00160 0.00000 0.03757
Mo14 0.00309 0.00000 0.03757
Mo15 -0.01508 0.00000 -0.23523
Mo16 -0.00010 0.00000 -0.01006
Mo17 0.00012 0.00000 -0.01390
Mo18 -0.00017 0.00000 -0.00060
Mo19 0.00021 0.00000 0.00523
Mo20 -0.00017 0.00000 -0.00155
Mo21 0.00010 0.00000 0.00558
Mo22 -0.00003 0.00000 -0.00489
Mo23 0.00012 0.00000 0.01192
Mo24 -0.00020 0.00000 -0.00875
Mo25 0.00055 0.00000 -0.01357
Mo26 -0.00044 0.00000 0.00832
Mo27 0.00018 0.00000 -0.00445
Mo28 0.00011 0.00000 0.05080
Mo29 0.00120 0.00000 0.00459
Mo30 -0.00052 0.00000 -0.00678
Ba1 0.00000 0.00000 0.00242
Ba2 0.00000 0.00000 0.00011
Ba3 -0.00027 0.00000 0.00013
Ba4 0.00000 0.00000 0.00062
Ba5 0.00000 0.00000 -0.00041
Ba6 0.00002 0.00000 -0.00214
Re1 0.00017 0.00000 0.01724
Re2 0.00013 0.00000 0.00965
Re3 0.00042 0.00000 -0.00419
Re4 0.00154 0.00000 0.03439
Re5 0.00011 0.00000 0.00295
Re6 0.00705 0.00000 -0.01681

Mo15 moved by -0.00141 0.00000 -0.01493
Mo1 0.00025 0.00000 -0.01033
Mo2 0.00007 0.00000 0.00040
Mo3 0.00011 0.00000 0.00058
Mo4 -0.00021 0.00000 0.00624
Mo5 0.00041 0.00000 -0.00031
Mo6 -0.00029 0.00000 -0.00212
Mo7 0.00019 0.00000 -0.00532
Mo8 -0.00021 0.00000 -0.01102
Mo9 0.00030 0.00000 0.01198
Mo10 -0.00370 0.00000 -0.02130
Mo11 -0.00051 0.00000 -0.03924
Mo12 0.00038 0.00000 -0.00756
Mo13 0.00161 0.00000 -0.03268
Mo14 -0.00323 0.00000 -0.03268
Mo15 0.01504 0.00000 0.25473
Mo16 0.00009 0.00000 -0.01033
Mo17 -0.00012 0.00000 -0.01173
Mo18 0.00016 0.00000 0.00040
Mo19 -0.00021 0.00000 0.00578
Mo20 0.00017 0.00000 0.00058
Mo21 -0.00010 0.00000 0.00219
Mo22 0.00003 0.00000 -0.00031
Mo23 -0.00012 0.00000 0.00803
Mo24 0.00020 0.00000 -0.00532
Mo25 -0.00054 0.00000 -0.00635
Mo26 0.00042 0.00000 0.01198
Mo27 -0.00018 0.00000 -0.00578
Mo28 -0.00007 0.00000 -0.02131
Mo29 -0.00118 0.00000 -0.01659
Mo30 0.00053 0.00000 -0.00756
Ba1 0.00000 0.00000 0.00228
Ba2 0.00001 0.00000 0.00148
Ba3 0.00028 0.00000 -0.00054
Ba4 0.00000 0.00000 0.00106
Ba5 0.00000 0.00000 -0.00046
Ba6 -0.00003 0.00000 -0.00313
Re1 -0.00017 0.00000 0.01619
Re2 -0.00013 0.00000 0.00745
Re3 -0.00042 0.00000 -0.00848
Re4 -0.00159 0.00000 -0.04177
Re5 -0.00011 0.00000 0.00130
Re6 -0.00712 0.00000 -0.03044

Mo17 moved by 0.00141 0.00000 0.01493
Mo1 -0.00010 0.00000 0.02445
Mo2 -0.00170 0.00000 0.03577
Mo3 -0.00053 0.00000 -0.00062
Mo4 0.00117 0.00000 0.01871
Mo5 -0.00013 0.00000 -0.00623
Mo6 0.00018 0.00000 0.00397
Mo7 -0.00043 0.00000 -0.00911
Mo8 0.00022 0.00000 -0.00194
Mo9 -0.00020 0.00000 0.00893
Mo10 -0.00006 0.00000 0.01380
Mo11 0.00008 0.00000 0.00581
Mo12 -0.00017 0.00000 -0.00882
Mo13 -0.00006 0.00000 0.00250
Mo14 -0.00018 0.00000 0.00250
Mo15 0.00012 0.00000 0.00833
Mo16 0.00358 0.00000 0.02444
Mo17 -0.01486 0.00000 -0.25792
Mo18 0.00313 0.00000 0.03577
Mo19 0.00032 0.00000 0.01447
Mo20 -0.00050 0.00000 -0.00062
Mo21 0.00071 0.00000 0.04515
Mo22 -0.00037 0.00000 -0.00623
Mo23 0.00047 0.00000 0.01249
Mo24 -0.00038 0.00000 -0.00911
Mo25 0.00009 0.00000 -0.00795
Mo26 -0.00014 0.00000 0.00893
Mo27 0.00022 0.00000 -0.00181
Mo28 -0.00026 0.00000 0.01380
Mo29 0.00018 0.00000 -0.00521
Mo30 -0.00007 0.00000 -0.00882
Ba1 0.00003 0.00000 0.00287
Ba2 0.00000 0.00000 0.00085
Ba3 0.00000 0.00000 -0.00024
Ba4 -0.00026 0.00000 0.00107
Ba5 -0.00001 0.00000 -0.00117
Ba6 0.00001 0.00000 -0.00258
Re1 0.00717 0.00000 0.02480
Re2 0.00061 0.00000 0.00701
Re3 0.00018 0.00000 -0.00457
Re4 0.00011 0.00000 -0.00153
Re5 0.00165 0.00000 0.04075
Re6 0.00017 0.00000 -0.02268

Mo17 moved by -0.00141 0.00000 -0.01493
Mo1 0.00007 0.00000 -0.04734
Mo2 0.00168 0.00000 -0.03411
Mo3 0.00053 0.00000 -0.00040
Mo4 -0.00120 0.00000 -0.00503
Mo5 0.00013 0.00000 0.00071
Mo6 -0.00019 0.00000 -0.00043
Mo7 0.00045 0.00000 -0.00493
Mo8 -0.00021 0.00000 -0.00221
Mo9 0.00020 0.00000 0.01151
Mo10 0.00007 0.00000 0.01344
Mo11 -0.00008 0.00000 0.00139
Mo12 0.00017 0.00000 -0.00567
Mo13 0.00005 0.00000 0.00437
Mo14 0.00018 0.00000 0.00437
Mo15 -0.00012 0.00000 0.01050
Mo16 -0.00381 0.00000 -0.04735
Mo17 0.01491 0.00000 0.23171
Mo18 -0.00299 0.00000 -0.03410
Mo19 -0.00033 0.00000 -0.00302
Mo20 0.00052 0.00000 -0.00040
Mo21 -0.00075 0.00000 -0.03879
Mo22 0.00037 0.00000 0.00071
Mo23 -0.00047 0.00000 0.00742
Mo24 0.00038 0.00000 -0.00493
Mo25 -0.00008 0.00000 -0.01143
Mo26 0.00015 0.00000 0.01151
Mo27 -0.00023 0.00000 -0.00858
Mo28 0.00027 0.00000 0.01344
Mo29 -0.00018 0.00000 -0.00734
Mo30 0.00007 0.00000 -0.00567
Ba1 -0.00002 0.00000 0.00190
Ba2 0.00000 0.00000 0.00072
Ba3 0.00000 0.00000 -0.00006
Ba4 0.00025 0.00000 0.00073
Ba5 0.00001 0.00000 0.00028
Ba6 -0.00001 0.00000 -0.00261
Re1 -0.00710 0.00000 0.00892
Re2 -0.00062 0.00000 0.01069
Re3 -0.00017 0.00000 -0.00821
Re4 -0.00012 0.00000 -0.00338
Re5 -0.00161 0.00000 -0.03385
Re6 -0.00017 0.00000 -0.02453

Mo19 moved by 0.00141 0.00000 0.01493
Mo1 -0.00040 0.00000 -0.01048
Mo2 -0.00048 0.00000 -0.00263
Mo3 -0.00120 0.00000 0.01662
Mo4 0.00138 0.00000 0.01672
Mo5 -0.00019 0.00000 -0.00169
Mo6 0.00119 0.00000 0.00784
Mo7 -0.00103 0.00000 0.01763
Mo8 0.00030 0.00000 0.00131
Mo9 -0.00037 0.00000 0.00684
Mo10 -0.00018 0.00000 0.01312
Mo11 0.00020 0.00000 0.00460
Mo12 -0.00024 0.00000 -0.01226
Mo13 -0.00007 0.00000 0.00175
Mo14 -0.00013 0.00000 0.00175
Mo15 0.00021 0.00000 0.00920
Mo16 -0.00054 0.00000 -0.01048
Mo17 0.00034 0.00000 -0.00416
Mo18 -0.00035 0.00000 -0.00263
Mo19 -0.01707 0.00000 -0.20741
Mo20 0.00392 0.00000 0.01663
Mo21 0.00070 0.00000 0.05348
Mo22 -0.00004 0.00000 -0.00168
Mo23 0.00037 0.00000 0.05835
Mo24 0.00403 0.00000 0.01763
Mo25 0.00042 0.00000 -0.00158
Mo26 -0.00029 0.00000 0.00684
Mo27 0.00001 0.00000 0.00316
Mo28 -0.00016 0.00000 0.01312
Mo29 0.00006 0.00000 -0.00186
Mo30 -0.00027 0.00000 -0.01226
Ba1 0.00000 0.00000 0.00241
Ba2 0.00000 0.00000 0.00080
Ba3 -0.00001 0.00000 -0.00011
Ba4 -0.00001 0.00000 -0.00007
Ba5 0.00000 0.00000 -0.00041
Ba6 0.00000 0.00000 -0.00261
Re1 0.00045 0.00000 0.01388
Re2 0.00860 0.00000 0.01860
Re3 0.00025 0.00000 -0.01345
Re4 0.00007 0.00000 -0.00061
Re5 0.00037 0.00000 0.00708
Re6 0.00016 0.00000 -0.02296

Mo19 moved by -0.00141 0.00000 -0.01493
Mo1 0.00039 0.00000 -0.01034
Mo2 0.00046 0.00000 0.00248
Mo3 0.00112 0.00000 -0.01521
Mo4 -0.00134 0.00000 -0.00299
Mo5 0.00020 0.00000 -0.00345
Mo6 -0.00122 0.00000 -0.00464
Mo7 0.00103 0.00000 -0.03426
Mo8 -0.00031 0.00000 -0.00509
Mo9 0.00036 0.00000 0.01348
Mo10 0.00017 0.00000 0.01415
Mo11 -0.00019 0.00000 0.00282
Mo12 0.00024 0.00000 -0.00233
Mo13 0.00007 0.00000 0.00516
Mo14 0.00013 0.00000 0.00516
Mo15 -0.00021 0.00000 0.00976
Mo16 0.00052 0.00000 -0.01034
Mo17 -0.00032 0.00000 -0.02160
Mo18 0.00034 0.00000 0.00248
Mo19 0.01712 0.00000 0.21970
Mo20 -0.00376 0.00000 -0.01520
Mo21 -0.00062 0.00000 -0.04395
Mo22 0.00004 0.00000 -0.00345
Mo23 -0.00039 0.00000 -0.03941
Mo24 -0.00429 0.00000 -0.03426
Mo25 -0.00041 0.00000 -0.01816
Mo26 0.00030 0.00000 0.01348
Mo27 -0.00001 0.00000 -0.01371
Mo28 0.00016 0.00000 0.01415
Mo29 -0.00006 0.00000 -0.01063
Mo30 0.00026 0.00000 -0.00233
Ba1 0.00000 0.00000 0.00227
Ba2 0.00000 0.00000 0.00077
Ba3 0.00000 0.00000 -0.00014
Ba4 0.00001 0.00000 0.00172
Ba5 0.00000 0.00000 -0.00045
Ba6 0.00000 0.00000 -0.00256
Re1 -0.00045 0.00000 0.02009
Re2 -0.00852 0.00000 -0.00194
Re3 -0.00024 0.00000 0.00046
Re4 -0.00007 0.00000 -0.00434
Re5 -0.00036 0.00000 -0.00282
Re6 -0.00016 0.00000 -0.02455

Mo21 moved by 0.00141 0.00000 0.01493
Mo1 -0.00062 0.00000 0.01836
Mo2 -0.00036 0.00000 0.00266
Mo3 -0.00048 0.00000 0.03047
Mo4 0.00923 0.00000 0.00396
Mo5 -0.00023 0.00000 -0.00425
Mo6 0.00023 0.00000 -0.00257
Mo7 -0.00058 0.00000 -0.01035
Mo8 0.00017 0.00000 -0.00155
Mo9 -0.00022 0.00000 0.00501
Mo10 -0.00007 0.00000 0.01189
Mo11 0.00014 0.00000 0.00422
Mo12 -0.00015 0.00000 -0.00790
Mo13 -0.00006 0.00000 0.00226
Mo14 -0.00009 0.00000 0.00226
Mo15 0.00010 0.00000 0.01114
Mo16 0.00323 0.00000 0.01836
Mo17 0.00072 0.00000 0.02986
Mo18 -0.00042 0.00000 0.00266
Mo19 0.00065 0.00000 0.05391
Mo20 0.00335 0.00000 0.03047
Mo21 -0.01764 0.00000 -0.22723
Mo22 -0.00023 0.00000 -0.00425
Mo23 -0.00003 0.00000 0.01751
Mo24 -0.00010 0.00000 -0.01035
Mo25 0.00006 0.00000 -0.00489
Mo26 -0.00026 0.00000 0.00500
Mo27 0.00049 0.00000 0.00183
Mo28 -0.00009 0.00000 0.01189
Mo29 0.00007 0.00000 -0.00490
Mo30 -0.00007 0.00000 -0.00789
Ba1 -0.00003 0.00000 0.00239
Ba2 0.00000 0.00000 0.00075
Ba3 0.00000 0.00000 -0.00032
Ba4 -0.00010 0.00000 -0.00045
Ba5 0.00001 0.00000 -0.00043
Ba6 0.00000 0.00000 -0.00259
Re1 0.00110 0.00000 0.02573
Re2 0.00149 0.00000 0.02137
Re3 0.00020 0.00000 -0.00404
Re4 0.00005 0.00000 -0.00113
Re5 0.00049 0.00000 0.00357
Re6 0.00008 0.00000 -0.02244

Mo21 moved by -0.00141 0.00000 -0.01493
Mo1 0.00057 0.00000 -0.03595
Mo2 0.00037 0.00000 -0.00312
Mo3 0.00049 0.00000 -0.03395
Mo4 -0.00920 0.00000 0.00926
Mo5 0.00023 0.00000 -0.00117
Mo6 -0.00023 0.00000 0.00602
Mo7 0.00059 0.00000 -0.00373
Mo8 -0.00017 0.00000 -0.00244
Mo9 0.00022 0.00000 0.01518
Mo10 0.00007 0.00000 0.01527
Mo11 -0.00014 0.00000 0.00320
Mo12 0.00014 0.00000 -0.00667
Mo13 0.00007 0.00000 0.00470
Mo14 0.00010 0.00000 0.00470
Mo15 -0.00010 0.00000 0.00776
Mo16 -0.00302 0.00000 -0.03595
Mo17 -0.00074 0.00000 -0.05408
Mo18 0.00041 0.00000 -0.00312
Mo19 -0.00068 0.00000 -0.04350
Mo20 -0.00356 0.00000 -0.03396
Mo21 0.01766 0.00000 0.23419
Mo22 0.00022 0.00000 -0.00117
Mo23 0.00003 0.00000 0.00256
Mo24 0.00012 0.00000 -0.00373
Mo25 -0.00006 0.00000 -0.01431
Mo26 0.00026 0.00000 0.01518
Mo27 -0.00049 0.00000 -0.01258
Mo28 0.00010 0.00000 0.01527
Mo29 -0.00007 0.00000 -0.00763
Mo30 0.00007 0.00000 -0.00667
Ba1 0.00003 0.00000 0.00230
Ba2 0.00000 0.00000 0.00082
Ba3 0.00000 0.00000 0.00007
Ba4 0.00011 0.00000 0.00206
Ba5 -0.00001 0.00000 -0.00044
Ba6 0.00000 0.00000 -0.00258
Re1 -0.00106 0.00000 0.00793
Re2 -0.00152 0.00000 -0.00372
Re3 -0.00020 0.00000 -0.00845
Re4 -0.00005 0.00000 -0.00380
Re5 -0.00048 0.00000 0.00122
Re6 -0.00008 0.00000 -0.02497

Mo23 moved by 0.00141 0.00000 0.01493
Mo1 -0.00033 0.00000 -0.01305
Mo2 -0.00016 0.00000 -0.00290
Mo3 -0.00029 0.00000 0.00225
Mo4 0.00036 0.00000 0.00446
Mo5 -0.00019 0.00000 0.01758
Mo6 0.00932 0.00000 0.00323
Mo7 -0.00026 0.00000 0.01436
Mo8 0.00027 0.00000 -0.00645
Mo9 -0.00022 0.00000 0.00846
Mo10 0.00000 0.00000 0.01026
Mo11 0.00013 0.00000 0.00571
Mo12 -0.00042 0.00000 -0.01023
Mo13 -0.00013 0.00000 0.00133
Mo14 -0.00023 0.00000 0.00133
Mo15 0.00012 0.00000 0.01144
Mo16 -0.00022 0.00000 -0.01305
Mo17 0.00048 0.00000 -0.01031
Mo18 -0.00035 0.00000 -0.00290
Mo19 0.00041 0.00000 0.05509
Mo20 -0.00016 0.00000 0.00225
Mo21 -0.00002 0.00000 0.01153
Mo22 0.00336 0.00000 0.01758
Mo23 -0.01838 0.00000 -0.19036
Mo24 0.00384 0.00000 0.01436
Mo25 0.00005 0.00000 0.00211
Mo26 -0.00027 0.00000 0.00846
Mo27 0.00052 0.00000 0.04620
Mo28 -0.00032 0.00000 0.01026
Mo29 0.00034 0.00000 -0.00366
Mo30 -0.00017 0.00000 -0.01023
Ba1 0.00001 0.00000 0.00233
Ba2 0.00000 0.00000 0.00078
Ba3 -0.00003 0.00000 -0.00029
Ba4 0.00001 0.00000 0.00083
Ba5 0.00000 0.00000 -0.00044
Ba6 0.00000 0.00000 -0.00251
Re1 0.00017 0.00000 0.02074
Re2 0.00103 0.00000 0.00907
Re3 0.00117 0.00000 -0.00035
Re4 0.00019 0.00000 -0.00100
Re5 0.00012 0.00000 0.00454
Re6 0.00024 0.00000 -0.01881

Mo23 moved by -0.00141 0.00000 -0.01493
Mo1 0.00032 0.00000 -0.00754
Mo2 0.00014 0.00000 0.00283
Mo3 0.00027 0.00000 -0.00329
Mo4 -0.00033 0.00000 0.00951
Mo5 0.00020 0.00000 -0.02574
Mo6 -0.00928 0.00000 -0.00038
Mo7 0.00021 0.00000 -0.02569
Mo8 -0.00026 0.00000 0.00229
Mo9 0.00020 0.00000 0.01180
Mo10 0.00000 0.00000 0.01690
Mo11 -0.00012 0.00000 0.00180
Mo12 0.00041 0.00000 -0.00415
Mo13 0.00014 0.00000 0.00554
Mo14 0.00024 0.00000 0.00554
Mo15 -0.00012 0.00000 0.00755
Mo16 0.00019 0.00000 -0.00754
Mo17 -0.00046 0.00000 -0.01539
Mo18 0.00034 0.00000 0.00283
Mo19 -0.00035 0.00000 -0.04268
Mo20 0.00013 0.00000 -0.00329
Mo21 0.00004 0.00000 -0.00344
Mo22 -0.00361 0.00000 -0.02575
Mo23 0.01842 0.00000 0.21176
Mo24 -0.00369 0.00000 -0.02568
Mo25 -0.00003 0.00000 -0.02133
Mo26 0.00026 0.00000 0.01180
Mo27 -0.00051 0.00000 -0.05750
Mo28 0.00032 0.00000 0.01690
Mo29 -0.00034 0.00000 -0.00945
Mo30 0.00015 0.00000 -0.00415
Ba1 -0.00001 0.00000 0.00236
Ba2 0.00000 0.00000 0.00079
Ba3 0.00003 0.00000 -0.00003
Ba4 -0.00001 0.00000 0.00084
Ba5 0.00000 0.00000 -0.00042
Ba6 0.00000 0.00000 -0.00266
Re1 -0.00015 0.00000 0.01282
Re2 -0.00100 0.00000 0.00761
Re3 -0.00117 0.00000 -0.01281
Re4 -0.00019 0.00000 -0.00376
Re5 -0.00012 0.00000 -0.00034
Re6 -0.00025 0.00000 -0.02842

Mo25 moved by 0.00141 0.00000 0.01493
Mo1 -0.00017 0.00000 -0.01057
Mo2 -0.00002 0.00000 -0.00066
Mo3 -0.00016 0.00000 -0.00631
Mo4 0.00013 0.00000 0.00734
Mo5 -0.00025 0.00000 -0.00211
Mo6 0.00035 0.00000 -0.00014
Mo7 -0.00048 0.00000 -0.01299
Mo8 0.00902 0.00000 -0.00087
Mo9 -0.00027 0.00000 0.02957
Mo10 -0.00074 0.00000 0.01106
Mo11 0.00128 0.00000 0.01970
Mo12 -0.00009 0.00000 0.01534
Mo13 -0.00036 0.00000 -0.00002
Mo14 -0.00039 0.00000 -0.00002
Mo15 0.00055 0.00000 0.00572
Mo16 0.00000 0.00000 -0.01057
Mo17 0.00009 0.00000 -0.01108
Mo18 -0.00011 0.00000 -0.00066
Mo19 0.00042 0.00000 0.01398
Mo20 -0.00031 0.00000 -0.00631
Mo21 0.00006 0.00000 0.00861
Mo22 -0.00017 0.00000 -0.00211
Mo23 0.00005 0.00000 0.02181
Mo24 -0.00026 0.00000 -0.01299
Mo25 -0.01882 0.00000 -0.21111
Mo26 0.00385 0.00000 0.02957
Mo27 0.00029 0.00000 0.04466
Mo28 -0.00016 0.00000 0.01106
Mo29 0.00024 0.00000 0.03848
Mo30 0.00432 0.00000 0.01534
Ba1 0.00000 0.00000 0.00244
Ba2 0.00000 0.00000 0.00082
Ba3 -0.00005 0.00000 -0.00047
Ba4 -0.00001 0.00000 0.00071
Ba5 0.00000 0.00000 -0.00044
Ba6 0.00000 0.00000 -0.00257
Re1 0.00013 0.00000 0.01636
Re2 0.00029 0.00000 0.01313
Re3 0.00118 0.00000 -0.00365
Re4 0.00022 0.00000 0.00142
Re5 0.00007 0.00000 0.00228
Re6 0.00031 0.00000 -0.01375

Mo25 moved by -0.00141 0.00000 -0.01493
Mo1 0.00017 0.00000 -0.00998
Mo2 0.00002 0.00000 0.00042
Mo3 0.00015 0.00000 0.00510
Mo4 -0.00013 0.00000 0.00686
Mo5 0.00023 0.00000 -0.00325
Mo6 -0.00034 0.00000 0.00363
Mo7 0.00047 0.00000 -0.00108
Mo8 -0.00898 0.00000 -0.00333
Mo9 0.00024 0.00000 -0.00747
Mo10 0.00073 0.00000 0.01648
Mo11 -0.00128 0.00000 -0.01317
Mo12 0.00006 0.00000 -0.03371
Mo13 0.00036 0.00000 0.00679
Mo14 0.00038 0.00000 0.00679
Mo15 -0.00054 0.00000 0.01295
Mo16 -0.00001 0.00000 -0.00998
Mo17 -0.00008 0.00000 -0.01456
Mo18 0.00010 0.00000 0.00042
Mo19 -0.00041 0.00000 -0.00261
Mo20 0.00031 0.00000 0.00510
Mo21 -0.00006 0.00000 -0.00080
Mo22 0.00016 0.00000 -0.00325
Mo23 -0.00003 0.00000 -0.00163
Mo24 0.00026 0.00000 -0.00108
Mo25 0.01886 0.00000 0.19467
Mo26 -0.00370 0.00000 -0.00747
Mo27 -0.00024 0.00000 -0.05299
Mo28 0.00017 0.00000 0.01648
Mo29 -0.00026 0.00000 -0.05128
Mo30 -0.00453 0.00000 -0.03372
Ba1 0.00000 0.00000 0.00225
Ba2 0.00000 0.00000 0.00076
Ba3 0.00005 0.00000 0.00017
Ba4 0.00002 0.00000 0.00096
Ba5 0.00000 0.00000 -0.00043
Ba6 0.00000 0.00000 -0.00262
Re1 -0.00012 0.00000 0.01730
Re2 -0.00027 0.00000 0.00438
Re3 -0.00114 0.00000 -0.00974
Re4 -0.00022 0.00000 -0.00604
Re5 -0.00007 0.00000 0.00204
Re6 -0.00030 0.00000 -0.03335

Mo27 moved by 0.00141 0.00000 0.01493
Mo1 -0.00019 0.00000 -0.01509
Mo2 -0.00014 0.00000 -0.00120
Mo3 -0.00039 0.00000 -0.00254
Mo4 0.00019 0.00000 0.00902
Mo5 -0.00111 0.00000 0.01620
Mo6 0.00141 0.00000 0.00919
Mo7 -0.00025 0.00000 -0.00728
Mo8 0.00132 0.00000 0.00353
Mo9 -0.00082 0.00000 0.03792
Mo10 -0.00037 0.00000 0.01152
Mo11 0.00029 0.00000 0.00012
Mo12 -0.00036 0.00000 -0.00802
Mo13 -0.00016 0.00000 0.00126
Mo14 -0.00008 0.00000 0.00126
Mo15 0.00018 0.00000 0.01021
Mo16 -0.00034 0.00000 -0.01509
Mo17 0.00023 0.00000 -0.00946
Mo18 -0.00016 0.00000 -0.00120
Mo19 0.00002 0.00000 0.01406
Mo20 -0.00029 0.00000 -0.00254
Mo21 0.00050 0.00000 0.01120
Mo22 0.00364 0.00000 0.01620
Mo23 0.00053 0.00000 0.06287
Mo24 -0.00028 0.00000 -0.00728
Mo25 0.00026 0.00000 0.03836
Mo26 0.00386 0.00000 0.03792
Mo27 -0.01697 0.00000 -0.21907
Mo28 -0.00025 0.00000 0.01152
Mo29 0.00010 0.00000 0.00142
Mo30 -0.00005 0.00000 -0.00801
Ba1 0.00000 0.00000 0.00242
Ba2 0.00000 0.00000 0.00074
Ba3 0.00001 0.00000 0.00001
Ba4 -0.00002 0.00000 0.00067
Ba5 0.00000 0.00000 -0.00041
Ba6 0.00000 0.00000 -0.00255
Re1 0.00019 0.00000 0.01837
Re2 0.00032 0.00000 0.00350
Re3 0.00869 0.00000 -0.00110
Re4 0.00018 0.00000 -0.00187
Re5 0.00013 0.00000 0.00270
Re6 0.00019 0.00000 -0.01948

Mo27 moved by -0.00141 0.00000 -0.01493
Mo1 0.00017 0.00000 -0.00546
Mo2 0.00014 0.00000 0.00102
Mo3 0.00035 0.00000 0.00162
Mo4 -0.00016 0.00000 0.00507
Mo5 0.00104 0.00000 -0.01917
Mo6 -0.00138 0.00000 -0.00589
Mo7 0.00023 0.00000 -0.00712
Mo8 -0.00132 0.00000 -0.00829
Mo9 0.00080 0.00000 -0.01994
Mo10 0.00037 0.00000 0.01550
Mo11 -0.00028 0.00000 0.00699
Mo12 0.00036 0.00000 -0.00630
Mo13 0.00016 0.00000 0.00537
Mo14 0.00009 0.00000 0.00537
Mo15 -0.00018 0.00000 0.00889
Mo16 0.00033 0.00000 -0.00546
Mo17 -0.00022 0.00000 -0.01623
Mo18 0.00015 0.00000 0.00102
Mo19 0.00000 0.00000 -0.00284
Mo20 0.00026 0.00000 0.00161
Mo21 -0.00047 0.00000 -0.00322
Mo22 -0.00344 0.00000 -0.01917
Mo23 -0.00049 0.00000 -0.04087
Mo24 0.00026 0.00000 -0.00712
Mo25 -0.00027 0.00000 -0.05928
Mo26 -0.00413 0.00000 -0.01995
Mo27 0.01703 0.00000 0.20970
Mo28 0.00024 0.00000 0.01550
Mo29 -0.00008 0.00000 -0.01358
Mo30 0.00004 0.00000 -0.00630
Ba1 0.00000 0.00000 0.00227
Ba2 0.00000 0.00000 0.00084
Ba3 -0.00001 0.00000 -0.00023
Ba4 0.00001 0.00000 0.00098
Ba5 0.00000 0.00000 -0.00046
Ba6 0.00000 0.00000 -0.00263
Re1 -0.00018 0.00000 0.01535
Re2 -0.00030 0.00000 0.01387
Re3 -0.00863 0.00000 -0.01225
Re4 -0.00018 0.00000 -0.00289
Re5 -0.00013 0.00000 0.00149
Re6 -0.00019 0.00000 -0.02781

Mo29 moved by 0.00141 0.00000 0.01493
Mo1 -0.00018 0.00000 -0.01233
Mo2 -0.00008 0.00000 -0.00066
Mo3 -0.00007 0.00000 -0.00075
Mo4 0.00012 0.00000 0.00713
Mo5 -0.00040 0.00000 -0.00547
Mo6 0.00025 0.00000 0.00457
Mo7 -0.00010 0.00000 -0.01063
Mo8 0.00128 0.00000 0.01183
Mo9 -0.00048 0.00000 0.00880
Mo10 0.00014 0.00000 0.04845
Mo11 0.00894 0.00000 -0.00222
Mo12 0.00001 0.00000 0.01250
Mo13 -0.00049 0.00000 0.00047
Mo14 -0.00010 0.00000 0.00047
Mo15 0.00119 0.00000 0.02001
Mo16 -0.00008 0.00000 -0.01233
Mo17 0.00018 0.00000 -0.01185
Mo18 -0.00013 0.00000 -0.00066
Mo19 0.00006 0.00000 0.00989
Mo20 -0.00007 0.00000 -0.00075
Mo21 0.00007 0.00000 0.00522
Mo22 -0.00016 0.00000 -0.00547
Mo23 0.00035 0.00000 0.01328
Mo24 -0.00026 0.00000 -0.01063
Mo25 0.00026 0.00000 0.03619
Mo26 -0.00035 0.00000 0.00880
Mo27 0.00010 0.00000 0.00252
Mo28 0.00447 0.00000 0.04845
Mo29 -0.01960 0.00000 -0.20705
Mo30 0.00405 0.00000 0.01250
Ba1 0.00000 0.00000 0.00237
Ba2 0.00000 0.00000 0.00106
Ba3 -0.00001 0.00000 0.00068
Ba4 0.00001 0.00000 0.00065
Ba5 0.00000 0.00000 -0.00040
Ba6 0.00001 0.00000 -0.00271
Re1 0.00014 0.00000 0.01885
Re2 0.00008 0.00000 0.00931
Re3 0.00039 0.00000 -0.01184
Re4 0.00008 0.00000 -0.00431
Re5 0.00005 0.00000 0.00314
Re6 0.00033 0.00000 0.01295

Mo29 moved by -0.00141 0.00000 -0.01493
Mo1 0.00018 0.00000 -0.00797
Mo2 0.00008 0.00000 0.00046
Mo3 0.00007 0.00000 -0.00028
Mo4 -0.00012 0.00000 0.00684
Mo5 0.00039 0.00000 0.00010
Mo6 -0.00023 0.00000 -0.00110
Mo7 0.00008 0.00000 -0.00359
Mo8 -0.00126 0.00000 -0.01592
Mo9 0.00045 0.00000 0.01066
Mo10 -0.00017 0.00000 -0.02365
Mo11 -0.00887 0.00000 0.00929
Mo12 -0.00004 0.00000 -0.02461
Mo13 0.00050 0.00000 0.00648
Mo14 0.00011 0.00000 0.00648
Mo15 -0.00120 0.00000 -0.00114
Mo16 0.00008 0.00000 -0.00797
Mo17 -0.00018 0.00000 -0.01399
Mo18 0.00013 0.00000 0.00046
Mo19 -0.00006 0.00000 0.00114
Mo20 0.00006 0.00000 -0.00028
Mo21 -0.00007 0.00000 0.00249
Mo22 0.00014 0.00000 0.00010
Mo23 -0.00034 0.00000 0.00744
Mo24 0.00026 0.00000 -0.00359
Mo25 -0.00023 0.00000 -0.05359
Mo26 0.00033 0.00000 0.01066
Mo27 -0.00008 0.00000 -0.01250
Mo28 -0.00473 0.00000 -0.02366
Mo29 0.01965 0.00000 0.19545
Mo30 -0.00388 0.00000 -0.02461
Ba1 0.00000 0.00000 0.00231
Ba2 0.00000 0.00000 0.00050
Ba3 0.00000 0.00000 -0.00091
Ba4 -0.00001 0.00000 0.00098
Ba5 0.00000 0.00000 -0.00046
Ba6 0.00000 0.00000 -0.00247
Re1 -0.00013 0.00000 0.01475
Re2 -0.00008 0.00000 0.00813
Re3 -0.00037 0.00000 -0.00065
Re4 -0.00009 0.00000 -0.00086
Re5 -0.00005 0.00000 0.00115
Re6 -0.00035 0.00000 -0.06205

Ba1 moved by 0.00141 0.00000 0.01493
Mo1 0.00000 0.00000 -0.01029
Mo2 -0.00004 0.00000 0.00122
Mo3 0.00001 0.00000 -0.00055
Mo4 0.00001 0.00000 0.00693
Mo5 0.00000 0.00000 -0.00278
Mo6 0.00001 0.00000 0.00188
Mo7 0.00000 0.00000 -0.00698
Mo8 0.00000 0.00000 -0.00206
Mo9 0.00000 0.00000 0.01008
Mo10 0.00000 0.00000 0.01358
Mo11 0.00000 0.00000 0.00366
Mo12 0.00000 0.00000 -0.00727
Mo13 0.00001 0.00000 0.00332
Mo14 0.00000 0.00000 0.00332
Mo15 0.00000 0.00000 0.00953
Mo16 -0.00002 0.00000 -0.01029
Mo17 0.00002 0.00000 -0.01237
Mo18 -0.00028 0.00000 0.00122
Mo19 0.00000 0.00000 0.00558
Mo20 0.00000 0.00000 -0.00055
Mo21 -0.00003 0.00000 0.00388
Mo22 0.00000 0.00000 -0.00278
Mo23 0.00001 0.00000 0.01004
Mo24 0.00001 0.00000 -0.00698
Mo25 0.00000 0.00000 -0.00963
Mo26 0.00000 0.00000 0.01008
Mo27 0.00000 0.00000 -0.00508
Mo28 0.00000 0.00000 0.01358
Mo29 0.00000 0.00000 -0.00619
Mo30 -0.00001 0.00000 -0.00727
Ba1 -0.00074 0.00000 -0.01554
Ba2 -0.00001 0.00000 -0.00117
Ba3 0.00000 0.00000 0.00008
Ba4 0.00051 0.00000 0.01272
Ba5 0.00033 0.00000 0.01280
Ba6 0.00001 0.00000 -0.00285
Re1 0.00000 0.00000 0.01655
Re2 0.00000 0.00000 0.00866
Re3 0.00000 0.00000 -0.00639
Re4 0.00000 0.00000 -0.00234
Re5 0.00020 0.00000 -0.00569
Re6 0.00000 0.00000 -0.02364

Ba1 moved by -0.00141 0.00000 -0.01493
Mo1 0.00000 0.00000 -0.01011
Mo2 0.00005 0.00000 -0.00133
Mo3 -0.00001 0.00000 -0.00036
Mo4 -0.00001 0.00000 0.00709
Mo5 0.00000 0.00000 -0.00259
Mo6 -0.00001 0.00000 0.00168
Mo7 0.00001 0.00000 -0.00703
Mo8 0.00000 0.00000 -0.00207
Mo9 0.00000 0.00000 0.01021
Mo10 0.00000 0.00000 0.01362
Mo11 0.00000 0.00000 0.00367
Mo12 0.00000 0.00000 -0.00725
Mo13 0.00000 0.00000 0.00349
Mo14 0.00001 0.00000 0.00349
Mo15 0.00000 0.00000 0.00939
Mo16 0.00002 0.00000 -0.01011
Mo17 -0.00003 0.00000 -0.01334
Mo18 0.00029 0.00000 -0.00133
Mo19 0.00000 0.00000 0.00544
Mo20 0.00000 0.00000 -0.00036
Mo21 0.00003 0.00000 0.00379
Mo22 0.00000 0.00000 -0.00259
Mo23 -0.00001 0.00000 0.01006
Mo24 -0.00001 0.00000 -0.00703
Mo25 0.00000 0.00000 -0.00981
Mo26 0.00000 0.00000 0.01021
Mo27 0.00000 0.00000 -0.00523
Mo28 0.00000 0.00000 0.01362
Mo29 0.00000 0.00000 -0.00624
Mo30 0.00001 0.00000 -0.00725
Ba1 0.00074 0.00000 0.02016
Ba2 0.00001 0.00000 0.00270
Ba3 0.00000 0.00000 -0.00035
Ba4 -0.00052 0.00000 -0.01113
Ba5 -0.00033 0.00000 -0.01349
Ba6 -0.00001 0.00000 -0.00233
Re1 0.00000 0.00000 0.01694
Re2 0.00000 0.00000 0.00856
Re3 0.00000 0.00000 -0.00650
Re4 0.00000 0.00000 -0.00250
Re5 -0.00021 0.00000 0.00984
Re6 0.00000 0.00000 -0.02365

Ba2 moved by 0.00141 0.00000 0.01493
Mo1 0.00000 0.00000 -0.01018
Mo2 0.00000 0.00000 -0.00019
Mo3 0.00000 0.00000 -0.00045
Mo4 0.00000 0.00000 0.00701
Mo5 0.00000 0.00000 -0.00265
Mo6 0.00000 0.00000 0.00179
Mo7 0.00000 0.00000 -0.00704
Mo8 0.00000 0.00000 -0.00200
Mo9 0.00000 0.00000 0.01015
Mo10 0.00000 0.00000 0.01347
Mo11 0.00001 0.00000 0.00369
Mo12 0.00000 0.00000 -0.00733
Mo13 0.00000 0.00000 0.00333
Mo14 0.00001 0.00000 0.00333
Mo15 0.00000 0.00000 0.00878
Mo16 0.00000 0.00000 -0.01018
Mo17 0.00000 0.00000 -0.01281
Mo18 -0.00001 0.00000 -0.00019
Mo19 0.00000 0.00000 0.00553
Mo20 0.00000 0.00000 -0.00045
Mo21 0.00000 0.00000 0.00380
Mo22 0.00000 0.00000 -0.00265
Mo23 0.00000 0.00000 0.01005
Mo24 0.00000 0.00000 -0.00704
Mo25 0.00000 0.00000 -0.00969
Mo26 0.00000 0.00000 0.01015
Mo27 0.00000 0.00000 -0.00520
Mo28 0.00000 0.00000 0.01347
Mo29 0.00000 0.00000 -0.00593
Mo30 0.00000 0.00000 -0.00733
Ba1 -0.00001 0.00000 0.00044
Ba2 -0.00066 0.00000 -0.02112
Ba3 -0.00001 0.00000 -0.00272
Ba4 0.00000 0.00000 0.00086
Ba5 0.00032 0.00000 0.01191
Ba6 0.00033 0.00000 0.01062
Re1 0.00000 0.00000 0.01666
Re2 0.00000 0.00000 0.00861
Re3 0.00000 0.00000 -0.00649
Re4 0.00000 0.00000 -0.00098
Re5 0.00000 0.00000 0.00248
Re6 0.00001 0.00000 -0.02349

Ba2 moved by -0.00141 0.00000 -0.01493
Mo1 0.00000 0.00000 -0.01023
Mo2 0.00000 0.00000 0.00007
Mo3 0.00000 0.00000 -0.00047
Mo4 0.00000 0.00000 0.00702
Mo5 0.00000 0.00000 -0.00272
Mo6 0.00000 0.00000 0.00178
Mo7 0.00000 0.00000 -0.00697
Mo8 0.00000 0.00000 -0.00213
Mo9 0.00000 0.00000 0.01013
Mo10 0.00000 0.00000 0.01374
Mo11 -0.00001 0.00000 0.00365
Mo12 0.00000 0.00000 -0.00719
Mo13 0.00000 0.00000 0.00349
Mo14 -0.00001 0.00000 0.00349
Mo15 0.00001 0.00000 0.01014
Mo16 0.00000 0.00000 -0.01023
Mo17 0.00000 0.00000 -0.01294
Mo18 0.00001 0.00000 0.00007
Mo19 0.00000 0.00000 0.00549
Mo20 0.00000 0.00000 -0.00047
Mo21 0.00000 0.00000 0.00387
Mo22 0.00000 0.00000 -0.00272
Mo23 0.00000 0.00000 0.01005
Mo24 0.00000 0.00000 -0.00697
Mo25 0.00000 0.00000 -0.00975
Mo26 0.00000 0.00000 0.01013
Mo27 0.00000 0.00000 -0.00511
Mo28 0.00000 0.00000 0.01374
Mo29 0.00000 0.00000 -0.00649
Mo30 0.00000 0.00000 -0.00719
Ba1 0.00001 0.00000 0.00430
Ba2 0.00066 0.00000 0.02270
Ba3 0.00001 0.00000 0.00238
Ba4 0.00000 0.00000 0.00079
Ba5 -0.00033 0.00000 -0.01297
Ba6 -0.00033 0.00000 -0.01563
Re1 0.00000 0.00000 0.01683
Re2 0.00000 0.00000 0.00862
Re3 0.00000 0.00000 -0.00640
Re4 -0.00001 0.00000 -0.00383
Re5 -0.00001 0.00000 0.00172
Re6 -0.00001 0.00000 -0.02380

Ba3 moved by 0.00141 0.00000 0.01493
Mo1 0.00000 0.00000 -0.01005
Mo2 0.00002 0.00000 0.00011
Mo3 -0.00001 0.00000 -0.00034
Mo4 0.00001 0.00000 0.00678
Mo5 0.00002 0.00000 -0.00252
Mo6 -0.00002 0.00000 0.00179
Mo7 0.00000 0.00000 -0.00690
Mo8 -0.00001 0.00000 -0.00304
Mo9 0.00003 0.00000 0.01053
Mo10 0.00014 0.00000 0.01492
Mo11 -0.00012 0.00000 0.00233
Mo12 0.00010 0.00000 -0.00707
Mo13 0.00103 0.00000 0.01874
Mo14 0.00004 0.00000 0.01874
Mo15 -0.00028 0.00000 0.00975
Mo16 -0.00001 0.00000 -0.01005
Mo17 0.00000 0.00000 -0.01297
Mo18 0.00001 0.00000 0.00011
Mo19 0.00000 0.00000 0.00552
Mo20 -0.00001 0.00000 -0.00034
Mo21 0.00000 0.00000 0.00364
Mo22 0.00003 0.00000 -0.00252
Mo23 -0.00003 0.00000 0.00991
Mo24 -0.00001 0.00000 -0.00690
Mo25 -0.00005 0.00000 -0.01007
Mo26 0.00003 0.00000 0.01053
Mo27 0.00001 0.00000 -0.00505
Mo28 0.00001 0.00000 0.01492
Mo29 0.00000 0.00000 -0.00542
Mo30 0.00001 0.00000 -0.00707
Ba1 0.00000 0.00000 0.00257
Ba2 -0.00001 0.00000 -0.00173
Ba3 -0.00299 0.00000 -0.05334
Ba4 -0.00001 0.00000 0.00058
Ba5 0.00000 0.00000 -0.00041
Ba6 0.00051 0.00000 0.00938
Re1 0.00000 0.00000 0.01679
Re2 -0.00001 0.00000 0.00838
Re3 -0.00001 0.00000 -0.00685
Re4 0.00201 0.00000 0.01402
Re5 0.00000 0.00000 0.00190
Re6 -0.00042 0.00000 -0.02929

Ba3 moved by -0.00141 0.00000 -0.01493
Mo1 0.00000 0.00000 -0.01035
Mo2 -0.00002 0.00000 -0.00022
Mo3 0.00001 0.00000 -0.00057
Mo4 -0.00001 0.00000 0.00725
Mo5 -0.00002 0.00000 -0.00283
Mo6 0.00002 0.00000 0.00178
Mo7 0.00000 0.00000 -0.00712
Mo8 0.00002 0.00000 -0.00107
Mo9 -0.00003 0.00000 0.00979
Mo10 -0.00013 0.00000 0.01231
Mo11 0.00011 0.00000 0.00497
Mo12 -0.00010 0.00000 -0.00746
Mo13 -0.00097 0.00000 -0.01161
Mo14 -0.00010 0.00000 -0.01161
Mo15 0.00028 0.00000 0.00908
Mo16 0.00001 0.00000 -0.01035
Mo17 0.00000 0.00000 -0.01279
Mo18 -0.00001 0.00000 -0.00022
Mo19 0.00001 0.00000 0.00549
Mo20 0.00001 0.00000 -0.00057
Mo21 0.00000 0.00000 0.00403
Mo22 -0.00003 0.00000 -0.00283
Mo23 0.00003 0.00000 0.01017
Mo24 0.00001 0.00000 -0.00712
Mo25 0.00005 0.00000 -0.00943
Mo26 -0.00003 0.00000 0.00979
Mo27 -0.00001 0.00000 -0.00530
Mo28 0.00000 0.00000 0.01231
Mo29 0.00001 0.00000 -0.00701
Mo30 -0.00001 0.00000 -0.00746
Ba1 0.00000 0.00000 0.00213
Ba2 0.00001 0.00000 0.00337
Ba3 0.00288 0.00000 0.05217
Ba4 0.00001 0.00000 0.00107
Ba5 -0.00001 0.00000 -0.00046
Ba6 -0.00052 0.00000 -0.01459
Re1 0.00000 0.00000 0.01668
Re2 0.00001 0.00000 0.00885
Re3 0.00001 0.00000 -0.00603
Re4 -0.00188 0.00000 -0.01827
Re5 0.00000 0.00000 0.00230
Re6 0.00040 0.00000 -0.01828

Ba4 moved by 0.00141 0.00000 0.01493
Mo1 -0.00002 0.00000 -0.00862
Mo2 0.00096 0.00000 0.01495
Mo3 0.00003 0.00000 -0.00049
Mo4 0.00000 0.00000 0.00756
Mo5 0.00002 0.00000 -0.00258
Mo6 0.00000 0.00000 0.00232
Mo7 0.00002 0.00000 -0.00703
Mo8 0.00001 0.00000 -0.00209
Mo9 0.00000 0.00000 0.01029
Mo10 -0.00001 0.00000 0.01374
Mo11 0.00000 0.00000 0.00361
Mo12 -0.00001 0.00000 -0.00728
Mo13 0.00002 0.00000 0.00364
Mo14 0.00001 0.00000 0.00364
Mo15 0.00000 0.00000 0.00925
Mo16 0.00012 0.00000 -0.00862
Mo17 -0.00026 0.00000 -0.01266
Mo18 0.00008 0.00000 0.01495
Mo19 -0.00001 0.00000 0.00461
Mo20 0.00008 0.00000 -0.00049
Mo21 -0.00010 0.00000 0.00261
Mo22 0.00001 0.00000 -0.00258
Mo23 0.00001 0.00000 0.01004
Mo24 0.00004 0.00000 -0.00703
Mo25 -0.00001 0.00000 -0.00985
Mo26 0.00000 0.00000 0.01029
Mo27 -0.00001 0.00000 -0.00531
Mo28 0.00000 0.00000 0.01374
Mo29 0.00001 0.00000 -0.00638
Mo30 0.00000 0.00000 -0.00728
Ba1 0.00052 0.00000 0.01428
Ba2 0.00000 0.00000 0.00082
Ba3 -0.00001 0.00000 -0.00037
Ba4 -0.00285 0.00000 -0.05152
Ba5 -0.00001 0.00000 -0.00298
Ba6 0.00000 0.00000 -0.00238
Re1 -0.00040 0.00000 0.01118
Re2 -0.00004 0.00000 0.00875
Re3 -0.00002 0.00000 -0.00646
Re4 0.00000 0.00000 -0.00262
Re5 0.00187 0.00000 0.01809
Re6 0.00000 0.00000 -0.02370

Ba4 moved by -0.00141 0.00000 -0.01493
Mo1 0.00002 0.00000 -0.01184
Mo2 -0.00102 0.00000 -0.01539
Mo3 -0.00003 0.00000 -0.00043
Mo4 0.00000 0.00000 0.00649
Mo5 -0.00002 0.00000 -0.00279
Mo6 0.00000 0.00000 0.00126
Mo7 -0.00002 0.00000 -0.00701
Mo8 -0.00001 0.00000 -0.00203
Mo9 0.00001 0.00000 0.01000
Mo10 0.00001 0.00000 0.01346
Mo11 0.00000 0.00000 0.00373
Mo12 0.00001 0.00000 -0.00724
Mo13 -0.00002 0.00000 0.00316
Mo14 -0.00001 0.00000 0.00316
Mo15 0.00000 0.00000 0.00969
Mo16 -0.00012 0.00000 -0.01184
Mo17 0.00025 0.00000 -0.01298
Mo18 -0.00002 0.00000 -0.01539
Mo19 0.00001 0.00000 0.00640
Mo20 -0.00008 0.00000 -0.00043
Mo21 0.00011 0.00000 0.00512
Mo22 -0.00001 0.00000 -0.00279
Mo23 -0.00001 0.00000 0.01005
Mo24 -0.00004 0.00000 -0.00701
Mo25 0.00002 0.00000 -0.00960
Mo26 0.00000 0.00000 0.01000
Mo27 0.00002 0.00000 -0.00501
Mo28 0.00000 0.00000 0.01346
Mo29 -0.00001 0.00000 -0.00606
Mo30 0.00000 0.00000 -0.00724
Ba1 -0.00051 0.00000 -0.00956
Ba2 0.00000 0.00000 0.00076
Ba3 0.00001 0.00000 0.00011
Ba4 0.00297 0.00000 0.05408
Ba5 0.00001 0.00000 0.00205
Ba6 0.00000 0.00000 -0.00280
Re1 0.00042 0.00000 0.02259
Re2 0.00004 0.00000 0.00852
Re3 0.00002 0.00000 -0.00642
Re4 0.00000 0.00000 -0.00221
Re5 -0.00200 0.00000 -0.01446
Re6 0.00000 0.00000 -0.02357

Ba5 moved by 0.00141 0.00000 0.01493
Mo1 0.00000 0.00000 -0.01032
Mo2 0.00000 0.00000 -0.00014
Mo3 0.00000 0.00000 -0.00051
Mo4 0.00000 0.00000 0.00727
Mo5 0.00000 0.00000 -0.00269
Mo6 0.00000 0.00000 0.00176
Mo7 0.00000 0.00000 -0.00699
Mo8 0.00000 0.00000 -0.00203
Mo9 0.00000 0.00000 0.01012
Mo10 0.00000 0.00000 0.01362
Mo11 0.00000 0.00000 0.00364
Mo12 0.00000 0.00000 -0.00727
Mo13 0.00000 0.00000 0.00331
Mo14 -0.00001 0.00000 0.00331
Mo15 0.00000 0.00000 0.00949
Mo16 0.00000 0.00000 -0.01032
Mo17 -0.00001 0.00000 -0.01359
Mo18 0.00001 0.00000 -0.00014
Mo19 0.00000 0.00000 0.00553
Mo20 0.00000 0.00000 -0.00051
Mo21 0.00001 0.00000 0.00384
Mo22 0.00000 0.00000 -0.00269
Mo23 0.00000 0.00000 0.01004
Mo24 0.00000 0.00000 -0.00699
Mo25 0.00000 0.00000 -0.00973
Mo26 0.00000 0.00000 0.01012
Mo27 0.00000 0.00000 -0.00513
Mo28 0.00000 0.00000 0.01362
Mo29 0.00000 0.00000 -0.00618
Mo30 0.00000 0.00000 -0.00727
Ba1 0.00033 0.00000 0.01540
Ba2 0.00033 0.00000 0.01333
Ba3 0.00001 0.00000 -0.00011
Ba4 -0.00001 0.00000 -0.00166
Ba5 -0.00066 0.00000 -0.02236
Ba6 0.00000 0.00000 -0.00456
Re1 0.00001 0.00000 0.01690
Re2 0.00000 0.00000 0.00865
Re3 0.00000 0.00000 -0.00644
Re4 0.00000 0.00000 -0.00204
Re5 0.00000 0.00000 0.00350
Re6 0.00000 0.00000 -0.02374

Ba5 moved by -0.00141 0.00000 -0.01493
Mo1 0.00000 0.00000 -0.01009
Mo2 0.00000 0.00000 0.00001
Mo3 0.00000 0.00000 -0.00040
Mo4 0.00000 0.00000 0.00676
Mo5 0.00000 0.00000 -0.00267
Mo6 0.00000 0.00000 0.00181
Mo7 0.00000 0.00000 -0.00702
Mo8 0.00000 0.00000 -0.00210
Mo9 0.00000 0.00000 0.01017
Mo10 0.00000 0.00000 0.01358
Mo11 0.00000 0.00000 0.00370
Mo12 0.00000 0.00000 -0.00724
Mo13 0.00000 0.00000 0.00350
Mo14 0.00001 0.00000 0.00350
Mo15 0.00000 0.00000 0.00944
Mo16 0.00000 0.00000 -0.01009
Mo17 0.00001 0.00000 -0.01214
Mo18 -0.00001 0.00000 0.00001
Mo19 0.00000 0.00000 0.00549
Mo20 0.00000 0.00000 -0.00040
Mo21 -0.00001 0.00000 0.00383
Mo22 0.00000 0.00000 -0.00267
Mo23 0.00000 0.00000 0.01006
Mo24 0.00000 0.00000 -0.00702
Mo25 0.00000 0.00000 -0.00972
Mo26 0.00000 0.00000 0.01017
Mo27 0.00000 0.00000 -0.00518
Mo28 0.00000 0.00000 0.01358
Mo29 0.00000 0.00000 -0.00624
Mo30 0.00000 0.00000 -0.00724
Ba1 -0.00033 0.00000 -0.01088
Ba2 -0.00032 0.00000 -0.01156
Ba3 -0.00001 0.00000 -0.00016
Ba4 0.00001 0.00000 0.00338
Ba5 0.00066 0.00000 0.02148
Ba6 0.00000 0.00000 -0.00067
Re1 -0.00001 0.00000 0.01660
Re2 0.00000 0.00000 0.00857
Re3 0.00000 0.00000 -0.00646
Re4 -0.00001 0.00000 -0.00280
Re5 -0.00001 0.00000 0.00068
Re6 0.00000 0.00000 -0.02355

Ba6 moved by 0.00141 0.00000 0.01493
Mo1 0.00000 0.00000 -0.01020
Mo2 0.00000 0.00000 -0.00013
Mo3 0.00000 0.00000 -0.00047
Mo4 0.00000 0.00000 0.00703
Mo5 0.00000 0.00000 -0.00278
Mo6 0.00000 0.00000 0.00188
Mo7 0.00000 0.00000 -0.00705
Mo8 0.00000 0.00000 -0.00205
Mo9 0.00001 0.00000 0.01022
Mo10 -0.00001 0.00000 0.01350
Mo11 -0.00003 0.00000 0.00371
Mo12 -0.00001 0.00000 -0.00733
Mo13 -0.00005 0.00000 0.00467
Mo14 -0.00029 0.00000 0.00467
Mo15 0.00003 0.00000 0.00994
Mo16 0.00000 0.00000 -0.01020
Mo17 0.00001 0.00000 -0.01285
Mo18 -0.00001 0.00000 -0.00013
Mo19 0.00000 0.00000 0.00548
Mo20 0.00000 0.00000 -0.00047
Mo21 0.00000 0.00000 0.00383
Mo22 0.00000 0.00000 -0.00278
Mo23 0.00000 0.00000 0.01012
Mo24 0.00000 0.00000 -0.00705
Mo25 0.00000 0.00000 -0.00970
Mo26 0.00000 0.00000 0.01022
Mo27 0.00000 0.00000 -0.00512
Mo28 0.00000 0.00000 0.01350
Mo29 0.00001 0.00000 -0.00633
Mo30 0.00001 0.00000 -0.00733
Ba1 0.00001 0.00000 0.00209
Ba2 0.00033 0.00000 0.01383
Ba3 0.00052 0.00000 0.01188
Ba4 0.00000 0.00000 0.00103
Ba5 0.00000 0.00000 -0.00235
Ba6 -0.00075 0.00000 -0.02043
Re1 0.00000 0.00000 0.01673
Re2 0.00000 0.00000 0.00869
Re3 0.00001 0.00000 -0.00649
Re4 0.00021 0.00000 -0.01013
Re5 0.00000 0.00000 0.00219
Re6 0.00000 0.00000 -0.02385

Ba6 moved by -0.00141 0.00000 -0.01493
Mo1 0.00000 0.00000 -0.01021
Mo2 0.00000 0.00000 0.00000
Mo3 0.00000 0.00000 -0.00045
Mo4 0.00000 0.00000 0.00700
Mo5 0.00000 0.00000 -0.00259
Mo6 0.00000 0.00000 0.00168
Mo7 0.00000 0.00000 -0.00696
Mo8 0.00000 0.00000 -0.00208
Mo9 -0.00001 0.00000 0.01006
Mo10 0.00001 0.00000 0.01369
Mo11 0.00003 0.00000 0.00362
Mo12 0.00001 0.00000 -0.00719
Mo13 0.00005 0.00000 0.00214
Mo14 0.00028 0.00000 0.00214
Mo15 -0.00002 0.00000 0.00895
Mo16 0.00000 0.00000 -0.01021
Mo17 -0.00001 0.00000 -0.01289
Mo18 0.00001 0.00000 0.00000
Mo19 0.00000 0.00000 0.00554
Mo20 0.00000 0.00000 -0.00045
Mo21 0.00000 0.00000 0.00384
Mo22 0.00000 0.00000 -0.00259
Mo23 0.00000 0.00000 0.00998
Mo24 0.00001 0.00000 -0.00696
Mo25 0.00000 0.00000 -0.00975
Mo26 0.00000 0.00000 0.01006
Mo27 0.00000 0.00000 -0.00519
Mo28 0.00000 0.00000 0.01369
Mo29 -0.00001 0.00000 -0.00609
Mo30 -0.00001 0.00000 -0.00719
Ba1 -0.00001 0.00000 0.00260
Ba2 -0.00034 0.00000 -0.01243
Ba3 -0.00051 0.00000 -0.01209
Ba4 0.00000 0.00000 0.00062
Ba5 0.00000 0.00000 0.00153
Ba6 0.00075 0.00000 0.01532
Re1 0.00000 0.00000 0.01676
Re2 0.00000 0.00000 0.00853
Re3 -0.00001 0.00000 -0.00640
Re4 -0.00021 0.00000 0.00535
Re5 0.00000 0.00000 0.00202
Re6 0.00000 0.00000 -0.02344

Re1 moved by 0.00141 0.00000 0.01493
Mo1 0.00284 0.00000 -0.01310
Mo2 0.00613 0.00000 0.05625
Mo3 -0.00032 0.00000 0.00809
Mo4 0.00033 0.00000 0.04754
Mo5 -0.00028 0.00000 -0.00913
Mo6 0.00022 0.00000 0.00607
Mo7 -0.00024 0.00000 -0.00902
Mo8 0.00010 0.00000 -0.00024
Mo9 -0.00017 0.00000 0.01009
Mo10 -0.00011 0.00000 0.01263
Mo11 0.00006 0.00000 0.00473
Mo12 -0.00002 0.00000 -0.00852
Mo13 -0.00001 0.00000 0.00330
Mo14 -0.00012 0.00000 0.00330
Mo15 0.00017 0.00000 0.01000
Mo16 -0.00035 0.00000 -0.01309
Mo17 0.00713 0.00000 -0.00514
Mo18 0.00099 0.00000 0.05624
Mo19 0.00043 0.00000 0.00208
Mo20 -0.00044 0.00000 0.00809
Mo21 0.00109 0.00000 0.01286
Mo22 -0.00010 0.00000 -0.00913
Mo23 0.00015 0.00000 0.01393
Mo24 -0.00032 0.00000 -0.00902
Mo25 0.00012 0.00000 -0.01028
Mo26 -0.00013 0.00000 0.01009
Mo27 0.00018 0.00000 -0.00363
Mo28 -0.00010 0.00000 0.01263
Mo29 0.00013 0.00000 -0.00412
Mo30 -0.00014 0.00000 -0.00852
Ba1 0.00000 0.00000 0.00216
Ba2 0.00000 0.00000 0.00071
Ba3 0.00000 0.00000 -0.00009
Ba4 -0.00041 0.00000 -0.00509
Ba5 0.00001 0.00000 -0.00028
Ba6 0.00000 0.00000 -0.00260
Re1 -0.01754 0.00000 -0.17043
Re2 0.00026 0.00000 0.01185
Re3 0.00018 0.00000 -0.00285
Re4 0.00002 0.00000 -0.00288
Re5 0.00021 0.00000 0.01800
Re6 0.00004 0.00000 -0.02348

Re1 moved by -0.00141 0.00000 -0.01493
Mo1 -0.00319 0.00000 -0.00935
Mo2 -0.00575 0.00000 -0.05261
Mo3 0.00034 0.00000 -0.00801
Mo4 -0.00040 0.00000 -0.03621
Mo5 0.00030 0.00000 0.00386
Mo6 -0.00024 0.00000 -0.00270
Mo7 0.00025 0.00000 -0.00462
Mo8 -0.00010 0.00000 -0.00384
Mo9 0.00018 0.00000 0.01012
Mo10 0.00011 0.00000 0.01441
Mo11 -0.00006 0.00000 0.00251
Mo12 0.00001 0.00000 -0.00573
Mo13 0.00001 0.00000 0.00344
Mo14 0.00012 0.00000 0.00344
Mo15 -0.00017 0.00000 0.00895
Mo16 0.00029 0.00000 -0.00934
Mo17 -0.00714 0.00000 -0.02109
Mo18 -0.00104 0.00000 -0.05262
Mo19 -0.00047 0.00000 0.00829
Mo20 0.00044 0.00000 -0.00801
Mo21 -0.00107 0.00000 -0.00490
Mo22 0.00010 0.00000 0.00386
Mo23 -0.00017 0.00000 0.00602
Mo24 0.00037 0.00000 -0.00462
Mo25 -0.00012 0.00000 -0.00935
Mo26 0.00014 0.00000 0.01012
Mo27 -0.00018 0.00000 -0.00664
Mo28 0.00011 0.00000 0.01441
Mo29 -0.00013 0.00000 -0.00822
Mo30 0.00014 0.00000 -0.00573
Ba1 0.00000 0.00000 0.00255
Ba2 0.00000 0.00000 0.00087
Ba3 0.00000 0.00000 -0.00020
Ba4 0.00041 0.00000 0.00633
Ba5 -0.00001 0.00000 -0.00058
Ba6 0.00000 0.00000 -0.00258
Re1 0.01764 0.00000 0.20262
Re2 -0.00028 0.00000 0.00419
Re3 -0.00019 0.00000 -0.01018
Re4 -0.00002 0.00000 -0.00185
Re5 -0.00018 0.00000 -0.01337
Re6 -0.00004 0.00000 -0.02364

Re2 moved by 0.00141 0.00000 0.01493
Mo1 -0.00017 0.00000 -0.00879
Mo2 -0.00041 0.00000 -0.00244
Mo3 0.00426 0.00000 0.01290
Mo4 0.00074 0.00000 0.05490
Mo5 -0.00009 0.00000 0.00018
Mo6 0.00055 0.00000 0.04694
Mo7 0.00342 0.00000 0.00800
Mo8 0.00047 0.00000 0.00624
Mo9 -0.00029 0.00000 0.00709
Mo10 -0.00003 0.00000 0.01402
Mo11 0.00010 0.00000 0.00696
Mo12 -0.00037 0.00000 -0.01290
Mo13 -0.00006 0.00000 0.00309
Mo14 -0.00012 0.00000 0.00309
Mo15 0.00013 0.00000 0.01057
Mo16 -0.00078 0.00000 -0.00879
Mo17 0.00061 0.00000 -0.01440
Mo18 -0.00041 0.00000 -0.00244
Mo19 0.00854 0.00000 0.01634
Mo20 -0.00101 0.00000 0.01289
Mo21 0.00151 0.00000 0.01659
Mo22 -0.00003 0.00000 0.00018
Mo23 0.00099 0.00000 0.01110
Mo24 -0.00065 0.00000 0.00800
Mo25 0.00026 0.00000 -0.00535
Mo26 -0.00042 0.00000 0.00709
Mo27 0.00030 0.00000 -0.01039
Mo28 -0.00019 0.00000 0.01402
Mo29 0.00008 0.00000 -0.00574
Mo30 -0.00010 0.00000 -0.01290
Ba1 0.00000 0.00000 0.00240
Ba2 0.00000 0.00000 0.00078
Ba3 -0.00001 0.00000 -0.00038
Ba4 -0.00004 0.00000 0.00098
Ba5 0.00000 0.00000 -0.00039
Ba6 0.00000 0.00000 -0.00251
Re1 0.00026 0.00000 0.02065
Re2 -0.01749 0.00000 -0.17565
Re3 -0.00006 0.00000 0.00109
Re4 0.00009 0.00000 -0.00225
Re5 0.00029 0.00000 0.00415
Re6 0.00013 0.00000 -0.02491

Re2 moved by -0.00141 0.00000 -0.01493
Mo1 0.00018 0.00000 -0.01191
Mo2 0.00042 0.00000 0.00240
Mo3 -0.00397 0.00000 -0.01078
Mo4 -0.00070 0.00000 -0.04052
Mo5 0.00014 0.00000 -0.00495
Mo6 -0.00065 0.00000 -0.04543
Mo7 -0.00365 0.00000 -0.02498
Mo8 -0.00049 0.00000 -0.01061
Mo9 0.00031 0.00000 0.01327
Mo10 0.00004 0.00000 0.01332
Mo11 -0.00011 0.00000 0.00018
Mo12 0.00038 0.00000 -0.00142
Mo13 0.00006 0.00000 0.00382
Mo14 0.00012 0.00000 0.00382
Mo15 -0.00014 0.00000 0.00838
Mo16 0.00079 0.00000 -0.01191
Mo17 -0.00062 0.00000 -0.01071
Mo18 0.00043 0.00000 0.00240
Mo19 -0.00858 0.00000 -0.00420
Mo20 0.00101 0.00000 -0.01078
Mo21 -0.00149 0.00000 -0.00850
Mo22 0.00006 0.00000 -0.00496
Mo23 -0.00104 0.00000 0.00966
Mo24 0.00072 0.00000 -0.02497
Mo25 -0.00029 0.00000 -0.01410
Mo26 0.00045 0.00000 0.01327
Mo27 -0.00032 0.00000 -0.00003
Mo28 0.00019 0.00000 0.01332
Mo29 -0.00008 0.00000 -0.00691
Mo30 0.00011 0.00000 -0.00142
Ba1 0.00000 0.00000 0.00229
Ba2 0.00000 0.00000 0.00079
Ba3 0.00001 0.00000 0.00009
Ba4 0.00004 0.00000 0.00075
Ba5 0.00000 0.00000 -0.00048
Ba6 0.00000 0.00000 -0.00267
Re1 -0.00028 0.00000 0.01303
Re2 0.01746 0.00000 0.19208
Re3 0.00004 0.00000 -0.01491
Re4 -0.00010 0.00000 -0.00270
Re5 -0.00030 0.00000 -0.00050
Re6 -0.00013 0.00000 -0.02252

Re3 moved by 0.00141 0.00000 0.01493
Mo1 -0.00033 0.00000 -0.01447
Mo2 -0.00013 0.00000 -0.00208
Mo3 -0.00030 0.00000 -0.00218
Mo4 0.00047 0.00000 0.01306
Mo5 0.00367 0.00000 0.01722
Mo6 0.00090 0.00000 0.05562
Mo7 -0.00032 0.00000 -0.00677
Mo8 0.00044 0.00000 0.04671
Mo9 0.00358 0.00000 0.02534
Mo10 -0.00015 0.00000 0.01072
Mo11 0.00002 0.00000 0.01409
Mo12 -0.00023 0.00000 -0.00593
Mo13 -0.00015 0.00000 0.00103
Mo14 -0.00031 0.00000 0.00103
Mo15 0.00041 0.00000 0.01160
Mo16 -0.00010 0.00000 -0.01447
Mo17 0.00018 0.00000 -0.01106
Mo18 -0.00024 0.00000 -0.00208
Mo19 0.00025 0.00000 -0.00145
Mo20 -0.00030 0.00000 -0.00218
Mo21 0.00019 0.00000 0.00590
Mo22 -0.00076 0.00000 0.01722
Mo23 0.00118 0.00000 0.01639
Mo24 -0.00009 0.00000 -0.00677
Mo25 0.00114 0.00000 -0.00638
Mo26 -0.00063 0.00000 0.02535
Mo27 0.00863 0.00000 0.00081
Mo28 -0.00043 0.00000 0.01072
Mo29 0.00037 0.00000 -0.01173
Mo30 -0.00024 0.00000 -0.00594
Ba1 0.00000 0.00000 0.00240
Ba2 0.00000 0.00000 0.00074
Ba3 -0.00001 0.00000 -0.00054
Ba4 -0.00002 0.00000 0.00083
Ba5 0.00000 0.00000 -0.00042
Ba6 0.00001 0.00000 -0.00263
Re1 0.00018 0.00000 0.02060
Re2 -0.00006 0.00000 0.01690
Re3 -0.01736 0.00000 -0.20117
Re4 0.00014 0.00000 0.00019
Re5 0.00018 0.00000 0.00325
Re6 0.00022 0.00000 -0.01949

Re3 moved by -0.00141 0.00000 -0.01493
Mo1 0.00034 0.00000 -0.00612
Mo2 0.00013 0.00000 0.00176
Mo3 0.00032 0.00000 0.00120
Mo4 -0.00049 0.00000 0.00151
Mo5 -0.00335 0.00000 -0.01985
Mo6 -0.00087 0.00000 -0.05076
Mo7 0.00031 0.00000 -0.00759
Mo8 -0.00052 0.00000 -0.05259
Mo9 -0.00380 0.00000 -0.00771
Mo10 0.00018 0.00000 0.01642
Mo11 -0.00004 0.00000 -0.00727
Mo12 0.00026 0.00000 -0.00833
Mo13 0.00016 0.00000 0.00566
Mo14 0.00032 0.00000 0.00566
Mo15 -0.00043 0.00000 0.00731
Mo16 0.00011 0.00000 -0.00612
Mo17 -0.00018 0.00000 -0.01471
Mo18 0.00024 0.00000 0.00176
Mo19 -0.00025 0.00000 0.01246
Mo20 0.00032 0.00000 0.00120
Mo21 -0.00021 0.00000 0.00147
Mo22 0.00075 0.00000 -0.01986
Mo23 -0.00116 0.00000 0.00392
Mo24 0.00012 0.00000 -0.00759
Mo25 -0.00117 0.00000 -0.01247
Mo26 0.00068 0.00000 -0.00770
Mo27 -0.00869 0.00000 -0.01034
Mo28 0.00043 0.00000 0.01642
Mo29 -0.00040 0.00000 -0.00051
Mo30 0.00026 0.00000 -0.00833
Ba1 0.00000 0.00000 0.00229
Ba2 0.00000 0.00000 0.00082
Ba3 0.00001 0.00000 0.00028
Ba4 0.00002 0.00000 0.00087
Ba5 0.00000 0.00000 -0.00044
Ba6 -0.00001 0.00000 -0.00255
Re1 -0.00019 0.00000 0.01328
Re2 0.00003 0.00000 0.00092
Re3 0.01732 0.00000 0.18726
Re4 -0.00015 0.00000 -0.00488
Re5 -0.00019 0.00000 0.00106
Re6 -0.00023 0.00000 -0.02781

Re4 moved by 0.00141 0.00000 0.01493
Mo1 -0.00004 0.00000 -0.01036
Mo2 -0.00002 0.00000 0.00003
Mo3 -0.00008 0.00000 -0.00155
Mo4 0.00005 0.00000 0.00762
Mo5 -0.00012 0.00000 -0.00433
Mo6 0.00013 0.00000 0.00215
Mo7 -0.00011 0.00000 -0.00874
Mo8 0.00037 0.00000 0.00297
Mo9 -0.00022 0.00000 0.00893
Mo10 -0.00064 0.00000 0.01391
Mo11 0.00047 0.00000 0.00580
Mo12 -0.00047 0.00000 -0.00995
Mo13 0.00357 0.00000 0.06948
Mo14 0.00258 0.00000 0.06949
Mo15 0.00154 0.00000 0.04840
Mo16 -0.00004 0.00000 -0.01036
Mo17 0.00011 0.00000 -0.01197
Mo18 -0.00008 0.00000 0.00003
Mo19 0.00007 0.00000 0.00732
Mo20 -0.00005 0.00000 -0.00155
Mo21 0.00005 0.00000 0.00513
Mo22 -0.00030 0.00000 -0.00433
Mo23 0.00019 0.00000 0.01139
Mo24 -0.00013 0.00000 -0.00874
Mo25 0.00022 0.00000 -0.00609
Mo26 -0.00015 0.00000 0.00893
Mo27 0.00018 0.00000 -0.00468
Mo28 -0.00033 0.00000 0.01391
Mo29 0.00010 0.00000 -0.00787
Mo30 -0.00014 0.00000 -0.00995
Ba1 0.00000 0.00000 0.00244
Ba2 0.00000 0.00000 0.00219
Ba3 0.00189 0.00000 0.01624
Ba4 0.00000 0.00000 0.00061
Ba5 0.00001 0.00000 -0.00006
Ba6 0.00022 0.00000 -0.01033
Re1 0.00002 0.00000 0.01622
Re2 0.00010 0.00000 0.00884
Re3 0.00015 0.00000 -0.00387
Re4 -0.00944 0.00000 -0.20073
Re5 0.00002 0.00000 0.00191
Re6 0.00032 0.00000 -0.00848

Re4 moved by -0.00141 0.00000 -0.01493
Mo1 0.00004 0.00000 -0.00998
Mo2 0.00002 0.00000 -0.00017
Mo3 0.00007 0.00000 0.00066
Mo4 -0.00004 0.00000 0.00635
Mo5 0.00012 0.00000 -0.00102
Mo6 -0.00013 0.00000 0.00158
Mo7 0.00011 0.00000 -0.00526
Mo8 -0.00038 0.00000 -0.00720
Mo9 0.00022 0.00000 0.01153
Mo10 0.00065 0.00000 0.01329
Mo11 -0.00047 0.00000 0.00121
Mo12 0.00047 0.00000 -0.00468
Mo13 -0.00379 0.00000 -0.06081
Mo14 -0.00203 0.00000 -0.06080
Mo15 -0.00159 0.00000 -0.02793
Mo16 0.00004 0.00000 -0.00998
Mo17 -0.00011 0.00000 -0.01381
Mo18 0.00008 0.00000 -0.00017
Mo19 -0.00007 0.00000 0.00358
Mo20 0.00005 0.00000 0.00066
Mo21 -0.00005 0.00000 0.00247
Mo22 0.00030 0.00000 -0.00102
Mo23 -0.00019 0.00000 0.00862
Mo24 0.00012 0.00000 -0.00526
Mo25 -0.00022 0.00000 -0.01353
Mo26 0.00014 0.00000 0.01153
Mo27 -0.00017 0.00000 -0.00570
Mo28 0.00028 0.00000 0.01329
Mo29 -0.00007 0.00000 -0.00442
Mo30 0.00015 0.00000 -0.00468
Ba1 0.00000 0.00000 0.00228
Ba2 -0.00001 0.00000 -0.00066
Ba3 -0.00199 0.00000 -0.01603
Ba4 0.00000 0.00000 0.00102
Ba5 -0.00001 0.00000 -0.00081
Ba6 -0.00021 0.00000 0.00515
Re1 -0.00002 0.00000 0.01726
Re2 -0.00009 0.00000 0.00839
Re3 -0.00014 0.00000 -0.00894
Re4 0.00916 0.00000 0.19135
Re5 -0.00002 0.00000 0.00232
Re6 -0.00023 0.00000 -0.03968

Re5 moved by 0.00141 0.00000 0.01493
Mo1 -0.00020 0.00000 -0.00920
Mo2 0.00372 0.00000 0.06403
Mo3 -0.00018 0.00000 -0.00148
Mo4 -0.00002 0.00000 0.00382
Mo5 -0.00027 0.00000 -0.00453
Mo6 0.00019 0.00000 0.00100
Mo7 -0.00020 0.00000 -0.00826
Mo8 0.00005 0.00000 -0.00020
Mo9 -0.00010 0.00000 0.00887
Mo10 -0.00005 0.00000 0.01351
Mo11 0.00006 0.00000 0.00470
Mo12 -0.00004 0.00000 -0.00829
Mo13 -0.00002 0.00000 0.00357
Mo14 -0.00008 0.00000 0.00357
Mo15 0.00011 0.00000 0.01031
Mo16 -0.00073 0.00000 -0.00920
Mo17 0.00165 0.00000 0.02373
Mo18 0.00211 0.00000 0.06401
Mo19 0.00037 0.00000 0.01053
Mo20 -0.00044 0.00000 -0.00148
Mo21 0.00048 0.00000 0.00523
Mo22 -0.00014 0.00000 -0.00453
Mo23 0.00011 0.00000 0.01248
Mo24 -0.00017 0.00000 -0.00826
Mo25 0.00007 0.00000 -0.00959
Mo26 -0.00010 0.00000 0.00887
Mo27 0.00013 0.00000 -0.00460
Mo28 -0.00004 0.00000 0.01351
Mo29 0.00005 0.00000 -0.00518
Mo30 -0.00007 0.00000 -0.00829
Ba1 0.00020 0.00000 -0.00542
Ba2 0.00000 0.00000 0.00116
Ba3 0.00000 0.00000 -0.00032
Ba4 0.00198 0.00000 0.01686
Ba5 0.00001 0.00000 0.00100
Ba6 0.00000 0.00000 -0.00251
Re1 0.00015 0.00000 0.03286
Re2 0.00030 0.00000 0.01116
Re3 0.00019 0.00000 -0.00524
Re4 0.00002 0.00000 -0.00263
Re5 -0.00914 0.00000 -0.19093
Re6 0.00002 0.00000 -0.02460

Re5 moved by -0.00141 0.00000 -0.01493
Mo1 0.00025 0.00000 -0.01131
Mo2 -0.00350 0.00000 -0.06606
Mo3 0.00017 0.00000 0.00057
Mo4 -0.00001 0.00000 0.01010
Mo5 0.00027 0.00000 -0.00089
Mo6 -0.00020 0.00000 0.00266
Mo7 0.00021 0.00000 -0.00601
Mo8 -0.00006 0.00000 -0.00379
Mo9 0.00011 0.00000 0.01136
Mo10 0.00005 0.00000 0.01363
Mo11 -0.00006 0.00000 0.00271
Mo12 0.00004 0.00000 -0.00629
Mo13 0.00002 0.00000 0.00325
Mo14 0.00008 0.00000 0.00325
Mo15 -0.00011 0.00000 0.00866
Mo16 0.00072 0.00000 -0.01131
Mo17 -0.00160 0.00000 -0.05103
Mo18 -0.00267 0.00000 -0.06607
Mo19 -0.00037 0.00000 0.00063
Mo20 0.00044 0.00000 0.00056
Mo21 -0.00049 0.00000 0.00289
Mo22 0.00014 0.00000 -0.00089
Mo23 -0.00012 0.00000 0.00761
Mo24 0.00017 0.00000 -0.00601
Mo25 -0.00007 0.00000 -0.00983
Mo26 0.00010 0.00000 0.01136
Mo27 -0.00012 0.00000 -0.00580
Mo28 0.00004 0.00000 0.01363
Mo29 -0.00005 0.00000 -0.00718
Mo30 0.00008 0.00000 -0.00629
Ba1 -0.00021 0.00000 0.01012
Ba2 0.00000 0.00000 0.00041
Ba3 0.00000 0.00000 0.00008
Ba4 -0.00189 0.00000 -0.01567
Ba5 0.00000 0.00000 -0.00182
Ba6 0.00000 0.00000 -0.00269
Re1 -0.00023 0.00000 0.00150
Re2 -0.00030 0.00000 0.00649
Re3 -0.00018 0.00000 -0.00744
Re4 -0.00002 0.00000 -0.00223
Re5 0.00941 0.00000 0.19985
Re6 -0.00003 0.00000 -0.02269

Re6 moved by 0.00141 0.00000 0.01493
Mo1 -0.00010 0.00000 -0.01075
Mo2 -0.00003 0.00000 -0.00003
Mo3 -0.00019 0.00000 -0.00147
Mo4 0.00016 0.00000 0.00822
Mo5 -0.00010 0.00000 -0.00917
Mo6 0.00015 0.00000 0.00441
Mo7 -0.00015 0.00000 -0.00764
Mo8 0.00032 0.00000 -0.00522
Mo9 -0.00044 0.00000 0.00645
Mo10 -0.00027 0.00000 0.01727
Mo11 0.00112 0.00000 0.01252
Mo12 -0.00036 0.00000 -0.00313
Mo13 0.00562 0.00000 0.05679
Mo14 0.00100 0.00000 0.05680
Mo15 0.00710 0.00000 0.01672
Mo16 -0.00012 0.00000 -0.01075
Mo17 0.00017 0.00000 -0.01199
Mo18 -0.00013 0.00000 -0.00003
Mo19 0.00016 0.00000 0.00627
Mo20 -0.00002 0.00000 -0.00147
Mo21 0.00008 0.00000 0.00512
Mo22 -0.00035 0.00000 -0.00917
Mo23 0.00025 0.00000 0.01507
Mo24 -0.00022 0.00000 -0.00764
Mo25 0.00031 0.00000 0.00042
Mo26 -0.00015 0.00000 0.00645
Mo27 0.00020 0.00000 -0.00084
Mo28 0.00312 0.00000 0.01728
Mo29 0.00037 0.00000 0.03265
Mo30 -0.00042 0.00000 -0.00313
Ba1 0.00000 0.00000 0.00235
Ba2 0.00001 0.00000 0.00094
Ba3 -0.00041 0.00000 -0.00544
Ba4 0.00000 0.00000 0.00077
Ba5 0.00000 0.00000 -0.00053
Ba6 0.00000 0.00000 -0.00281
Re1 0.00004 0.00000 0.01675
Re2 0.00013 0.00000 0.00748
Re3 0.00024 0.00000 -0.00213
Re4 0.00027 0.00000 0.01305
Re5 0.00003 0.00000 0.00112
Re6 -0.01738 0.00000 -0.21153

Re6 moved by -0.00141 0.00000 -0.01493
Mo1 0.00010 0.00000 -0.00949
Mo2 0.00003 0.00000 -0.00005
Mo3 0.00019 0.00000 0.00039
Mo4 -0.00015 0.00000 0.00573
Mo5 0.00009 0.00000 0.00361
Mo6 -0.00015 0.00000 -0.00069
Mo7 0.00015 0.00000 -0.00641
Mo8 -0.00030 0.00000 0.00149
Mo9 0.00039 0.00000 0.01323
Mo10 0.00032 0.00000 0.01080
Mo11 -0.00114 0.00000 -0.00538
Mo12 0.00037 0.00000 -0.01177
Mo13 -0.00602 0.00000 -0.05396
Mo14 -0.00094 0.00000 -0.05396
Mo15 -0.00707 0.00000 0.00302
Mo16 0.00012 0.00000 -0.00949
Mo17 -0.00017 0.00000 -0.01383
Mo18 0.00013 0.00000 -0.00005
Mo19 -0.00016 0.00000 0.00467
Mo20 0.00003 0.00000 0.00039
Mo21 -0.00008 0.00000 0.00259
Mo22 0.00033 0.00000 0.00361
Mo23 -0.00024 0.00000 0.00545
Mo24 0.00020 0.00000 -0.00641
Mo25 -0.00030 0.00000 -0.01917
Mo26 0.00015 0.00000 0.01323
Mo27 -0.00018 0.00000 -0.00919
Mo28 -0.00275 0.00000 0.01081
Mo29 -0.00031 0.00000 -0.04235
Mo30 0.00042 0.00000 -0.01177
Ba1 0.00000 0.00000 0.00235
Ba2 -0.00001 0.00000 0.00063
Ba3 0.00041 0.00000 0.00558
Ba4 0.00000 0.00000 0.00090
Ba5 0.00000 0.00000 -0.00034
Ba6 -0.00001 0.00000 -0.00239
Re1 -0.00004 0.00000 0.01659
Re2 -0.00013 0.00000 0.00987
Re3 -0.00022 0.00000 -0.01045
Re4 -0.00029 0.00000 -0.01815
Re5 -0.00003 0.00000 0.00302
Re6 0.01728 0.00000 0.16736
```

### The modes' shifts

Each relaxed mode's eigenvector was applied to the two cells' dynamical matrices, which gives its frequency in each to first order and keeps the modes paired. The bulk modulus from the two cells is 0.4660/0.02400 = 19.4 GPa. For the highest mode the slope is (271.62 − 271.09)/0.4660 = 1.14 cm⁻¹ per GPa, and its Grüneisen parameter, the modulus times the slope over the frequency, is 19.4 × 1.14/271.4 = 0.08. An error bar is half the difference between the slopes from squeezing and from stretching, so it holds both the noise and the curvature.

| cm⁻¹ | Symmetry | Squeezed | Stretched | Slope (cm⁻¹ per GPa) | Grüneisen parameter | Kinetic energy and motion |
| --- | --- | --- | --- | --- | --- | --- |
| 14.08 | E | 14.73 | 13.41 | 2.83 ± 0.13 | 3.90 | Ba 86% |
| 14.15 | A1 | 14.52 | 13.81 | 1.51 ± 0.03 | 2.07 | Ba 88% |
| 16.90 | E | 17.05 | 16.79 | 0.56 ± 0.09 | 0.65 | Mo 43%, Ba 30%, Re 27% |
| 26.32 | E | 27.03 | 25.59 | 3.09 ± 0.14 | 2.28 | Ba 78%, Mo 16% |
| 28.63 | A1 | 28.11 | 28.89 | -1.68 ± 0.52 | -1.14 | Ba 88% |
| 31.90 | E | 32.61 | 31.40 | 2.60 ± 0.42 | 1.58 | Ba 65%, Mo 21% |
| 37.18 | A1 | 37.43 | 36.91 | 1.13 ± 0.06 | 0.59 | Mo 45%, Re 31%, Ba 24% |
| 37.87 | E | 38.69 | 37.15 | 3.30 ± 0.15 | 1.69 | Ba 45%, Mo 35%, Re 20% |
| 41.33 | E | 42.70 | 40.29 | 5.17 ± 0.59 | 2.43 | Ba 96% |
| 51.29 | E | 52.04 | 50.59 | 3.12 ± 0.05 | 1.18 | Mo 48%, Ba 30%, Re 23% |
| 53.01 | A1 | 51.95 | 53.15 | -2.58 ± 1.92 | -0.95 | Ba 95% |
| 61.41 | E | 62.89 | 60.02 | 6.15 ± 0.04 | 1.95 | Ba 59%, Mo 29% |
| 67.33 | E | 68.77 | 66.02 | 5.92 ± 0.14 | 1.71 | Ba 52%, Mo 30%, Re 18% |
| 67.89 | A1 | 68.36 | 67.33 | 2.19 ± 0.24 | 0.63 | Mo 39%, Re 32%, Ba 28% |
| 73.70 | A1 | 74.10 | 72.47 | 3.49 ± 1.89 | 0.92 | Ba 94% |
| 80.59 | E | 80.98 | 80.19 | 1.69 ± 0.09 | 0.41 | Mo 55%, Re 25%, Ba 20% |
| 87.44 | A1 | 88.48 | 85.89 | 5.57 ± 1.25 | 1.24 | Ba 79% |
| 92.49 | A1 | 92.54 | 91.97 | 1.23 ± 1.02 | 0.26 | Ba 68%, Re 18% |
| 95.17 | E | 95.39 | 94.92 | 1.02 ± 0.11 | 0.21 | Mo 44%, Re 43% |
| 102.30 | E | 102.36 | 102.19 | 0.37 ± 0.11 | 0.07 | Re 53%, Mo 41% |
| 108.32 | A1 | 108.35 | 108.16 | 0.41 ± 0.29 | 0.07 | Re 49%, Mo 38% |
| 110.33 | E | 110.76 | 109.87 | 1.91 ± 0.14 | 0.34 | Mo 51%, Re 46% |
| 115.43 | E | 115.65 | 115.20 | 0.95 ± 0.06 | 0.16 | Mo 53%, Re 44% |
| 120.91 | A1 | 121.27 | 120.54 | 1.56 ± 0.08 | 0.25 | Re 55%, Mo 45% |
| 126.18 | E | 126.25 | 126.13 | 0.25 ± 0.02 | 0.04 | Mo 66%, Re 34% |
| 132.58 | A1 | 132.65 | 132.46 | 0.42 ± 0.13 | 0.06 | Re 60%, Mo 38% |
| 137.38 | B1 | 137.86 | 136.91 | 2.04 ± 0.06 | 0.29 | Mo 100% |
| 137.94 | E | 138.00 | 137.88 | 0.27 ± 0.01 | 0.04 | Mo 67%, Re 33% |
| 140.20 | A1 | 140.61 | 139.83 | 1.66 ± 0.02 | 0.23 | Re 77%, Mo 21% |
| 140.61 | A1 | 140.73 | 140.48 | 0.55 ± 0.06 | 0.08 | Re 88% |
| 144.00 | E | 144.06 | 143.95 | 0.24 ± 0.01 | 0.03 | Mo 74%, Re 26% |
| 149.22 | A1 | 149.40 | 149.04 | 0.77 ± 0.01 | 0.10 | Mo 51%, Re 49% |
| 153.22 | E | 153.98 | 152.66 | 2.84 ± 0.39 | 0.36 | Mo 84%, Re 16% |
| 154.54 | E | 154.92 | 154.23 | 1.48 ± 0.12 | 0.19 | Mo 93% |
| 156.29 | E | 156.44 | 156.18 | 0.55 ± 0.06 | 0.07 | Mo 66%, Re 34% |
| 161.40 | A1 | 161.51 | 161.33 | 0.40 ± 0.07 | 0.05 | Mo 87% |
| 165.11 | E | 165.53 | 164.84 | 1.49 ± 0.27 | 0.17 | Mo 82%, Re 18% |
| 168.50 | A1 | 168.66 | 168.39 | 0.58 ± 0.08 | 0.07 | Mo 88% |
| 172.15 | E | 172.28 | 172.04 | 0.50 ± 0.04 | 0.06 | Mo 91% |
| 172.57 | B1 | 172.93 | 172.23 | 1.51 ± 0.01 | 0.17 | Mo 100% |
| 173.84 | E | 174.07 | 173.63 | 0.95 ± 0.01 | 0.11 | Mo 96% |
| 175.17 | E | 175.40 | 174.97 | 0.94 ± 0.03 | 0.10 | Mo 95% |
| 177.45 | E | 177.72 | 177.17 | 1.18 ± 0.04 | 0.13 | Mo 97% |
| 181.26 | E | 181.45 | 181.04 | 0.89 ± 0.07 | 0.10 | Mo 96% |
| 186.20 | B1 | 186.26 | 186.12 | 0.29 ± 0.06 | 0.03 | Mo 100% |
| 186.58 | A1 | 186.85 | 186.36 | 1.05 ± 0.10 | 0.11 | Mo 89% |
| 186.92 | E | 186.97 | 186.86 | 0.25 ± 0.02 | 0.03 | Mo 95% |
| 188.30 | E | 188.40 | 188.20 | 0.45 ± 0.03 | 0.05 | Mo 91% |
| 189.31 | A1 | 189.67 | 188.98 | 1.48 ± 0.01 | 0.15 | Mo 91% |
| 192.59 | B1 | 192.67 | 192.51 | 0.35 ± 0.01 | 0.04 | Mo 100% |
| 198.71 | A1 | 199.01 | 198.46 | 1.18 ± 0.07 | 0.12 | Mo 84%, Re 16% |
| 200.37 | A1 | 200.76 | 200.05 | 1.53 ± 0.11 | 0.15 | Mo 91% |
| 204.98 | B1 | 205.12 | 204.81 | 0.66 ± 0.09 | 0.06 | Mo 100% |
| 205.43 | E | 205.48 | 205.38 | 0.21 ± 0.01 | 0.02 | Mo 100% |
| 207.04 | E | 207.25 | 206.84 | 0.87 ± 0.03 | 0.08 | Mo 99% |
| 209.09 | E | 209.33 | 208.85 | 1.03 ± 0.04 | 0.10 | Mo 99% |
| 209.21 | B1 | 209.54 | 208.89 | 1.39 ± 0.01 | 0.13 | Mo 100% |
| 209.31 | A1 | 209.53 | 209.10 | 0.91 ± 0.01 | 0.08 | Mo 99% |
| 211.58 | E | 212.12 | 211.12 | 2.14 ± 0.11 | 0.20 | Mo 98% |
| 212.95 | A1 | 213.19 | 212.74 | 0.98 ± 0.08 | 0.09 | Mo 94% |
| 214.05 | B1 | 214.57 | 213.56 | 2.18 ± 0.01 | 0.20 | Mo 100% |
| 215.08 | A1 | 215.41 | 214.78 | 1.34 ± 0.05 | 0.12 | Mo 97% |
| 218.72 | B1 | 219.25 | 218.22 | 2.22 ± 0.01 | 0.20 | Mo 100% |
| 220.27 | E | 220.84 | 219.72 | 2.40 ± 0.01 | 0.21 | Mo 97% |
| 222.33 | A1 | 222.43 | 222.22 | 0.45 ± 0.01 | 0.04 | Mo 99% |
| 223.30 | B1 | 223.67 | 222.97 | 1.51 ± 0.03 | 0.13 | Mo 100% |
| 225.00 | E | 225.50 | 224.55 | 2.05 ± 0.06 | 0.18 | Mo 93% |
| 226.17 | A1 | 226.39 | 225.97 | 0.90 ± 0.02 | 0.08 | Mo 95% |
| 231.09 | E | 231.45 | 230.78 | 1.45 ± 0.09 | 0.12 | Mo 96% |
| 234.33 | A1 | 234.91 | 233.72 | 2.55 ± 0.13 | 0.21 | Mo 100% |
| 234.68 | E | 235.01 | 234.40 | 1.30 ± 0.06 | 0.11 | Mo 95% |
| 236.44 | A1 | 236.67 | 236.19 | 1.04 ± 0.08 | 0.09 | Mo 96% |
| 237.25 | A1 | 237.61 | 236.84 | 1.64 ± 0.13 | 0.13 | Mo 100% |
| 237.61 | E | 237.86 | 237.38 | 1.03 ± 0.02 | 0.08 | Mo 95% |
| 244.06 | A1 | 244.54 | 243.57 | 2.07 ± 0.08 | 0.16 | Mo 99% |
| 249.08 | A1 | 249.56 | 248.67 | 1.91 ± 0.11 | 0.15 | Mo 94% |
| 250.76 | E | 251.01 | 250.52 | 1.06 ± 0.01 | 0.08 | Mo 98% |
| 252.97 | A1 | 253.36 | 252.61 | 1.60 ± 0.04 | 0.12 | Mo 96% |
| 255.11 | A1 | 255.42 | 254.79 | 1.34 ± 0.06 | 0.10 | Mo 99% |
| 260.94 | E | 261.22 | 260.68 | 1.15 ± 0.01 | 0.09 | Mo 99% |
| 267.87 | E | 268.14 | 267.60 | 1.15 ± 0.03 | 0.08 | Mo 98% |
| 271.36 | E | 271.62 | 271.09 | 1.14 ± 0.05 | 0.08 | Mo 99% |

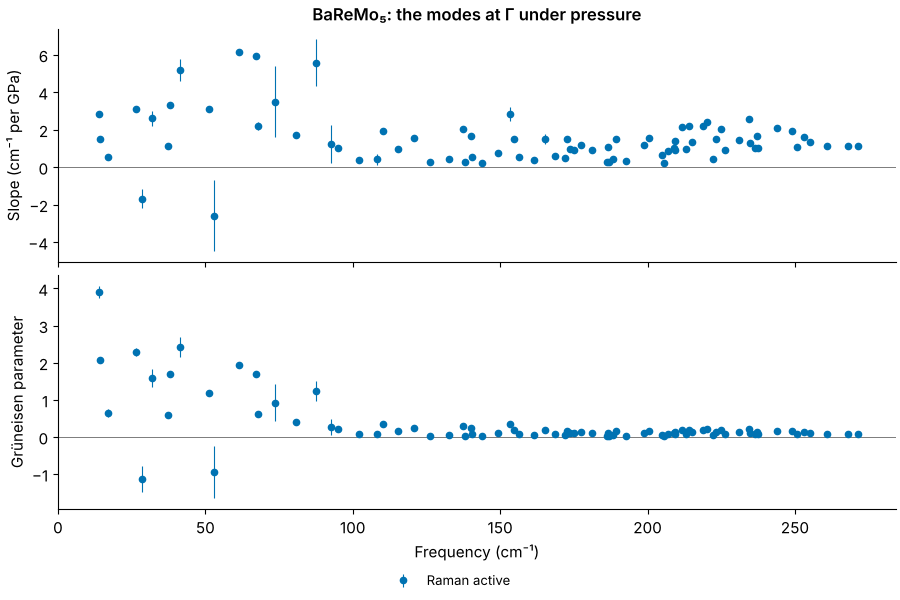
The slope with pressure (top) and the Grüneisen parameter (bottom) of each mode at Γ of ordering F1-1 (P4mm). An error bar is half the difference between the slopes from squeezing and from stretching.

The error bars are numerical, and rounded up. They leave out the functional's own error, which is usually the larger, and all effects of temperature.

### Ordering F1-345 (Pmm2)

It stands for 33% of the polymorph at 300 K. Its modes are its own, so what follows isn't averaged with other orderings.

The modes are from r²SCAN+rVV10, in our DFT code. The log of the vibrations tells of the occupations.

Pressure shortens bonds and usually raises their frequencies, and a mode that falls instead may point to a coming distortion. The elastic constants and the atoms' shifts under strain, from strained cells, gave the cell and the atoms for a small pressure of each sign. Each of those cells then had its force constants calculated as the relaxed one had, by displacements of 0.015 Å in r²SCAN+rVV10, in our DFT code.

The relaxed cell was strained in each of the six ways, in both senses, with the atoms held at their fractional places. The stress in GPa, positive in tension, and the forces in eV/Å are from r²SCAN+rVV10 on a mesh of 9×9×1 k-points. Shears are engineering strains, and tensors are listed as xx, yy, zz, yz, xz and xy. Our DFT code returned:

```
strain xx +1%
stress 2.7472 1.3448 1.0596 0.0000 0.0000 0.0000
Mo1 0.00000 0.00000 0.01556
Mo2 0.00000 0.00000 0.00820
Mo3 0.00000 0.00000 0.08511
Mo4 0.00000 0.00000 -0.02692
Mo5 0.00000 0.00000 -0.00397
Mo6 0.00000 0.00000 0.00698
Mo7 0.00000 0.00000 0.10562
Mo8 0.00000 0.00000 0.02561
Mo9 0.00000 0.00000 0.05422
Mo10 0.00000 0.00000 -0.04201
Mo11 0.00000 0.00000 -0.01413
Mo12 0.00000 0.00000 0.01005
Mo13 0.00000 0.00000 0.05282
Mo14 0.00000 0.00000 -0.03551
Mo15 0.00000 0.00000 -0.00514
Mo16 0.00000 0.00000 0.03100
Mo17 0.00000 0.00000 0.00724
Mo18 0.00000 0.00000 0.05910
Mo19 0.00000 0.00000 -0.05780
Mo20 0.00000 0.00000 -0.01504
Mo21 0.00000 0.00000 0.01797
Mo22 0.00000 0.00000 -0.08567
Mo23 0.00000 0.00000 0.02028
Mo24 0.00000 0.00000 -0.00747
Mo25 0.00000 0.00000 -0.05363
Mo26 0.00000 0.00000 -0.07729
Mo27 0.00000 0.00000 0.02334
Mo28 0.00000 0.00000 -0.01367
Mo29 0.00000 0.00000 -0.03215
Mo30 0.00000 0.00000 0.12022
Re1 0.00000 0.00000 -0.09899
Re2 0.00000 0.00000 0.11182
Re3 0.00000 0.00000 -0.02733
Re4 0.00000 0.00000 -0.01474
Re5 0.00000 0.00000 -0.19944
Re6 0.00000 0.00000 0.05886
Ba1 0.00000 0.00000 0.00069
Ba2 0.00000 0.00000 -0.00837
Ba3 0.00000 0.00000 -0.04382
Ba4 0.00000 0.00000 0.04961
Ba5 0.00000 0.00000 0.00396
Ba6 0.00000 0.00000 -0.00517

strain xx -1%
stress -2.8881 -1.3869 -1.3159 0.0000 0.0000 0.0000
Mo1 0.00000 0.00000 0.00465
Mo2 0.00000 0.00000 -0.01763
Mo3 0.00000 0.00000 0.10439
Mo4 0.00000 0.00000 -0.00267
Mo5 0.00000 0.00000 0.05833
Mo6 0.00000 0.00000 -0.00349
Mo7 0.00000 0.00000 0.10918
Mo8 0.00000 0.00000 0.00942
Mo9 0.00000 0.00000 0.08475
Mo10 0.00000 0.00000 -0.04823
Mo11 0.00000 0.00000 0.03654
Mo12 0.00000 0.00000 0.02315
Mo13 0.00000 0.00000 -0.02179
Mo14 0.00000 0.00000 0.08493
Mo15 0.00000 0.00000 0.01549
Mo16 0.00000 0.00000 -0.00431
Mo17 0.00000 0.00000 -0.04014
Mo18 0.00000 0.00000 -0.07542
Mo19 0.00000 0.00000 -0.06597
Mo20 0.00000 0.00000 -0.01016
Mo21 0.00000 0.00000 -0.01246
Mo22 0.00000 0.00000 -0.10808
Mo23 0.00000 0.00000 0.02261
Mo24 0.00000 0.00000 -0.03961
Mo25 0.00000 0.00000 -0.03460
Mo26 0.00000 0.00000 -0.08325
Mo27 0.00000 0.00000 -0.00219
Mo28 0.00000 0.00000 -0.06444
Mo29 0.00000 0.00000 -0.03834
Mo30 0.00000 0.00000 -0.10875
Re1 0.00000 0.00000 -0.04299
Re2 0.00000 0.00000 0.13438
Re3 0.00000 0.00000 -0.02301
Re4 0.00000 0.00000 -0.00069
Re5 0.00000 0.00000 0.16008
Re6 0.00000 0.00000 -0.01976
Ba1 0.00000 0.00000 -0.00102
Ba2 0.00000 0.00000 -0.00435
Ba3 0.00000 0.00000 0.05619
Ba4 0.00000 0.00000 -0.03414
Ba5 0.00000 0.00000 0.00167
Ba6 0.00000 0.00000 0.00158

strain yy +1%
stress 1.3467 2.7526 1.0569 0.0000 0.0000 0.0000
Mo1 0.00000 0.00000 0.02837
Mo2 0.00000 0.00000 0.05809
Mo3 0.00000 0.00000 0.08521
Mo4 0.00000 0.00000 -0.01902
Mo5 0.00000 0.00000 -0.00427
Mo6 0.00000 0.00000 0.01417
Mo7 0.00000 0.00000 0.10457
Mo8 0.00000 0.00000 0.01733
Mo9 0.00000 0.00000 0.05898
Mo10 0.00000 0.00000 -0.04463
Mo11 0.00000 0.00000 0.01275
Mo12 0.00000 0.00000 0.00348
Mo13 0.00000 0.00000 -0.04047
Mo14 0.00000 0.00000 0.05555
Mo15 0.00000 0.00000 -0.00301
Mo16 0.00000 0.00000 0.01690
Mo17 0.00000 0.00000 0.00755
Mo18 0.00000 0.00000 0.00983
Mo19 0.00000 0.00000 -0.05683
Mo20 0.00000 0.00000 -0.02270
Mo21 0.00000 0.00000 0.01304
Mo22 0.00000 0.00000 -0.08702
Mo23 0.00000 0.00000 0.02795
Mo24 0.00000 0.00000 -0.01281
Mo25 0.00000 0.00000 -0.04981
Mo26 0.00000 0.00000 -0.07515
Mo27 0.00000 0.00000 -0.00431
Mo28 0.00000 0.00000 -0.01017
Mo29 0.00000 0.00000 -0.03550
Mo30 0.00000 0.00000 0.11926
Re1 0.00000 0.00000 -0.09753
Re2 0.00000 0.00000 0.10744
Re3 0.00000 0.00000 -0.01906
Re4 0.00000 0.00000 -0.01535
Re5 0.00000 0.00000 -0.19676
Re6 0.00000 0.00000 0.05601
Ba1 0.00000 0.00000 0.00081
Ba2 0.00000 0.00000 -0.00835
Ba3 0.00000 0.00000 -0.04294
Ba4 0.00000 0.00000 0.04967
Ba5 0.00000 0.00000 0.00394
Ba6 0.00000 0.00000 -0.00521

strain yy -1%
stress -1.3846 -2.8900 -1.3172 0.0000 0.0000 0.0000
Mo1 0.00000 0.00000 -0.00576
Mo2 0.00000 0.00000 -0.07741
Mo3 0.00000 0.00000 0.10424
Mo4 0.00000 0.00000 -0.01297
Mo5 0.00000 0.00000 0.05879
Mo6 0.00000 0.00000 -0.01214
Mo7 0.00000 0.00000 0.11047
Mo8 0.00000 0.00000 0.01817
Mo9 0.00000 0.00000 0.07863
Mo10 0.00000 0.00000 -0.04390
Mo11 0.00000 0.00000 0.00957
Mo12 0.00000 0.00000 0.03135
Mo13 0.00000 0.00000 0.08642
Mo14 0.00000 0.00000 -0.02117
Mo15 0.00000 0.00000 0.01353
Mo16 0.00000 0.00000 0.00742
Mo17 0.00000 0.00000 -0.04093
Mo18 0.00000 0.00000 -0.01589
Mo19 0.00000 0.00000 -0.06659
Mo20 0.00000 0.00000 -0.00030
Mo21 0.00000 0.00000 -0.00689
Mo22 0.00000 0.00000 -0.10644
Mo23 0.00000 0.00000 0.01421
Mo24 0.00000 0.00000 -0.03385
Mo25 0.00000 0.00000 -0.04069
Mo26 0.00000 0.00000 -0.08547
Mo27 0.00000 0.00000 0.02433
Mo28 0.00000 0.00000 -0.06855
Mo29 0.00000 0.00000 -0.03285
Mo30 0.00000 0.00000 -0.10818
Re1 0.00000 0.00000 -0.04528
Re2 0.00000 0.00000 0.14003
Re3 0.00000 0.00000 -0.03235
Re4 0.00000 0.00000 0.00033
Re5 0.00000 0.00000 0.15721
Re6 0.00000 0.00000 -0.01591
Ba1 0.00000 0.00000 -0.00115
Ba2 0.00000 0.00000 -0.00438
Ba3 0.00000 0.00000 0.05535
Ba4 0.00000 0.00000 -0.03437
Ba5 0.00000 0.00000 0.00168
Ba6 0.00000 0.00000 0.00162

strain zz +1%
stress 1.1725 1.1713 2.7056 0.0000 0.0000 0.0000
Mo1 0.00000 0.00000 0.01626
Mo2 0.00000 0.00000 0.10853
Mo3 0.00000 0.00000 0.08329
Mo4 0.00000 0.00000 -0.01665
Mo5 0.00000 0.00000 0.03752
Mo6 0.00000 0.00000 0.02059
Mo7 0.00000 0.00000 0.09819
Mo8 0.00000 0.00000 0.01391
Mo9 0.00000 0.00000 0.08857
Mo10 0.00000 0.00000 -0.06629
Mo11 0.00000 0.00000 0.02685
Mo12 0.00000 0.00000 0.00098
Mo13 0.00000 0.00000 -0.09897
Mo14 0.00000 0.00000 -0.10575
Mo15 0.00000 0.00000 -0.04260
Mo16 0.00000 0.00000 0.01730
Mo17 0.00000 0.00000 0.00252
Mo18 0.00000 0.00000 0.11048
Mo19 0.00000 0.00000 -0.05861
Mo20 0.00000 0.00000 -0.01458
Mo21 0.00000 0.00000 0.01247
Mo22 0.00000 0.00000 -0.09549
Mo23 0.00000 0.00000 0.01701
Mo24 0.00000 0.00000 -0.00573
Mo25 0.00000 0.00000 -0.05111
Mo26 0.00000 0.00000 -0.07655
Mo27 0.00000 0.00000 0.00831
Mo28 0.00000 0.00000 -0.06241
Mo29 0.00000 0.00000 -0.04040
Mo30 0.00000 0.00000 0.26927
Re1 0.00000 0.00000 -0.06882
Re2 0.00000 0.00000 0.11896
Re3 0.00000 0.00000 -0.03549
Re4 0.00000 0.00000 0.00622
Re5 0.00000 0.00000 -0.24959
Re6 0.00000 0.00000 0.00861
Ba1 0.00000 0.00000 -0.00233
Ba2 0.00000 0.00000 -0.00628
Ba3 0.00000 0.00000 -0.04333
Ba4 0.00000 0.00000 0.06379
Ba5 0.00000 0.00000 0.00299
Ba6 0.00000 0.00000 0.00835

strain zz -1%
stress -1.2012 -1.2025 -3.0499 0.0000 0.0000 0.0000
Mo1 0.00000 0.00000 0.00440
Mo2 0.00000 0.00000 -0.12820
Mo3 0.00000 0.00000 0.10322
Mo4 0.00000 0.00000 -0.01423
Mo5 0.00000 0.00000 0.01851
Mo6 0.00000 0.00000 -0.01735
Mo7 0.00000 0.00000 0.11370
Mo8 0.00000 0.00000 0.02358
Mo9 0.00000 0.00000 0.04926
Mo10 0.00000 0.00000 -0.02562
Mo11 0.00000 0.00000 -0.00721
Mo12 0.00000 0.00000 0.03639
Mo13 0.00000 0.00000 0.14532
Mo14 0.00000 0.00000 0.15565
Mo15 0.00000 0.00000 0.05036
Mo16 0.00000 0.00000 0.00693
Mo17 0.00000 0.00000 -0.03075
Mo18 0.00000 0.00000 -0.12699
Mo19 0.00000 0.00000 -0.06193
Mo20 0.00000 0.00000 -0.00897
Mo21 0.00000 0.00000 -0.00537
Mo22 0.00000 0.00000 -0.09526
Mo23 0.00000 0.00000 0.02702
Mo24 0.00000 0.00000 -0.04030
Mo25 0.00000 0.00000 -0.04311
Mo26 0.00000 0.00000 -0.07831
Mo27 0.00000 0.00000 0.01218
Mo28 0.00000 0.00000 -0.01358
Mo29 0.00000 0.00000 -0.02957
Mo30 0.00000 0.00000 -0.26330
Re1 0.00000 0.00000 -0.08741
Re2 0.00000 0.00000 0.12492
Re3 0.00000 0.00000 -0.01691
Re4 0.00000 0.00000 -0.02328
Re5 0.00000 0.00000 0.20390
Re6 0.00000 0.00000 0.05000
Ba1 0.00000 0.00000 0.00118
Ba2 0.00000 0.00000 -0.00582
Ba3 0.00000 0.00000 0.05530
Ba4 0.00000 0.00000 -0.04875
Ba5 0.00000 0.00000 0.00203
Ba6 0.00000 0.00000 -0.01166

strain yz +2%
stress -0.0042 -0.0783 -0.1241 1.4516 0.0000 0.0000
Mo1 0.00000 -0.01278 0.01315
Mo2 0.00000 0.05593 -0.01109
Mo3 0.00000 -0.00271 0.09434
Mo4 0.00000 -0.00254 -0.01412
Mo5 0.00000 -0.01493 0.02520
Mo6 0.00000 0.02970 0.00136
Mo7 0.00000 -0.00245 0.10958
Mo8 0.00000 -0.00729 0.01663
Mo9 0.00000 0.02444 0.06704
Mo10 0.00000 -0.01958 -0.04099
Mo11 0.00000 0.00408 0.00609
Mo12 0.00000 -0.02565 0.01986
Mo13 0.00000 -0.05922 0.02366
Mo14 0.00000 -0.10594 0.02394
Mo15 0.00000 -0.03154 0.00714
Mo16 0.00000 0.01658 0.01203
Mo17 0.00000 0.02965 -0.01704
Mo18 0.00000 0.13332 -0.00759
Mo19 0.00000 -0.01339 -0.06104
Mo20 0.00000 -0.00674 -0.00847
Mo21 0.00000 0.00713 0.00189
Mo22 0.00000 -0.00051 -0.09268
Mo23 0.00000 0.00695 0.01894
Mo24 0.00000 0.01353 -0.02624
Mo25 0.00000 -0.01233 -0.04459
Mo26 0.00000 0.01361 -0.07875
Mo27 0.00000 0.03093 0.00701
Mo28 0.00000 -0.00694 -0.03543
Mo29 0.00000 -0.00132 -0.03500
Mo30 0.00000 0.06980 0.00676
Re1 0.00000 -0.01638 -0.07007
Re2 0.00000 -0.00954 0.11974
Re3 0.00000 -0.00522 -0.02728
Re4 0.00000 -0.00432 -0.00967
Re5 0.00000 -0.09078 -0.02274
Re6 0.00000 0.01551 0.02089
Ba1 0.00000 -0.00266 0.00037
Ba2 0.00000 -0.00316 -0.00576
Ba3 0.00000 -0.03244 0.00615
Ba4 0.00000 0.03116 0.00679
Ba5 0.00000 0.00112 0.00239
Ba6 0.00000 0.00694 -0.00250

strain yz -2%
stress -0.0042 -0.0783 -0.1241 -1.4516 0.0000 0.0000
Mo1 0.00000 0.01278 0.01315
Mo2 0.00000 -0.05593 -0.01109
Mo3 0.00000 0.00271 0.09434
Mo4 0.00000 0.00254 -0.01412
Mo5 0.00000 0.01493 0.02520
Mo6 0.00000 -0.02970 0.00136
Mo7 0.00000 0.00245 0.10958
Mo8 0.00000 0.00729 0.01663
Mo9 0.00000 -0.02444 0.06704
Mo10 0.00000 0.01958 -0.04099
Mo11 0.00000 -0.00408 0.00609
Mo12 0.00000 0.02565 0.01986
Mo13 0.00000 0.05922 0.02366
Mo14 0.00000 0.10594 0.02394
Mo15 0.00000 0.03154 0.00714
Mo16 0.00000 -0.01658 0.01203
Mo17 0.00000 -0.02965 -0.01704
Mo18 0.00000 -0.13332 -0.00759
Mo19 0.00000 0.01339 -0.06104
Mo20 0.00000 0.00674 -0.00847
Mo21 0.00000 -0.00713 0.00189
Mo22 0.00000 0.00051 -0.09268
Mo23 0.00000 -0.00695 0.01894
Mo24 0.00000 -0.01353 -0.02624
Mo25 0.00000 0.01233 -0.04459
Mo26 0.00000 -0.01361 -0.07875
Mo27 0.00000 -0.03093 0.00701
Mo28 0.00000 0.00694 -0.03543
Mo29 0.00000 0.00132 -0.03500
Mo30 0.00000 -0.06980 0.00676
Re1 0.00000 0.01638 -0.07007
Re2 0.00000 0.00954 0.11974
Re3 0.00000 0.00522 -0.02728
Re4 0.00000 0.00432 -0.00967
Re5 0.00000 0.09078 -0.02274
Re6 0.00000 -0.01551 0.02089
Ba1 0.00000 0.00266 0.00037
Ba2 0.00000 0.00316 -0.00576
Ba3 0.00000 0.03244 0.00615
Ba4 0.00000 -0.03116 0.00679
Ba5 0.00000 -0.00112 0.00239
Ba6 0.00000 -0.00694 -0.00250

strain xz +2%
stress -0.0772 -0.0058 -0.1223 0.0000 1.4482 0.0000
Mo1 0.01521 0.00000 0.01039
Mo2 0.13222 0.00000 -0.00963
Mo3 -0.00153 0.00000 0.09485
Mo4 -0.00814 0.00000 -0.01251
Mo5 -0.01252 0.00000 0.02441
Mo6 0.00522 0.00000 0.00028
Mo7 -0.00723 0.00000 0.10882
Mo8 0.00905 0.00000 0.01564
Mo9 0.01165 0.00000 0.06812
Mo10 -0.00506 0.00000 -0.04329
Mo11 0.02644 0.00000 0.00680
Mo12 -0.01850 0.00000 0.01899
Mo13 -0.10613 0.00000 0.02239
Mo14 -0.06383 0.00000 0.02486
Mo15 -0.03319 0.00000 0.00652
Mo16 -0.01418 0.00000 0.01492
Mo17 0.03102 0.00000 -0.01695
Mo18 0.05433 0.00000 -0.00919
Mo19 -0.01526 0.00000 -0.06110
Mo20 -0.00395 0.00000 -0.01030
Mo21 0.03395 0.00000 0.00353
Mo22 0.00183 0.00000 -0.09234
Mo23 -0.00631 0.00000 0.02025
Mo24 0.02257 0.00000 -0.02575
Mo25 -0.02453 0.00000 -0.04217
Mo26 0.00909 0.00000 -0.07900
Mo27 0.01531 0.00000 0.00892
Mo28 -0.02041 0.00000 -0.03604
Mo29 -0.00293 0.00000 -0.03610
Mo30 0.07024 0.00000 0.00679
Re1 -0.01386 0.00000 -0.06936
Re2 -0.00626 0.00000 0.11867
Re3 -0.00292 0.00000 -0.02744
Re4 -0.00356 0.00000 -0.00951
Re5 -0.08756 0.00000 -0.02299
Re6 0.01944 0.00000 0.02108
Ba1 -0.00275 0.00000 0.00037
Ba2 -0.00281 0.00000 -0.00584
Ba3 -0.03249 0.00000 0.00602
Ba4 0.03075 0.00000 0.00684
Ba5 0.00098 0.00000 0.00241
Ba6 0.00660 0.00000 -0.00248

strain xz -2%
stress -0.0772 -0.0058 -0.1223 0.0000 -1.4482 0.0000
Mo1 -0.01521 0.00000 0.01039
Mo2 -0.13222 0.00000 -0.00963
Mo3 0.00153 0.00000 0.09485
Mo4 0.00814 0.00000 -0.01251
Mo5 0.01252 0.00000 0.02441
Mo6 -0.00522 0.00000 0.00028
Mo7 0.00723 0.00000 0.10882
Mo8 -0.00905 0.00000 0.01564
Mo9 -0.01165 0.00000 0.06812
Mo10 0.00506 0.00000 -0.04329
Mo11 -0.02644 0.00000 0.00680
Mo12 0.01850 0.00000 0.01899
Mo13 0.10613 0.00000 0.02239
Mo14 0.06383 0.00000 0.02486
Mo15 0.03319 0.00000 0.00652
Mo16 0.01418 0.00000 0.01492
Mo17 -0.03102 0.00000 -0.01695
Mo18 -0.05433 0.00000 -0.00919
Mo19 0.01526 0.00000 -0.06110
Mo20 0.00395 0.00000 -0.01030
Mo21 -0.03395 0.00000 0.00353
Mo22 -0.00183 0.00000 -0.09234
Mo23 0.00631 0.00000 0.02025
Mo24 -0.02257 0.00000 -0.02575
Mo25 0.02453 0.00000 -0.04217
Mo26 -0.00909 0.00000 -0.07900
Mo27 -0.01531 0.00000 0.00892
Mo28 0.02041 0.00000 -0.03604
Mo29 0.00293 0.00000 -0.03610
Mo30 -0.07024 0.00000 0.00679
Re1 0.01386 0.00000 -0.06936
Re2 0.00626 0.00000 0.11867
Re3 0.00292 0.00000 -0.02744
Re4 0.00356 0.00000 -0.00951
Re5 0.08756 0.00000 -0.02299
Re6 -0.01944 0.00000 0.02108
Ba1 0.00275 0.00000 0.00037
Ba2 0.00281 0.00000 -0.00584
Ba3 0.03249 0.00000 0.00602
Ba4 -0.03075 0.00000 0.00684
Ba5 -0.00098 0.00000 0.00241
Ba6 -0.00660 0.00000 -0.00248

strain xy +2%
stress -0.0289 -0.0321 -0.0921 0.0000 0.0000 1.7474
Mo1 0.00000 0.00000 0.00672
Mo2 0.00000 0.00000 -0.00722
Mo3 0.00000 0.00000 0.09640
Mo4 0.00000 0.00000 -0.01972
Mo5 0.00000 0.00000 0.02995
Mo6 0.00000 0.00000 -0.00054
Mo7 0.00000 0.00000 0.10794
Mo8 0.00000 0.00000 0.01285
Mo9 0.00000 0.00000 0.07733
Mo10 0.00000 0.00000 -0.04792
Mo11 0.00000 0.00000 0.01405
Mo12 0.00000 0.00000 0.01821
Mo13 0.00000 0.00000 0.01795
Mo14 0.00000 0.00000 0.01941
Mo15 0.00000 0.00000 -0.00206
Mo16 0.00000 0.00000 0.00969
Mo17 0.00000 0.00000 -0.01178
Mo18 0.00000 0.00000 -0.00590
Mo19 0.00000 0.00000 -0.05597
Mo20 0.00000 0.00000 -0.01713
Mo21 0.00000 0.00000 0.00138
Mo22 0.00000 0.00000 -0.09129
Mo23 0.00000 0.00000 0.01660
Mo24 0.00000 0.00000 -0.01869
Mo25 0.00000 0.00000 -0.04873
Mo26 0.00000 0.00000 -0.07519
Mo27 0.00000 0.00000 0.01513
Mo28 0.00000 0.00000 -0.04230
Mo29 0.00000 0.00000 -0.03565
Mo30 0.00000 0.00000 0.01175
Re1 0.00000 0.00000 -0.06795
Re2 0.00000 0.00000 0.12132
Re3 0.00000 0.00000 -0.02758
Re4 0.00000 0.00000 -0.00602
Re5 0.00000 0.00000 -0.02356
Re6 0.00000 0.00000 0.02132
Ba1 0.00000 0.00000 0.00021
Ba2 0.00000 0.00000 -0.00602
Ba3 0.00000 0.00000 0.00418
Ba4 0.00000 0.00000 0.00828
Ba5 0.00000 0.00000 0.00277
Ba6 0.00000 0.00000 -0.00224

strain xy -2%
stress -0.0289 -0.0321 -0.0921 0.0000 0.0000 -1.7474
Mo1 0.00000 0.00000 0.00672
Mo2 0.00000 0.00000 -0.00722
Mo3 0.00000 0.00000 0.09640
Mo4 0.00000 0.00000 -0.01972
Mo5 0.00000 0.00000 0.02995
Mo6 0.00000 0.00000 -0.00054
Mo7 0.00000 0.00000 0.10794
Mo8 0.00000 0.00000 0.01285
Mo9 0.00000 0.00000 0.07733
Mo10 0.00000 0.00000 -0.04792
Mo11 0.00000 0.00000 0.01405
Mo12 0.00000 0.00000 0.01821
Mo13 0.00000 0.00000 0.01795
Mo14 0.00000 0.00000 0.01941
Mo15 0.00000 0.00000 -0.00206
Mo16 0.00000 0.00000 0.00969
Mo17 0.00000 0.00000 -0.01178
Mo18 0.00000 0.00000 -0.00590
Mo19 0.00000 0.00000 -0.05597
Mo20 0.00000 0.00000 -0.01713
Mo21 0.00000 0.00000 0.00138
Mo22 0.00000 0.00000 -0.09129
Mo23 0.00000 0.00000 0.01660
Mo24 0.00000 0.00000 -0.01869
Mo25 0.00000 0.00000 -0.04873
Mo26 0.00000 0.00000 -0.07519
Mo27 0.00000 0.00000 0.01513
Mo28 0.00000 0.00000 -0.04230
Mo29 0.00000 0.00000 -0.03565
Mo30 0.00000 0.00000 0.01175
Re1 0.00000 0.00000 -0.06795
Re2 0.00000 0.00000 0.12132
Re3 0.00000 0.00000 -0.02758
Re4 0.00000 0.00000 -0.00602
Re5 0.00000 0.00000 -0.02356
Re6 0.00000 0.00000 0.02132
Ba1 0.00000 0.00000 0.00021
Ba2 0.00000 0.00000 -0.00602
Ba3 0.00000 0.00000 0.00418
Ba4 0.00000 0.00000 0.00828
Ba5 0.00000 0.00000 0.00277
Ba6 0.00000 0.00000 -0.00224
```

### The squeezed cell

Its vectors, as rows in Å, are:

```
 4.4183   0.0000   0.0000
 0.0000   4.4186   0.0000
 0.0000   0.0000  46.2017
```

It returned this stress in GPa, positive in tension:

```
-0.2754   0.0000   0.0000
 0.0000  -0.2751   0.0000
 0.0000   0.0000  -0.2618
```

So its pressure is +0.2724 GPa from the relaxed cell's -0.0017, at a volume -1.20% from it. The largest force left on an atom is 24.9 meV/Å. Its displaced cells returned these forces in eV/Å, with the shifts in Å:

```
at rest
Mo1 0.00000 0.00000 -0.01501
Mo2 0.00000 0.00000 0.00095
Mo3 0.00000 0.00000 0.00929
Mo4 0.00000 0.00000 0.00237
Mo5 0.00000 0.00000 0.00786
Mo6 0.00000 0.00000 -0.00177
Mo7 0.00000 0.00000 0.00326
Mo8 0.00000 0.00000 -0.00090
Mo9 0.00000 0.00000 -0.01376
Mo10 0.00000 0.00000 0.00178
Mo11 0.00000 0.00000 0.01190
Mo12 0.00000 0.00000 -0.00258
Mo13 0.00000 0.00000 0.00505
Mo14 0.00000 0.00000 0.00177
Mo15 0.00000 0.00000 0.00505
Mo16 0.00000 0.00000 -0.01432
Mo17 0.00000 0.00000 -0.00555
Mo18 0.00000 0.00000 0.00141
Mo19 0.00000 0.00000 -0.00926
Mo20 0.00000 0.00000 0.00313
Mo21 0.00000 0.00000 -0.00075
Mo22 0.00000 0.00000 0.00501
Mo23 0.00000 0.00000 -0.00212
Mo24 0.00000 0.00000 0.00320
Mo25 0.00000 0.00000 0.00128
Mo26 0.00000 0.00000 0.00260
Mo27 0.00000 0.00000 0.01196
Mo28 0.00000 0.00000 -0.00513
Mo29 0.00000 0.00000 -0.00301
Mo30 0.00000 0.00000 0.00163
Re1 0.00000 0.00000 0.01371
Re2 0.00000 0.00000 -0.00522
Re3 0.00000 0.00000 0.00227
Re4 0.00000 0.00000 0.00392
Re5 0.00000 0.00000 -0.02486
Re6 0.00000 0.00000 -0.00526
Ba1 0.00000 0.00000 -0.00464
Ba2 0.00000 0.00000 -0.00258
Ba3 0.00000 0.00000 0.00858
Ba4 0.00000 0.00000 0.00337
Ba5 0.00000 0.00000 -0.00055
Ba6 0.00000 0.00000 0.00593

Mo1 moved by 0.00142 0.00142 0.01486
Mo1 -0.01734 -0.01827 -0.21518
Mo2 -0.00017 0.00086 0.04081
Mo3 -0.00074 -0.00006 0.01105
Mo4 0.00118 0.00018 0.04517
Mo5 -0.00113 0.00515 0.04264
Mo6 0.00049 0.00034 0.00392
Mo7 -0.00025 -0.00013 0.00172
Mo8 0.00015 -0.00006 0.00496
Mo9 -0.00007 -0.00004 -0.01437
Mo10 0.00003 0.00010 0.00585
Mo11 0.00009 0.00007 0.01333
Mo12 0.00006 0.00000 -0.00345
Mo13 0.00008 0.00001 0.00461
Mo14 0.00001 0.00012 0.00244
Mo15 0.00001 -0.00016 0.00595
Mo16 0.00873 0.00878 -0.01289
Mo17 0.00350 -0.00020 0.02035
Mo18 0.00184 0.00099 0.01768
Mo19 -0.00058 -0.00034 -0.00945
Mo20 0.00202 0.00154 0.01110
Mo21 -0.00006 0.00005 0.00324
Mo22 -0.00028 -0.00033 0.00259
Mo23 0.00058 0.00038 -0.00438
Mo24 0.00004 -0.00010 0.00267
Mo25 0.00015 0.00011 0.00120
Mo26 -0.00030 -0.00009 -0.00236
Mo27 -0.00012 0.00008 0.01255
Mo28 -0.00001 -0.00008 -0.00701
Mo29 0.00000 0.00006 -0.00377
Mo30 -0.00059 -0.00010 0.00419
Re1 -0.00043 0.00284 0.01366
Re2 -0.00001 -0.00026 -0.00895
Re3 -0.00002 0.00004 0.00351
Re4 0.00318 -0.00145 0.02589
Re5 -0.00004 -0.00003 -0.02512
Re6 -0.00007 -0.00003 -0.00602
Ba1 0.00000 0.00000 -0.00491
Ba2 0.00000 0.00000 -0.00257
Ba3 0.00000 0.00000 0.00865
Ba4 0.00007 0.00002 0.00530
Ba5 0.00000 0.00000 -0.00057
Ba6 0.00000 0.00000 0.00598

Mo1 moved by -0.00142 -0.00142 -0.01486
Mo1 0.01735 0.01835 0.18734
Mo2 0.00019 -0.00082 -0.04072
Mo3 0.00075 0.00010 0.00873
Mo4 -0.00114 -0.00016 -0.03974
Mo5 0.00110 -0.00491 -0.02503
Mo6 -0.00049 -0.00036 -0.00729
Mo7 0.00028 0.00016 0.00494
Mo8 -0.00018 0.00003 -0.00721
Mo9 0.00008 0.00004 -0.01312
Mo10 -0.00002 -0.00011 -0.00212
Mo11 -0.00009 -0.00007 0.01071
Mo12 -0.00006 0.00000 -0.00160
Mo13 -0.00009 -0.00001 0.00555
Mo14 -0.00001 -0.00012 0.00114
Mo15 -0.00001 0.00017 0.00418
Mo16 -0.00878 -0.00877 -0.01615
Mo17 -0.00376 0.00019 -0.03351
Mo18 -0.00187 -0.00098 -0.01511
Mo19 0.00056 0.00038 -0.00870
Mo20 -0.00199 -0.00156 -0.00578
Mo21 0.00006 -0.00006 -0.00490
Mo22 0.00029 0.00035 0.00739
Mo23 -0.00061 -0.00042 -0.00016
Mo24 -0.00004 0.00011 0.00379
Mo25 -0.00015 -0.00012 0.00124
Mo26 0.00029 0.00009 0.00752
Mo27 0.00012 -0.00009 0.01139
Mo28 0.00001 0.00009 -0.00320
Mo29 0.00000 -0.00007 -0.00244
Mo30 0.00061 0.00008 -0.00093
Re1 0.00042 -0.00313 0.01128
Re2 0.00001 0.00027 -0.00137
Re3 0.00002 -0.00004 0.00068
Re4 -0.00289 0.00136 -0.01590
Re5 0.00004 0.00003 -0.02470
Re6 0.00007 0.00003 -0.00461
Ba1 0.00000 -0.00001 -0.00441
Ba2 0.00000 0.00000 -0.00259
Ba3 0.00001 0.00000 0.00852
Ba4 -0.00009 -0.00003 0.00155
Ba5 0.00000 0.00000 -0.00054
Ba6 0.00000 0.00000 0.00589

Mo2 moved by 0.00142 0.00142 0.01486
Mo1 -0.00018 0.00085 0.02648
Mo2 -0.01372 -0.01855 -0.23063
Mo3 -0.00028 -0.00032 0.00758
Mo4 0.00017 0.00025 0.00644
Mo5 -0.00008 -0.00029 0.00624
Mo6 0.00013 0.00017 0.00081
Mo7 0.00002 -0.00013 0.00097
Mo8 0.00018 0.00022 0.00160
Mo9 -0.00001 -0.00006 -0.01541
Mo10 0.00005 0.00014 0.00318
Mo11 0.00010 -0.00002 0.01285
Mo12 -0.00001 0.00003 -0.00347
Mo13 0.00009 -0.00008 0.00560
Mo14 0.00002 0.00002 0.00151
Mo15 -0.00012 -0.00002 0.00453
Mo16 0.00098 0.00185 0.00182
Mo17 0.00448 -0.00119 0.02953
Mo18 0.00539 0.00532 -0.01634
Mo19 -0.00019 -0.00052 -0.01104
Mo20 0.00030 0.00035 -0.00042
Mo21 0.00014 0.00018 0.00034
Mo22 -0.00020 -0.00015 0.00276
Mo23 -0.00001 0.00023 0.00037
Mo24 0.00000 0.00000 0.00275
Mo25 0.00005 0.00001 0.00201
Mo26 -0.00007 -0.00014 0.00202
Mo27 0.00006 0.00000 0.01184
Mo28 -0.00008 -0.00002 -0.00568
Mo29 0.00004 0.00000 -0.00281
Mo30 0.00196 0.00512 0.07227
Re1 0.00161 0.00641 0.07902
Re2 -0.00015 -0.00009 -0.00667
Re3 0.00000 0.00000 0.00353
Re4 -0.00027 -0.00036 0.00733
Re5 -0.00003 0.00003 -0.02505
Re6 -0.00006 0.00003 -0.00538
Ba1 -0.00013 -0.00002 -0.00314
Ba2 0.00000 0.00000 -0.00265
Ba3 0.00001 0.00001 0.00870
Ba4 -0.00021 0.00072 0.02132
Ba5 0.00001 0.00000 -0.00068
Ba6 -0.00001 0.00000 0.00601

Mo2 moved by -0.00142 -0.00142 -0.01486
Mo1 0.00019 -0.00083 -0.05502
Mo2 0.01341 0.01806 0.22860
Mo3 0.00028 0.00031 0.01141
Mo4 -0.00020 -0.00024 -0.00211
Mo5 0.00008 0.00030 0.00996
Mo6 -0.00013 -0.00018 -0.00444
Mo7 -0.00002 0.00013 0.00568
Mo8 -0.00020 -0.00021 -0.00352
Mo9 0.00001 0.00005 -0.01203
Mo10 -0.00006 -0.00014 0.00027
Mo11 -0.00010 0.00002 0.01095
Mo12 0.00002 -0.00003 -0.00161
Mo13 -0.00010 0.00007 0.00443
Mo14 -0.00003 -0.00003 0.00206
Mo15 0.00013 0.00002 0.00559
Mo16 -0.00098 -0.00185 -0.03063
Mo17 -0.00421 0.00123 -0.03874
Mo18 -0.00529 -0.00540 0.01857
Mo19 0.00021 0.00054 -0.00722
Mo20 -0.00031 -0.00036 0.00645
Mo21 -0.00015 -0.00018 -0.00199
Mo22 0.00021 0.00015 0.00733
Mo23 0.00000 -0.00024 -0.00473
Mo24 0.00001 0.00000 0.00370
Mo25 -0.00006 -0.00002 0.00048
Mo26 0.00008 0.00014 0.00326
Mo27 -0.00006 0.00000 0.01208
Mo28 0.00008 0.00002 -0.00456
Mo29 -0.00005 0.00000 -0.00330
Mo30 -0.00210 -0.00501 -0.07074
Re1 -0.00158 -0.00596 -0.04861
Re2 0.00016 0.00009 -0.00361
Re3 -0.00001 0.00000 0.00093
Re4 0.00030 0.00035 0.00039
Re5 0.00004 -0.00003 -0.02467
Re6 0.00007 -0.00002 -0.00513
Ba1 0.00013 0.00002 -0.00606
Ba2 0.00000 0.00000 -0.00252
Ba3 -0.00001 -0.00002 0.00845
Ba4 0.00024 -0.00077 -0.01473
Ba5 -0.00001 0.00000 -0.00046
Ba6 0.00001 0.00000 0.00586

Mo3 moved by 0.00142 0.00142 0.01486
Mo1 -0.00076 -0.00008 -0.01376
Mo2 -0.00029 -0.00032 -0.00112
Mo3 -0.01939 -0.01935 -0.19702
Mo4 -0.00038 0.00440 0.02489
Mo5 0.00027 0.00030 0.04919
Mo6 -0.00001 -0.00001 -0.00180
Mo7 -0.00005 -0.00003 0.04636
Mo8 0.00022 0.00431 0.02108
Mo9 0.00029 0.00034 -0.00727
Mo10 -0.00032 -0.00023 -0.00334
Mo11 -0.00013 0.00003 0.01183
Mo12 0.00005 0.00003 0.00021
Mo13 -0.00005 -0.00002 0.00406
Mo14 -0.00003 -0.00005 0.00094
Mo15 0.00006 0.00005 0.00648
Mo16 -0.00008 -0.00075 -0.01291
Mo17 0.00054 0.00052 -0.00631
Mo18 -0.00032 -0.00028 -0.00068
Mo19 0.00913 0.00911 -0.00350
Mo20 0.00442 -0.00039 0.02548
Mo21 0.00003 -0.00001 -0.00066
Mo22 0.00070 0.00076 0.00956
Mo23 0.00430 0.00018 0.01926
Mo24 0.00017 0.00020 0.00732
Mo25 -0.00022 -0.00034 -0.00335
Mo26 0.00019 0.00020 0.00182
Mo27 0.00001 -0.00012 0.01180
Mo28 0.00005 0.00003 -0.00384
Mo29 -0.00023 -0.00008 -0.00770
Mo30 0.00018 0.00017 0.00407
Re1 0.00026 0.00026 0.01697
Re2 -0.00005 -0.00003 0.00625
Re3 -0.00006 -0.00025 -0.00306
Re4 0.00137 0.00138 0.01806
Re5 0.00006 0.00006 -0.02403
Re6 0.00007 0.00008 -0.00552
Ba1 0.00000 0.00000 -0.00465
Ba2 0.00000 0.00000 -0.00257
Ba3 -0.00001 -0.00001 0.00828
Ba4 -0.00003 -0.00003 0.00369
Ba5 0.00000 0.00000 -0.00055
Ba6 -0.00001 0.00000 0.00605

Mo3 moved by -0.00142 -0.00142 -0.01486
Mo1 0.00074 0.00008 -0.01608
Mo2 0.00027 0.00031 0.00270
Mo3 0.01941 0.01937 0.21796
Mo4 0.00037 -0.00464 -0.02396
Mo5 -0.00029 -0.00031 -0.03337
Mo6 0.00000 -0.00001 -0.00198
Mo7 0.00011 0.00010 -0.03817
Mo8 -0.00025 -0.00416 -0.02062
Mo9 -0.00028 -0.00033 -0.01990
Mo10 0.00030 0.00023 0.00672
Mo11 0.00012 -0.00003 0.01190
Mo12 -0.00005 -0.00003 -0.00532
Mo13 0.00004 0.00001 0.00593
Mo14 0.00002 0.00005 0.00250
Mo15 -0.00006 -0.00005 0.00371
Mo16 0.00009 0.00073 -0.01553
Mo17 -0.00052 -0.00050 -0.00517
Mo18 0.00031 0.00027 0.00320
Mo19 -0.00907 -0.00904 -0.01528
Mo20 -0.00466 0.00037 -0.02304
Mo21 -0.00006 0.00000 -0.00108
Mo22 -0.00068 -0.00073 0.00036
Mo23 -0.00416 -0.00020 -0.02126
Mo24 -0.00015 -0.00019 -0.00087
Mo25 0.00021 0.00032 0.00577
Mo26 -0.00017 -0.00019 0.00323
Mo27 -0.00002 0.00011 0.01206
Mo28 -0.00006 -0.00003 -0.00628
Mo29 0.00022 0.00008 0.00154
Mo30 -0.00017 -0.00017 -0.00036
Re1 -0.00024 -0.00024 0.01058
Re2 0.00007 0.00004 -0.01618
Re3 0.00006 0.00025 0.00750
Re4 -0.00138 -0.00139 -0.01061
Re5 -0.00006 -0.00005 -0.02559
Re6 -0.00007 -0.00007 -0.00495
Ba1 0.00000 0.00000 -0.00463
Ba2 0.00000 0.00000 -0.00259
Ba3 0.00001 0.00001 0.00890
Ba4 0.00003 0.00003 0.00298
Ba5 0.00000 0.00000 -0.00055
Ba6 0.00000 0.00000 0.00582

Mo4 moved by 0.00142 0.00142 0.01486
Mo1 0.00113 0.00016 0.02707
Mo2 0.00018 0.00025 0.00527
Mo3 -0.00038 0.00462 0.03599
Mo4 -0.01841 -0.01856 -0.19718
Mo5 -0.00087 0.00388 0.02353
Mo6 -0.00015 -0.00007 0.00737
Mo7 -0.00009 0.00003 0.00247
Mo8 -0.00006 0.00021 0.04526
Mo9 -0.00015 -0.00020 -0.01746
Mo10 0.00031 0.00035 0.00828
Mo11 0.00008 -0.00001 0.01434
Mo12 -0.00011 -0.00001 -0.00365
Mo13 0.00006 -0.00003 0.00599
Mo14 0.00004 0.00006 0.00295
Mo15 -0.00009 0.00001 0.00347
Mo16 0.00156 0.00201 -0.00615
Mo17 -0.00049 -0.00062 -0.00537
Mo18 0.00037 0.00032 -0.00214
Mo19 0.00409 -0.00043 0.00202
Mo20 0.00883 0.00888 0.00772
Mo21 0.00012 0.00021 -0.00612
Mo22 -0.00001 -0.00013 0.00581
Mo23 0.00138 0.00103 0.01235
Mo24 -0.00019 -0.00004 -0.00213
Mo25 0.00015 0.00016 0.00505
Mo26 -0.00010 -0.00040 -0.00141
Mo27 0.00002 0.00010 0.01223
Mo28 -0.00004 -0.00002 -0.00591
Mo29 0.00016 0.00002 -0.00231
Mo30 -0.00035 -0.00020 0.00114
Re1 -0.00051 -0.00051 0.02198
Re2 -0.00029 -0.00022 -0.00774
Re3 0.00009 0.00009 0.00589
Re4 0.00371 -0.00085 0.02455
Re5 -0.00005 -0.00004 -0.02576
Re6 0.00001 -0.00006 -0.00701
Ba1 0.00000 0.00002 -0.00472
Ba2 0.00000 0.00000 -0.00257
Ba3 0.00000 -0.00001 0.00869
Ba4 0.00006 0.00001 0.00303
Ba5 0.00000 -0.00001 -0.00073
Ba6 -0.00001 0.00000 0.00591

Mo4 moved by -0.00142 -0.00142 -0.01486
Mo1 -0.00119 -0.00017 -0.05778
Mo2 -0.00018 -0.00024 -0.00327
Mo3 0.00036 -0.00442 -0.01285
Mo4 0.01849 0.01849 0.19981
Mo5 0.00092 -0.00408 -0.00904
Mo6 0.00016 0.00006 -0.01100
Mo7 0.00009 -0.00003 0.00412
Mo8 0.00008 -0.00018 -0.04595
Mo9 0.00015 0.00020 -0.00998
Mo10 -0.00031 -0.00035 -0.00435
Mo11 -0.00008 0.00001 0.00958
Mo12 0.00012 0.00001 -0.00164
Mo13 -0.00006 0.00002 0.00403
Mo14 -0.00004 -0.00006 0.00052
Mo15 0.00009 0.00000 0.00676
Mo16 -0.00160 -0.00206 -0.02227
Mo17 0.00050 0.00062 -0.00578
Mo18 -0.00036 -0.00031 0.00473
Mo19 -0.00388 0.00046 -0.01781
Mo20 -0.00886 -0.00889 -0.00241
Mo21 -0.00012 -0.00020 0.00492
Mo22 -0.00002 0.00012 0.00378
Mo23 -0.00136 -0.00104 -0.01652
Mo24 0.00019 0.00004 0.00869
Mo25 -0.00014 -0.00016 -0.00262
Mo26 0.00011 0.00040 0.00641
Mo27 -0.00002 -0.00011 0.01177
Mo28 0.00004 0.00003 -0.00444
Mo29 -0.00016 -0.00003 -0.00378
Mo30 0.00035 0.00019 0.00201
Re1 0.00052 0.00050 0.00526
Re2 0.00028 0.00023 -0.00287
Re3 -0.00009 -0.00008 -0.00154
Re4 -0.00396 0.00092 -0.01960
Re5 0.00005 0.00004 -0.02397
Re6 -0.00001 0.00007 -0.00347
Ba1 0.00000 -0.00002 -0.00457
Ba2 0.00000 0.00000 -0.00259
Ba3 0.00000 0.00001 0.00844
Ba4 -0.00007 -0.00001 0.00370
Ba5 0.00000 0.00001 -0.00037
Ba6 0.00000 0.00000 0.00596

Mo5 moved by 0.00142 0.00142 0.01486
Mo1 -0.00114 0.00488 0.01756
Mo2 -0.00008 -0.00029 -0.00100
Mo3 0.00031 0.00033 0.05185
Mo4 -0.00094 0.00407 0.01962
Mo5 -0.01857 -0.01855 -0.19508
Mo6 -0.00029 -0.00017 -0.00450
Mo7 -0.00003 -0.00003 0.00942
Mo8 -0.00038 -0.00027 -0.00176
Mo9 -0.00005 -0.00004 -0.01015
Mo10 -0.00004 -0.00017 -0.00199
Mo11 -0.00009 0.00002 0.01000
Mo12 -0.00003 -0.00001 -0.00115
Mo13 -0.00011 -0.00005 0.00460
Mo14 -0.00004 -0.00010 0.00098
Mo15 0.00010 0.00011 0.00535
Mo16 0.00485 -0.00114 0.01877
Mo17 0.00144 0.00142 0.00266
Mo18 -0.00030 -0.00007 -0.00060
Mo19 0.00130 0.00131 0.00453
Mo20 0.00410 -0.00097 0.01994
Mo21 -0.00017 -0.00028 -0.00345
Mo22 0.00038 0.00038 0.00291
Mo23 -0.00026 -0.00041 -0.00305
Mo24 0.00004 0.00004 0.00402
Mo25 -0.00017 -0.00003 -0.00249
Mo26 0.00010 0.00009 0.00552
Mo27 0.00002 -0.00011 0.01035
Mo28 0.00006 0.00005 -0.00444
Mo29 0.00001 -0.00003 -0.00311
Mo30 -0.00008 -0.00009 0.00017
Re1 0.00049 0.00049 0.05105
Re2 0.00038 0.00039 -0.00179
Re3 -0.00001 0.00001 0.00213
Re4 0.00904 0.00907 0.00986
Re5 0.00004 0.00004 -0.02358
Re6 0.00007 0.00008 -0.00413
Ba1 0.00000 0.00000 -0.00467
Ba2 0.00001 0.00000 -0.00258
Ba3 0.00000 0.00000 0.00848
Ba4 0.00003 0.00003 0.00404
Ba5 0.00000 0.00000 -0.00031
Ba6 -0.00001 -0.00001 0.00601

Mo5 moved by -0.00142 -0.00142 -0.01486
Mo1 0.00109 -0.00518 -0.05004
Mo2 0.00008 0.00030 0.00275
Mo3 -0.00025 -0.00027 -0.03072
Mo4 0.00085 -0.00389 -0.01300
Mo5 0.01865 0.01863 0.21277
Mo6 0.00028 0.00016 0.00101
Mo7 0.00004 0.00004 -0.00274
Mo8 0.00035 0.00025 -0.00064
Mo9 0.00005 0.00004 -0.01731
Mo10 0.00003 0.00017 0.00538
Mo11 0.00009 -0.00002 0.01387
Mo12 0.00004 0.00002 -0.00397
Mo13 0.00011 0.00005 0.00547
Mo14 0.00004 0.00010 0.00255
Mo15 -0.00011 -0.00011 0.00477
Mo16 -0.00515 0.00110 -0.04979
Mo17 -0.00144 -0.00142 -0.01445
Mo18 0.00031 0.00008 0.00327
Mo19 -0.00125 -0.00126 -0.02299
Mo20 -0.00391 0.00088 -0.01184
Mo21 0.00016 0.00027 0.00208
Mo22 -0.00036 -0.00036 0.00731
Mo23 0.00023 0.00037 -0.00182
Mo24 -0.00004 -0.00003 0.00260
Mo25 0.00018 0.00001 0.00490
Mo26 -0.00010 -0.00008 -0.00054
Mo27 -0.00003 0.00011 0.01366
Mo28 -0.00006 -0.00005 -0.00593
Mo29 -0.00002 0.00002 -0.00301
Mo30 0.00009 0.00009 0.00313
Re1 -0.00052 -0.00052 -0.02542
Re2 -0.00037 -0.00038 -0.00828
Re3 0.00001 -0.00001 0.00232
Re4 -0.00894 -0.00896 -0.00204
Re5 -0.00004 -0.00004 -0.02617
Re6 -0.00007 -0.00008 -0.00636
Ba1 0.00000 0.00000 -0.00465
Ba2 -0.00001 0.00000 -0.00258
Ba3 0.00000 0.00000 0.00866
Ba4 -0.00004 -0.00003 0.00271
Ba5 0.00000 0.00000 -0.00079
Ba6 0.00000 0.00001 0.00585

Mo6 moved by 0.00142 0.00142 0.01486
Mo1 0.00049 0.00034 -0.00949
Mo2 0.00012 0.00018 0.00360
Mo3 0.00000 0.00000 0.00958
Mo4 -0.00015 -0.00006 0.01157
Mo5 -0.00029 -0.00016 0.00514
Mo6 -0.01791 -0.01796 -0.20584
Mo7 -0.00020 0.00358 0.01890
Mo8 -0.00023 -0.00028 0.04318
Mo9 -0.00010 -0.00012 -0.01442
Mo10 0.00005 0.00073 0.05845
Mo11 0.00048 0.00059 0.01933
Mo12 -0.00020 -0.00045 -0.00274
Mo13 0.00031 0.00015 0.00697
Mo14 0.00020 0.00017 0.00357
Mo15 -0.00018 -0.00044 0.00115
Mo16 0.00002 -0.00009 -0.01010
Mo17 -0.00029 0.00004 -0.00846
Mo18 0.00018 0.00015 0.00213
Mo19 0.00012 -0.00010 -0.00834
Mo20 0.00023 0.00016 -0.00266
Mo21 0.00898 0.00900 -0.00199
Mo22 0.00385 -0.00001 0.02736
Mo23 0.00087 0.00100 0.00679
Mo24 -0.00003 -0.00012 0.00401
Mo25 0.00135 0.00144 0.00744
Mo26 0.00397 -0.00104 0.02551
Mo27 0.00004 0.00014 0.01473
Mo28 -0.00027 -0.00031 -0.00623
Mo29 0.00030 0.00029 -0.00983
Mo30 -0.00012 -0.00021 0.00000
Re1 -0.00004 -0.00024 0.00872
Re2 -0.00052 0.00397 0.01805
Re3 -0.00016 -0.00005 0.00887
Re4 -0.00028 -0.00013 0.00136
Re5 -0.00027 -0.00010 -0.02564
Re6 -0.00037 -0.00008 -0.01104
Ba1 0.00000 0.00000 -0.00470
Ba2 0.00000 0.00000 -0.00251
Ba3 0.00003 0.00002 0.00864
Ba4 0.00001 0.00001 0.00374
Ba5 0.00000 0.00000 -0.00056
Ba6 0.00000 0.00000 0.00578

Mo6 moved by -0.00142 -0.00142 -0.01486
Mo1 -0.00049 -0.00036 -0.02070
Mo2 -0.00014 -0.00018 -0.00165
Mo3 0.00001 0.00001 0.00940
Mo4 0.00016 0.00007 -0.00680
Mo5 0.00028 0.00017 0.01064
Mo6 0.01796 0.01786 0.20254
Mo7 0.00018 -0.00377 -0.01425
Mo8 0.00023 0.00026 -0.04646
Mo9 0.00013 0.00014 -0.01320
Mo10 -0.00003 -0.00071 -0.05347
Mo11 -0.00046 -0.00060 0.00487
Mo12 0.00021 0.00048 -0.00229
Mo13 -0.00030 -0.00014 0.00306
Mo14 -0.00020 -0.00017 -0.00001
Mo15 0.00017 0.00043 0.00886
Mo16 -0.00003 0.00008 -0.01833
Mo17 0.00030 -0.00002 -0.00256
Mo18 -0.00018 -0.00015 0.00063
Mo19 -0.00013 0.00010 -0.01011
Mo20 -0.00023 -0.00018 0.00873
Mo21 -0.00897 -0.00902 0.00073
Mo22 -0.00407 0.00004 -0.02038
Mo23 -0.00088 -0.00102 -0.01132
Mo24 0.00003 0.00014 0.00214
Mo25 -0.00132 -0.00143 -0.00504
Mo26 -0.00378 0.00101 -0.01854
Mo27 -0.00003 -0.00014 0.00916
Mo28 0.00027 0.00034 -0.00412
Mo29 -0.00032 -0.00032 0.00374
Mo30 0.00012 0.00021 0.00328
Re1 0.00005 0.00026 0.01858
Re2 0.00046 -0.00368 -0.02546
Re3 0.00014 0.00001 -0.00425
Re4 0.00028 0.00015 0.00636
Re5 0.00027 0.00009 -0.02427
Re6 0.00036 0.00008 0.00064
Ba1 0.00000 0.00000 -0.00458
Ba2 0.00000 0.00000 -0.00266
Ba3 -0.00003 -0.00002 0.00854
Ba4 -0.00001 -0.00002 0.00301
Ba5 0.00000 0.00000 -0.00054
Ba6 0.00000 0.00000 0.00608

Mo7 moved by 0.00142 0.00142 0.01486
Mo1 -0.00027 -0.00015 -0.01669
Mo2 0.00002 -0.00013 -0.00142
Mo3 -0.00009 -0.00007 0.05117
Mo4 -0.00009 0.00002 0.00158
Mo5 -0.00003 -0.00003 0.01414
Mo6 -0.00022 0.00377 0.01593
Mo7 -0.01925 -0.01921 -0.20737
Mo8 0.00011 0.00444 0.03089
Mo9 0.00010 0.00010 -0.00502
Mo10 -0.00024 -0.00032 -0.00104
Mo11 -0.00017 -0.00036 0.00721
Mo12 0.00056 0.00059 0.00460
Mo13 -0.00019 -0.00013 0.00422
Mo14 -0.00016 -0.00019 0.00118
Mo15 0.00024 0.00021 0.00791
Mo16 -0.00017 -0.00024 -0.01632
Mo17 0.00004 0.00002 -0.00411
Mo18 -0.00014 0.00002 -0.00076
Mo19 0.00102 0.00102 0.00239
Mo20 0.00004 -0.00011 0.00285
Mo21 0.00382 -0.00030 0.01779
Mo22 0.00906 0.00907 0.00451
Mo23 0.00441 0.00008 0.02964
Mo24 0.00027 0.00032 0.00226
Mo25 -0.00032 -0.00030 -0.00035
Mo26 0.00128 0.00134 0.00989
Mo27 -0.00037 -0.00021 0.00737
Mo28 0.00017 0.00021 -0.00242
Mo29 -0.00036 -0.00038 -0.00543
Mo30 0.00013 0.00012 0.00305
Re1 0.00020 0.00018 0.01744
Re2 0.00052 0.00057 0.04570
Re3 -0.00037 -0.00036 -0.00072
Re4 0.00015 0.00012 -0.00108
Re5 0.00018 0.00016 -0.02505
Re6 0.00016 0.00017 -0.00389
Ba1 0.00000 0.00000 -0.00464
Ba2 0.00000 0.00000 -0.00261
Ba3 -0.00003 -0.00003 0.00863
Ba4 -0.00001 0.00000 0.00303
Ba5 0.00000 0.00000 -0.00057
Ba6 0.00000 0.00000 0.00611

Mo7 moved by -0.00142 -0.00142 -0.01486
Mo1 0.00026 0.00013 -0.01347
Mo2 -0.00002 0.00013 0.00328
Mo3 0.00007 0.00006 -0.03338
Mo4 0.00009 -0.00004 0.00323
Mo5 0.00004 0.00004 0.00199
Mo6 0.00016 -0.00358 -0.01717
Mo7 0.01923 0.01920 0.21511
Mo8 -0.00013 -0.00467 -0.03549
Mo9 -0.00008 -0.00008 -0.02222
Mo10 0.00020 0.00029 0.00412
Mo11 0.00016 0.00035 0.01654
Mo12 -0.00055 -0.00058 -0.00953
Mo13 0.00018 0.00013 0.00580
Mo14 0.00016 0.00018 0.00232
Mo15 -0.00024 -0.00021 0.00225
Mo16 0.00015 0.00023 -0.01244
Mo17 -0.00003 -0.00002 -0.00696
Mo18 0.00014 -0.00001 0.00357
Mo19 -0.00102 -0.00101 -0.02133
Mo20 -0.00005 0.00010 0.00351
Mo21 -0.00364 0.00024 -0.01689
Mo22 -0.00900 -0.00901 0.00500
Mo23 -0.00463 -0.00010 -0.03679
Mo24 -0.00024 -0.00029 0.00414
Mo25 0.00028 0.00026 0.00250
Mo26 -0.00123 -0.00128 -0.00508
Mo27 0.00036 0.00019 0.01653
Mo28 -0.00014 -0.00018 -0.00786
Mo29 0.00035 0.00035 -0.00053
Mo30 -0.00013 -0.00013 0.00012
Re1 -0.00019 -0.00018 0.00982
Re2 -0.00043 -0.00049 -0.05390
Re3 0.00033 0.00036 0.00532
Re4 -0.00013 -0.00009 0.00872
Re5 -0.00018 -0.00016 -0.02471
Re6 -0.00016 -0.00017 -0.00645
Ba1 0.00000 0.00000 -0.00464
Ba2 0.00000 0.00000 -0.00255
Ba3 0.00003 0.00003 0.00854
Ba4 0.00001 0.00000 0.00375
Ba5 0.00000 0.00000 -0.00053
Ba6 0.00000 0.00000 0.00576

Mo8 moved by 0.00142 0.00142 0.01486
Mo1 0.00017 -0.00005 -0.00897
Mo2 0.00019 0.00021 0.00341
Mo3 0.00024 0.00416 0.02916
Mo4 -0.00010 0.00017 0.04746
Mo5 -0.00037 -0.00025 0.00753
Mo6 -0.00022 -0.00027 0.04351
Mo7 0.00012 0.00467 0.03802
Mo8 -0.01888 -0.01887 -0.21580
Mo9 -0.00035 -0.00022 -0.01791
Mo10 -0.00006 0.00005 0.01232
Mo11 0.00015 0.00009 0.01503
Mo12 -0.00012 -0.00024 -0.00690
Mo13 0.00012 0.00006 0.00587
Mo14 0.00010 0.00014 0.00272
Mo15 -0.00019 -0.00014 0.00367
Mo16 0.00041 0.00058 -0.01650
Mo17 -0.00037 -0.00026 -0.00598
Mo18 0.00025 -0.00001 0.00406
Mo19 0.00444 -0.00006 0.01603
Mo20 0.00102 0.00134 0.01700
Mo21 0.00099 0.00087 0.00852
Mo22 0.00455 0.00035 0.03042
Mo23 0.00818 0.00819 -0.00702
Mo24 -0.00013 -0.00042 -0.00241
Mo25 0.00023 0.00037 -0.00139
Mo26 -0.00008 -0.00016 0.00070
Mo27 0.00016 0.00018 0.01201
Mo28 -0.00021 -0.00008 -0.00990
Mo29 0.00019 0.00017 0.00065
Mo30 -0.00013 -0.00007 -0.00072
Re1 -0.00036 -0.00015 0.01084
Re2 0.00006 -0.00012 -0.00673
Re3 0.00033 0.00043 0.01101
Re4 -0.00014 -0.00045 0.00060
Re5 -0.00007 -0.00011 -0.02578
Re6 -0.00014 -0.00012 -0.00504
Ba1 0.00001 0.00000 -0.00456
Ba2 0.00000 0.00000 -0.00264
Ba3 -0.00001 0.00000 0.00865
Ba4 0.00003 0.00003 0.00380
Ba5 -0.00001 0.00000 -0.00052
Ba6 0.00000 0.00000 0.00579

Mo8 moved by -0.00142 -0.00142 -0.01486
Mo1 -0.00015 0.00004 -0.02114
Mo2 -0.00019 -0.00022 -0.00170
Mo3 -0.00024 -0.00431 -0.01250
Mo4 0.00005 -0.00021 -0.04376
Mo5 0.00037 0.00026 0.00865
Mo6 0.00025 0.00027 -0.04615
Mo7 -0.00012 -0.00444 -0.02838
Mo8 0.01890 0.01882 0.21363
Mo9 0.00036 0.00024 -0.00965
Mo10 0.00006 -0.00008 -0.00866
Mo11 -0.00016 -0.00010 0.00876
Mo12 0.00011 0.00025 0.00173
Mo13 -0.00012 -0.00006 0.00411
Mo14 -0.00011 -0.00015 0.00074
Mo15 0.00019 0.00014 0.00644
Mo16 -0.00039 -0.00060 -0.01228
Mo17 0.00037 0.00027 -0.00521
Mo18 -0.00024 0.00000 -0.00123
Mo19 -0.00461 0.00009 -0.03754
Mo20 -0.00101 -0.00139 -0.01093
Mo21 -0.00096 -0.00088 -0.00983
Mo22 -0.00438 -0.00033 -0.01803
Mo23 -0.00821 -0.00822 0.00273
Mo24 0.00012 0.00043 0.00876
Mo25 -0.00022 -0.00038 0.00385
Mo26 0.00008 0.00018 0.00415
Mo27 -0.00016 -0.00019 0.01181
Mo28 0.00021 0.00009 -0.00032
Mo29 -0.00018 -0.00017 -0.00671
Mo30 0.00013 0.00009 0.00414
Re1 0.00035 0.00016 0.01660
Re2 -0.00008 0.00014 -0.00338
Re3 -0.00032 -0.00044 -0.00626
Re4 0.00012 0.00048 0.00710
Re5 0.00007 0.00011 -0.02386
Re6 0.00014 0.00013 -0.00536
Ba1 -0.00001 0.00000 -0.00471
Ba2 0.00000 0.00000 -0.00252
Ba3 0.00001 0.00000 0.00848
Ba4 -0.00003 -0.00003 0.00290
Ba5 0.00001 0.00001 -0.00058
Ba6 0.00000 0.00000 0.00608

Mo9 moved by 0.00142 0.00142 0.01486
Mo1 -0.00008 -0.00004 -0.01559
Mo2 -0.00001 -0.00005 -0.00068
Mo3 0.00029 0.00035 0.01560
Mo4 -0.00016 -0.00020 -0.00147
Mo5 -0.00004 -0.00004 0.01145
Mo6 -0.00011 -0.00012 -0.00223
Mo7 0.00010 0.00010 0.01171
Mo8 -0.00036 -0.00024 -0.00504
Mo9 -0.01847 -0.01899 -0.20723
Mo10 -0.00099 0.00405 0.01933
Mo11 -0.00042 -0.00066 0.01146
Mo12 0.00065 0.00124 0.05444
Mo13 -0.00045 -0.00047 0.00080
Mo14 -0.00043 -0.00052 -0.00180
Mo15 0.00030 0.00038 0.01152
Mo16 -0.00005 -0.00007 -0.01433
Mo17 0.00016 0.00016 -0.00626
Mo18 -0.00005 -0.00004 -0.00026
Mo19 0.00030 0.00025 -0.00583
Mo20 -0.00015 -0.00013 -0.00080
Mo21 -0.00011 -0.00022 -0.00096
Mo22 0.00012 0.00020 0.00052
Mo23 -0.00023 -0.00034 -0.00531
Mo24 0.00969 0.00975 0.00815
Mo25 0.00379 -0.00088 0.02440
Mo26 0.00118 0.00121 0.00589
Mo27 -0.00053 -0.00047 0.01327
Mo28 0.00166 0.00159 0.00750
Mo29 0.00393 -0.00113 0.01312
Mo30 0.00000 0.00001 0.00384
Re1 0.00004 0.00005 0.01497
Re2 0.00058 0.00047 0.04155
Re3 -0.00107 0.00377 0.01171
Re4 0.00004 0.00005 0.00385
Re5 0.00038 0.00045 -0.01706
Re6 0.00048 0.00055 -0.00922
Ba1 0.00000 0.00000 -0.00471
Ba2 0.00000 0.00000 -0.00247
Ba3 -0.00001 -0.00002 0.00757
Ba4 0.00001 0.00000 0.00312
Ba5 0.00000 0.00000 -0.00054
Ba6 0.00000 0.00000 0.00604

Mo9 moved by -0.00142 -0.00142 -0.01486
Mo1 0.00007 0.00004 -0.01434
Mo2 0.00001 0.00006 0.00269
Mo3 -0.00028 -0.00033 0.00299
Mo4 0.00015 0.00019 0.00602
Mo5 0.00005 0.00005 0.00428
Mo6 0.00012 0.00014 -0.00099
Mo7 -0.00009 -0.00008 -0.00546
Mo8 0.00035 0.00023 0.00320
Mo9 0.01853 0.01898 0.18006
Mo10 0.00100 -0.00427 -0.01822
Mo11 0.00042 0.00063 0.01227
Mo12 -0.00061 -0.00117 -0.05757
Mo13 0.00043 0.00047 0.00941
Mo14 0.00042 0.00050 0.00550
Mo15 -0.00029 -0.00037 -0.00153
Mo16 0.00005 0.00007 -0.01419
Mo17 -0.00015 -0.00015 -0.00503
Mo18 0.00005 0.00004 0.00320
Mo19 -0.00030 -0.00025 -0.01237
Mo20 0.00014 0.00012 0.00695
Mo21 0.00013 0.00023 -0.00014
Mo22 -0.00011 -0.00019 0.00928
Mo23 0.00022 0.00033 0.00099
Mo24 -0.00963 -0.00967 -0.00186
Mo25 -0.00402 0.00091 -0.02453
Mo26 -0.00121 -0.00126 -0.00099
Mo27 0.00050 0.00047 0.01072
Mo28 -0.00160 -0.00154 -0.01859
Mo29 -0.00377 0.00102 -0.01664
Mo30 0.00000 -0.00002 -0.00072
Re1 -0.00004 -0.00006 0.01240
Re2 -0.00064 -0.00053 -0.05346
Re3 0.00098 -0.00356 -0.00469
Re4 -0.00003 -0.00004 0.00404
Re5 -0.00037 -0.00044 -0.03269
Re6 -0.00048 -0.00055 -0.00114
Ba1 0.00000 0.00000 -0.00456
Ba2 0.00000 0.00000 -0.00267
Ba3 0.00001 0.00001 0.00954
Ba4 -0.00001 -0.00001 0.00362
Ba5 0.00000 0.00000 -0.00057
Ba6 0.00000 0.00000 0.00582

Mo10 moved by 0.00142 0.00142 0.01486
Mo1 0.00002 0.00010 -0.01096
Mo2 0.00005 0.00014 0.00241
Mo3 -0.00032 -0.00022 0.00440
Mo4 0.00032 0.00034 0.00847
Mo5 -0.00003 -0.00016 0.00416
Mo6 0.00004 0.00070 0.05362
Mo7 -0.00023 -0.00030 0.00083
Mo8 -0.00004 0.00007 0.00947
Mo9 -0.00102 0.00425 0.00622
Mo10 -0.01853 -0.01900 -0.19462
Mo11 0.00016 0.00020 0.01905
Mo12 -0.00059 -0.00032 -0.00614
Mo13 0.00025 0.00025 0.00816
Mo14 0.00026 0.00041 0.00410
Mo15 -0.00043 -0.00053 0.00390
Mo16 0.00011 0.00011 -0.01482
Mo17 -0.00007 -0.00013 -0.00608
Mo18 0.00003 0.00005 0.00235
Mo19 -0.00016 -0.00028 -0.01312
Mo20 0.00014 0.00015 0.00705
Mo21 0.00145 0.00142 0.00712
Mo22 -0.00012 -0.00013 0.00461
Mo23 0.00030 0.00020 -0.00542
Mo24 0.00371 -0.00075 0.02315
Mo25 0.00925 0.00930 -0.00164
Mo26 0.00416 -0.00084 0.03094
Mo27 0.00062 0.00046 0.01028
Mo28 -0.00053 -0.00054 -0.00469
Mo29 0.00172 0.00142 0.00338
Mo30 -0.00003 -0.00006 0.00037
Re1 -0.00006 -0.00013 0.01294
Re2 -0.00065 0.00379 0.00590
Re3 0.00092 0.00073 0.04937
Re4 -0.00016 -0.00009 -0.00040
Re5 -0.00022 -0.00022 -0.02721
Re6 -0.00031 -0.00040 -0.00760
Ba1 0.00001 0.00000 -0.00469
Ba2 -0.00001 0.00000 -0.00260
Ba3 0.00005 0.00004 0.00875
Ba4 -0.00002 -0.00001 0.00356
Ba5 0.00000 0.00000 -0.00058
Ba6 -0.00001 0.00000 0.00601

Mo10 moved by -0.00142 -0.00142 -0.01486
Mo1 -0.00002 -0.00011 -0.01892
Mo2 -0.00005 -0.00014 -0.00050
Mo3 0.00030 0.00024 0.01445
Mo4 -0.00030 -0.00036 -0.00416
Mo5 0.00003 0.00018 0.01152
Mo6 -0.00004 -0.00075 -0.05830
Mo7 0.00021 0.00031 0.00598
Mo8 0.00008 -0.00006 -0.01152
Mo9 0.00097 -0.00406 -0.03132
Mo10 0.01854 0.01900 0.19942
Mo11 -0.00015 -0.00021 0.00503
Mo12 0.00056 0.00031 0.00110
Mo13 -0.00023 -0.00023 0.00211
Mo14 -0.00025 -0.00042 -0.00036
Mo15 0.00042 0.00054 0.00622
Mo16 -0.00010 -0.00012 -0.01367
Mo17 0.00007 0.00013 -0.00509
Mo18 -0.00002 -0.00005 0.00061
Mo19 0.00015 0.00028 -0.00514
Mo20 -0.00014 -0.00017 -0.00090
Mo21 -0.00146 -0.00146 -0.00825
Mo22 0.00009 0.00015 0.00518
Mo23 -0.00030 -0.00021 0.00118
Mo24 -0.00356 0.00072 -0.01532
Mo25 -0.00924 -0.00929 0.00402
Mo26 -0.00437 0.00092 -0.02868
Mo27 -0.00060 -0.00047 0.01400
Mo28 0.00049 0.00055 -0.00618
Mo29 -0.00166 -0.00141 -0.00950
Mo30 0.00003 0.00005 0.00278
Re1 0.00005 0.00014 0.01432
Re2 0.00069 -0.00402 -0.01910
Re3 -0.00083 -0.00067 -0.04328
Re4 0.00015 0.00011 0.00828
Re5 0.00021 0.00022 -0.02277
Re6 0.00029 0.00040 -0.00304
Ba1 -0.00001 0.00000 -0.00458
Ba2 0.00000 0.00000 -0.00256
Ba3 -0.00004 -0.00004 0.00840
Ba4 0.00001 0.00001 0.00320
Ba5 0.00000 0.00000 -0.00052
Ba6 0.00001 0.00000 0.00585

Mo11 moved by 0.00142 0.00142 0.01486
Mo1 0.00009 0.00007 -0.01384
Mo2 0.00010 -0.00002 0.00190
Mo3 -0.00013 0.00003 0.00927
Mo4 0.00008 -0.00001 0.00492
Mo5 -0.00009 0.00001 0.00593
Mo6 0.00048 0.00059 0.00553
Mo7 -0.00017 -0.00034 -0.00143
Mo8 0.00016 0.00010 0.00211
Mo9 -0.00043 -0.00063 -0.01404
Mo10 0.00017 0.00021 0.00880
Mo11 -0.01893 -0.01810 -0.18606
Mo12 -0.00083 0.00292 0.02129
Mo13 0.00123 0.00174 0.02612
Mo14 0.00097 0.00014 0.04327
Mo15 -0.00027 0.00398 0.04235
Mo16 0.00006 -0.00013 -0.01366
Mo17 -0.00017 0.00005 -0.00507
Mo18 0.00001 0.00004 0.00126
Mo19 -0.00012 -0.00012 -0.01040
Mo20 0.00012 0.00003 0.00333
Mo21 0.00013 0.00001 0.00148
Mo22 -0.00028 -0.00008 0.00025
Mo23 0.00016 0.00015 -0.00183
Mo24 -0.00038 -0.00085 0.00079
Mo25 0.00047 0.00066 -0.00042
Mo26 -0.00045 -0.00028 0.00242
Mo27 0.00918 0.00905 0.01212
Mo28 0.00435 -0.00061 0.02120
Mo29 0.00137 0.00182 0.00421
Mo30 -0.00002 -0.00001 0.00076
Re1 -0.00001 -0.00005 0.01302
Re2 -0.00039 -0.00049 -0.00507
Re3 0.00061 0.00099 0.03661
Re4 -0.00002 0.00006 0.00173
Re5 -0.00015 -0.00077 -0.02348
Re6 0.00311 -0.00031 -0.00718
Ba1 0.00000 0.00000 -0.00462
Ba2 0.00000 0.00001 -0.00264
Ba3 -0.00003 0.00019 0.01016
Ba4 0.00000 0.00000 0.00365
Ba5 0.00000 0.00000 -0.00055
Ba6 0.00001 -0.00003 0.00580

Mo11 moved by -0.00142 -0.00142 -0.01486
Mo1 -0.00008 -0.00006 -0.01646
Mo2 -0.00010 0.00002 0.00001
Mo3 0.00012 -0.00003 0.00936
Mo4 -0.00008 0.00002 0.00015
Mo5 0.00009 -0.00003 0.00979
Mo6 -0.00047 -0.00059 -0.00892
Mo7 0.00016 0.00036 0.00789
Mo8 -0.00015 -0.00010 -0.00415
Mo9 0.00041 0.00066 -0.01321
Mo10 -0.00014 -0.00020 -0.00523
Mo11 0.01892 0.01810 0.20818
Mo12 0.00089 -0.00314 -0.02838
Mo13 -0.00121 -0.00169 -0.01602
Mo14 -0.00099 -0.00015 -0.03826
Mo15 0.00025 -0.00376 -0.02987
Mo16 -0.00006 0.00013 -0.01499
Mo17 0.00016 -0.00005 -0.00608
Mo18 0.00000 -0.00003 0.00152
Mo19 0.00011 0.00011 -0.00812
Mo20 -0.00011 -0.00002 0.00298
Mo21 -0.00014 -0.00001 -0.00271
Mo22 0.00027 0.00008 0.00963
Mo23 -0.00016 -0.00015 -0.00229
Mo24 0.00036 0.00086 0.00530
Mo25 -0.00044 -0.00065 0.00313
Mo26 0.00042 0.00028 0.00254
Mo27 -0.00920 -0.00899 0.01223
Mo28 -0.00458 0.00061 -0.03335
Mo29 -0.00135 -0.00186 -0.01018
Mo30 0.00002 0.00001 0.00252
Re1 0.00001 0.00005 0.01448
Re2 0.00040 0.00047 -0.00546
Re3 -0.00066 -0.00104 -0.03362
Re4 0.00001 -0.00006 0.00608
Re5 0.00017 0.00074 -0.02597
Re6 -0.00290 0.00028 -0.00079
Ba1 0.00000 0.00000 -0.00465
Ba2 0.00000 -0.00001 -0.00252
Ba3 0.00004 -0.00017 0.00681
Ba4 -0.00001 0.00000 0.00307
Ba5 0.00000 0.00000 -0.00056
Ba6 -0.00001 0.00003 0.00611

Mo12 moved by 0.00142 0.00142 0.01486
Mo1 0.00006 0.00000 -0.01603
Mo2 -0.00001 0.00003 0.00006
Mo3 0.00005 0.00003 0.01208
Mo4 -0.00012 -0.00001 0.00137
Mo5 -0.00003 -0.00001 0.00928
Mo6 -0.00021 -0.00047 -0.00197
Mo7 0.00056 0.00059 0.01014
Mo8 -0.00012 -0.00025 -0.00522
Mo9 0.00061 0.00118 0.04183
Mo10 -0.00058 -0.00030 -0.00199
Mo11 -0.00089 0.00313 0.03796
Mo12 -0.01777 -0.01790 -0.22934
Mo13 -0.00036 -0.00025 0.00795
Mo14 -0.00026 -0.00041 0.00442
Mo15 0.00062 0.00059 0.04616
Mo16 0.00001 0.00006 -0.01529
Mo17 -0.00005 -0.00006 -0.00455
Mo18 0.00002 -0.00001 0.00054
Mo19 0.00008 0.00012 -0.00821
Mo20 -0.00002 -0.00014 0.00222
Mo21 -0.00046 -0.00022 -0.00165
Mo22 0.00013 0.00014 0.00784
Mo23 -0.00025 -0.00013 -0.00668
Mo24 0.00167 0.00169 0.01833
Mo25 -0.00016 -0.00062 -0.00138
Mo26 0.00030 0.00035 -0.00287
Mo27 0.00293 -0.00094 0.03859
Mo28 0.00975 0.00966 -0.00661
Mo29 0.00400 -0.00115 0.02672
Mo30 0.00004 0.00004 0.00240
Re1 -0.00001 -0.00003 0.01472
Re2 0.00010 0.00014 -0.00047
Re3 -0.00101 0.00373 0.02576
Re4 0.00006 0.00006 0.00420
Re5 0.00045 0.00048 -0.02190
Re6 0.00098 0.00100 0.00265
Ba1 0.00000 0.00000 -0.00467
Ba2 0.00001 0.00000 -0.00261
Ba3 -0.00010 -0.00009 0.00749
Ba4 -0.00001 -0.00001 0.00319
Ba5 0.00000 0.00000 -0.00060
Ba6 -0.00003 -0.00002 0.00611

Mo12 moved by -0.00142 -0.00142 -0.01486
Mo1 -0.00006 0.00000 -0.01418
Mo2 0.00002 -0.00003 0.00191
Mo3 -0.00005 -0.00003 0.00655
Mo4 0.00011 0.00001 0.00338
Mo5 0.00004 0.00002 0.00648
Mo6 0.00021 0.00046 -0.00151
Mo7 -0.00055 -0.00058 -0.00395
Mo8 0.00011 0.00024 0.00341
Mo9 -0.00065 -0.00123 -0.07017
Mo10 0.00058 0.00033 0.00524
Mo11 0.00083 -0.00292 -0.01169
Mo12 0.01778 0.01800 0.22417
Mo13 0.00033 0.00026 0.00179
Mo14 0.00027 0.00038 -0.00116
Mo15 -0.00063 -0.00060 -0.03442
Mo16 0.00000 -0.00006 -0.01345
Mo17 0.00005 0.00005 -0.00657
Mo18 -0.00002 0.00002 0.00239
Mo19 -0.00008 -0.00012 -0.01022
Mo20 0.00002 0.00013 0.00409
Mo21 0.00044 0.00023 0.00026
Mo22 -0.00013 -0.00014 0.00241
Mo23 0.00023 0.00013 0.00237
Mo24 -0.00168 -0.00170 -0.01157
Mo25 0.00018 0.00062 0.00361
Mo26 -0.00030 -0.00035 0.00807
Mo27 -0.00271 0.00087 -0.01205
Mo28 -0.00973 -0.00965 -0.00443
Mo29 -0.00424 0.00120 -0.03513
Mo30 -0.00004 -0.00004 0.00077
Re1 0.00001 0.00002 0.01267
Re2 -0.00009 -0.00014 -0.01011
Re3 0.00105 -0.00403 -0.02371
Re4 -0.00006 -0.00006 0.00375
Re5 -0.00044 -0.00046 -0.02720
Re6 -0.00093 -0.00096 -0.01303
Ba1 0.00000 0.00000 -0.00460
Ba2 -0.00001 0.00000 -0.00255
Ba3 0.00011 0.00010 0.00958
Ba4 0.00001 0.00000 0.00355
Ba5 0.00000 0.00000 -0.00051
Ba6 0.00003 0.00002 0.00576

Mo13 moved by 0.00142 0.00142 0.01486
Mo1 0.00009 0.00001 -0.01551
Mo2 0.00009 -0.00007 0.00157
Mo3 -0.00005 -0.00002 0.00834
Mo4 0.00006 -0.00002 0.00339
Mo5 -0.00011 -0.00005 0.00742
Mo6 0.00031 0.00014 0.00024
Mo7 -0.00019 -0.00013 0.00245
Mo8 0.00012 0.00006 -0.00002
Mo9 -0.00045 -0.00048 -0.01814
Mo10 0.00024 0.00024 0.00481
Mo11 0.00122 0.00172 0.03300
Mo12 -0.00034 -0.00025 0.00051
Mo13 -0.01363 -0.01692 -0.20849
Mo14 0.00623 0.00615 -0.01240
Mo15 0.00302 -0.00183 0.03861
Mo16 0.00011 0.00000 -0.01379
Mo17 -0.00012 -0.00001 -0.00578
Mo18 0.00002 0.00002 0.00095
Mo19 -0.00006 -0.00005 -0.01038
Mo20 0.00007 0.00005 0.00462
Mo21 0.00014 0.00021 0.00125
Mo22 -0.00021 -0.00011 0.00383
Mo23 0.00014 0.00011 -0.00090
Mo24 -0.00050 -0.00039 0.00082
Mo25 0.00040 0.00027 0.00378
Mo26 -0.00015 -0.00013 0.00072
Mo27 0.00013 0.00093 0.05039
Mo28 -0.00015 -0.00031 -0.00718
Mo29 0.00042 0.00024 0.00160
Mo30 -0.00003 0.00002 0.00142
Re1 -0.00007 0.00003 0.01395
Re2 -0.00030 -0.00017 -0.00820
Re3 0.00032 0.00024 -0.00092
Re4 -0.00005 0.00001 0.00257
Re5 0.00272 0.00352 0.04028
Re6 0.00080 0.00580 0.04797
Ba1 -0.00001 0.00001 -0.00467
Ba2 0.00001 0.00000 -0.00238
Ba3 0.00017 0.00124 0.02522
Ba4 0.00001 0.00001 0.00341
Ba5 -0.00001 0.00000 -0.00062
Ba6 -0.00040 -0.00009 0.00626

Mo13 moved by -0.00142 -0.00142 -0.01486
Mo1 -0.00008 -0.00001 -0.01457
Mo2 -0.00009 0.00008 0.00040
Mo3 0.00004 0.00001 0.01020
Mo4 -0.00006 0.00003 0.00143
Mo5 0.00011 0.00005 0.00829
Mo6 -0.00031 -0.00015 -0.00368
Mo7 0.00019 0.00014 0.00402
Mo8 -0.00011 -0.00006 -0.00178
Mo9 0.00043 0.00046 -0.00955
Mo10 -0.00023 -0.00024 -0.00123
Mo11 -0.00121 -0.00171 -0.00919
Mo12 0.00034 0.00025 -0.00566
Mo13 0.01354 0.01742 0.22195
Mo14 -0.00623 -0.00606 0.01626
Mo15 -0.00321 0.00179 -0.02977
Mo16 -0.00011 0.00001 -0.01483
Mo17 0.00012 0.00001 -0.00533
Mo18 -0.00001 -0.00001 0.00189
Mo19 0.00005 0.00005 -0.00815
Mo20 -0.00007 -0.00006 0.00171
Mo21 -0.00015 -0.00020 -0.00279
Mo22 0.00021 0.00011 0.00622
Mo23 -0.00013 -0.00011 -0.00332
Mo24 0.00050 0.00040 0.00552
Mo25 -0.00039 -0.00028 -0.00121
Mo26 0.00015 0.00013 0.00445
Mo27 -0.00018 -0.00094 -0.02805
Mo28 0.00014 0.00030 -0.00352
Mo29 -0.00042 -0.00024 -0.00730
Mo30 0.00003 -0.00002 0.00178
Re1 0.00007 -0.00004 0.01346
Re2 0.00031 0.00017 -0.00231
Re3 -0.00032 -0.00026 0.00568
Re4 0.00005 -0.00001 0.00526
Re5 -0.00229 -0.00371 -0.08818
Re6 -0.00087 -0.00623 -0.06096
Ba1 0.00001 -0.00001 -0.00462
Ba2 -0.00001 0.00000 -0.00275
Ba3 -0.00020 -0.00115 -0.00814
Ba4 -0.00001 -0.00001 0.00333
Ba5 0.00001 0.00000 -0.00048
Ba6 0.00039 0.00010 0.00552

Mo14 moved by 0.00142 0.00142 0.01486
Mo1 0.00001 0.00012 -0.01436
Mo2 0.00002 0.00003 0.00067
Mo3 -0.00003 -0.00006 0.00850
Mo4 0.00004 0.00007 0.00360
Mo5 -0.00004 -0.00011 0.00707
Mo6 0.00021 0.00017 -0.00001
Mo7 -0.00016 -0.00018 0.00266
Mo8 0.00011 0.00015 0.00009
Mo9 -0.00043 -0.00052 -0.01748
Mo10 0.00026 0.00042 0.00398
Mo11 0.00097 0.00012 0.05185
Mo12 -0.00026 -0.00039 0.00021
Mo13 0.00628 0.00611 -0.00915
Mo14 -0.01722 -0.01384 -0.21590
Mo15 -0.00172 0.00320 0.03868
Mo16 0.00001 0.00009 -0.01442
Mo17 -0.00002 -0.00013 -0.00581
Mo18 -0.00007 0.00010 0.00195
Mo19 -0.00004 -0.00007 -0.01042
Mo20 -0.00001 0.00007 0.00407
Mo21 0.00016 0.00030 0.00082
Mo22 -0.00012 -0.00023 0.00409
Mo23 0.00008 0.00013 -0.00113
Mo24 -0.00040 -0.00047 0.00159
Mo25 0.00026 0.00029 0.00482
Mo26 -0.00016 -0.00017 0.00064
Mo27 0.00161 0.00114 0.03128
Mo28 -0.00040 -0.00012 -0.00725
Mo29 0.00028 0.00030 -0.00625
Mo30 0.00001 -0.00004 0.00144
Re1 0.00003 -0.00007 0.01384
Re2 -0.00017 -0.00036 -0.00829
Re3 0.00030 0.00047 0.00676
Re4 0.00000 -0.00006 0.00268
Re5 0.00355 0.00286 0.04077
Re6 0.00593 0.00092 0.05099
Ba1 0.00001 -0.00001 -0.00466
Ba2 0.00001 0.00001 -0.00238
Ba3 0.00122 0.00017 0.02539
Ba4 0.00001 0.00001 0.00341
Ba5 0.00000 0.00000 -0.00063
Ba6 -0.00010 -0.00040 0.00626

Mo14 moved by -0.00142 -0.00142 -0.01486
Mo1 0.00000 -0.00012 -0.01566
Mo2 -0.00002 -0.00002 0.00123
Mo3 0.00002 0.00005 0.01006
Mo4 -0.00004 -0.00006 0.00118
Mo5 0.00004 0.00010 0.00865
Mo6 -0.00020 -0.00017 -0.00359
Mo7 0.00016 0.00019 0.00380
Mo8 -0.00011 -0.00014 -0.00188
Mo9 0.00042 0.00050 -0.01019
Mo10 -0.00025 -0.00041 -0.00048
Mo11 -0.00098 -0.00016 -0.02966
Mo12 0.00026 0.00039 -0.00538
Mo13 -0.00618 -0.00611 0.01952
Mo14 0.01770 0.01375 0.22295
Mo15 0.00168 -0.00340 -0.02981
Mo16 -0.00001 -0.00008 -0.01427
Mo17 0.00002 0.00012 -0.00529
Mo18 0.00007 -0.00009 0.00093
Mo19 0.00005 0.00007 -0.00809
Mo20 0.00001 -0.00007 0.00223
Mo21 -0.00017 -0.00030 -0.00221
Mo22 0.00012 0.00023 0.00596
Mo23 -0.00008 -0.00012 -0.00308
Mo24 0.00040 0.00048 0.00479
Mo25 -0.00025 -0.00029 -0.00220
Mo26 0.00016 0.00017 0.00455
Mo27 -0.00161 -0.00113 -0.00736
Mo28 0.00039 0.00011 -0.00343
Mo29 -0.00028 -0.00030 0.00036
Mo30 -0.00001 0.00004 0.00179
Re1 -0.00004 0.00007 0.01357
Re2 0.00017 0.00036 -0.00219
Re3 -0.00030 -0.00046 -0.00194
Re4 0.00000 0.00006 0.00514
Re5 -0.00374 -0.00244 -0.08867
Re6 -0.00635 -0.00098 -0.06398
Ba1 -0.00001 0.00001 -0.00463
Ba2 0.00000 -0.00001 -0.00274
Ba3 -0.00113 -0.00020 -0.00832
Ba4 -0.00001 -0.00001 0.00332
Ba5 0.00000 0.00001 -0.00047
Ba6 0.00010 0.00039 0.00553

Mo15 moved by 0.00142 0.00142 0.01486
Mo1 0.00001 -0.00016 -0.01413
Mo2 -0.00013 -0.00002 0.00044
Mo3 0.00006 0.00005 0.01070
Mo4 -0.00009 0.00001 0.00075
Mo5 0.00010 0.00011 0.00809
Mo6 -0.00018 -0.00044 -0.00568
Mo7 0.00024 0.00021 0.00608
Mo8 -0.00019 -0.00014 -0.00221
Mo9 0.00029 0.00038 -0.00702
Mo10 -0.00042 -0.00054 0.00060
Mo11 -0.00027 0.00376 0.04671
Mo12 0.00062 0.00057 0.03710
Mo13 0.00319 -0.00182 0.04020
Mo14 -0.00172 0.00337 0.03698
Mo15 -0.01494 -0.01495 -0.23480
Mo16 -0.00016 0.00001 -0.01387
Mo17 0.00006 0.00004 -0.00685
Mo18 -0.00002 -0.00010 0.00100
Mo19 0.00018 0.00019 -0.00869
Mo20 -0.00003 -0.00012 0.00173
Mo21 -0.00044 -0.00013 -0.00442
Mo22 0.00018 0.00016 0.00703
Mo23 -0.00014 -0.00018 -0.00354
Mo24 0.00069 0.00062 0.00204
Mo25 -0.00054 -0.00044 -0.00066
Mo26 0.00022 0.00018 0.00488
Mo27 0.00376 -0.00011 0.04678
Mo28 0.00131 0.00113 0.00517
Mo29 -0.00041 -0.00058 -0.00273
Mo30 0.00007 0.00006 0.00243
Re1 0.00013 0.00012 0.01460
Re2 0.00068 0.00067 -0.00201
Re3 -0.00063 -0.00038 0.00350
Re4 -0.00002 -0.00002 0.00541
Re5 0.00154 0.00155 0.01272
Re6 0.00728 0.00725 0.00295
Ba1 0.00001 0.00001 -0.00470
Ba2 -0.00001 -0.00001 -0.00323
Ba3 -0.00031 -0.00034 0.00824
Ba4 -0.00001 -0.00001 0.00306
Ba5 0.00000 0.00000 -0.00039
Ba6 0.00006 0.00005 0.00576

Mo15 moved by -0.00142 -0.00142 -0.01486
Mo1 -0.00001 0.00017 -0.01591
Mo2 0.00012 0.00002 0.00151
Mo3 -0.00006 -0.00005 0.00792
Mo4 0.00009 0.00000 0.00406
Mo5 -0.00011 -0.00012 0.00752
Mo6 0.00017 0.00043 0.00204
Mo7 -0.00024 -0.00021 0.00042
Mo8 0.00019 0.00014 0.00054
Mo9 -0.00029 -0.00037 -0.02009
Mo10 0.00044 0.00053 0.00292
Mo11 0.00025 -0.00398 -0.02544
Mo12 -0.00064 -0.00061 -0.04349
Mo13 -0.00305 0.00179 -0.02821
Mo14 0.00169 -0.00323 -0.03155
Mo15 0.01500 0.01500 0.24415
Mo16 0.00016 -0.00002 -0.01479
Mo17 -0.00005 -0.00004 -0.00428
Mo18 0.00001 0.00010 0.00189
Mo19 -0.00018 -0.00019 -0.00989
Mo20 0.00003 0.00011 0.00462
Mo21 0.00043 0.00013 0.00281
Mo22 -0.00017 -0.00016 0.00309
Mo23 0.00014 0.00019 -0.00059
Mo24 -0.00069 -0.00062 0.00485
Mo25 0.00052 0.00046 0.00303
Mo26 -0.00022 -0.00018 0.00026
Mo27 -0.00400 0.00009 -0.02515
Mo28 -0.00135 -0.00116 -0.01584
Mo29 0.00042 0.00057 -0.00337
Mo30 -0.00006 -0.00006 0.00078
Re1 -0.00012 -0.00012 0.01285
Re2 -0.00068 -0.00068 -0.00856
Re3 0.00061 0.00039 0.00108
Re4 0.00002 0.00002 0.00233
Re5 -0.00148 -0.00148 -0.05982
Re6 -0.00720 -0.00717 -0.01335
Ba1 -0.00001 -0.00001 -0.00459
Ba2 0.00001 0.00001 -0.00194
Ba3 0.00031 0.00034 0.00909
Ba4 0.00001 0.00002 0.00365
Ba5 0.00000 0.00000 -0.00073
Ba6 -0.00005 -0.00004 0.00618

Mo16 moved by 0.00142 0.00142 0.01486
Mo1 0.00876 0.00875 -0.01359
Mo2 0.00098 0.00183 0.01703
Mo3 -0.00006 -0.00073 0.01120
Mo4 0.00157 0.00205 0.00996
Mo5 0.00512 -0.00113 0.04311
Mo6 0.00003 -0.00008 0.00221
Mo7 -0.00015 -0.00022 0.00142
Mo8 0.00038 0.00058 -0.00317
Mo9 -0.00005 -0.00007 -0.01383
Mo10 0.00010 0.00012 0.00114
Mo11 0.00006 -0.00013 0.01259
Mo12 0.00001 0.00006 -0.00344
Mo13 0.00011 -0.00001 0.00557
Mo14 0.00000 0.00008 0.00173
Mo15 -0.00016 0.00002 0.00552
Mo16 -0.01821 -0.01734 -0.21593
Mo17 -0.00019 0.00350 0.02091
Mo18 0.00087 -0.00014 0.04153
Mo19 -0.00034 -0.00057 -0.00960
Mo20 0.00017 0.00115 0.04622
Mo21 0.00037 0.00047 0.00571
Mo22 -0.00033 -0.00026 0.00192
Mo23 -0.00005 0.00012 0.00422
Mo24 -0.00010 0.00006 0.00300
Mo25 0.00013 0.00004 0.00489
Mo26 -0.00008 -0.00030 -0.00243
Mo27 0.00007 0.00008 0.01409
Mo28 -0.00009 0.00002 -0.00715
Mo29 0.00003 -0.00002 -0.00243
Mo30 -0.00010 -0.00060 0.00396
Re1 0.00282 -0.00046 0.01386
Re2 -0.00027 -0.00001 -0.00834
Re3 0.00007 -0.00002 0.00137
Re4 -0.00145 0.00319 0.02618
Re5 -0.00002 -0.00003 -0.02518
Re6 -0.00001 -0.00006 -0.00637
Ba1 0.00001 0.00001 -0.00488
Ba2 0.00000 0.00000 -0.00258
Ba3 0.00001 0.00000 0.00875
Ba4 0.00002 0.00008 0.00540
Ba5 0.00000 0.00000 -0.00056
Ba6 0.00000 0.00000 0.00598

Mo16 moved by -0.00142 -0.00142 -0.01486
Mo1 -0.00874 -0.00880 -0.01684
Mo2 -0.00098 -0.00187 -0.01543
Mo3 0.00010 0.00074 0.00859
Mo4 -0.00159 -0.00201 -0.00616
Mo5 -0.00488 0.00110 -0.02553
Mo6 -0.00002 0.00009 -0.00599
Mo7 0.00017 0.00025 0.00528
Mo8 -0.00042 -0.00060 0.00105
Mo9 0.00005 0.00007 -0.01369
Mo10 -0.00011 -0.00011 0.00227
Mo11 -0.00006 0.00013 0.01126
Mo12 0.00000 -0.00007 -0.00160
Mo13 -0.00011 0.00000 0.00453
Mo14 -0.00001 -0.00009 0.00188
Mo15 0.00017 -0.00002 0.00460
Mo16 0.01829 0.01735 0.18945
Mo17 0.00018 -0.00375 -0.03405
Mo18 -0.00083 0.00017 -0.04048
Mo19 0.00038 0.00055 -0.00862
Mo20 -0.00015 -0.00112 -0.03911
Mo21 -0.00038 -0.00047 -0.00710
Mo22 0.00034 0.00028 0.00815
Mo23 0.00002 -0.00015 -0.00890
Mo24 0.00011 -0.00006 0.00342
Mo25 -0.00014 -0.00004 -0.00216
Mo26 0.00009 0.00028 0.00766
Mo27 -0.00008 -0.00008 0.01000
Mo28 0.00009 -0.00001 -0.00308
Mo29 -0.00004 0.00002 -0.00389
Mo30 0.00009 0.00062 -0.00069
Re1 -0.00310 0.00045 0.01105
Re2 0.00028 0.00000 -0.00195
Re3 -0.00008 0.00002 0.00301
Re4 0.00137 -0.00289 -0.01624
Re5 0.00002 0.00003 -0.02461
Re6 0.00002 0.00007 -0.00427
Ba1 -0.00001 -0.00001 -0.00444
Ba2 0.00000 0.00000 -0.00258
Ba3 0.00000 0.00000 0.00843
Ba4 -0.00003 -0.00009 0.00144
Ba5 0.00001 0.00000 -0.00054
Ba6 0.00000 0.00000 0.00588

Mo17 moved by 0.00142 0.00142 0.01486
Mo1 0.00374 -0.00017 0.01288
Mo2 0.00427 -0.00122 0.03347
Mo3 0.00053 0.00052 0.00852
Mo4 -0.00051 -0.00062 0.00259
Mo5 0.00144 0.00142 0.01657
Mo6 -0.00029 0.00003 -0.00468
Mo7 0.00004 0.00002 0.00475
Mo8 -0.00037 -0.00027 -0.00120
Mo9 0.00015 0.00015 -0.01428
Mo10 -0.00007 -0.00013 0.00118
Mo11 -0.00016 0.00006 0.01243
Mo12 -0.00005 -0.00006 -0.00149
Mo13 -0.00012 -0.00001 0.00482
Mo14 -0.00002 -0.00012 0.00151
Mo15 0.00005 0.00004 0.00378
Mo16 -0.00016 0.00374 0.01413
Mo17 -0.01664 -0.01665 -0.23112
Mo18 -0.00124 0.00424 0.03342
Mo19 0.00024 0.00022 -0.00332
Mo20 -0.00062 -0.00047 0.00358
Mo21 0.00003 -0.00032 -0.00398
Mo22 0.00043 0.00044 0.00723
Mo23 -0.00028 -0.00035 -0.00251
Mo24 0.00003 0.00001 0.00462
Mo25 -0.00014 -0.00009 0.00074
Mo26 0.00014 0.00016 0.00500
Mo27 0.00003 -0.00015 0.01222
Mo28 0.00011 0.00009 -0.00459
Mo29 -0.00010 0.00003 -0.00385
Mo30 0.00084 0.00084 0.03937
Re1 0.00759 0.00763 0.02312
Re2 0.00004 0.00005 -0.00425
Re3 0.00001 -0.00008 0.00127
Re4 0.00107 0.00107 0.04480
Re5 0.00006 0.00007 -0.02472
Re6 0.00012 0.00011 -0.00418
Ba1 0.00000 0.00001 -0.00409
Ba2 0.00000 0.00000 -0.00254
Ba3 -0.00001 -0.00001 0.00851
Ba4 -0.00022 -0.00022 0.00559
Ba5 0.00000 0.00000 -0.00111
Ba6 0.00001 0.00000 0.00584

Mo17 moved by -0.00142 -0.00142 -0.01486
Mo1 -0.00351 0.00022 -0.04095
Mo2 -0.00442 0.00121 -0.03479
Mo3 -0.00052 -0.00050 0.00965
Mo4 0.00049 0.00062 0.00219
Mo5 -0.00143 -0.00141 -0.00055
Mo6 0.00030 -0.00003 0.00123
Mo7 -0.00004 -0.00002 0.00190
Mo8 0.00037 0.00025 -0.00043
Mo9 -0.00015 -0.00016 -0.01307
Mo10 0.00007 0.00013 0.00218
Mo11 0.00016 -0.00005 0.01142
Mo12 0.00005 0.00006 -0.00351
Mo13 0.00012 0.00001 0.00527
Mo14 0.00002 0.00013 0.00203
Mo15 -0.00006 -0.00005 0.00635
Mo16 0.00021 -0.00351 -0.04081
Mo17 0.01655 0.01656 0.22197
Mo18 0.00123 -0.00438 -0.03381
Mo19 -0.00024 -0.00023 -0.01567
Mo20 0.00062 0.00045 0.00271
Mo21 -0.00002 0.00032 0.00258
Mo22 -0.00043 -0.00044 0.00288
Mo23 0.00026 0.00036 -0.00154
Mo24 -0.00004 -0.00002 0.00174
Mo25 0.00014 0.00008 0.00163
Mo26 -0.00014 -0.00016 0.00027
Mo27 -0.00003 0.00015 0.01173
Mo28 -0.00011 -0.00008 -0.00563
Mo29 0.00010 -0.00002 -0.00227
Mo30 -0.00085 -0.00086 -0.03730
Re1 -0.00767 -0.00770 0.00484
Re2 -0.00005 -0.00006 -0.00618
Re3 -0.00001 0.00008 0.00317
Re4 -0.00100 -0.00100 -0.03589
Re5 -0.00007 -0.00007 -0.02506
Re6 -0.00013 -0.00011 -0.00640
Ba1 -0.00001 -0.00001 -0.00516
Ba2 0.00000 0.00000 -0.00263
Ba3 0.00001 0.00000 0.00868
Ba4 0.00022 0.00022 0.00121
Ba5 0.00000 0.00000 0.00000
Ba6 -0.00001 0.00000 0.00603

Mo18 moved by 0.00142 0.00142 0.01486
Mo1 0.00186 0.00098 0.00130
Mo2 0.00530 0.00541 -0.01680
Mo3 -0.00032 -0.00027 0.00755
Mo4 0.00036 0.00031 -0.00122
Mo5 -0.00030 -0.00007 0.00617
Mo6 0.00018 0.00014 -0.00110
Mo7 -0.00014 0.00002 0.00116
Mo8 0.00024 -0.00001 0.00168
Mo9 -0.00005 -0.00004 -0.01546
Mo10 0.00003 0.00005 0.00262
Mo11 0.00000 0.00004 0.01178
Mo12 0.00002 -0.00002 -0.00346
Mo13 0.00002 0.00001 0.00459
Mo14 -0.00007 0.00009 0.00224
Mo15 -0.00001 -0.00009 0.00462
Mo16 0.00086 -0.00015 0.02741
Mo17 -0.00121 0.00445 0.02902
Mo18 -0.01850 -0.01368 -0.22989
Mo19 -0.00051 -0.00019 -0.01102
Mo20 0.00027 0.00015 0.00715
Mo21 0.00017 0.00015 0.00168
Mo22 -0.00014 -0.00023 0.00294
Mo23 0.00020 0.00019 0.00025
Mo24 -0.00004 0.00001 0.00235
Mo25 0.00015 0.00007 0.00290
Mo26 -0.00014 -0.00007 0.00205
Mo27 -0.00002 0.00008 0.01260
Mo28 -0.00003 -0.00005 -0.00585
Mo29 0.00000 0.00000 -0.00161
Mo30 0.00511 0.00194 0.07245
Re1 0.00640 0.00158 0.07871
Re2 -0.00009 -0.00017 -0.00665
Re3 0.00002 0.00005 0.00282
Re4 -0.00037 -0.00027 0.00741
Re5 0.00003 -0.00003 -0.02502
Re6 0.00002 -0.00005 -0.00497
Ba1 -0.00002 -0.00013 -0.00313
Ba2 0.00000 0.00000 -0.00265
Ba3 0.00001 0.00001 0.00871
Ba4 0.00072 -0.00021 0.02135
Ba5 0.00000 0.00002 -0.00066
Ba6 0.00000 -0.00001 0.00600

Mo18 moved by -0.00142 -0.00142 -0.01486
Mo1 -0.00186 -0.00099 -0.03149
Mo2 -0.00538 -0.00531 0.01811
Mo3 0.00031 0.00028 0.01144
Mo4 -0.00036 -0.00032 0.00567
Mo5 0.00031 0.00008 0.01002
Mo6 -0.00018 -0.00015 -0.00260
Mo7 0.00014 -0.00001 0.00549
Mo8 -0.00025 0.00001 -0.00361
Mo9 0.00004 0.00004 -0.01200
Mo10 -0.00003 -0.00006 0.00088
Mo11 0.00000 -0.00004 0.01204
Mo12 -0.00002 0.00002 -0.00162
Mo13 -0.00002 -0.00002 0.00554
Mo14 0.00007 -0.00010 0.00122
Mo15 0.00001 0.00010 0.00551
Mo16 -0.00084 0.00016 -0.05457
Mo17 0.00126 -0.00418 -0.03824
Mo18 0.01801 0.01338 0.22885
Mo19 0.00053 0.00022 -0.00721
Mo20 -0.00025 -0.00018 -0.00129
Mo21 -0.00018 -0.00015 -0.00325
Mo22 0.00014 0.00024 0.00715
Mo23 -0.00020 -0.00021 -0.00461
Mo24 0.00004 0.00000 0.00410
Mo25 -0.00015 -0.00008 -0.00043
Mo26 0.00014 0.00007 0.00322
Mo27 0.00001 -0.00008 0.01132
Mo28 0.00003 0.00006 -0.00440
Mo29 0.00000 -0.00001 -0.00452
Mo30 -0.00499 -0.00209 -0.07094
Re1 -0.00595 -0.00155 -0.04833
Re2 0.00010 0.00018 -0.00366
Re3 -0.00002 -0.00005 0.00163
Re4 0.00036 0.00029 0.00034
Re5 -0.00003 0.00003 -0.02470
Re6 -0.00002 0.00006 -0.00553
Ba1 0.00002 0.00013 -0.00607
Ba2 0.00000 0.00000 -0.00252
Ba3 -0.00001 -0.00001 0.00844
Ba4 -0.00078 0.00024 -0.01477
Ba5 0.00000 -0.00002 -0.00048
Ba6 0.00000 0.00001 0.00587

Mo19 moved by 0.00142 0.00142 0.01486
Mo1 -0.00055 -0.00034 -0.01510
Mo2 -0.00019 -0.00053 -0.00100
Mo3 0.00908 0.00905 0.01566
Mo4 0.00389 -0.00042 0.01083
Mo5 0.00126 0.00127 0.02186
Mo6 0.00013 -0.00011 -0.00101
Mo7 0.00103 0.00103 0.01531
Mo8 0.00461 -0.00008 0.02734
Mo9 0.00031 0.00025 -0.01062
Mo10 -0.00015 -0.00028 -0.00220
Mo11 -0.00011 -0.00011 0.01075
Mo12 0.00008 0.00012 -0.00160
Mo13 -0.00006 -0.00005 0.00388
Mo14 -0.00004 -0.00008 0.00057
Mo15 0.00018 0.00019 0.00567
Mo16 -0.00035 -0.00054 -0.01453
Mo17 0.00023 0.00022 0.00066
Mo18 -0.00052 -0.00019 -0.00052
Mo19 -0.01919 -0.01916 -0.21426
Mo20 -0.00041 0.00389 0.01192
Mo21 -0.00007 0.00011 -0.00020
Mo22 -0.00016 -0.00014 0.05018
Mo23 -0.00009 0.00460 0.02575
Mo24 0.00026 0.00028 0.01181
Mo25 -0.00031 -0.00017 -0.00316
Mo26 -0.00001 -0.00003 0.01168
Mo27 -0.00010 -0.00011 0.01064
Mo28 0.00002 0.00000 -0.00057
Mo29 -0.00020 -0.00015 -0.00819
Mo30 0.00031 0.00032 0.00542
Re1 0.00040 0.00043 0.01093
Re2 0.00003 0.00009 -0.01108
Re3 -0.00017 -0.00019 -0.00297
Re4 0.00073 0.00072 0.05419
Re5 0.00004 0.00005 -0.02357
Re6 0.00007 0.00008 -0.00402
Ba1 0.00000 0.00000 -0.00464
Ba2 0.00000 0.00000 -0.00251
Ba3 0.00000 0.00000 0.00860
Ba4 0.00002 0.00001 0.00254
Ba5 0.00000 0.00000 -0.00045
Ba6 0.00000 0.00000 0.00599

Mo19 moved by -0.00142 -0.00142 -0.01486
Mo1 0.00058 0.00037 -0.01439
Mo2 0.00020 0.00053 0.00281
Mo3 -0.00912 -0.00909 0.00388
Mo4 -0.00408 0.00047 -0.00896
Mo5 -0.00129 -0.00131 -0.00570
Mo6 -0.00012 0.00009 -0.00278
Mo7 -0.00100 -0.00100 -0.00840
Mo8 -0.00443 0.00007 -0.02621
Mo9 -0.00029 -0.00025 -0.01715
Mo10 0.00016 0.00029 0.00577
Mo11 0.00011 0.00011 0.01303
Mo12 -0.00009 -0.00012 -0.00361
Mo13 0.00006 0.00005 0.00612
Mo14 0.00004 0.00007 0.00291
Mo15 -0.00018 -0.00018 0.00448
Mo16 0.00037 0.00058 -0.01358
Mo17 -0.00025 -0.00023 -0.01167
Mo18 0.00053 0.00021 0.00329
Mo19 0.01926 0.01923 0.19454
Mo20 0.00045 -0.00408 -0.00834
Mo21 0.00005 -0.00011 -0.00149
Mo22 0.00017 0.00016 -0.03947
Mo23 0.00008 -0.00441 -0.02705
Mo24 -0.00027 -0.00028 -0.00511
Mo25 0.00031 0.00017 0.00575
Mo26 0.00001 0.00003 -0.00647
Mo27 0.00010 0.00010 0.01329
Mo28 -0.00003 0.00000 -0.00982
Mo29 0.00020 0.00016 0.00220
Mo30 -0.00032 -0.00033 -0.00232
Re1 -0.00042 -0.00045 0.01610
Re2 -0.00004 -0.00010 0.00084
Re3 0.00018 0.00019 0.00756
Re4 -0.00082 -0.00080 -0.04826
Re5 -0.00004 -0.00005 -0.02607
Re6 -0.00006 -0.00007 -0.00636
Ba1 0.00000 0.00000 -0.00463
Ba2 0.00000 0.00000 -0.00265
Ba3 0.00000 0.00000 0.00854
Ba4 -0.00002 -0.00001 0.00421
Ba5 0.00000 0.00000 -0.00067
Ba6 0.00000 0.00000 0.00587

Mo20 moved by 0.00142 0.00142 0.01486
Mo1 0.00198 0.00153 -0.00645
Mo2 0.00031 0.00036 -0.00262
Mo3 0.00464 -0.00039 0.03584
Mo4 0.00884 0.00887 0.00697
Mo5 0.00391 -0.00090 0.02312
Mo6 0.00023 0.00017 -0.00737
Mo7 0.00004 -0.00011 0.00297
Mo8 0.00101 0.00137 0.01309
Mo9 -0.00014 -0.00013 -0.01761
Mo10 0.00014 0.00016 0.00566
Mo11 0.00011 0.00003 0.01211
Mo12 -0.00002 -0.00013 -0.00358
Mo13 0.00007 0.00005 0.00645
Mo14 -0.00001 0.00007 0.00268
Mo15 -0.00002 -0.00011 0.00366
Mo16 0.00016 0.00111 0.02789
Mo17 -0.00062 -0.00045 -0.00514
Mo18 0.00026 0.00017 0.00572
Mo19 -0.00042 0.00409 0.00217
Mo20 -0.01860 -0.01842 -0.19581
Mo21 -0.00006 -0.00013 0.00758
Mo22 -0.00011 -0.00003 0.00621
Mo23 0.00016 -0.00005 0.04382
Mo24 -0.00004 -0.00023 -0.00255
Mo25 0.00034 0.00031 0.00782
Mo26 -0.00043 -0.00011 -0.00139
Mo27 0.00000 0.00009 0.01370
Mo28 -0.00005 -0.00002 -0.00585
Mo29 0.00008 0.00009 0.00094
Mo30 -0.00019 -0.00035 0.00106
Re1 -0.00050 -0.00050 0.02222
Re2 -0.00017 -0.00032 -0.00720
Re3 0.00001 0.00018 0.00293
Re4 -0.00081 0.00374 0.02383
Re5 -0.00005 -0.00006 -0.02590
Re6 -0.00007 -0.00001 -0.00668
Ba1 0.00002 0.00000 -0.00471
Ba2 0.00000 0.00000 -0.00257
Ba3 0.00000 0.00000 0.00871
Ba4 0.00001 0.00007 0.00309
Ba5 0.00000 0.00000 -0.00072
Ba6 0.00000 -0.00001 0.00591

Mo20 moved by -0.00142 -0.00142 -0.01486
Mo1 -0.00203 -0.00157 -0.02335
Mo2 -0.00031 -0.00035 0.00423
Mo3 -0.00444 0.00037 -0.01266
Mo4 -0.00884 -0.00890 -0.00315
Mo5 -0.00410 0.00095 -0.00863
Mo6 -0.00022 -0.00017 0.00402
Mo7 -0.00004 0.00011 0.00364
Mo8 -0.00102 -0.00135 -0.01481
Mo9 0.00015 0.00012 -0.00988
Mo10 -0.00014 -0.00016 -0.00230
Mo11 -0.00012 -0.00002 0.01177
Mo12 0.00002 0.00013 -0.00171
Mo13 -0.00007 -0.00005 0.00354
Mo14 0.00000 -0.00007 0.00083
Mo15 0.00003 0.00012 0.00655
Mo16 -0.00016 -0.00117 -0.05739
Mo17 0.00063 0.00047 -0.00601
Mo18 -0.00026 -0.00017 -0.00272
Mo19 0.00045 -0.00388 -0.01815
Mo20 0.01853 0.01851 0.20021
Mo21 0.00005 0.00014 -0.00911
Mo22 0.00009 0.00000 0.00340
Mo23 -0.00014 0.00007 -0.04694
Mo24 0.00005 0.00023 0.00910
Mo25 -0.00034 -0.00031 -0.00491
Mo26 0.00044 0.00012 0.00648
Mo27 -0.00001 -0.00010 0.01041
Mo28 0.00005 0.00001 -0.00454
Mo29 -0.00008 -0.00009 -0.00711
Mo30 0.00019 0.00034 0.00204
Re1 0.00049 0.00052 0.00508
Re2 0.00018 0.00031 -0.00332
Re3 -0.00002 -0.00017 0.00157
Re4 0.00088 -0.00399 -0.01900
Re5 0.00005 0.00006 -0.02383
Re6 0.00008 0.00001 -0.00384
Ba1 -0.00002 0.00000 -0.00458
Ba2 0.00000 0.00000 -0.00259
Ba3 0.00001 0.00000 0.00844
Ba4 -0.00001 -0.00008 0.00364
Ba5 0.00001 0.00000 -0.00038
Ba6 0.00000 0.00001 0.00596

Mo21 moved by 0.00142 0.00142 0.01486
Mo1 -0.00007 0.00005 -0.01084
Mo2 0.00014 0.00018 0.00205
Mo3 0.00005 0.00000 0.00971
Mo4 0.00012 0.00021 -0.00326
Mo5 -0.00016 -0.00028 0.00514
Mo6 0.00897 0.00902 -0.00303
Mo7 0.00363 -0.00028 0.01964
Mo8 0.00096 0.00087 0.00815
Mo9 -0.00010 -0.00022 -0.01416
Mo10 0.00146 0.00145 0.00937
Mo11 0.00013 0.00001 0.01397
Mo12 -0.00044 -0.00023 -0.00339
Mo13 0.00015 0.00020 0.00707
Mo14 0.00017 0.00031 0.00329
Mo15 -0.00044 -0.00013 0.00135
Mo16 0.00036 0.00047 -0.00799
Mo17 0.00003 -0.00032 -0.00881
Mo18 0.00017 0.00015 0.00391
Mo19 -0.00006 0.00011 -0.00863
Mo20 -0.00006 -0.00013 0.01155
Mo21 -0.01799 -0.01782 -0.20182
Mo22 -0.00002 0.00384 0.02764
Mo23 -0.00027 -0.00017 0.04247
Mo24 -0.00013 -0.00004 0.00347
Mo25 0.00072 0.00010 0.05600
Mo26 -0.00101 0.00384 0.02407
Mo27 0.00060 0.00047 0.01958
Mo28 -0.00035 -0.00027 -0.00650
Mo29 -0.00005 -0.00016 0.00427
Mo30 -0.00021 -0.00012 -0.00006
Re1 -0.00026 -0.00006 0.00841
Re2 0.00390 -0.00057 0.01675
Re3 0.00030 0.00038 -0.00498
Re4 -0.00016 -0.00027 0.00155
Re5 -0.00009 -0.00028 -0.02571
Re6 -0.00005 -0.00035 -0.01065
Ba1 0.00000 0.00000 -0.00470
Ba2 0.00000 0.00000 -0.00249
Ba3 0.00001 0.00004 0.00863
Ba4 0.00001 0.00000 0.00375
Ba5 0.00000 0.00000 -0.00056
Ba6 0.00000 0.00000 0.00579

Mo21 moved by -0.00142 -0.00142 -0.01486
Mo1 0.00005 -0.00006 -0.01902
Mo2 -0.00015 -0.00018 -0.00027
Mo3 -0.00004 0.00001 0.00928
Mo4 -0.00012 -0.00021 0.00778
Mo5 0.00017 0.00027 0.01066
Mo6 -0.00898 -0.00900 -0.00031
Mo7 -0.00383 0.00026 -0.01509
Mo8 -0.00099 -0.00088 -0.01021
Mo9 0.00014 0.00023 -0.01334
Mo10 -0.00145 -0.00143 -0.00603
Mo11 -0.00014 0.00000 0.00978
Mo12 0.00047 0.00023 -0.00146
Mo13 -0.00014 -0.00021 0.00304
Mo14 -0.00016 -0.00030 0.00026
Mo15 0.00043 0.00012 0.00857
Mo16 -0.00039 -0.00046 -0.02081
Mo17 -0.00001 0.00032 -0.00226
Mo18 -0.00017 -0.00015 -0.00102
Mo19 0.00006 -0.00011 -0.00991
Mo20 0.00006 0.00014 -0.00514
Mo21 0.01789 0.01788 0.20130
Mo22 0.00005 -0.00407 -0.02089
Mo23 0.00026 0.00017 -0.04817
Mo24 0.00014 0.00006 0.00263
Mo25 -0.00070 -0.00010 -0.05214
Mo26 0.00097 -0.00364 -0.01732
Mo27 -0.00062 -0.00045 0.00478
Mo28 0.00038 0.00027 -0.00382
Mo29 0.00000 0.00013 -0.01034
Mo30 0.00021 0.00012 0.00339
Re1 0.00028 0.00008 0.01889
Re2 -0.00361 0.00051 -0.02424
Re3 -0.00033 -0.00039 0.00951
Re4 0.00018 0.00026 0.00619
Re5 0.00008 0.00028 -0.02417
Re6 0.00005 0.00034 0.00012
Ba1 0.00000 0.00000 -0.00458
Ba2 0.00000 0.00000 -0.00267
Ba3 -0.00001 -0.00004 0.00852
Ba4 -0.00002 -0.00001 0.00298
Ba5 0.00000 0.00000 -0.00055
Ba6 0.00000 0.00000 0.00608

Mo22 moved by 0.00142 0.00142 0.01486
Mo1 -0.00028 -0.00033 -0.01733
Mo2 -0.00021 -0.00014 -0.00139
Mo3 0.00068 0.00074 0.01399
Mo4 0.00002 -0.00013 0.00346
Mo5 0.00036 0.00036 0.00576
Mo6 0.00407 -0.00003 0.02341
Mo7 0.00900 0.00902 0.00335
Mo8 0.00438 0.00035 0.02199
Mo9 0.00012 0.00020 -0.01810
Mo10 -0.00012 -0.00014 0.00140
Mo11 -0.00028 -0.00008 0.00719
Mo12 0.00013 0.00014 0.00004
Mo13 -0.00021 -0.00011 0.00383
Mo14 -0.00012 -0.00023 0.00083
Mo15 0.00017 0.00016 0.00700
Mo16 -0.00033 -0.00026 -0.01733
Mo17 0.00042 0.00043 -0.00348
Mo18 -0.00013 -0.00023 -0.00074
Mo19 -0.00019 -0.00018 0.03481
Mo20 -0.00010 0.00000 0.00463
Mo21 -0.00004 0.00407 0.02493
Mo22 -0.01923 -0.01923 -0.20518
Mo23 0.00032 0.00433 0.02054
Mo24 -0.00006 -0.00008 0.01419
Mo25 -0.00013 -0.00014 0.00000
Mo26 0.00028 0.00030 0.05186
Mo27 -0.00009 -0.00027 0.00717
Mo28 0.00041 0.00037 0.00054
Mo29 -0.00027 -0.00022 -0.00618
Mo30 0.00009 0.00009 0.00356
Re1 0.00012 0.00014 0.01738
Re2 0.00109 0.00108 0.00283
Re3 -0.00021 -0.00028 -0.00126
Re4 -0.00001 -0.00002 0.01256
Re5 0.00014 0.00016 -0.02449
Re6 0.00020 0.00021 -0.00135
Ba1 0.00001 0.00001 -0.00470
Ba2 0.00000 0.00000 -0.00259
Ba3 -0.00002 -0.00002 0.00858
Ba4 0.00000 0.00000 0.00286
Ba5 0.00000 0.00000 -0.00058
Ba6 0.00000 0.00000 0.00604

Mo22 moved by -0.00142 -0.00142 -0.01486
Mo1 0.00030 0.00034 -0.01252
Mo2 0.00021 0.00016 0.00319
Mo3 -0.00070 -0.00076 0.00478
Mo4 0.00002 0.00013 0.00145
Mo5 -0.00038 -0.00038 0.01016
Mo6 -0.00384 0.00002 -0.02433
Mo7 -0.00905 -0.00906 0.00386
Mo8 -0.00455 -0.00033 -0.02647
Mo9 -0.00011 -0.00019 -0.00930
Mo10 0.00010 0.00014 0.00196
Mo11 0.00028 0.00008 0.01658
Mo12 -0.00013 -0.00014 -0.00538
Mo13 0.00021 0.00011 0.00622
Mo14 0.00012 0.00023 0.00269
Mo15 -0.00018 -0.00016 0.00305
Mo16 0.00034 0.00029 -0.01109
Mo17 -0.00044 -0.00045 -0.00783
Mo18 0.00015 0.00024 0.00347
Mo19 0.00014 0.00012 -0.05484
Mo20 0.00010 0.00004 0.00183
Mo21 0.00003 -0.00384 -0.02361
Mo22 0.01923 0.01923 0.21445
Mo23 -0.00030 -0.00449 -0.02743
Mo24 0.00005 0.00008 -0.00775
Mo25 0.00013 0.00014 0.00238
Mo26 -0.00026 -0.00028 -0.04585
Mo27 0.00009 0.00027 0.01676
Mo28 -0.00041 -0.00037 -0.01043
Mo29 0.00026 0.00023 0.00012
Mo30 -0.00009 -0.00010 -0.00019
Re1 -0.00013 -0.00015 0.01003
Re2 -0.00107 -0.00107 -0.01262
Re3 0.00022 0.00028 0.00574
Re4 -0.00001 0.00001 -0.00524
Re5 -0.00014 -0.00015 -0.02534
Re6 -0.00020 -0.00021 -0.00908
Ba1 -0.00001 -0.00001 -0.00459
Ba2 0.00000 0.00000 -0.00256
Ba3 0.00002 0.00002 0.00862
Ba4 0.00000 0.00000 0.00384
Ba5 0.00000 0.00000 -0.00054
Ba6 0.00000 0.00000 0.00582

Mo23 moved by 0.00142 0.00142 0.01486
Mo1 0.00059 0.00041 -0.01719
Mo2 -0.00001 0.00024 0.00349
Mo3 0.00415 0.00019 0.02860
Mo4 0.00135 0.00104 0.01667
Mo5 -0.00024 -0.00039 0.00748
Mo6 0.00087 0.00102 0.00735
Mo7 0.00463 0.00009 0.03809
Mo8 0.00818 0.00819 -0.00580
Mo9 -0.00021 -0.00034 -0.01691
Mo10 0.00030 0.00021 -0.00161
Mo11 0.00015 0.00015 0.01209
Mo12 -0.00023 -0.00013 -0.00707
Mo13 0.00013 0.00010 0.00623
Mo14 0.00007 0.00012 0.00270
Mo15 -0.00014 -0.00018 0.00358
Mo16 -0.00004 0.00014 -0.00780
Mo17 -0.00027 -0.00036 -0.00608
Mo18 0.00020 0.00020 0.00375
Mo19 -0.00007 0.00441 0.01564
Mo20 0.00013 -0.00009 0.04802
Mo21 -0.00026 -0.00016 0.04502
Mo22 0.00032 0.00450 0.03016
Mo23 -0.01877 -0.01877 -0.21645
Mo24 -0.00035 -0.00014 -0.00278
Mo25 0.00008 -0.00002 0.01178
Mo26 -0.00013 -0.00010 0.00046
Mo27 0.00008 0.00016 0.01579
Mo28 -0.00007 -0.00018 -0.00954
Mo29 0.00040 0.00030 0.00421
Mo30 -0.00007 -0.00013 -0.00058
Re1 -0.00013 -0.00036 0.01080
Re2 -0.00014 0.00001 -0.00581
Re3 0.00016 0.00019 0.00636
Re4 -0.00047 -0.00011 0.00037
Re5 -0.00011 -0.00008 -0.02590
Re6 -0.00011 -0.00015 -0.00554
Ba1 0.00000 0.00001 -0.00457
Ba2 0.00000 0.00000 -0.00262
Ba3 0.00001 -0.00001 0.00859
Ba4 0.00002 0.00003 0.00374
Ba5 0.00000 -0.00001 -0.00052
Ba6 0.00000 0.00000 0.00580

Mo23 moved by -0.00142 -0.00142 -0.01486
Mo1 -0.00061 -0.00040 -0.01296
Mo2 0.00000 -0.00023 -0.00161
Mo3 -0.00431 -0.00019 -0.01188
Mo4 -0.00139 -0.00103 -0.01222
Mo5 0.00025 0.00039 0.00871
Mo6 -0.00088 -0.00100 -0.01075
Mo7 -0.00441 -0.00009 -0.02837
Mo8 -0.00821 -0.00822 0.00395
Mo9 0.00024 0.00033 -0.01060
Mo10 -0.00030 -0.00020 0.00501
Mo11 -0.00017 -0.00015 0.01163
Mo12 0.00025 0.00013 0.00198
Mo13 -0.00014 -0.00011 0.00381
Mo14 -0.00008 -0.00012 0.00075
Mo15 0.00015 0.00019 0.00654
Mo16 0.00003 -0.00013 -0.02091
Mo17 0.00028 0.00035 -0.00511
Mo18 -0.00021 -0.00019 -0.00109
Mo19 0.00010 -0.00459 -0.03719
Mo20 -0.00017 0.00004 -0.04275
Mo21 0.00027 0.00019 -0.04564
Mo22 -0.00030 -0.00432 -0.01780
Mo23 0.01872 0.01879 0.21186
Mo24 0.00036 0.00014 0.00909
Mo25 -0.00011 0.00003 -0.00909
Mo26 0.00015 0.00009 0.00438
Mo27 -0.00009 -0.00016 0.00814
Mo28 0.00008 0.00018 -0.00071
Mo29 -0.00041 -0.00029 -0.01011
Mo30 0.00009 0.00013 0.00398
Re1 0.00014 0.00035 0.01663
Re2 0.00015 -0.00003 -0.00419
Re3 -0.00016 -0.00018 -0.00186
Re4 0.00049 0.00010 0.00732
Re5 0.00012 0.00008 -0.02377
Re6 0.00012 0.00015 -0.00492
Ba1 0.00000 -0.00001 -0.00470
Ba2 0.00000 0.00000 -0.00254
Ba3 0.00000 0.00001 0.00855
Ba4 -0.00003 -0.00003 0.00296
Ba5 0.00001 0.00001 -0.00058
Ba6 0.00000 0.00000 0.00607

Mo24 moved by 0.00142 0.00142 0.01486
Mo1 0.00004 -0.00011 -0.01547
Mo2 -0.00001 0.00000 0.00050
Mo3 0.00015 0.00019 0.01343
Mo4 -0.00019 -0.00004 -0.00304
Mo5 0.00004 0.00004 0.00845
Mo6 0.00000 -0.00010 -0.00081
Mo7 0.00025 0.00030 0.00232
Mo8 -0.00012 -0.00042 -0.00646
Mo9 0.00964 0.00969 -0.00832
Mo10 0.00356 -0.00070 0.01996
Mo11 -0.00036 -0.00085 0.00992
Mo12 0.00167 0.00170 0.01248
Mo13 -0.00049 -0.00039 0.00277
Mo14 -0.00040 -0.00047 0.00023
Mo15 0.00068 0.00061 0.00383
Mo16 -0.00011 0.00006 -0.01443
Mo17 0.00004 0.00001 -0.00414
Mo18 -0.00003 0.00001 0.00058
Mo19 0.00026 0.00028 -0.00087
Mo20 -0.00004 -0.00023 -0.00269
Mo21 -0.00012 -0.00003 -0.00016
Mo22 -0.00007 -0.00009 0.01582
Mo23 -0.00035 -0.00013 -0.00805
Mo24 -0.01874 -0.01865 -0.19230
Mo25 -0.00074 0.00338 0.01871
Mo26 0.00020 0.00030 0.04610
Mo27 -0.00085 -0.00020 0.01167
Mo28 0.00103 0.00048 0.04477
Mo29 -0.00121 0.00476 0.01851
Mo30 0.00003 0.00000 0.00191
Re1 0.00007 0.00005 0.01314
Re2 0.00105 0.00104 -0.00286
Re3 0.00449 -0.00109 0.01949
Re4 -0.00001 0.00001 0.00859
Re5 0.00030 0.00034 -0.02297
Re6 0.00042 0.00029 -0.00082
Ba1 0.00000 -0.00001 -0.00454
Ba2 0.00000 0.00001 -0.00253
Ba3 -0.00005 -0.00005 0.00856
Ba4 0.00000 -0.00001 0.00322
Ba5 0.00000 0.00000 -0.00055
Ba6 0.00000 0.00000 0.00604

Mo24 moved by -0.00142 -0.00142 -0.01486
Mo1 -0.00004 0.00009 -0.01437
Mo2 0.00000 0.00000 0.00144
Mo3 -0.00017 -0.00020 0.00524
Mo4 0.00019 0.00004 0.00779
Mo5 -0.00003 -0.00003 0.00703
Mo6 0.00005 0.00015 -0.00266
Mo7 -0.00026 -0.00031 0.00419
Mo8 0.00013 0.00043 0.00472
Mo9 -0.00968 -0.00973 -0.01838
Mo10 -0.00371 0.00077 -0.01851
Mo11 0.00037 0.00087 0.01438
Mo12 -0.00167 -0.00170 -0.01745
Mo13 0.00051 0.00039 0.00747
Mo14 0.00040 0.00048 0.00344
Mo15 -0.00069 -0.00062 0.00666
Mo16 0.00010 -0.00006 -0.01402
Mo17 -0.00004 -0.00002 -0.00701
Mo18 0.00004 -0.00001 0.00233
Mo19 -0.00027 -0.00029 -0.01780
Mo20 0.00005 0.00023 0.00898
Mo21 0.00014 0.00007 -0.00099
Mo22 0.00005 0.00007 -0.00612
Mo23 0.00036 0.00015 0.00384
Mo24 0.01861 0.01862 0.19705
Mo25 0.00082 -0.00353 -0.01858
Mo26 -0.00027 -0.00039 -0.04242
Mo27 0.00086 0.00021 0.01262
Mo28 -0.00101 -0.00047 -0.05465
Mo29 0.00119 -0.00451 -0.02192
Mo30 -0.00002 0.00000 0.00123
Re1 -0.00007 -0.00005 0.01415
Re2 -0.00111 -0.00110 -0.00722
Re3 -0.00416 0.00106 -0.01237
Re4 0.00001 0.00000 -0.00086
Re5 -0.00030 -0.00035 -0.02717
Re6 -0.00044 -0.00032 -0.01013
Ba1 0.00000 0.00001 -0.00473
Ba2 -0.00001 -0.00001 -0.00264
Ba3 0.00005 0.00004 0.00865
Ba4 0.00000 0.00001 0.00353
Ba5 0.00000 0.00000 -0.00055
Ba6 0.00000 0.00000 0.00583

Mo25 moved by 0.00142 0.00142 0.01486
Mo1 0.00014 0.00012 -0.01498
Mo2 0.00005 0.00002 0.00176
Mo3 -0.00021 -0.00034 0.00487
Mo4 0.00014 0.00016 0.00615
Mo5 -0.00016 -0.00003 0.00415
Mo6 0.00132 0.00143 0.00458
Mo7 -0.00030 -0.00029 0.00197
Mo8 0.00021 0.00038 -0.00350
Mo9 0.00400 -0.00092 0.01202
Mo10 0.00924 0.00930 -0.00108
Mo11 0.00044 0.00067 0.01028
Mo12 -0.00017 -0.00063 -0.00493
Mo13 0.00039 0.00028 0.00765
Mo14 0.00026 0.00030 0.00533
Mo15 -0.00053 -0.00046 0.00320
Mo16 0.00013 0.00004 -0.01073
Mo17 -0.00014 -0.00009 -0.00602
Mo18 0.00015 0.00008 0.00311
Mo19 -0.00031 -0.00019 -0.01363
Mo20 0.00033 0.00032 0.00935
Mo21 0.00068 0.00010 0.05289
Mo22 -0.00012 -0.00015 0.00371
Mo23 0.00010 -0.00001 0.00819
Mo24 -0.00080 0.00353 0.02260
Mo25 -0.01846 -0.01808 -0.20079
Mo26 -0.00070 0.00402 0.02967
Mo27 0.00019 0.00017 0.01996
Mo28 -0.00057 -0.00039 -0.00309
Mo29 0.00045 0.00053 0.04546
Mo30 -0.00006 -0.00004 0.00027
Re1 -0.00015 -0.00008 0.01291
Re2 0.00368 -0.00068 0.00775
Re3 0.00146 0.00169 0.00718
Re4 -0.00010 -0.00019 -0.00069
Re5 -0.00019 -0.00028 -0.02712
Re6 -0.00042 -0.00032 -0.00906
Ba1 0.00000 0.00001 -0.00469
Ba2 -0.00001 0.00000 -0.00257
Ba3 0.00003 0.00004 0.00885
Ba4 -0.00002 -0.00001 0.00360
Ba5 0.00000 0.00000 -0.00060
Ba6 0.00001 -0.00001 0.00604

Mo25 moved by -0.00142 -0.00142 -0.01486
Mo1 -0.00015 -0.00011 -0.01494
Mo2 -0.00006 -0.00001 0.00023
Mo3 0.00022 0.00032 0.01398
Mo4 -0.00015 -0.00016 -0.00153
Mo5 0.00019 0.00002 0.01154
Mo6 -0.00135 -0.00144 -0.00788
Mo7 0.00031 0.00027 0.00482
Mo8 -0.00023 -0.00037 0.00172
Mo9 -0.00381 0.00086 -0.03689
Mo10 -0.00924 -0.00929 0.00458
Mo11 -0.00046 -0.00064 0.01385
Mo12 0.00017 0.00060 0.00008
Mo13 -0.00039 -0.00027 0.00266
Mo14 -0.00025 -0.00028 -0.00170
Mo15 0.00053 0.00044 0.00688
Mo16 -0.00014 -0.00004 -0.01778
Mo17 0.00014 0.00008 -0.00514
Mo18 -0.00014 -0.00007 -0.00023
Mo19 0.00031 0.00016 -0.00471
Mo20 -0.00035 -0.00030 -0.00338
Mo21 -0.00075 -0.00010 -0.05526
Mo22 0.00014 0.00013 0.00609
Mo23 -0.00009 0.00005 -0.01269
Mo24 0.00077 -0.00338 -0.01469
Mo25 0.01850 0.01814 0.20410
Mo26 0.00077 -0.00425 -0.02732
Mo27 -0.00020 -0.00015 0.00408
Mo28 0.00058 0.00035 -0.00755
Mo29 -0.00041 -0.00047 -0.05018
Mo30 0.00006 0.00004 0.00289
Re1 0.00016 0.00007 0.01439
Re2 -0.00391 0.00071 -0.02083
Re3 -0.00145 -0.00164 -0.00292
Re4 0.00011 0.00019 0.00854
Re5 0.00018 0.00027 -0.02289
Re6 0.00042 0.00029 -0.00156
Ba1 0.00000 -0.00001 -0.00458
Ba2 0.00000 0.00000 -0.00259
Ba3 -0.00003 -0.00004 0.00833
Ba4 0.00001 0.00001 0.00316
Ba5 0.00000 0.00000 -0.00050
Ba6 -0.00001 0.00001 0.00581

Mo26 moved by 0.00142 0.00142 0.01486
Mo1 -0.00029 -0.00009 -0.01996
Mo2 -0.00007 -0.00013 0.00037
Mo3 0.00017 0.00018 0.00871
Mo4 -0.00010 -0.00038 -0.00152
Mo5 0.00009 0.00008 0.01089
Mo6 0.00377 -0.00099 0.01903
Mo7 0.00124 0.00130 0.01085
Mo8 -0.00007 -0.00017 -0.00248
Mo9 0.00120 0.00124 -0.01018
Mo10 0.00439 -0.00088 0.03271
Mo11 -0.00043 -0.00028 0.01196
Mo12 0.00030 0.00034 -0.00804
Mo13 -0.00015 -0.00013 0.00326
Mo14 -0.00016 -0.00017 -0.00013
Mo15 0.00022 0.00018 0.00727
Mo16 -0.00008 -0.00029 -0.01935
Mo17 0.00014 0.00016 -0.00321
Mo18 -0.00014 -0.00006 0.00087
Mo19 -0.00002 -0.00004 -0.00032
Mo20 -0.00042 -0.00011 -0.00076
Mo21 -0.00096 0.00364 0.01888
Mo22 0.00024 0.00027 0.05271
Mo23 -0.00014 -0.00008 -0.00395
Mo24 0.00025 0.00036 0.04817
Mo25 -0.00074 0.00427 0.03092
Mo26 -0.01734 -0.01719 -0.20898
Mo27 -0.00030 -0.00041 0.01066
Mo28 0.00016 0.00012 -0.00241
Mo29 -0.00034 -0.00005 -0.00315
Mo30 0.00009 0.00008 0.00116
Re1 0.00014 0.00014 0.01579
Re2 0.00853 0.00857 0.00025
Re3 -0.00010 -0.00036 0.00480
Re4 0.00041 0.00041 0.01142
Re5 0.00018 0.00020 -0.02617
Re6 0.00029 0.00026 -0.00048
Ba1 0.00000 -0.00001 -0.00449
Ba2 -0.00001 0.00000 -0.00263
Ba3 0.00001 0.00000 0.00889
Ba4 -0.00001 -0.00001 0.00319
Ba5 0.00000 0.00000 -0.00053
Ba6 0.00001 0.00001 0.00598

Mo26 moved by -0.00142 -0.00142 -0.01486
Mo1 0.00030 0.00010 -0.01008
Mo2 0.00008 0.00014 0.00162
Mo3 -0.00019 -0.00020 0.01011
Mo4 0.00011 0.00042 0.00630
Mo5 -0.00011 -0.00010 0.00483
Mo6 -0.00397 0.00106 -0.02499
Mo7 -0.00127 -0.00133 -0.00414
Mo8 0.00009 0.00017 0.00098
Mo9 -0.00119 -0.00123 -0.01704
Mo10 -0.00414 0.00088 -0.02693
Mo11 0.00043 0.00027 0.01207
Mo12 -0.00030 -0.00035 0.00289
Mo13 0.00015 0.00014 0.00698
Mo14 0.00016 0.00017 0.00378
Mo15 -0.00022 -0.00018 0.00267
Mo16 0.00009 0.00029 -0.00926
Mo17 -0.00014 -0.00016 -0.00794
Mo18 0.00014 0.00007 0.00205
Mo19 0.00000 0.00002 -0.01848
Mo20 0.00045 0.00012 0.00711
Mo21 0.00102 -0.00384 -0.02249
Mo22 -0.00030 -0.00032 -0.04501
Mo23 0.00015 0.00010 -0.00002
Mo24 -0.00022 -0.00034 -0.04030
Mo25 0.00074 -0.00399 -0.02608
Mo26 0.01732 0.01714 0.21377
Mo27 0.00029 0.00041 0.01351
Mo28 -0.00018 -0.00013 -0.00819
Mo29 0.00033 0.00005 -0.00309
Mo30 -0.00009 -0.00009 0.00200
Re1 -0.00015 -0.00014 0.01150
Re2 -0.00859 -0.00863 -0.01000
Re3 0.00010 0.00036 -0.00034
Re4 -0.00043 -0.00042 -0.00386
Re5 -0.00019 -0.00020 -0.02363
Re6 -0.00029 -0.00026 -0.01005
Ba1 0.00000 0.00000 -0.00479
Ba2 0.00001 0.00001 -0.00254
Ba3 -0.00001 0.00000 0.00821
Ba4 0.00000 0.00001 0.00356
Ba5 0.00000 0.00000 -0.00056
Ba6 -0.00001 -0.00001 0.00588

Mo27 moved by 0.00142 0.00142 0.01486
Mo1 -0.00012 0.00008 -0.01443
Mo2 0.00006 0.00001 0.00082
Mo3 0.00001 -0.00012 0.00919
Mo4 0.00002 0.00011 0.00263
Mo5 0.00002 -0.00011 0.00618
Mo6 0.00003 0.00014 0.00113
Mo7 -0.00036 -0.00020 -0.00135
Mo8 0.00016 0.00019 -0.00073
Mo9 -0.00050 -0.00049 -0.01243
Mo10 0.00061 0.00048 -0.00008
Mo11 0.00923 0.00902 0.01210
Mo12 0.00271 -0.00088 0.02174
Mo13 0.00016 0.00093 0.04497
Mo14 0.00162 0.00114 0.02117
Mo15 0.00400 -0.00010 0.04208
Mo16 0.00008 0.00008 -0.01236
Mo17 0.00003 -0.00015 -0.00531
Mo18 -0.00002 0.00008 0.00206
Mo19 -0.00010 -0.00011 -0.01058
Mo20 0.00001 0.00010 0.00491
Mo21 0.00061 0.00047 0.00673
Mo22 -0.00009 -0.00027 0.00012
Mo23 0.00009 0.00017 0.00166
Mo24 -0.00086 -0.00021 0.00252
Mo25 0.00020 0.00016 0.00932
Mo26 -0.00030 -0.00042 0.00103
Mo27 -0.01790 -0.01838 -0.19343
Mo28 -0.00059 0.00429 0.02691
Mo29 0.00078 0.00025 0.03432
Mo30 -0.00002 -0.00002 0.00113
Re1 -0.00007 -0.00002 0.01286
Re2 -0.00049 -0.00040 -0.00699
Re3 0.00181 0.00136 0.00793
Re4 0.00003 -0.00004 0.00178
Re5 -0.00067 -0.00014 -0.02369
Re6 -0.00036 0.00301 -0.00558
Ba1 0.00000 0.00000 -0.00464
Ba2 0.00000 0.00000 -0.00261
Ba3 0.00019 -0.00002 0.01015
Ba4 0.00000 0.00001 0.00364
Ba5 0.00000 0.00000 -0.00056
Ba6 -0.00003 0.00001 0.00571

Mo27 moved by -0.00142 -0.00142 -0.01486
Mo1 0.00012 -0.00009 -0.01560
Mo2 -0.00006 0.00000 0.00106
Mo3 -0.00002 0.00011 0.00946
Mo4 -0.00002 -0.00010 0.00216
Mo5 -0.00003 0.00011 0.00948
Mo6 -0.00004 -0.00015 -0.00443
Mo7 0.00037 0.00020 0.00780
Mo8 -0.00016 -0.00018 -0.00093
Mo9 0.00052 0.00046 -0.01496
Mo10 -0.00060 -0.00045 0.00364
Mo11 -0.00916 -0.00902 0.01219
Mo12 -0.00293 0.00093 -0.02892
Mo13 -0.00016 -0.00094 -0.03349
Mo14 -0.00159 -0.00113 -0.01744
Mo15 -0.00377 0.00010 -0.02990
Mo16 -0.00007 -0.00008 -0.01645
Mo17 -0.00003 0.00015 -0.00580
Mo18 0.00002 -0.00008 0.00079
Mo19 0.00009 0.00010 -0.00793
Mo20 0.00000 -0.00009 0.00161
Mo21 -0.00061 -0.00046 -0.00807
Mo22 0.00009 0.00026 0.00971
Mo23 -0.00009 -0.00016 -0.00599
Mo24 0.00085 0.00020 0.00353
Mo25 -0.00019 -0.00015 -0.00658
Mo26 0.00030 0.00040 0.00390
Mo27 0.01784 0.01833 0.21634
Mo28 0.00059 -0.00452 -0.03960
Mo29 -0.00080 -0.00029 -0.04178
Mo30 0.00002 0.00001 0.00213
Re1 0.00006 0.00002 0.01462
Re2 0.00047 0.00040 -0.00342
Re3 -0.00184 -0.00134 -0.00307
Re4 -0.00004 0.00003 0.00597
Re5 0.00065 0.00017 -0.02572
Re6 0.00035 -0.00279 -0.00265
Ba1 0.00000 0.00000 -0.00463
Ba2 -0.00001 0.00000 -0.00254
Ba3 -0.00017 0.00003 0.00682
Ba4 0.00000 -0.00001 0.00307
Ba5 0.00000 0.00000 -0.00055
Ba6 0.00003 -0.00001 0.00620

Mo28 moved by 0.00142 0.00142 0.01486
Mo1 0.00000 -0.00009 -0.01698
Mo2 -0.00008 -0.00002 0.00041
Mo3 0.00005 0.00003 0.01049
Mo4 -0.00003 -0.00002 0.00163
Mo5 0.00006 0.00005 0.00864
Mo6 -0.00027 -0.00032 -0.00284
Mo7 0.00015 0.00019 0.00607
Mo8 -0.00021 -0.00008 -0.00553
Mo9 0.00160 0.00153 -0.00040
Mo10 -0.00051 -0.00053 0.00292
Mo11 0.00460 -0.00058 0.04030
Mo12 0.00968 0.00960 -0.00363
Mo13 -0.00015 -0.00032 0.00307
Mo14 -0.00041 -0.00012 -0.00017
Mo15 0.00133 0.00115 0.01574
Mo16 -0.00009 0.00002 -0.01643
Mo17 0.00011 0.00009 -0.00502
Mo18 -0.00003 -0.00006 0.00069
Mo19 0.00002 -0.00001 -0.00465
Mo20 -0.00004 -0.00001 0.00245
Mo21 -0.00036 -0.00026 -0.00211
Mo22 0.00040 0.00037 0.01017
Mo23 -0.00006 -0.00018 -0.00640
Mo24 0.00099 0.00045 0.05186
Mo25 -0.00056 -0.00037 0.00383
Mo26 0.00017 0.00012 0.00532
Mo27 -0.00057 0.00454 0.04652
Mo28 -0.01925 -0.01912 -0.20062
Mo29 -0.00094 0.00377 0.01304
Mo30 0.00003 0.00001 0.00289
Re1 0.00005 0.00004 0.01554
Re2 0.00053 0.00043 -0.01280
Re3 0.00339 -0.00079 0.01268
Re4 0.00000 -0.00002 0.00592
Re5 0.00000 0.00004 -0.02786
Re6 0.00041 0.00045 0.03452
Ba1 0.00000 0.00000 -0.00464
Ba2 0.00000 0.00000 -0.00226
Ba3 0.00000 -0.00001 0.00927
Ba4 0.00000 0.00000 0.00294
Ba5 0.00000 0.00000 -0.00056
Ba6 0.00001 0.00002 0.00603

Mo28 moved by -0.00142 -0.00142 -0.01486
Mo1 0.00001 0.00008 -0.01315
Mo2 0.00008 0.00002 0.00153
Mo3 -0.00006 -0.00004 0.00806
Mo4 0.00005 0.00003 0.00310
Mo5 -0.00006 -0.00006 0.00714
Mo6 0.00028 0.00034 -0.00072
Mo7 -0.00016 -0.00020 0.00063
Mo8 0.00021 0.00010 0.00404
Mo9 -0.00166 -0.00159 -0.02648
Mo10 0.00052 0.00056 0.00141
Mo11 -0.00432 0.00064 -0.01418
Mo12 -0.00980 -0.00971 -0.00144
Mo13 0.00014 0.00029 0.00674
Mo14 0.00039 0.00011 0.00365
Mo15 -0.00133 -0.00114 -0.00522
Mo16 0.00009 -0.00001 -0.01235
Mo17 -0.00011 -0.00009 -0.00607
Mo18 0.00003 0.00006 0.00214
Mo19 -0.00003 0.00000 -0.01387
Mo20 0.00005 0.00002 0.00376
Mo21 0.00037 0.00027 0.00057
Mo22 -0.00042 -0.00038 -0.00082
Mo23 0.00008 0.00018 0.00240
Mo24 -0.00105 -0.00050 -0.04762
Mo25 0.00059 0.00037 -0.00063
Mo26 -0.00017 -0.00013 -0.00051
Mo27 0.00061 -0.00426 -0.01993
Mo28 0.01925 0.01902 0.18899
Mo29 0.00104 -0.00395 -0.02167
Mo30 -0.00003 -0.00001 0.00038
Re1 -0.00006 -0.00005 0.01183
Re2 -0.00053 -0.00044 0.00207
Re3 -0.00362 0.00090 -0.01073
Re4 -0.00001 0.00001 0.00198
Re5 0.00001 -0.00003 -0.02149
Re6 -0.00040 -0.00042 -0.04296
Ba1 0.00000 0.00000 -0.00464
Ba2 0.00000 0.00000 -0.00291
Ba3 0.00001 0.00002 0.00783
Ba4 0.00000 0.00000 0.00382
Ba5 0.00000 0.00000 -0.00054
Ba6 -0.00001 -0.00002 0.00586

Mo29 moved by 0.00142 0.00142 0.01486
Mo1 0.00000 0.00006 -0.01568
Mo2 0.00004 0.00000 0.00120
Mo3 -0.00022 -0.00008 0.00464
Mo4 0.00015 0.00003 0.00315
Mo5 0.00001 -0.00003 0.00780
Mo6 0.00031 0.00032 -0.00849
Mo7 -0.00035 -0.00037 0.00088
Mo8 0.00018 0.00017 0.00278
Mo9 0.00376 -0.00107 0.00022
Mo10 0.00166 0.00140 0.00812
Mo11 0.00138 0.00186 0.01928
Mo12 0.00423 -0.00120 0.02983
Mo13 0.00042 0.00024 0.00928
Mo14 0.00027 0.00029 -0.00150
Mo15 -0.00043 -0.00057 0.00546
Mo16 0.00004 -0.00002 -0.01363
Mo17 -0.00010 0.00002 -0.00637
Mo18 0.00000 0.00001 0.00287
Mo19 -0.00020 -0.00015 -0.01444
Mo20 0.00008 0.00009 0.00721
Mo21 -0.00001 -0.00013 0.00660
Mo22 -0.00026 -0.00023 0.00183
Mo23 0.00040 0.00029 0.00489
Mo24 -0.00117 0.00453 0.02185
Mo25 0.00041 0.00049 0.04840
Mo26 -0.00034 -0.00007 0.00262
Mo27 0.00080 0.00028 0.05059
Mo28 -0.00099 0.00395 0.01297
Mo29 -0.01715 -0.01744 -0.21257
Mo30 -0.00001 -0.00003 0.00077
Re1 0.00004 -0.00004 0.01305
Re2 -0.00022 -0.00031 0.00143
Re3 0.00820 0.00822 0.01482
Re4 -0.00005 0.00001 0.00340
Re5 -0.00042 -0.00020 -0.02631
Re6 -0.00053 -0.00037 0.00320
Ba1 -0.00001 0.00000 -0.00461
Ba2 0.00000 0.00000 -0.00271
Ba3 0.00007 0.00004 0.00853
Ba4 -0.00001 -0.00001 0.00349
Ba5 0.00000 0.00000 -0.00053
Ba6 0.00000 0.00001 0.00569

Mo29 moved by -0.00142 -0.00142 -0.01486
Mo1 0.00000 -0.00006 -0.01435
Mo2 -0.00005 0.00000 0.00070
Mo3 0.00023 0.00008 0.01388
Mo4 -0.00016 -0.00003 0.00166
Mo5 -0.00001 0.00002 0.00790
Mo6 -0.00031 -0.00029 0.00507
Mo7 0.00035 0.00036 0.00577
Mo8 -0.00019 -0.00017 -0.00458
Mo9 -0.00394 0.00108 -0.02954
Mo10 -0.00172 -0.00142 -0.00472
Mo11 -0.00134 -0.00182 0.00491
Mo12 -0.00402 0.00114 -0.03200
Mo13 -0.00042 -0.00024 0.00039
Mo14 -0.00029 -0.00031 0.00510
Mo15 0.00041 0.00058 0.00481
Mo16 -0.00003 0.00002 -0.01508
Mo17 0.00010 -0.00003 -0.00480
Mo18 0.00000 -0.00001 -0.00003
Mo19 0.00020 0.00015 -0.00404
Mo20 -0.00008 -0.00009 -0.00085
Mo21 0.00003 0.00016 -0.00800
Mo22 0.00027 0.00022 0.00814
Mo23 -0.00041 -0.00029 -0.00943
Mo24 0.00122 -0.00474 -0.01852
Mo25 -0.00045 -0.00051 -0.04723
Mo26 0.00033 0.00003 0.00268
Mo27 -0.00077 -0.00026 -0.02547
Mo28 0.00099 -0.00376 -0.02172
Mo29 0.01710 0.01750 0.20668
Mo30 0.00002 0.00003 0.00250
Re1 -0.00004 0.00004 0.01439
Re2 0.00023 0.00029 -0.01171
Re3 -0.00820 -0.00823 -0.01033
Re4 0.00005 -0.00001 0.00449
Re5 0.00043 0.00022 -0.02305
Re6 0.00053 0.00038 -0.01403
Ba1 0.00001 0.00000 -0.00467
Ba2 0.00000 0.00000 -0.00245
Ba3 -0.00006 -0.00004 0.00866
Ba4 0.00001 0.00001 0.00323
Ba5 0.00000 0.00000 -0.00058
Ba6 0.00000 -0.00001 0.00619

Mo30 moved by 0.00142 0.00142 0.01486
Mo1 -0.00060 -0.00010 -0.01255
Mo2 0.00221 0.00509 0.07307
Mo3 0.00017 0.00017 0.01161
Mo4 -0.00036 -0.00019 0.00188
Mo5 -0.00008 -0.00008 0.00644
Mo6 -0.00012 -0.00021 -0.00347
Mo7 0.00013 0.00013 0.00473
Mo8 -0.00013 -0.00008 -0.00329
Mo9 0.00000 0.00001 -0.01145
Mo10 -0.00003 -0.00005 0.00053
Mo11 -0.00002 -0.00001 0.01103
Mo12 0.00004 0.00004 -0.00172
Mo13 -0.00003 0.00002 0.00487
Mo14 0.00001 -0.00004 0.00159
Mo15 0.00007 0.00006 0.00590
Mo16 -0.00011 -0.00061 -0.01208
Mo17 0.00083 0.00083 0.03349
Mo18 0.00507 0.00220 0.07373
Mo19 0.00032 0.00033 -0.00537
Mo20 -0.00019 -0.00035 0.00260
Mo21 -0.00021 -0.00012 -0.00253
Mo22 0.00009 0.00010 0.00692
Mo23 -0.00009 -0.00013 -0.00436
Mo24 0.00003 0.00001 0.00355
Mo25 -0.00006 -0.00005 -0.00007
Mo26 0.00009 0.00008 0.00224
Mo27 -0.00002 -0.00002 0.01146
Mo28 0.00003 0.00001 -0.00390
Mo29 -0.00002 -0.00003 -0.00392
Mo30 -0.00938 -0.00940 -0.20755
Re1 -0.00044 -0.00042 0.02995
Re2 0.00014 0.00014 -0.00335
Re3 -0.00005 -0.00002 0.00153
Re4 0.00043 0.00043 0.00529
Re5 -0.00002 -0.00002 -0.02458
Re6 0.00000 0.00000 -0.00564
Ba1 0.00003 0.00003 -0.01069
Ba2 0.00001 0.00001 -0.00231
Ba3 0.00000 -0.00001 0.00852
Ba4 0.00225 0.00226 0.01153
Ba5 0.00000 0.00000 0.00058
Ba6 0.00000 0.00000 0.00580

Mo30 moved by -0.00142 -0.00142 -0.01486
Mo1 0.00060 0.00007 -0.01768
Mo2 -0.00186 -0.00505 -0.06996
Mo3 -0.00017 -0.00017 0.00717
Mo4 0.00035 0.00020 0.00275
Mo5 0.00009 0.00009 0.00944
Mo6 0.00012 0.00021 -0.00020
Mo7 -0.00012 -0.00012 0.00181
Mo8 0.00012 0.00007 0.00156
Mo9 0.00000 -0.00001 -0.01601
Mo10 0.00003 0.00005 0.00293
Mo11 0.00002 0.00001 0.01278
Mo12 -0.00004 -0.00004 -0.00334
Mo13 0.00003 -0.00002 0.00523
Mo14 -0.00001 0.00003 0.00193
Mo15 -0.00006 -0.00005 0.00425
Mo16 0.00008 0.00061 -0.01675
Mo17 -0.00086 -0.00086 -0.04320
Mo18 -0.00503 -0.00184 -0.06967
Mo19 -0.00031 -0.00031 -0.01311
Mo20 0.00019 0.00034 0.00358
Mo21 0.00020 0.00012 0.00091
Mo22 -0.00009 -0.00009 0.00318
Mo23 0.00007 0.00012 0.00020
Mo24 -0.00002 0.00000 0.00286
Mo25 0.00006 0.00004 0.00254
Mo26 -0.00009 -0.00008 0.00310
Mo27 0.00001 0.00001 0.01246
Mo28 -0.00003 -0.00001 -0.00641
Mo29 0.00001 0.00002 -0.00219
Mo30 0.00903 0.00904 0.20609
Re1 0.00047 0.00046 -0.00170
Re2 -0.00014 -0.00014 -0.00696
Re3 0.00004 0.00002 0.00294
Re4 -0.00042 -0.00041 0.00236
Re5 0.00002 0.00002 -0.02517
Re6 0.00001 0.00001 -0.00484
Ba1 -0.00003 -0.00003 0.00140
Ba2 -0.00001 0.00000 -0.00286
Ba3 0.00001 0.00001 0.00864
Ba4 -0.00228 -0.00228 -0.00444
Ba5 0.00000 0.00000 -0.00170
Ba6 0.00000 0.00000 0.00607

Re1 moved by 0.00142 0.00142 0.01486
Mo1 -0.00041 0.00319 -0.01304
Mo2 0.00160 0.00599 0.06286
Mo3 0.00025 0.00025 0.01302
Mo4 -0.00052 -0.00051 0.01029
Mo5 0.00054 0.00054 0.04749
Mo6 -0.00005 -0.00026 -0.00675
Mo7 0.00020 0.00019 0.00716
Mo8 -0.00038 -0.00016 -0.00401
Mo9 0.00004 0.00006 -0.01249
Mo10 -0.00005 -0.00014 0.00108
Mo11 -0.00001 -0.00005 0.01124
Mo12 -0.00001 -0.00003 -0.00149
Mo13 -0.00007 0.00003 0.00530
Mo14 0.00003 -0.00007 0.00193
Mo15 0.00012 0.00012 0.00595
Mo16 0.00317 -0.00044 -0.01211
Mo17 0.00763 0.00767 0.00379
Mo18 0.00598 0.00157 0.06304
Mo19 0.00042 0.00045 -0.01144
Mo20 -0.00050 -0.00052 0.01132
Mo21 -0.00028 -0.00008 -0.00604
Mo22 0.00014 0.00016 0.00875
Mo23 -0.00014 -0.00038 -0.00526
Mo24 0.00007 0.00005 0.00275
Mo25 -0.00016 -0.00007 0.00053
Mo26 0.00015 0.00014 0.00473
Mo27 -0.00006 -0.00002 0.01114
Mo28 0.00005 0.00005 -0.00335
Mo29 0.00004 -0.00004 -0.00378
Mo30 -0.00044 -0.00043 0.01756
Re1 -0.01841 -0.01843 -0.19524
Re2 0.00016 0.00016 -0.00146
Re3 -0.00005 0.00005 0.00134
Re4 0.00127 0.00128 0.01255
Re5 -0.00003 -0.00003 -0.02553
Re6 -0.00004 -0.00004 -0.00623
Ba1 -0.00001 -0.00001 -0.00485
Ba2 0.00000 0.00000 -0.00261
Ba3 0.00001 0.00001 0.00848
Ba4 -0.00027 -0.00027 -0.00198
Ba5 0.00001 0.00001 -0.00051
Ba6 0.00000 0.00000 0.00588

Re1 moved by -0.00142 -0.00142 -0.01486
Mo1 0.00044 -0.00278 -0.01538
Mo2 -0.00160 -0.00637 -0.06470
Mo3 -0.00025 -0.00025 0.00662
Mo4 0.00051 0.00051 -0.00644
Mo5 -0.00047 -0.00047 -0.02898
Mo6 0.00004 0.00024 0.00309
Mo7 -0.00019 -0.00017 -0.00045
Mo8 0.00033 0.00015 0.00175
Mo9 -0.00004 -0.00005 -0.01506
Mo10 0.00005 0.00013 0.00247
Mo11 0.00001 0.00005 0.01270
Mo12 0.00001 0.00002 -0.00354
Mo13 0.00007 -0.00003 0.00481
Mo14 -0.00003 0.00007 0.00165
Mo15 -0.00013 -0.00012 0.00420
Mo16 -0.00276 0.00047 -0.01487
Mo17 -0.00763 -0.00766 -0.01456
Mo18 -0.00636 -0.00156 -0.06393
Mo19 -0.00040 -0.00043 -0.00629
Mo20 0.00050 0.00051 -0.00583
Mo21 0.00026 0.00006 0.00444
Mo22 -0.00011 -0.00013 0.00141
Mo23 0.00013 0.00033 0.00058
Mo24 -0.00007 -0.00005 0.00376
Mo25 0.00015 0.00007 0.00201
Mo26 -0.00014 -0.00014 0.00044
Mo27 0.00007 0.00002 0.01290
Mo28 -0.00005 -0.00004 -0.00706
Mo29 -0.00004 0.00004 -0.00243
Mo30 0.00046 0.00044 -0.01410
Re1 0.01830 0.01833 0.22405
Re2 -0.00015 -0.00015 -0.00871
Re3 0.00004 -0.00004 0.00303
Re4 -0.00128 -0.00128 -0.00491
Re5 0.00003 0.00003 -0.02430
Re6 0.00004 0.00004 -0.00440
Ba1 0.00000 0.00000 -0.00445
Ba2 0.00000 0.00000 -0.00255
Ba3 -0.00001 -0.00001 0.00870
Ba4 0.00025 0.00025 0.00892
Ba5 -0.00001 -0.00001 -0.00060
Ba6 0.00000 0.00000 0.00600

Re2 moved by 0.00142 0.00142 0.01486
Mo1 -0.00001 -0.00027 -0.01880
Mo2 -0.00015 -0.00009 -0.00053
Mo3 -0.00005 -0.00002 0.02056
Mo4 -0.00029 -0.00024 -0.00012
Mo5 0.00038 0.00040 0.01090
Mo6 -0.00049 0.00366 0.01875
Mo7 0.00047 0.00052 0.05254
Mo8 0.00007 -0.00013 -0.00254
Mo9 0.00066 0.00054 0.03448
Mo10 -0.00071 0.00403 0.01557
Mo11 -0.00041 -0.00049 0.01217
Mo12 0.00010 0.00014 0.00269
Mo13 -0.00031 -0.00017 0.00219
Mo14 -0.00017 -0.00037 -0.00116
Mo15 0.00069 0.00068 0.00836
Mo16 -0.00028 -0.00001 -0.01748
Mo17 0.00005 0.00005 -0.00455
Mo18 -0.00009 -0.00018 -0.00002
Mo19 0.00003 0.00009 -0.01524
Mo20 -0.00019 -0.00032 0.00118
Mo21 0.00359 -0.00055 0.01862
Mo22 0.00108 0.00107 0.01244
Mo23 -0.00015 0.00001 -0.00290
Mo24 0.00111 0.00110 0.00514
Mo25 0.00392 -0.00073 0.01695
Mo26 0.00859 0.00863 0.00734
Mo27 -0.00049 -0.00041 0.01022
Mo28 0.00054 0.00045 -0.01260
Mo29 -0.00024 -0.00032 0.00333
Mo30 0.00014 0.00014 0.00340
Re1 0.00016 0.00016 0.01729
Re2 -0.01756 -0.01759 -0.19838
Re3 -0.00038 -0.00030 0.00931
Re4 0.00017 0.00017 0.00616
Re5 0.00007 0.00011 -0.02310
Re6 0.00018 0.00023 -0.00217
Ba1 0.00000 0.00000 -0.00459
Ba2 0.00000 0.00000 -0.00267
Ba3 0.00000 0.00000 0.00859
Ba4 -0.00002 -0.00001 0.00333
Ba5 0.00000 0.00000 -0.00054
Ba6 0.00001 0.00001 0.00591

Re2 moved by -0.00142 -0.00142 -0.01486
Mo1 0.00001 0.00026 -0.01122
Mo2 0.00015 0.00009 0.00252
Mo3 0.00007 0.00005 -0.00185
Mo4 0.00029 0.00021 0.00474
Mo5 -0.00037 -0.00038 0.00446
Mo6 0.00049 -0.00398 -0.02470
Mo7 -0.00049 -0.00054 -0.04705
Mo8 -0.00008 0.00013 0.00081
Mo9 -0.00056 -0.00045 -0.06056
Mo10 0.00063 -0.00378 -0.00936
Mo11 0.00039 0.00047 0.01177
Mo12 -0.00009 -0.00014 -0.00696
Mo13 0.00030 0.00017 0.00809
Mo14 0.00017 0.00035 0.00494
Mo15 -0.00067 -0.00067 0.00182
Mo16 0.00027 0.00000 -0.01110
Mo17 -0.00004 -0.00005 -0.00649
Mo18 0.00010 0.00018 0.00297
Mo19 -0.00004 -0.00010 -0.00333
Mo20 0.00016 0.00032 0.00504
Mo21 -0.00392 0.00053 -0.02232
Mo22 -0.00108 -0.00107 -0.00303
Mo23 0.00014 -0.00002 -0.00129
Mo24 -0.00105 -0.00103 0.00081
Mo25 -0.00367 0.00065 -0.01158
Mo26 -0.00853 -0.00858 -0.00290
Mo27 0.00047 0.00039 0.01378
Mo28 -0.00051 -0.00042 0.00225
Mo29 0.00021 0.00028 -0.00982
Mo30 -0.00014 -0.00014 -0.00021
Re1 -0.00016 -0.00016 0.01004
Re2 0.01760 0.01763 0.18833
Re3 0.00035 0.00027 -0.00529
Re4 -0.00016 -0.00016 0.00190
Re5 -0.00007 -0.00011 -0.02691
Re6 -0.00017 -0.00021 -0.00844
Ba1 0.00000 0.00000 -0.00468
Ba2 0.00000 0.00000 -0.00248
Ba3 0.00000 0.00000 0.00855
Ba4 0.00001 0.00001 0.00336
Ba5 0.00000 0.00000 -0.00057
Ba6 -0.00001 -0.00001 0.00596

Re3 moved by 0.00142 0.00142 0.01486
Mo1 -0.00002 0.00004 -0.01366
Mo2 0.00000 0.00000 0.00223
Mo3 -0.00006 -0.00024 0.00398
Mo4 0.00009 0.00008 0.00615
Mo5 -0.00001 0.00002 0.00776
Mo6 -0.00012 -0.00002 0.00472
Mo7 -0.00036 -0.00036 0.00034
Mo8 0.00032 0.00043 0.00758
Mo9 -0.00101 0.00354 -0.00647
Mo10 0.00085 0.00067 0.04736
Mo11 0.00066 0.00104 0.04764
Mo12 -0.00106 0.00402 0.02373
Mo13 0.00032 0.00024 0.00177
Mo14 0.00031 0.00046 0.00598
Mo15 -0.00063 -0.00039 0.00640
Mo16 0.00008 -0.00002 -0.01516
Mo17 0.00001 -0.00008 -0.00655
Mo18 0.00003 0.00005 0.00200
Mo19 -0.00017 -0.00019 -0.01451
Mo20 0.00001 0.00016 0.00389
Mo21 0.00033 0.00038 -0.00798
Mo22 -0.00023 -0.00028 0.00148
Mo23 0.00016 0.00018 0.00202
Mo24 0.00419 -0.00104 0.01747
Mo25 0.00145 0.00164 0.00634
Mo26 -0.00011 -0.00036 0.00517
Mo27 0.00185 0.00138 0.01759
Mo28 0.00363 -0.00085 0.00742
Mo29 0.00819 0.00823 0.00953
Mo30 -0.00004 -0.00002 0.00097
Re1 -0.00005 0.00005 0.01292
Re2 -0.00037 -0.00028 0.00213
Re3 -0.01759 -0.01747 -0.18209
Re4 0.00000 -0.00006 0.00354
Re5 -0.00019 -0.00044 -0.02689
Re6 -0.00047 -0.00053 0.00577
Ba1 0.00000 -0.00001 -0.00462
Ba2 -0.00001 0.00001 -0.00270
Ba3 0.00003 0.00006 0.00824
Ba4 -0.00001 -0.00001 0.00342
Ba5 0.00000 0.00000 -0.00053
Ba6 0.00001 -0.00001 0.00565

Re3 moved by -0.00142 -0.00142 -0.01486
Mo1 0.00002 -0.00005 -0.01649
Mo2 -0.00001 0.00000 -0.00036
Mo3 0.00006 0.00026 0.01453
Mo4 -0.00009 -0.00008 -0.00129
Mo5 0.00001 -0.00001 0.00794
Mo6 0.00018 0.00004 -0.00842
Mo7 0.00034 0.00036 0.00638
Mo8 -0.00032 -0.00044 -0.00967
Mo9 0.00104 -0.00379 -0.02285
Mo10 -0.00090 -0.00073 -0.04525
Mo11 -0.00061 -0.00099 -0.02254
Mo12 0.00099 -0.00374 -0.02572
Mo13 -0.00032 -0.00026 0.00836
Mo14 -0.00030 -0.00047 -0.00272
Mo15 0.00062 0.00038 0.00396
Mo16 -0.00007 0.00002 -0.01352
Mo17 -0.00001 0.00008 -0.00465
Mo18 -0.00002 -0.00005 0.00081
Mo19 0.00018 0.00020 -0.00399
Mo20 -0.00001 -0.00018 0.00252
Mo21 -0.00030 -0.00039 0.00650
Mo22 0.00020 0.00028 0.00848
Mo23 -0.00016 -0.00019 -0.00618
Mo24 -0.00446 0.00111 -0.01434
Mo25 -0.00146 -0.00169 -0.00373
Mo26 0.00008 0.00036 0.00005
Mo27 -0.00180 -0.00132 0.00659
Mo28 -0.00338 0.00083 -0.01595
Mo29 -0.00822 -0.00822 -0.01558
Mo30 0.00004 0.00002 0.00239
Re1 0.00004 -0.00005 0.01461
Re2 0.00036 0.00029 -0.01245
Re3 0.01767 0.01741 0.18671
Re4 0.00000 0.00006 0.00438
Re5 0.00020 0.00046 -0.02250
Re6 0.00046 0.00052 -0.01674
Ba1 0.00000 0.00001 -0.00466
Ba2 0.00001 -0.00001 -0.00247
Ba3 -0.00003 -0.00005 0.00891
Ba4 0.00000 0.00001 0.00329
Ba5 0.00000 0.00000 -0.00057
Ba6 -0.00002 0.00001 0.00623

Re4 moved by 0.00142 0.00142 0.01486
Mo1 0.00288 -0.00137 0.00444
Mo2 -0.00028 -0.00036 0.00438
Mo3 0.00139 0.00139 0.02368
Mo4 0.00399 -0.00089 0.02547
Mo5 0.00899 0.00901 0.01423
Mo6 -0.00027 -0.00014 -0.00438
Mo7 0.00014 0.00011 -0.00143
Mo8 -0.00015 -0.00047 -0.00416
Mo9 0.00003 0.00005 -0.01397
Mo10 -0.00015 -0.00010 -0.00248
Mo11 -0.00002 0.00006 0.00980
Mo12 0.00006 0.00005 -0.00235
Mo13 -0.00005 0.00001 0.00369
Mo14 0.00000 -0.00006 0.00054
Mo15 -0.00002 -0.00002 0.00659
Mo16 -0.00137 0.00288 0.00543
Mo17 0.00103 0.00103 0.03404
Mo18 -0.00037 -0.00027 0.00494
Mo19 0.00080 0.00078 0.04250
Mo20 -0.00085 0.00402 0.02559
Mo21 -0.00017 -0.00025 -0.00314
Mo22 -0.00001 -0.00002 0.01397
Mo23 -0.00049 -0.00012 -0.00557
Mo24 -0.00001 0.00001 0.00782
Mo25 -0.00010 -0.00018 -0.00324
Mo26 0.00042 0.00041 0.01045
Mo27 0.00004 -0.00003 0.00993
Mo28 0.00000 -0.00002 -0.00318
Mo29 -0.00004 0.00001 -0.00359
Mo30 0.00043 0.00041 0.00297
Re1 0.00125 0.00126 0.02276
Re2 0.00016 0.00016 -0.00325
Re3 0.00000 -0.00006 0.00182
Re4 -0.01718 -0.01720 -0.20570
Re5 0.00005 0.00005 -0.02362
Re6 0.00000 0.00001 -0.00293
Ba1 -0.00003 -0.00003 -0.00466
Ba2 0.00000 0.00000 -0.00259
Ba3 0.00000 -0.00001 0.00831
Ba4 -0.00011 -0.00011 0.00146
Ba5 0.00001 0.00001 -0.00044
Ba6 0.00000 0.00000 0.00587

Re4 moved by -0.00142 -0.00142 -0.01486
Mo1 -0.00319 0.00145 -0.03731
Mo2 0.00029 0.00035 -0.00254
Mo3 -0.00137 -0.00137 -0.00500
Mo4 -0.00368 0.00087 -0.01857
Mo5 -0.00900 -0.00902 0.00227
Mo6 0.00029 0.00014 0.00060
Mo7 -0.00013 -0.00010 0.00838
Mo8 0.00012 0.00046 0.00231
Mo9 -0.00004 -0.00005 -0.01376
Mo10 0.00016 0.00010 0.00620
Mo11 0.00002 -0.00006 0.01416
Mo12 -0.00007 -0.00006 -0.00280
Mo13 0.00005 -0.00001 0.00638
Mo14 0.00000 0.00006 0.00299
Mo15 0.00002 0.00003 0.00351
Mo16 0.00145 -0.00320 -0.03693
Mo17 -0.00104 -0.00103 -0.04666
Mo18 0.00036 0.00029 -0.00212
Mo19 -0.00076 -0.00074 -0.05994
Mo20 0.00084 -0.00371 -0.01712
Mo21 0.00017 0.00027 0.00148
Mo22 0.00000 0.00001 -0.00379
Mo23 0.00047 0.00009 0.00134
Mo24 0.00001 -0.00001 -0.00164
Mo25 0.00010 0.00019 0.00599
Mo26 -0.00043 -0.00043 -0.00481
Mo27 -0.00003 0.00003 0.01411
Mo28 0.00000 0.00002 -0.00710
Mo29 0.00006 -0.00001 -0.00249
Mo30 -0.00043 -0.00042 -0.00002
Re1 -0.00130 -0.00130 0.00530
Re2 -0.00016 -0.00017 -0.00750
Re3 0.00000 0.00007 0.00266
Re4 0.01715 0.01718 0.21385
Re5 -0.00005 -0.00005 -0.02615
Re6 0.00000 -0.00001 -0.00755
Ba1 0.00003 0.00003 -0.00463
Ba2 0.00000 0.00000 -0.00258
Ba3 0.00001 0.00001 0.00883
Ba4 0.00011 0.00011 0.00535
Ba5 -0.00001 -0.00001 -0.00066
Ba6 0.00000 0.00000 0.00599

Re5 moved by 0.00142 0.00142 0.01486
Mo1 -0.00003 -0.00003 -0.01526
Mo2 -0.00003 0.00003 0.00076
Mo3 0.00005 0.00005 0.01007
Mo4 -0.00005 -0.00003 0.00145
Mo5 0.00004 0.00004 0.00917
Mo6 -0.00027 -0.00009 -0.00249
Mo7 0.00018 0.00016 0.00304
Mo8 -0.00007 -0.00011 -0.00188
Mo9 0.00037 0.00045 -0.00592
Mo10 -0.00022 -0.00022 -0.00057
Mo11 -0.00014 -0.00075 0.01308
Mo12 0.00044 0.00046 0.00027
Mo13 0.00223 0.00371 0.06850
Mo14 0.00375 0.00236 0.06568
Mo15 0.00153 0.00153 0.04076
Mo16 -0.00002 -0.00003 -0.01463
Mo17 0.00006 0.00006 -0.00536
Mo18 0.00004 -0.00003 0.00126
Mo19 0.00004 0.00005 -0.00796
Mo20 -0.00005 -0.00006 0.00209
Mo21 -0.00008 -0.00028 -0.00155
Mo22 0.00014 0.00016 0.00557
Mo23 -0.00011 -0.00008 -0.00320
Mo24 0.00030 0.00035 0.00547
Mo25 -0.00018 -0.00027 -0.00095
Mo26 0.00019 0.00020 0.00140
Mo27 -0.00066 -0.00013 0.01292
Mo28 -0.00002 0.00002 -0.00837
Mo29 -0.00043 -0.00021 -0.00461
Mo30 -0.00002 -0.00002 0.00191
Re1 -0.00003 -0.00003 0.01309
Re2 0.00006 0.00010 -0.00336
Re3 -0.00020 -0.00045 0.00007
Re4 0.00005 0.00005 0.00522
Re5 -0.00934 -0.00943 -0.21746
Re6 0.00017 0.00018 0.01048
Ba1 0.00000 0.00000 -0.00466
Ba2 0.00001 0.00001 -0.00087
Ba3 0.00198 0.00197 0.02268
Ba4 0.00000 0.00000 0.00349
Ba5 0.00000 0.00000 -0.00030
Ba6 0.00030 0.00030 0.00097

Re5 moved by -0.00142 -0.00142 -0.01486
Mo1 0.00004 0.00003 -0.01484
Mo2 0.00003 -0.00003 0.00115
Mo3 -0.00006 -0.00006 0.00852
Mo4 0.00005 0.00004 0.00324
Mo5 -0.00004 -0.00004 0.00659
Mo6 0.00027 0.00010 -0.00112
Mo7 -0.00018 -0.00016 0.00339
Mo8 0.00007 0.00011 0.00005
Mo9 -0.00037 -0.00045 -0.02154
Mo10 0.00022 0.00022 0.00388
Mo11 0.00018 0.00076 0.01062
Mo12 -0.00045 -0.00047 -0.00501
Mo13 -0.00278 -0.00351 -0.06007
Mo14 -0.00354 -0.00293 -0.06385
Mo15 -0.00149 -0.00149 -0.03194
Mo16 0.00002 0.00003 -0.01407
Mo17 -0.00007 -0.00007 -0.00570
Mo18 -0.00003 0.00003 0.00157
Mo19 -0.00004 -0.00005 -0.01046
Mo20 0.00005 0.00006 0.00416
Mo21 0.00009 0.00028 0.00000
Mo22 -0.00014 -0.00015 0.00470
Mo23 0.00011 0.00008 -0.00107
Mo24 -0.00030 -0.00034 0.00128
Mo25 0.00019 0.00028 0.00328
Mo26 -0.00019 -0.00020 0.00394
Mo27 0.00066 0.00018 0.01090
Mo28 -0.00001 -0.00005 -0.00199
Mo29 0.00043 0.00021 -0.00135
Mo30 0.00002 0.00002 0.00132
Re1 0.00003 0.00003 0.01432
Re2 -0.00007 -0.00012 -0.00715
Re3 0.00020 0.00045 0.00447
Re4 -0.00005 -0.00005 0.00269
Re5 0.00965 0.00976 0.17187
Re6 -0.00027 -0.00028 -0.02014
Ba1 0.00000 0.00000 -0.00464
Ba2 -0.00001 -0.00001 -0.00427
Ba3 -0.00189 -0.00188 -0.00613
Ba4 -0.00001 0.00000 0.00325
Ba5 0.00000 0.00000 -0.00080
Ba6 -0.00032 -0.00031 0.01098

Re6 moved by 0.00142 0.00142 0.01486
Mo1 -0.00007 -0.00003 -0.01579
Mo2 -0.00006 0.00003 0.00080
Mo3 0.00007 0.00008 0.00899
Mo4 0.00001 -0.00007 0.00071
Mo5 0.00007 0.00008 0.00905
Mo6 -0.00036 -0.00009 -0.00748
Mo7 0.00017 0.00017 0.00450
Mo8 -0.00014 -0.00012 -0.00079
Mo9 0.00046 0.00053 -0.01785
Mo10 -0.00029 -0.00038 -0.00041
Mo11 0.00284 -0.00030 0.00807
Mo12 0.00096 0.00098 0.00535
Mo13 0.00082 0.00622 0.06146
Mo14 0.00634 0.00093 0.06123
Mo15 0.00722 0.00719 0.01278
Mo16 -0.00001 -0.00006 -0.01545
Mo17 0.00012 0.00011 -0.00442
Mo18 0.00002 -0.00006 0.00166
Mo19 0.00007 0.00008 -0.00806
Mo20 -0.00007 -0.00001 0.00178
Mo21 -0.00005 -0.00034 -0.00601
Mo22 0.00020 0.00021 0.00876
Mo23 -0.00012 -0.00014 -0.00246
Mo24 0.00043 0.00031 0.00771
Mo25 -0.00040 -0.00030 -0.00230
Mo26 0.00029 0.00025 0.00720
Mo27 -0.00037 0.00272 0.00987
Mo28 0.00036 0.00039 0.03223
Mo29 -0.00053 -0.00037 0.00577
Mo30 0.00000 -0.00001 0.00126
Re1 -0.00005 -0.00004 0.01284
Re2 0.00017 0.00022 -0.00227
Re3 -0.00046 -0.00052 0.01371
Re4 0.00000 0.00001 0.00619
Re5 0.00024 0.00024 -0.00939
Re6 -0.01745 -0.01746 -0.19273
Ba1 -0.00001 0.00000 -0.00464
Ba2 0.00002 0.00002 -0.00259
Ba3 -0.00044 -0.00045 0.00209
Ba4 0.00000 0.00000 0.00348
Ba5 0.00000 0.00000 -0.00059
Ba6 0.00001 0.00001 0.00572

Re6 moved by -0.00142 -0.00142 -0.01486
Mo1 0.00007 0.00003 -0.01439
Mo2 0.00006 -0.00003 0.00105
Mo3 -0.00007 -0.00008 0.00955
Mo4 -0.00001 0.00007 0.00426
Mo5 -0.00007 -0.00008 0.00682
Mo6 0.00037 0.00008 0.00419
Mo7 -0.00016 -0.00016 0.00195
Mo8 0.00014 0.00012 -0.00110
Mo9 -0.00050 -0.00056 -0.00975
Mo10 0.00030 0.00042 0.00415
Mo11 -0.00318 0.00029 0.01451
Mo12 -0.00096 -0.00099 -0.01031
Mo13 -0.00085 -0.00581 -0.04742
Mo14 -0.00594 -0.00097 -0.05368
Mo15 -0.00726 -0.00723 -0.00357
Mo16 0.00002 0.00006 -0.01335
Mo17 -0.00013 -0.00011 -0.00664
Mo18 -0.00002 0.00006 0.00109
Mo19 -0.00007 -0.00007 -0.01042
Mo20 0.00008 0.00001 0.00463
Mo21 0.00005 0.00035 0.00476
Mo22 -0.00020 -0.00021 0.00105
Mo23 0.00011 0.00015 -0.00184
Mo24 -0.00043 -0.00030 -0.00163
Mo25 0.00044 0.00030 0.00521
Mo26 -0.00030 -0.00026 -0.00239
Mo27 0.00034 -0.00307 0.01281
Mo28 -0.00045 -0.00047 -0.04527
Mo29 0.00054 0.00038 -0.01144
Mo30 0.00000 0.00001 0.00204
Re1 0.00004 0.00004 0.01468
Re2 -0.00018 -0.00022 -0.00851
Re3 0.00047 0.00053 -0.00879
Re4 -0.00001 -0.00001 0.00156
Re5 -0.00021 -0.00021 -0.04002
Re6 0.01750 0.01753 0.17981
Ba1 0.00000 0.00000 -0.00465
Ba2 -0.00002 -0.00002 -0.00257
Ba3 0.00045 0.00046 0.01468
Ba4 0.00000 0.00000 0.00324
Ba5 0.00000 0.00000 -0.00051
Ba6 0.00000 0.00000 0.00620

Ba1 moved by 0.00142 0.00142 0.01486
Mo1 0.00001 0.00000 -0.01526
Mo2 -0.00014 -0.00002 0.00241
Mo3 0.00000 0.00000 0.00928
Mo4 0.00000 0.00002 0.00229
Mo5 0.00000 0.00000 0.00785
Mo6 0.00000 0.00000 -0.00184
Mo7 0.00000 0.00000 0.00326
Mo8 0.00001 0.00000 -0.00083
Mo9 0.00000 0.00000 -0.01383
Mo10 0.00001 0.00000 0.00173
Mo11 0.00000 0.00000 0.01192
Mo12 0.00000 0.00000 -0.00261
Mo13 -0.00001 0.00001 0.00503
Mo14 0.00001 -0.00001 0.00175
Mo15 0.00001 0.00001 0.00500
Mo16 0.00001 0.00001 -0.01454
Mo17 0.00001 0.00001 -0.00503
Mo18 -0.00002 -0.00013 0.00287
Mo19 0.00000 0.00000 -0.00926
Mo20 0.00002 0.00000 0.00306
Mo21 0.00000 0.00000 -0.00080
Mo22 0.00001 0.00001 0.00496
Mo23 0.00000 0.00001 -0.00206
Mo24 -0.00001 -0.00001 0.00330
Mo25 0.00000 0.00001 0.00123
Mo26 0.00000 -0.00001 0.00275
Mo27 0.00000 0.00000 0.01195
Mo28 0.00000 0.00000 -0.00513
Mo29 -0.00001 0.00000 -0.00298
Mo30 0.00003 0.00003 -0.00438
Re1 -0.00001 0.00000 0.01352
Re2 0.00000 0.00000 -0.00518
Re3 0.00000 -0.00001 0.00229
Re4 -0.00003 -0.00003 0.00390
Re5 0.00000 0.00000 -0.02487
Re6 0.00000 0.00000 -0.00525
Ba1 -0.00080 -0.00080 -0.02652
Ba2 -0.00002 -0.00002 -0.00552
Ba3 0.00000 0.00000 0.00881
Ba4 0.00055 0.00055 0.01684
Ba5 0.00036 0.00036 0.01406
Ba6 0.00002 0.00002 0.00583

Ba1 moved by -0.00142 -0.00142 -0.01486
Mo1 0.00000 -0.00001 -0.01477
Mo2 0.00013 0.00002 -0.00052
Mo3 0.00000 0.00000 0.00931
Mo4 0.00000 -0.00002 0.00244
Mo5 0.00000 0.00000 0.00787
Mo6 0.00000 0.00000 -0.00171
Mo7 0.00000 0.00000 0.00327
Mo8 -0.00001 0.00000 -0.00098
Mo9 0.00000 0.00000 -0.01369
Mo10 -0.00001 0.00000 0.00184
Mo11 0.00000 0.00000 0.01189
Mo12 0.00000 0.00000 -0.00255
Mo13 0.00001 -0.00001 0.00507
Mo14 -0.00001 0.00001 0.00178
Mo15 -0.00001 0.00000 0.00510
Mo16 -0.00001 -0.00001 -0.01410
Mo17 -0.00001 -0.00001 -0.00611
Mo18 0.00002 0.00013 -0.00007
Mo19 0.00000 0.00000 -0.00925
Mo20 -0.00002 0.00000 0.00319
Mo21 0.00000 0.00000 -0.00069
Mo22 -0.00001 -0.00001 0.00507
Mo23 0.00000 -0.00001 -0.00219
Mo24 0.00000 0.00001 0.00311
Mo25 0.00000 -0.00001 0.00134
Mo26 0.00001 0.00001 0.00245
Mo27 0.00000 0.00000 0.01196
Mo28 0.00000 0.00000 -0.00513
Mo29 0.00001 0.00000 -0.00304
Mo30 -0.00003 -0.00003 0.00771
Re1 0.00000 0.00000 0.01392
Re2 0.00000 0.00000 -0.00527
Re3 0.00000 0.00001 0.00226
Re4 0.00003 0.00003 0.00393
Re5 0.00000 0.00000 -0.02485
Re6 0.00001 0.00001 -0.00526
Ba1 0.00080 0.00080 0.01714
Ba2 0.00002 0.00002 0.00041
Ba3 0.00000 0.00000 0.00834
Ba4 -0.00054 -0.00054 -0.00999
Ba5 -0.00037 -0.00037 -0.01527
Ba6 -0.00002 -0.00002 0.00603

Ba2 moved by 0.00142 0.00142 0.01486
Mo1 0.00000 0.00000 -0.01501
Mo2 0.00000 0.00000 0.00088
Mo3 0.00000 0.00000 0.00930
Mo4 0.00000 0.00000 0.00238
Mo5 0.00001 0.00000 0.00786
Mo6 0.00000 0.00000 -0.00170
Mo7 0.00000 0.00000 0.00324
Mo8 0.00000 0.00000 -0.00097
Mo9 0.00000 0.00000 -0.01366
Mo10 -0.00001 0.00000 0.00177
Mo11 0.00000 0.00001 0.01184
Mo12 0.00001 0.00000 -0.00261
Mo13 0.00001 0.00000 0.00522
Mo14 0.00001 0.00001 0.00193
Mo15 -0.00001 -0.00001 0.00440
Mo16 0.00000 0.00000 -0.01432
Mo17 0.00000 0.00000 -0.00551
Mo18 0.00000 0.00000 0.00134
Mo19 0.00000 0.00000 -0.00919
Mo20 0.00000 0.00000 0.00314
Mo21 0.00000 0.00000 -0.00065
Mo22 0.00000 0.00000 0.00500
Mo23 0.00000 0.00000 -0.00216
Mo24 0.00000 0.00001 0.00326
Mo25 0.00000 -0.00001 0.00129
Mo26 0.00000 -0.00001 0.00255
Mo27 0.00000 0.00000 0.01192
Mo28 0.00000 0.00000 -0.00481
Mo29 0.00000 0.00000 -0.00314
Mo30 0.00001 0.00000 0.00191
Re1 0.00000 0.00000 0.01369
Re2 0.00000 0.00000 -0.00532
Re3 -0.00001 0.00001 0.00216
Re4 0.00000 0.00000 0.00391
Re5 0.00001 0.00001 -0.02316
Re6 0.00002 0.00002 -0.00526
Ba1 -0.00002 -0.00002 -0.00763
Ba2 -0.00076 -0.00076 -0.02596
Ba3 -0.00003 -0.00003 0.00455
Ba4 0.00000 0.00000 0.00344
Ba5 0.00037 0.00037 0.01381
Ba6 0.00040 0.00040 0.02028

Ba2 moved by -0.00142 -0.00142 -0.01486
Mo1 0.00000 0.00000 -0.01502
Mo2 0.00000 0.00000 0.00101
Mo3 0.00000 0.00000 0.00929
Mo4 0.00000 0.00000 0.00236
Mo5 -0.00001 -0.00001 0.00785
Mo6 0.00000 0.00000 -0.00185
Mo7 0.00000 0.00000 0.00329
Mo8 0.00000 0.00000 -0.00084
Mo9 0.00000 0.00000 -0.01387
Mo10 0.00001 0.00000 0.00180
Mo11 0.00000 -0.00001 0.01196
Mo12 -0.00001 0.00000 -0.00255
Mo13 -0.00001 0.00000 0.00485
Mo14 0.00000 -0.00001 0.00157
Mo15 0.00001 0.00001 0.00569
Mo16 0.00000 0.00000 -0.01432
Mo17 0.00000 0.00000 -0.00559
Mo18 0.00001 0.00000 0.00147
Mo19 0.00000 0.00000 -0.00933
Mo20 0.00000 0.00000 0.00313
Mo21 0.00000 0.00000 -0.00084
Mo22 0.00000 0.00000 0.00503
Mo23 0.00000 0.00000 -0.00208
Mo24 -0.00001 0.00000 0.00315
Mo25 0.00001 0.00000 0.00128
Mo26 0.00001 0.00001 0.00264
Mo27 -0.00001 0.00000 0.01199
Mo28 0.00000 0.00001 -0.00546
Mo29 0.00000 0.00000 -0.00288
Mo30 0.00000 -0.00001 0.00135
Re1 0.00000 0.00000 0.01374
Re2 0.00000 0.00000 -0.00513
Re3 0.00001 -0.00001 0.00239
Re4 0.00000 0.00000 0.00392
Re5 -0.00001 -0.00001 -0.02657
Re6 -0.00002 -0.00002 -0.00524
Ba1 0.00002 0.00002 -0.00170
Ba2 0.00077 0.00076 0.02071
Ba3 0.00003 0.00003 0.01271
Ba4 0.00000 0.00000 0.00330
Ba5 -0.00036 -0.00036 -0.01479
Ba6 -0.00041 -0.00040 -0.00843

Ba3 moved by 0.00142 0.00142 0.01486
Mo1 0.00000 0.00000 -0.01496
Mo2 0.00001 0.00002 0.00106
Mo3 -0.00001 -0.00001 0.00898
Mo4 0.00000 -0.00001 0.00249
Mo5 0.00000 0.00000 0.00776
Mo6 0.00003 0.00002 -0.00173
Mo7 -0.00003 -0.00003 0.00330
Mo8 -0.00001 0.00000 -0.00082
Mo9 -0.00001 -0.00002 -0.01477
Mo10 0.00004 0.00004 0.00195
Mo11 -0.00004 0.00018 0.01355
Mo12 -0.00011 -0.00009 -0.00361
Mo13 0.00022 0.00116 0.02154
Mo14 0.00114 0.00022 0.01844
Mo15 -0.00031 -0.00034 0.00465
Mo16 0.00001 0.00000 -0.01416
Mo17 -0.00001 -0.00001 -0.00562
Mo18 0.00001 0.00001 0.00153
Mo19 0.00000 0.00000 -0.00923
Mo20 -0.00001 0.00000 0.00327
Mo21 0.00001 0.00004 -0.00070
Mo22 -0.00002 -0.00002 0.00501
Mo23 0.00000 -0.00001 -0.00210
Mo24 -0.00005 -0.00004 0.00318
Mo25 0.00003 0.00004 0.00154
Mo26 0.00001 0.00000 0.00295
Mo27 0.00018 -0.00002 0.01360
Mo28 -0.00001 -0.00002 -0.00441
Mo29 0.00006 0.00004 -0.00306
Mo30 -0.00001 -0.00001 0.00157
Re1 0.00001 0.00001 0.01361
Re2 0.00000 0.00000 -0.00521
Re3 0.00003 0.00005 0.00196
Re4 -0.00001 -0.00001 0.00366
Re5 0.00186 0.00185 -0.01077
Re6 -0.00044 -0.00045 -0.01143
Ba1 0.00000 0.00000 -0.00440
Ba2 -0.00003 -0.00003 -0.00670
Ba3 -0.00323 -0.00321 -0.04365
Ba4 -0.00001 -0.00001 0.00318
Ba5 0.00001 0.00001 -0.00039
Ba6 0.00066 0.00066 0.01892

Ba3 moved by -0.00142 -0.00142 -0.01486
Mo1 0.00001 -0.00001 -0.01508
Mo2 -0.00001 -0.00002 0.00081
Mo3 0.00001 0.00001 0.00960
Mo4 0.00000 0.00001 0.00224
Mo5 0.00000 0.00000 0.00794
Mo6 -0.00003 -0.00002 -0.00183
Mo7 0.00003 0.00003 0.00322
Mo8 0.00001 0.00000 -0.00098
Mo9 0.00001 0.00001 -0.01280
Mo10 -0.00004 -0.00004 0.00160
Mo11 0.00003 -0.00018 0.01020
Mo12 0.00011 0.00010 -0.00151
Mo13 -0.00015 -0.00123 -0.01182
Mo14 -0.00121 -0.00015 -0.01526
Mo15 0.00031 0.00034 0.00550
Mo16 -0.00001 0.00000 -0.01448
Mo17 0.00001 0.00000 -0.00545
Mo18 -0.00001 -0.00001 0.00126
Mo19 0.00000 0.00000 -0.00928
Mo20 0.00001 0.00000 0.00300
Mo21 -0.00001 -0.00004 -0.00081
Mo22 0.00002 0.00002 0.00505
Mo23 0.00000 0.00001 -0.00214
Mo24 0.00005 0.00005 0.00326
Mo25 -0.00003 -0.00004 0.00102
Mo26 -0.00001 0.00000 0.00227
Mo27 -0.00018 0.00002 0.01027
Mo28 0.00001 0.00002 -0.00587
Mo29 -0.00007 -0.00004 -0.00293
Mo30 0.00001 0.00000 0.00170
Re1 -0.00001 -0.00001 0.01383
Re2 0.00000 0.00000 -0.00526
Re3 -0.00003 -0.00006 0.00263
Re4 0.00001 0.00001 0.00418
Re5 -0.00201 -0.00200 -0.03959
Re6 0.00046 0.00047 0.00115
Ba1 0.00000 0.00000 -0.00487
Ba2 0.00003 0.00003 0.00146
Ba3 0.00337 0.00334 0.06214
Ba4 0.00001 0.00001 0.00356
Ba5 -0.00001 -0.00001 -0.00071
Ba6 -0.00066 -0.00065 -0.00720

Ba4 moved by 0.00142 0.00142 0.01486
Mo1 0.00008 0.00003 -0.01312
Mo2 -0.00024 0.00078 0.01916
Mo3 -0.00003 -0.00003 0.00965
Mo4 0.00007 0.00001 0.00202
Mo5 0.00004 0.00003 0.00854
Mo6 0.00001 0.00001 -0.00141
Mo7 -0.00001 0.00000 0.00290
Mo8 0.00003 0.00003 -0.00045
Mo9 0.00001 0.00000 -0.01401
Mo10 -0.00001 -0.00001 0.00196
Mo11 0.00001 0.00000 0.01220
Mo12 -0.00001 -0.00001 -0.00276
Mo13 0.00001 0.00001 0.00509
Mo14 0.00001 0.00001 0.00182
Mo15 -0.00002 -0.00001 0.00475
Mo16 0.00002 0.00009 -0.01232
Mo17 -0.00022 -0.00022 -0.00340
Mo18 0.00079 -0.00024 0.01966
Mo19 0.00002 0.00001 -0.01009
Mo20 0.00001 0.00007 0.00285
Mo21 0.00001 0.00000 -0.00036
Mo22 0.00000 0.00000 0.00453
Mo23 0.00003 0.00003 -0.00173
Mo24 0.00000 -0.00001 0.00305
Mo25 -0.00002 -0.00001 0.00150
Mo26 0.00000 -0.00001 0.00241
Mo27 0.00000 0.00001 0.01224
Mo28 0.00000 0.00000 -0.00557
Mo29 -0.00001 -0.00001 -0.00288
Mo30 0.00229 0.00229 0.00961
Re1 -0.00027 -0.00027 0.00823
Re2 -0.00002 -0.00001 -0.00524
Re3 0.00000 -0.00001 0.00234
Re4 -0.00011 -0.00011 0.00193
Re5 0.00000 0.00000 -0.02475
Re6 0.00000 0.00000 -0.00514
Ba1 0.00054 0.00054 0.00870
Ba2 0.00000 0.00000 -0.00251
Ba3 -0.00001 -0.00001 0.00839
Ba4 -0.00299 -0.00299 -0.05065
Ba5 -0.00001 -0.00001 -0.00324
Ba6 0.00000 0.00000 0.00610

Ba4 moved by -0.00142 -0.00142 -0.01486
Mo1 -0.00008 -0.00003 -0.01688
Mo2 0.00021 -0.00070 -0.01688
Mo3 0.00003 0.00003 0.00894
Mo4 -0.00007 -0.00001 0.00269
Mo5 -0.00004 -0.00003 0.00720
Mo6 -0.00001 -0.00001 -0.00214
Mo7 0.00000 0.00001 0.00362
Mo8 -0.00003 -0.00003 -0.00135
Mo9 -0.00001 -0.00001 -0.01351
Mo10 0.00001 0.00001 0.00160
Mo11 -0.00001 0.00000 0.01162
Mo12 0.00001 0.00001 -0.00240
Mo13 -0.00001 -0.00001 0.00501
Mo14 -0.00001 -0.00001 0.00172
Mo15 0.00001 0.00001 0.00534
Mo16 -0.00002 -0.00008 -0.01628
Mo17 0.00022 0.00022 -0.00776
Mo18 -0.00071 0.00021 -0.01646
Mo19 -0.00002 -0.00001 -0.00842
Mo20 -0.00001 -0.00007 0.00339
Mo21 -0.00001 -0.00001 -0.00113
Mo22 0.00000 0.00000 0.00551
Mo23 -0.00003 -0.00003 -0.00251
Mo24 0.00000 0.00001 0.00336
Mo25 0.00002 0.00001 0.00106
Mo26 0.00001 0.00001 0.00279
Mo27 0.00000 -0.00001 0.01167
Mo28 0.00000 0.00000 -0.00469
Mo29 0.00001 0.00001 -0.00315
Mo30 -0.00224 -0.00225 -0.00636
Re1 0.00025 0.00025 0.01913
Re2 0.00001 0.00001 -0.00521
Re3 0.00001 0.00001 0.00221
Re4 0.00011 0.00011 0.00583
Re5 0.00000 0.00000 -0.02498
Re6 0.00000 0.00000 -0.00538
Ba1 -0.00055 -0.00055 -0.01812
Ba2 0.00000 0.00000 -0.00265
Ba3 0.00001 0.00001 0.00877
Ba4 0.00292 0.00293 0.05684
Ba5 0.00001 0.00001 0.00220
Ba6 0.00000 0.00000 0.00577

Ba5 moved by 0.00142 0.00142 0.01486
Mo1 0.00000 0.00000 -0.01503
Mo2 0.00001 0.00000 0.00084
Mo3 0.00000 0.00000 0.00929
Mo4 0.00000 -0.00001 0.00219
Mo5 0.00000 0.00000 0.00810
Mo6 0.00000 0.00001 -0.00178
Mo7 0.00000 0.00000 0.00325
Mo8 -0.00001 -0.00001 -0.00088
Mo9 0.00000 0.00000 -0.01375
Mo10 0.00000 0.00000 0.00175
Mo11 0.00000 0.00000 0.01191
Mo12 0.00000 0.00000 -0.00263
Mo13 -0.00001 0.00000 0.00498
Mo14 0.00000 -0.00001 0.00169
Mo15 0.00000 0.00000 0.00522
Mo16 0.00000 0.00000 -0.01433
Mo17 0.00000 0.00000 -0.00610
Mo18 0.00001 0.00002 0.00132
Mo19 0.00000 0.00000 -0.00915
Mo20 -0.00001 0.00000 0.00296
Mo21 0.00000 0.00000 -0.00075
Mo22 0.00000 0.00000 0.00500
Mo23 -0.00001 -0.00001 -0.00209
Mo24 0.00000 0.00001 0.00321
Mo25 0.00000 0.00000 0.00124
Mo26 0.00000 0.00000 0.00262
Mo27 0.00000 0.00000 0.01195
Mo28 0.00000 0.00000 -0.00514
Mo29 0.00000 0.00000 -0.00299
Mo30 0.00000 0.00000 0.00278
Re1 0.00001 0.00001 0.01376
Re2 0.00000 0.00000 -0.00521
Re3 0.00000 0.00000 0.00230
Re4 0.00001 0.00001 0.00403
Re5 0.00000 0.00000 -0.02461
Re6 0.00000 0.00000 -0.00530
Ba1 0.00036 0.00037 0.01008
Ba2 0.00036 0.00036 0.01166
Ba3 0.00001 0.00001 0.00874
Ba4 -0.00001 -0.00001 0.00062
Ba5 -0.00074 -0.00074 -0.02454
Ba6 -0.00001 -0.00001 0.00281

Ba5 moved by -0.00142 -0.00142 -0.01486
Mo1 0.00000 0.00000 -0.01500
Mo2 -0.00002 0.00000 0.00106
Mo3 0.00000 0.00000 0.00929
Mo4 0.00000 0.00001 0.00254
Mo5 0.00000 0.00000 0.00761
Mo6 0.00000 0.00000 -0.00177
Mo7 0.00000 0.00000 0.00329
Mo8 0.00000 0.00001 -0.00093
Mo9 0.00000 -0.00001 -0.01378
Mo10 0.00000 0.00000 0.00181
Mo11 0.00000 0.00000 0.01190
Mo12 0.00000 0.00000 -0.00254
Mo13 0.00001 0.00000 0.00512
Mo14 0.00000 0.00000 0.00185
Mo15 0.00000 0.00000 0.00488
Mo16 0.00001 0.00000 -0.01431
Mo17 0.00000 0.00000 -0.00500
Mo18 0.00000 -0.00001 0.00150
Mo19 0.00000 0.00000 -0.00937
Mo20 0.00000 0.00000 0.00330
Mo21 0.00000 0.00000 -0.00074
Mo22 0.00000 0.00000 0.00504
Mo23 0.00000 0.00001 -0.00216
Mo24 0.00000 0.00000 0.00320
Mo25 0.00000 0.00000 0.00134
Mo26 0.00000 0.00000 0.00258
Mo27 0.00000 0.00000 0.01196
Mo28 0.00000 0.00000 -0.00512
Mo29 0.00000 0.00000 -0.00304
Mo30 0.00000 0.00000 0.00050
Re1 -0.00001 -0.00001 0.01366
Re2 0.00000 0.00000 -0.00524
Re3 0.00000 0.00000 0.00225
Re4 -0.00001 -0.00001 0.00381
Re5 0.00000 0.00000 -0.02511
Re6 0.00000 0.00000 -0.00522
Ba1 -0.00036 -0.00036 -0.01925
Ba2 -0.00037 -0.00037 -0.01694
Ba3 -0.00001 -0.00001 0.00841
Ba4 0.00001 0.00001 0.00606
Ba5 0.00074 0.00074 0.02341
Ba6 0.00001 0.00001 0.00913

Ba6 moved by 0.00142 0.00142 0.01486
Mo1 0.00000 0.00000 -0.01497
Mo2 -0.00001 0.00000 0.00102
Mo3 -0.00001 0.00000 0.00941
Mo4 0.00000 0.00000 0.00235
Mo5 -0.00001 -0.00001 0.00793
Mo6 0.00000 0.00000 -0.00193
Mo7 0.00000 0.00000 0.00344
Mo8 0.00000 0.00000 -0.00105
Mo9 0.00000 0.00000 -0.01366
Mo10 -0.00001 0.00000 0.00186
Mo11 0.00001 -0.00003 0.01175
Mo12 -0.00003 -0.00002 -0.00241
Mo13 -0.00039 -0.00009 0.00543
Mo14 -0.00010 -0.00039 0.00215
Mo15 0.00005 0.00004 0.00486
Mo16 0.00000 0.00000 -0.01427
Mo17 0.00001 0.00000 -0.00564
Mo18 0.00000 -0.00001 0.00147
Mo19 0.00000 0.00000 -0.00920
Mo20 0.00000 -0.00001 0.00311
Mo21 0.00000 0.00000 -0.00089
Mo22 0.00000 0.00000 0.00513
Mo23 0.00000 0.00000 -0.00226
Mo24 0.00000 0.00000 0.00331
Mo25 0.00001 -0.00001 0.00140
Mo26 0.00001 0.00001 0.00265
Mo27 -0.00003 0.00001 0.01171
Mo28 0.00001 0.00002 -0.00505
Mo29 0.00000 0.00001 -0.00326
Mo30 0.00001 0.00000 0.00150
Re1 0.00000 0.00000 0.01365
Re2 0.00001 0.00001 -0.00525
Re3 0.00002 -0.00001 0.00199
Re4 0.00000 0.00000 0.00386
Re5 0.00031 0.00030 -0.02996
Re6 0.00000 0.00001 -0.00549
Ba1 0.00002 0.00002 -0.00473
Ba2 0.00041 0.00041 0.01179
Ba3 0.00065 0.00065 0.02167
Ba4 0.00000 0.00000 0.00353
Ba5 -0.00001 -0.00001 -0.00374
Ba6 -0.00093 -0.00093 -0.01320

Ba6 moved by -0.00142 -0.00142 -0.01486
Mo1 0.00000 0.00000 -0.01506
Mo2 0.00001 0.00000 0.00087
Mo3 0.00000 0.00000 0.00918
Mo4 0.00001 0.00000 0.00239
Mo5 0.00000 0.00001 0.00777
Mo6 0.00000 0.00000 -0.00162
Mo7 0.00000 0.00000 0.00309
Mo8 0.00000 0.00000 -0.00076
Mo9 0.00000 -0.00001 -0.01387
Mo10 0.00001 0.00000 0.00170
Mo11 -0.00001 0.00003 0.01206
Mo12 0.00003 0.00002 -0.00276
Mo13 0.00041 0.00010 0.00469
Mo14 0.00010 0.00040 0.00142
Mo15 -0.00006 -0.00005 0.00528
Mo16 0.00000 0.00000 -0.01437
Mo17 -0.00001 -0.00001 -0.00545
Mo18 0.00000 0.00001 0.00134
Mo19 0.00000 0.00000 -0.00932
Mo20 0.00000 0.00001 0.00316
Mo21 0.00001 0.00000 -0.00060
Mo22 0.00000 0.00000 0.00490
Mo23 0.00000 0.00000 -0.00199
Mo24 0.00000 0.00000 0.00310
Mo25 -0.00001 0.00001 0.00117
Mo26 -0.00001 -0.00001 0.00255
Mo27 0.00003 -0.00001 0.01221
Mo28 -0.00001 -0.00002 -0.00522
Mo29 0.00000 -0.00001 -0.00276
Mo30 0.00000 -0.00001 0.00176
Re1 0.00000 0.00000 0.01377
Re2 -0.00001 -0.00001 -0.00520
Re3 -0.00001 0.00001 0.00257
Re4 0.00000 0.00000 0.00397
Re5 -0.00032 -0.00031 -0.01997
Re6 0.00000 -0.00001 -0.00501
Ba1 -0.00002 -0.00002 -0.00453
Ba2 -0.00040 -0.00040 -0.01691
Ba3 -0.00066 -0.00066 -0.00446
Ba4 0.00000 0.00000 0.00320
Ba5 0.00001 0.00001 0.00258
Ba6 0.00093 0.00093 0.02512
```

### The stretched cell

Its vectors, as rows in Å, are:

```
 4.4205   0.0000   0.0000
 0.0000   4.4208   0.0000
 0.0000   0.0000  47.2757
```

It returned this stress in GPa, positive in tension:

```
0.2597  0.0000  0.0000
0.0000  0.2584  0.0000
0.0000  0.0000  0.2691
```

So its pressure is -0.2607 GPa from the relaxed cell's -0.0017, at a volume +1.20% from it. The largest force left on an atom is 17.3 meV/Å. Its displaced cells returned these forces in eV/Å, with the shifts in Å:

```
at rest
Mo1 0.00000 0.00000 0.01145
Mo2 0.00000 0.00000 0.00066
Mo3 0.00000 0.00000 -0.00894
Mo4 0.00000 0.00000 -0.00227
Mo5 0.00000 0.00000 -0.01019
Mo6 0.00000 0.00000 0.00081
Mo7 0.00000 0.00000 -0.00192
Mo8 0.00000 0.00000 0.00038
Mo9 0.00000 0.00000 0.01677
Mo10 0.00000 0.00000 -0.00310
Mo11 0.00000 0.00000 -0.01338
Mo12 0.00000 0.00000 0.00516
Mo13 0.00000 0.00000 -0.00175
Mo14 0.00000 0.00000 -0.00134
Mo15 0.00000 0.00000 -0.00729
Mo16 0.00000 0.00000 0.01171
Mo17 0.00000 0.00000 0.00753
Mo18 0.00000 0.00000 -0.00098
Mo19 0.00000 0.00000 0.00815
Mo20 0.00000 0.00000 -0.00362
Mo21 0.00000 0.00000 0.00054
Mo22 0.00000 0.00000 -0.00267
Mo23 0.00000 0.00000 0.00275
Mo24 0.00000 0.00000 -0.00297
Mo25 0.00000 0.00000 -0.00104
Mo26 0.00000 0.00000 -0.00217
Mo27 0.00000 0.00000 -0.01731
Mo28 0.00000 0.00000 0.00067
Mo29 0.00000 0.00000 0.00290
Mo30 0.00000 0.00000 0.00247
Re1 0.00000 0.00000 -0.01522
Re2 0.00000 0.00000 0.00315
Re3 0.00000 0.00000 0.00034
Re4 0.00000 0.00000 -0.00011
Re5 0.00000 0.00000 0.00375
Re6 0.00000 0.00000 0.01465
Ba1 0.00000 0.00000 -0.00508
Ba2 0.00000 0.00000 -0.00178
Ba3 0.00000 0.00000 0.00321
Ba4 0.00000 0.00000 0.00042
Ba5 0.00000 0.00000 0.00042
Ba6 0.00000 0.00000 0.00524

Mo1 moved by 0.00139 0.00139 0.01487
Mo1 -0.01684 -0.01778 -0.18706
Mo2 -0.00017 0.00083 0.04026
Mo3 -0.00072 -0.00006 -0.00787
Mo4 0.00115 0.00018 0.04054
Mo5 -0.00108 0.00494 0.02394
Mo6 0.00047 0.00033 0.00650
Mo7 -0.00025 -0.00013 -0.00327
Mo8 0.00015 -0.00006 0.00640
Mo9 -0.00007 -0.00004 0.01613
Mo10 0.00003 0.00009 0.00095
Mo11 0.00009 0.00006 -0.01229
Mo12 0.00005 -0.00001 0.00435
Mo13 0.00008 0.00001 -0.00231
Mo14 0.00001 0.00012 -0.00080
Mo15 0.00000 -0.00016 -0.00644
Mo16 0.00852 0.00857 0.01302
Mo17 0.00340 -0.00019 0.03319
Mo18 0.00181 0.00096 0.01579
Mo19 -0.00057 -0.00034 0.00743
Mo20 0.00197 0.00152 0.00439
Mo21 -0.00006 0.00004 0.00448
Mo22 -0.00028 -0.00032 -0.00491
Mo23 0.00057 0.00038 0.00058
Mo24 0.00004 -0.00010 -0.00347
Mo25 0.00015 0.00011 -0.00123
Mo26 -0.00029 -0.00008 -0.00720
Mo27 -0.00011 0.00009 -0.01684
Mo28 -0.00001 -0.00008 -0.00115
Mo29 0.00000 0.00006 0.00221
Mo30 -0.00059 -0.00011 0.00500
Re1 -0.00041 0.00282 -0.01486
Re2 -0.00001 -0.00026 -0.00062
Re3 -0.00001 0.00005 0.00180
Re4 0.00302 -0.00141 0.02130
Re5 -0.00003 -0.00002 0.00378
Re6 -0.00006 -0.00003 0.01416
Ba1 0.00001 0.00000 -0.00532
Ba2 0.00000 0.00000 -0.00175
Ba3 -0.00001 0.00000 0.00325
Ba4 0.00007 0.00001 0.00229
Ba5 0.00000 0.00000 0.00039
Ba6 0.00000 0.00000 0.00525

Mo1 moved by -0.00139 -0.00139 -0.01487
Mo1 0.01685 0.01786 0.21216
Mo2 0.00019 -0.00080 -0.04074
Mo3 0.00074 0.00010 -0.00881
Mo4 -0.00111 -0.00016 -0.04439
Mo5 0.00105 -0.00470 -0.04243
Mo6 -0.00047 -0.00035 -0.00467
Mo7 0.00028 0.00016 -0.00043
Mo8 -0.00018 0.00002 -0.00604
Mo9 0.00008 0.00005 0.01744
Mo10 -0.00002 -0.00011 -0.00698
Mo11 -0.00009 -0.00007 -0.01421
Mo12 -0.00006 0.00001 0.00610
Mo13 -0.00009 -0.00002 -0.00111
Mo14 -0.00001 -0.00013 -0.00182
Mo15 0.00000 0.00017 -0.00813
Mo16 -0.00856 -0.00856 0.00998
Mo17 -0.00365 0.00019 -0.02014
Mo18 -0.00184 -0.00096 -0.01796
Mo19 0.00055 0.00038 0.00921
Mo20 -0.00194 -0.00154 -0.01257
Mo21 0.00007 -0.00005 -0.00354
Mo22 0.00029 0.00034 -0.00050
Mo23 -0.00060 -0.00043 0.00463
Mo24 -0.00004 0.00011 -0.00241
Mo25 -0.00014 -0.00013 -0.00100
Mo26 0.00027 0.00009 0.00279
Mo27 0.00011 -0.00009 -0.01773
Mo28 0.00001 0.00008 0.00254
Mo29 0.00000 -0.00007 0.00341
Mo30 0.00061 0.00009 -0.00010
Re1 0.00040 -0.00310 -0.01802
Re2 0.00000 0.00027 0.00702
Re3 0.00001 -0.00005 -0.00151
Re4 -0.00274 0.00133 -0.01949
Re5 0.00003 0.00003 0.00363
Re6 0.00007 0.00004 0.01501
Ba1 -0.00001 -0.00001 -0.00488
Ba2 0.00000 0.00000 -0.00181
Ba3 0.00001 0.00000 0.00318
Ba4 -0.00008 -0.00002 -0.00136
Ba5 0.00000 0.00000 0.00043
Ba6 0.00000 0.00000 0.00523

Mo2 moved by 0.00139 0.00139 0.01487
Mo1 -0.00017 0.00082 0.05268
Mo2 -0.01320 -0.01782 -0.22959
Mo3 -0.00028 -0.00031 -0.01099
Mo4 0.00018 0.00025 0.00182
Mo5 -0.00006 -0.00030 -0.01176
Mo6 0.00012 0.00017 0.00339
Mo7 0.00002 -0.00013 -0.00416
Mo8 0.00018 0.00021 0.00297
Mo9 -0.00002 -0.00006 0.01499
Mo10 0.00007 0.00013 -0.00166
Mo11 0.00010 -0.00001 -0.01250
Mo12 -0.00001 0.00002 0.00421
Mo13 0.00008 -0.00007 -0.00116
Mo14 0.00001 0.00002 -0.00165
Mo15 -0.00011 -0.00003 -0.00776
Mo16 0.00095 0.00181 0.02831
Mo17 0.00435 -0.00116 0.04252
Mo18 0.00516 0.00509 -0.01790
Mo19 -0.00019 -0.00052 0.00632
Mo20 0.00029 0.00035 -0.00717
Mo21 0.00014 0.00018 0.00160
Mo22 -0.00021 -0.00015 -0.00490
Mo23 0.00000 0.00024 0.00527
Mo24 -0.00001 -0.00001 -0.00345
Mo25 0.00006 0.00002 -0.00026
Mo26 -0.00008 -0.00013 -0.00280
Mo27 0.00005 0.00001 -0.01747
Mo28 -0.00008 -0.00003 0.00012
Mo29 0.00005 0.00000 0.00320
Mo30 0.00184 0.00505 0.07371
Re1 0.00158 0.00613 0.04831
Re2 -0.00015 -0.00008 0.00162
Re3 0.00001 0.00001 0.00172
Re4 -0.00029 -0.00036 0.00343
Re5 -0.00001 0.00003 0.00361
Re6 -0.00005 0.00003 0.01460
Ba1 -0.00011 -0.00001 -0.00336
Ba2 0.00000 0.00000 -0.00187
Ba3 0.00000 0.00001 0.00333
Ba4 -0.00021 0.00060 0.01720
Ba5 0.00001 0.00000 0.00026
Ba6 -0.00001 0.00000 0.00523

Mo2 moved by -0.00139 -0.00139 -0.01487
Mo1 0.00019 -0.00080 -0.02829
Mo2 0.01290 0.01734 0.22699
Mo3 0.00029 0.00031 -0.00650
Mo4 -0.00021 -0.00025 -0.00676
Mo5 0.00007 0.00031 -0.00812
Mo6 -0.00013 -0.00018 -0.00186
Mo7 -0.00002 0.00014 0.00045
Mo8 -0.00020 -0.00021 -0.00230
Mo9 0.00003 0.00005 0.01863
Mo10 -0.00007 -0.00013 -0.00466
Mo11 -0.00010 0.00001 -0.01425
Mo12 0.00002 -0.00002 0.00619
Mo13 -0.00009 0.00007 -0.00239
Mo14 -0.00002 -0.00002 -0.00099
Mo15 0.00012 0.00003 -0.00680
Mo16 -0.00096 -0.00182 -0.00510
Mo17 -0.00408 0.00121 -0.02552
Mo18 -0.00507 -0.00517 0.01534
Mo19 0.00021 0.00054 0.01023
Mo20 -0.00030 -0.00035 -0.00035
Mo21 -0.00015 -0.00019 -0.00069
Mo22 0.00021 0.00015 -0.00039
Mo23 -0.00001 -0.00025 0.00013
Mo24 0.00002 0.00001 -0.00246
Mo25 -0.00007 -0.00002 -0.00191
Mo26 0.00008 0.00014 -0.00145
Mo27 -0.00006 -0.00001 -0.01715
Mo28 0.00009 0.00003 0.00124
Mo29 -0.00005 0.00000 0.00252
Mo30 -0.00199 -0.00494 -0.07050
Re1 -0.00155 -0.00569 -0.07579
Re2 0.00016 0.00008 0.00483
Re3 -0.00002 -0.00001 -0.00113
Re4 0.00031 0.00035 -0.00376
Re5 0.00002 -0.00003 0.00390
Re6 0.00006 -0.00002 0.01471
Ba1 0.00011 0.00000 -0.00674
Ba2 0.00000 0.00000 -0.00170
Ba3 0.00000 -0.00002 0.00309
Ba4 0.00024 -0.00065 -0.01652
Ba5 -0.00001 0.00000 0.00056
Ba6 0.00001 0.00000 0.00525

Mo3 moved by 0.00139 0.00139 0.01487
Mo1 -0.00074 -0.00008 0.01201
Mo2 -0.00029 -0.00031 -0.00173
Mo3 -0.01886 -0.01882 -0.21397
Mo4 -0.00036 0.00423 0.02026
Mo5 0.00027 0.00030 0.03131
Mo6 -0.00001 -0.00001 0.00068
Mo7 -0.00003 -0.00001 0.04118
Mo8 0.00022 0.00418 0.02241
Mo9 0.00029 0.00034 0.02324
Mo10 -0.00032 -0.00022 -0.00822
Mo11 -0.00012 0.00002 -0.01338
Mo12 0.00005 0.00003 0.00787
Mo13 -0.00005 -0.00002 -0.00273
Mo14 -0.00003 -0.00006 -0.00213
Mo15 0.00007 0.00005 -0.00595
Mo16 -0.00008 -0.00073 0.01250
Mo17 0.00052 0.00050 0.00731
Mo18 -0.00032 -0.00028 -0.00341
Mo19 0.00892 0.00890 0.01339
Mo20 0.00424 -0.00037 0.01867
Mo21 0.00004 -0.00001 0.00054
Mo22 0.00069 0.00074 0.00209
Mo23 0.00417 0.00017 0.02417
Mo24 0.00017 0.00020 0.00123
Mo25 -0.00021 -0.00034 -0.00566
Mo26 0.00018 0.00019 -0.00294
Mo27 0.00001 -0.00012 -0.01738
Mo28 0.00005 0.00003 0.00191
Mo29 -0.00023 -0.00008 -0.00180
Mo30 0.00017 0.00017 0.00496
Re1 0.00026 0.00026 -0.01124
Re2 -0.00005 -0.00003 0.01465
Re3 -0.00007 -0.00025 -0.00497
Re4 0.00135 0.00135 0.01362
Re5 0.00006 0.00006 0.00456
Re6 0.00008 0.00009 0.01437
Ba1 0.00000 0.00000 -0.00513
Ba2 0.00000 0.00000 -0.00178
Ba3 -0.00001 -0.00001 0.00299
Ba4 -0.00003 -0.00003 0.00077
Ba5 0.00000 0.00000 0.00044
Ba6 0.00000 0.00000 0.00530

Mo3 moved by -0.00139 -0.00139 -0.01487
Mo1 0.00072 0.00008 0.01107
Mo2 0.00027 0.00031 0.00275
Mo3 0.01889 0.01885 0.19834
Mo4 0.00035 -0.00446 -0.02860
Mo5 -0.00029 -0.00030 -0.05155
Mo6 0.00000 -0.00001 0.00070
Mo7 0.00010 0.00008 -0.04336
Mo8 -0.00025 -0.00404 -0.01932
Mo9 -0.00028 -0.00033 0.01065
Mo10 0.00030 0.00021 0.00181
Mo11 0.00013 -0.00003 -0.01345
Mo12 -0.00006 -0.00004 0.00252
Mo13 0.00005 0.00002 -0.00086
Mo14 0.00002 0.00005 -0.00064
Mo15 -0.00006 -0.00005 -0.00856
Mo16 0.00008 0.00070 0.01110
Mo17 -0.00050 -0.00048 0.00739
Mo18 0.00031 0.00027 0.00117
Mo19 -0.00886 -0.00883 0.00262
Mo20 -0.00447 0.00035 -0.02974
Mo21 -0.00006 0.00000 0.00029
Mo22 -0.00067 -0.00072 -0.00754
Mo23 -0.00403 -0.00019 -0.01636
Mo24 -0.00015 -0.00019 -0.00712
Mo25 0.00020 0.00032 0.00342
Mo26 -0.00017 -0.00018 -0.00156
Mo27 -0.00001 0.00012 -0.01729
Mo28 -0.00006 -0.00003 -0.00041
Mo29 0.00022 0.00008 0.00748
Mo30 -0.00016 -0.00016 0.00038
Re1 -0.00025 -0.00024 -0.01907
Re2 0.00007 0.00004 -0.00784
Re3 0.00006 0.00024 0.00555
Re4 -0.00136 -0.00136 -0.01421
Re5 -0.00005 -0.00005 0.00305
Re6 -0.00007 -0.00008 0.01498
Ba1 0.00000 0.00000 -0.00505
Ba2 0.00000 0.00000 -0.00178
Ba3 0.00001 0.00001 0.00345
Ba4 0.00003 0.00003 0.00001
Ba5 0.00000 0.00000 0.00040
Ba6 0.00000 0.00000 0.00518

Mo4 moved by 0.00139 0.00139 0.01487
Mo1 0.00111 0.00017 0.05355
Mo2 0.00019 0.00025 0.00500
Mo3 -0.00036 0.00445 0.01774
Mo4 -0.01786 -0.01802 -0.20052
Mo5 -0.00087 0.00375 0.00520
Mo6 -0.00015 -0.00007 0.01010
Mo7 -0.00010 0.00003 -0.00279
Mo8 -0.00006 0.00022 0.04632
Mo9 -0.00016 -0.00020 0.01327
Mo10 0.00030 0.00034 0.00332
Mo11 0.00009 0.00000 -0.01072
Mo12 -0.00012 -0.00002 0.00414
Mo13 0.00006 -0.00002 -0.00074
Mo14 0.00004 0.00007 -0.00017
Mo15 -0.00009 0.00000 -0.00890
Mo16 0.00154 0.00196 0.01991
Mo17 -0.00048 -0.00061 0.00765
Mo18 0.00036 0.00031 -0.00448
Mo19 0.00394 -0.00044 0.01981
Mo20 0.00860 0.00865 0.00022
Mo21 0.00012 0.00020 -0.00492
Mo22 -0.00001 -0.00012 -0.00211
Mo23 0.00136 0.00102 0.01723
Mo24 -0.00019 -0.00004 -0.00820
Mo25 0.00015 0.00016 0.00253
Mo26 -0.00010 -0.00039 -0.00614
Mo27 0.00002 0.00010 -0.01704
Mo28 -0.00004 -0.00002 -0.00009
Mo29 0.00016 0.00003 0.00345
Mo30 -0.00035 -0.00019 0.00212
Re1 -0.00050 -0.00050 -0.00753
Re2 -0.00029 -0.00021 0.00081
Re3 0.00009 0.00009 0.00380
Re4 0.00356 -0.00082 0.02055
Re5 -0.00004 -0.00004 0.00289
Re6 0.00001 -0.00007 0.01276
Ba1 0.00000 0.00002 -0.00514
Ba2 0.00000 0.00000 -0.00178
Ba3 -0.00001 -0.00002 0.00331
Ba4 0.00006 0.00001 0.00003
Ba5 0.00000 -0.00001 0.00031
Ba6 0.00000 0.00000 0.00524

Mo4 moved by -0.00139 -0.00139 -0.01487
Mo1 -0.00116 -0.00017 -0.03132
Mo2 -0.00020 -0.00025 -0.00357
Mo3 0.00035 -0.00424 -0.03109
Mo4 0.01794 0.01794 0.19381
Mo5 0.00091 -0.00394 -0.02679
Mo6 0.00016 0.00007 -0.00857
Mo7 0.00010 -0.00003 -0.00099
Mo8 0.00008 -0.00019 -0.04445
Mo9 0.00015 0.00020 0.02035
Mo10 -0.00031 -0.00035 -0.00914
Mo11 -0.00009 0.00000 -0.01594
Mo12 0.00012 0.00002 0.00607
Mo13 -0.00006 0.00002 -0.00284
Mo14 -0.00004 -0.00007 -0.00257
Mo15 0.00009 0.00000 -0.00554
Mo16 -0.00158 -0.00201 0.00375
Mo17 0.00049 0.00061 0.00737
Mo18 -0.00035 -0.00030 0.00231
Mo19 -0.00374 0.00046 -0.00077
Mo20 -0.00863 -0.00866 -0.00844
Mo21 -0.00011 -0.00019 0.00630
Mo22 -0.00002 0.00012 -0.00367
Mo23 -0.00134 -0.00103 -0.01163
Mo24 0.00019 0.00004 0.00241
Mo25 -0.00015 -0.00016 -0.00475
Mo26 0.00010 0.00040 0.00160
Mo27 -0.00002 -0.00011 -0.01751
Mo28 0.00004 0.00003 0.00136
Mo29 -0.00016 -0.00003 0.00229
Mo30 0.00035 0.00019 0.00266
Re1 0.00051 0.00049 -0.02309
Re2 0.00027 0.00022 0.00531
Re3 -0.00009 -0.00008 -0.00332
Re4 -0.00380 0.00089 -0.02364
Re5 0.00004 0.00004 0.00462
Re6 -0.00001 0.00008 0.01662
Ba1 0.00000 -0.00002 -0.00504
Ba2 0.00000 0.00000 -0.00178
Ba3 0.00001 0.00002 0.00308
Ba4 -0.00007 -0.00001 0.00079
Ba5 0.00000 0.00001 0.00053
Ba6 0.00000 0.00000 0.00525

Mo5 moved by 0.00139 0.00139 0.01487
Mo1 -0.00109 0.00467 0.04337
Mo2 -0.00006 -0.00030 -0.00124
Mo3 0.00031 0.00033 0.03376
Mo4 -0.00093 0.00393 0.01468
Mo5 -0.01801 -0.01799 -0.21090
Mo6 -0.00028 -0.00017 -0.00206
Mo7 -0.00002 -0.00002 0.00437
Mo8 -0.00039 -0.00026 -0.00061
Mo9 -0.00004 -0.00004 0.02030
Mo10 -0.00004 -0.00016 -0.00672
Mo11 -0.00009 0.00001 -0.01516
Mo12 -0.00003 -0.00001 0.00665
Mo13 -0.00012 -0.00005 -0.00204
Mo14 -0.00004 -0.00012 -0.00196
Mo15 0.00011 0.00012 -0.00686
Mo16 0.00464 -0.00110 0.04419
Mo17 0.00140 0.00138 0.01539
Mo18 -0.00031 -0.00005 -0.00294
Mo19 0.00129 0.00130 0.02184
Mo20 0.00396 -0.00096 0.01294
Mo21 -0.00017 -0.00027 -0.00228
Mo22 0.00036 0.00036 -0.00477
Mo23 -0.00025 -0.00041 0.00174
Mo24 0.00004 0.00003 -0.00231
Mo25 -0.00017 -0.00003 -0.00469
Mo26 0.00010 0.00010 0.00075
Mo27 0.00002 -0.00011 -0.01886
Mo28 0.00006 0.00005 0.00130
Mo29 0.00001 -0.00002 0.00277
Mo30 -0.00008 -0.00008 0.00081
Re1 0.00048 0.00048 0.02241
Re2 0.00037 0.00039 0.00665
Re3 -0.00001 0.00001 0.00020
Re4 0.00883 0.00885 0.00582
Re5 0.00004 0.00005 0.00476
Re6 0.00007 0.00008 0.01553
Ba1 -0.00001 -0.00001 -0.00516
Ba2 0.00001 0.00000 -0.00180
Ba3 0.00000 0.00000 0.00313
Ba4 0.00004 0.00003 0.00112
Ba5 0.00000 0.00000 0.00062
Ba6 0.00000 0.00000 0.00527

Mo5 moved by -0.00139 -0.00139 -0.01487
Mo1 0.00104 -0.00497 -0.02292
Mo2 0.00007 0.00031 0.00244
Mo3 -0.00025 -0.00027 -0.04910
Mo4 0.00085 -0.00376 -0.01736
Mo5 0.01810 0.01808 0.19259
Mo6 0.00027 0.00016 0.00372
Mo7 0.00003 0.00003 -0.00801
Mo8 0.00036 0.00024 0.00080
Mo9 0.00005 0.00004 0.01329
Mo10 0.00003 0.00016 0.00036
Mo11 0.00009 -0.00001 -0.01153
Mo12 0.00003 0.00001 0.00372
Mo13 0.00012 0.00005 -0.00148
Mo14 0.00004 0.00012 -0.00072
Mo15 -0.00011 -0.00012 -0.00767
Mo16 -0.00494 0.00105 -0.02314
Mo17 -0.00139 -0.00137 -0.00103
Mo18 0.00031 0.00007 0.00087
Mo19 -0.00123 -0.00124 -0.00552
Mo20 -0.00378 0.00088 -0.01837
Mo21 0.00016 0.00026 0.00345
Mo22 -0.00035 -0.00035 -0.00040
Mo23 0.00023 0.00038 0.00318
Mo24 -0.00003 -0.00003 -0.00342
Mo25 0.00017 0.00002 0.00247
Mo26 -0.00010 -0.00009 -0.00531
Mo27 -0.00002 0.00011 -0.01568
Mo28 -0.00006 -0.00005 -0.00006
Mo29 -0.00001 0.00002 0.00295
Mo30 0.00008 0.00008 0.00411
Re1 -0.00050 -0.00050 -0.05465
Re2 -0.00036 -0.00037 0.00004
Re3 0.00000 -0.00001 0.00038
Re4 -0.00872 -0.00875 -0.00613
Re5 -0.00004 -0.00005 0.00272
Re6 -0.00007 -0.00008 0.01379
Ba1 0.00001 0.00001 -0.00504
Ba2 -0.00001 0.00000 -0.00176
Ba3 0.00000 0.00000 0.00327
Ba4 -0.00004 -0.00004 -0.00028
Ba5 0.00000 0.00000 0.00022
Ba6 0.00000 0.00001 0.00521

Mo6 moved by 0.00139 0.00139 0.01487
Mo1 0.00048 0.00032 0.01695
Mo2 0.00012 0.00018 0.00330
Mo3 0.00001 0.00001 -0.00876
Mo4 -0.00014 -0.00007 0.00708
Mo5 -0.00028 -0.00016 -0.01304
Mo6 -0.01743 -0.01747 -0.20217
Mo7 -0.00018 0.00348 0.01358
Mo8 -0.00022 -0.00028 0.04444
Mo9 -0.00010 -0.00011 0.01585
Mo10 0.00006 0.00072 0.05351
Mo11 0.00047 0.00056 -0.00585
Mo12 -0.00019 -0.00043 0.00515
Mo13 0.00030 0.00014 0.00016
Mo14 0.00020 0.00015 0.00038
Mo15 -0.00017 -0.00041 -0.01113
Mo16 0.00001 -0.00009 0.01590
Mo17 -0.00028 0.00004 0.00473
Mo18 0.00018 0.00015 -0.00028
Mo19 0.00012 -0.00011 0.00872
Mo20 0.00022 0.00016 -0.00950
Mo21 0.00874 0.00876 -0.00101
Mo22 0.00374 0.00001 0.01969
Mo23 0.00085 0.00097 0.01187
Mo24 -0.00003 -0.00011 -0.00232
Mo25 0.00132 0.00140 0.00542
Mo26 0.00383 -0.00099 0.02048
Mo27 0.00003 0.00012 -0.01453
Mo28 -0.00027 -0.00030 -0.00044
Mo29 0.00029 0.00028 -0.00383
Mo30 -0.00012 -0.00021 0.00086
Re1 -0.00004 -0.00024 -0.02020
Re2 -0.00049 0.00384 0.02635
Re3 -0.00017 -0.00007 0.00668
Re4 -0.00026 -0.00012 -0.00257
Re5 -0.00026 -0.00009 0.00300
Re6 -0.00036 -0.00007 0.00886
Ba1 0.00000 0.00000 -0.00512
Ba2 0.00000 0.00000 -0.00174
Ba3 0.00003 0.00002 0.00325
Ba4 0.00001 0.00001 0.00080
Ba5 0.00000 0.00000 0.00042
Ba6 0.00000 0.00000 0.00509

Mo6 moved by -0.00139 -0.00139 -0.01487
Mo1 -0.00047 -0.00035 0.00578
Mo2 -0.00013 -0.00017 -0.00194
Mo3 0.00001 0.00000 -0.00874
Mo4 0.00016 0.00007 -0.01159
Mo5 0.00027 0.00017 -0.00727
Mo6 0.01748 0.01737 0.20395
Mo7 0.00017 -0.00367 -0.01926
Mo8 0.00022 0.00026 -0.04515
Mo9 0.00013 0.00014 0.01761
Mo10 -0.00004 -0.00070 -0.05831
Mo11 -0.00044 -0.00057 -0.02053
Mo12 0.00019 0.00045 0.00531
Mo13 -0.00030 -0.00014 -0.00372
Mo14 -0.00020 -0.00015 -0.00303
Mo15 0.00016 0.00041 -0.00353
Mo16 -0.00002 0.00008 0.00771
Mo17 0.00029 -0.00002 0.01041
Mo18 -0.00018 -0.00015 -0.00173
Mo19 -0.00013 0.00010 0.00763
Mo20 -0.00021 -0.00017 0.00207
Mo21 -0.00873 -0.00877 0.00229
Mo22 -0.00396 0.00001 -0.02805
Mo23 -0.00086 -0.00099 -0.00662
Mo24 0.00003 0.00013 -0.00391
Mo25 -0.00129 -0.00139 -0.00766
Mo26 -0.00365 0.00097 -0.02306
Mo27 -0.00002 -0.00013 -0.02009
Mo28 0.00027 0.00033 0.00169
Mo29 -0.00030 -0.00030 0.00960
Mo30 0.00012 0.00021 0.00409
Re1 0.00005 0.00025 -0.01036
Re2 0.00043 -0.00356 -0.01698
Re3 0.00014 0.00002 -0.00590
Re4 0.00025 0.00014 0.00225
Re5 0.00026 0.00008 0.00431
Re6 0.00035 0.00007 0.02056
Ba1 0.00000 0.00000 -0.00505
Ba2 0.00000 0.00000 -0.00182
Ba3 -0.00003 -0.00003 0.00318
Ba4 -0.00001 -0.00001 0.00004
Ba5 0.00000 0.00000 0.00041
Ba6 0.00000 0.00000 0.00539

Mo7 moved by 0.00139 0.00139 0.01487
Mo1 -0.00027 -0.00015 0.00996
Mo2 0.00002 -0.00013 -0.00167
Mo3 -0.00007 -0.00005 0.03293
Mo4 -0.00010 0.00002 -0.00314
Mo5 -0.00002 -0.00002 -0.00380
Mo6 -0.00021 0.00366 0.01835
Mo7 -0.01874 -0.01870 -0.21142
Mo8 0.00011 0.00430 0.03180
Mo9 0.00011 0.00010 0.02554
Mo10 -0.00023 -0.00032 -0.00585
Mo11 -0.00016 -0.00033 -0.01811
Mo12 0.00054 0.00056 0.01221
Mo13 -0.00019 -0.00013 -0.00253
Mo14 -0.00016 -0.00018 -0.00191
Mo15 0.00022 0.00019 -0.00449
Mo16 -0.00017 -0.00024 0.00984
Mo17 0.00005 0.00003 0.00879
Mo18 -0.00015 0.00002 -0.00311
Mo19 0.00101 0.00101 0.01984
Mo20 0.00003 -0.00012 -0.00393
Mo21 0.00371 -0.00028 0.01890
Mo22 0.00882 0.00882 -0.00299
Mo23 0.00426 0.00008 0.03399
Mo24 0.00026 0.00031 -0.00388
Mo25 -0.00032 -0.00029 -0.00263
Mo26 0.00124 0.00130 0.00507
Mo27 -0.00034 -0.00019 -0.02200
Mo28 0.00017 0.00020 0.00341
Mo29 -0.00035 -0.00037 0.00058
Mo30 0.00012 0.00012 0.00377
Re1 0.00019 0.00017 -0.01153
Re2 0.00052 0.00056 0.05386
Re3 -0.00036 -0.00035 -0.00260
Re4 0.00014 0.00011 -0.00524
Re5 0.00017 0.00015 0.00359
Re6 0.00016 0.00017 0.01613
Ba1 0.00000 0.00000 -0.00507
Ba2 0.00000 0.00000 -0.00180
Ba3 -0.00003 -0.00002 0.00330
Ba4 0.00000 0.00000 0.00009
Ba5 0.00000 0.00000 0.00039
Ba6 0.00000 0.00000 0.00535

Mo7 moved by -0.00139 -0.00139 -0.01487
Mo1 0.00026 0.00013 0.01281
Mo2 -0.00002 0.00013 0.00295
Mo3 0.00006 0.00004 -0.05162
Mo4 0.00010 -0.00004 -0.00133
Mo5 0.00003 0.00003 -0.01617
Mo6 0.00014 -0.00349 -0.01444
Mo7 0.01872 0.01869 0.20881
Mo8 -0.00013 -0.00451 -0.03381
Mo9 -0.00009 -0.00008 0.00831
Mo10 0.00020 0.00028 -0.00085
Mo11 0.00015 0.00033 -0.00869
Mo12 -0.00053 -0.00055 -0.00167
Mo13 0.00018 0.00013 -0.00103
Mo14 0.00015 0.00017 -0.00079
Mo15 -0.00021 -0.00019 -0.01004
Mo16 0.00015 0.00023 0.01345
Mo17 -0.00004 -0.00002 0.00631
Mo18 0.00014 -0.00001 0.00115
Mo19 -0.00101 -0.00100 -0.00397
Mo20 -0.00004 0.00012 -0.00323
Mo21 -0.00353 0.00022 -0.01546
Mo22 -0.00876 -0.00877 -0.00285
Mo23 -0.00448 -0.00009 -0.03137
Mo24 -0.00023 -0.00028 -0.00206
Mo25 0.00029 0.00025 0.00011
Mo26 -0.00119 -0.00124 -0.00981
Mo27 0.00034 0.00018 -0.01263
Mo28 -0.00015 -0.00019 -0.00208
Mo29 0.00034 0.00034 0.00530
Mo30 -0.00012 -0.00013 0.00109
Re1 -0.00019 -0.00018 -0.01907
Re2 -0.00044 -0.00048 -0.04533
Re3 0.00033 0.00035 0.00333
Re4 -0.00012 -0.00008 0.00484
Re5 -0.00017 -0.00015 0.00387
Re6 -0.00015 -0.00016 0.01335
Ba1 0.00000 0.00000 -0.00511
Ba2 0.00000 0.00000 -0.00177
Ba3 0.00002 0.00002 0.00314
Ba4 0.00000 0.00000 0.00078
Ba5 0.00000 0.00000 0.00045
Ba6 0.00000 0.00000 0.00513

Mo8 moved by 0.00139 0.00139 0.01487
Mo1 0.00018 -0.00004 0.01762
Mo2 0.00019 0.00020 0.00320
Mo3 0.00023 0.00403 0.01093
Mo4 -0.00009 0.00018 0.04261
Mo5 -0.00037 -0.00024 -0.01065
Mo6 -0.00020 -0.00027 0.04607
Mo7 0.00011 0.00451 0.03244
Mo8 -0.01835 -0.01836 -0.21310
Mo9 -0.00034 -0.00022 0.01276
Mo10 -0.00006 0.00005 0.00728
Mo11 0.00015 0.00009 -0.01042
Mo12 -0.00012 -0.00023 0.00108
Mo13 0.00013 0.00006 -0.00102
Mo14 0.00011 0.00014 -0.00036
Mo15 -0.00018 -0.00013 -0.00865
Mo16 0.00041 0.00057 0.00962
Mo17 -0.00038 -0.00025 0.00699
Mo18 0.00025 -0.00001 0.00170
Mo19 0.00429 -0.00006 0.03339
Mo20 0.00101 0.00132 0.01020
Mo21 0.00097 0.00084 0.00998
Mo22 0.00441 0.00035 0.02207
Mo23 0.00796 0.00798 -0.00218
Mo24 -0.00012 -0.00041 -0.00855
Mo25 0.00021 0.00036 -0.00382
Mo26 -0.00008 -0.00015 -0.00404
Mo27 0.00015 0.00017 -0.01734
Mo28 -0.00020 -0.00009 -0.00403
Mo29 0.00018 0.00017 0.00644
Mo30 -0.00013 -0.00007 0.00028
Re1 -0.00037 -0.00015 -0.01831
Re2 0.00007 -0.00011 0.00165
Re3 0.00031 0.00041 0.00902
Re4 -0.00014 -0.00045 -0.00348
Re5 -0.00007 -0.00011 0.00288
Re6 -0.00015 -0.00012 0.01495
Ba1 0.00001 0.00000 -0.00506
Ba2 0.00000 0.00000 -0.00183
Ba3 -0.00001 0.00000 0.00321
Ba4 0.00003 0.00002 0.00082
Ba5 0.00000 0.00000 0.00045
Ba6 0.00000 0.00000 0.00517

Mo8 moved by -0.00139 -0.00139 -0.01487
Mo1 -0.00016 0.00003 0.00518
Mo2 -0.00019 -0.00022 -0.00206
Mo3 -0.00023 -0.00418 -0.03077
Mo4 0.00004 -0.00022 -0.04817
Mo5 0.00037 0.00026 -0.00925
Mo6 0.00023 0.00027 -0.04355
Mo7 -0.00012 -0.00430 -0.03319
Mo8 0.01837 0.01831 0.21358
Mo9 0.00034 0.00024 0.02076
Mo10 0.00006 -0.00008 -0.01338
Mo11 -0.00015 -0.00010 -0.01635
Mo12 0.00010 0.00024 0.00922
Mo13 -0.00013 -0.00006 -0.00258
Mo14 -0.00011 -0.00015 -0.00238
Mo15 0.00018 0.00014 -0.00592
Mo16 -0.00040 -0.00059 0.01366
Mo17 0.00037 0.00026 0.00798
Mo18 -0.00025 0.00000 -0.00365
Mo19 -0.00446 0.00009 -0.02011
Mo20 -0.00100 -0.00136 -0.01765
Mo21 -0.00094 -0.00086 -0.00872
Mo22 -0.00424 -0.00033 -0.02507
Mo23 -0.00799 -0.00800 0.00766
Mo24 0.00011 0.00042 0.00255
Mo25 -0.00020 -0.00037 0.00162
Mo26 0.00008 0.00017 -0.00065
Mo27 -0.00015 -0.00018 -0.01737
Mo28 0.00020 0.00009 0.00541
Mo29 -0.00018 -0.00018 -0.00067
Mo30 0.00013 0.00008 0.00480
Re1 0.00036 0.00016 -0.01210
Re2 -0.00009 0.00014 0.00499
Re3 -0.00030 -0.00043 -0.00812
Re4 0.00013 0.00048 0.00313
Re5 0.00008 0.00011 0.00471
Re6 0.00015 0.00013 0.01446
Ba1 -0.00001 0.00000 -0.00511
Ba2 0.00000 0.00000 -0.00174
Ba3 0.00001 0.00000 0.00319
Ba4 -0.00003 -0.00002 -0.00001
Ba5 0.00000 0.00000 0.00039
Ba6 0.00000 0.00000 0.00531

Mo9 moved by 0.00139 0.00139 0.01487
Mo1 -0.00008 -0.00005 0.01085
Mo2 -0.00002 -0.00005 -0.00110
Mo3 0.00030 0.00034 -0.00266
Mo4 -0.00016 -0.00021 -0.00590
Mo5 -0.00004 -0.00003 -0.00668
Mo6 -0.00011 -0.00012 0.00004
Mo7 0.00010 0.00009 0.00656
Mo8 -0.00035 -0.00024 -0.00362
Mo9 -0.01798 -0.01848 -0.17602
Mo10 -0.00096 0.00395 0.01491
Mo11 -0.00042 -0.00063 -0.01392
Mo12 0.00065 0.00121 0.06136
Mo13 -0.00046 -0.00048 -0.00597
Mo14 -0.00045 -0.00052 -0.00484
Mo15 0.00030 0.00037 -0.00081
Mo16 -0.00005 -0.00008 0.01165
Mo17 0.00016 0.00016 0.00688
Mo18 -0.00005 -0.00005 -0.00276
Mo19 0.00031 0.00026 0.01131
Mo20 -0.00016 -0.00013 -0.00735
Mo21 -0.00011 -0.00022 0.00002
Mo22 0.00011 0.00019 -0.00717
Mo23 -0.00023 -0.00033 -0.00033
Mo24 0.00944 0.00950 0.00161
Mo25 0.00370 -0.00085 0.02265
Mo26 0.00116 0.00120 0.00137
Mo27 -0.00051 -0.00047 -0.01623
Mo28 0.00162 0.00155 0.01312
Mo29 0.00378 -0.00110 0.01894
Mo30 0.00001 0.00002 0.00477
Re1 0.00005 0.00006 -0.01374
Re2 0.00058 0.00046 0.05012
Re3 -0.00104 0.00361 0.00966
Re4 0.00004 0.00006 -0.00037
Re5 0.00039 0.00046 0.01130
Re6 0.00049 0.00055 0.01110
Ba1 0.00000 0.00000 -0.00514
Ba2 0.00000 0.00000 -0.00177
Ba3 -0.00001 -0.00002 0.00223
Ba4 0.00001 0.00000 0.00019
Ba5 0.00000 0.00000 0.00042
Ba6 -0.00001 0.00000 0.00531

Mo9 moved by -0.00139 -0.00139 -0.01487
Mo1 0.00007 0.00004 0.01216
Mo2 0.00002 0.00006 0.00253
Mo3 -0.00028 -0.00032 -0.01522
Mo4 0.00015 0.00019 0.00119
Mo5 0.00005 0.00005 -0.01370
Mo6 0.00012 0.00013 0.00182
Mo7 -0.00009 -0.00008 -0.01064
Mo8 0.00033 0.00023 0.00435
Mo9 0.01805 0.01847 0.20992
Mo10 0.00096 -0.00416 -0.02364
Mo11 0.00042 0.00060 -0.01300
Mo12 -0.00061 -0.00115 -0.04904
Mo13 0.00044 0.00047 0.00261
Mo14 0.00044 0.00050 0.00233
Mo15 -0.00028 -0.00036 -0.01380
Mo16 0.00005 0.00007 0.01189
Mo17 -0.00015 -0.00016 0.00799
Mo18 0.00004 0.00006 0.00091
Mo19 -0.00030 -0.00025 0.00528
Mo20 0.00014 0.00012 0.00000
Mo21 0.00013 0.00023 0.00138
Mo22 -0.00010 -0.00018 0.00159
Mo23 0.00022 0.00031 0.00578
Mo24 -0.00937 -0.00941 -0.00771
Mo25 -0.00392 0.00087 -0.02746
Mo26 -0.00119 -0.00124 -0.00605
Mo27 0.00049 0.00047 -0.01840
Mo28 -0.00157 -0.00150 -0.01261
Mo29 -0.00363 0.00099 -0.01053
Mo30 -0.00001 -0.00002 0.00001
Re1 -0.00005 -0.00007 -0.01674
Re2 -0.00064 -0.00052 -0.04509
Re3 0.00095 -0.00342 -0.00643
Re4 -0.00004 -0.00005 0.00020
Re5 -0.00038 -0.00045 -0.00383
Re6 -0.00049 -0.00055 0.01840
Ba1 0.00000 0.00000 -0.00503
Ba2 0.00000 0.00000 -0.00178
Ba3 0.00001 0.00002 0.00415
Ba4 -0.00001 0.00000 0.00065
Ba5 0.00000 0.00000 0.00041
Ba6 0.00001 0.00000 0.00516

Mo10 moved by 0.00139 0.00139 0.01487
Mo1 0.00003 0.00010 0.01548
Mo2 0.00007 0.00014 0.00217
Mo3 -0.00031 -0.00021 -0.01382
Mo4 0.00031 0.00033 0.00375
Mo5 -0.00003 -0.00015 -0.01374
Mo6 0.00005 0.00068 0.05615
Mo7 -0.00022 -0.00030 -0.00427
Mo8 -0.00005 0.00007 0.01059
Mo9 -0.00098 0.00415 0.03729
Mo10 -0.01803 -0.01850 -0.19856
Mo11 0.00016 0.00020 -0.00670
Mo12 -0.00059 -0.00030 0.00188
Mo13 0.00025 0.00025 0.00127
Mo14 0.00026 0.00041 0.00095
Mo15 -0.00043 -0.00052 -0.00844
Mo16 0.00011 0.00011 0.01113
Mo17 -0.00008 -0.00012 0.00698
Mo18 0.00003 0.00006 0.00001
Mo19 -0.00016 -0.00028 0.00444
Mo20 0.00014 0.00015 0.00011
Mo21 0.00141 0.00138 0.00871
Mo22 -0.00012 -0.00012 -0.00316
Mo23 0.00029 0.00018 -0.00063
Mo24 0.00361 -0.00071 0.01669
Mo25 0.00899 0.00905 -0.00399
Mo26 0.00403 -0.00081 0.02596
Mo27 0.00060 0.00045 -0.01902
Mo28 -0.00051 -0.00053 0.00114
Mo29 0.00168 0.00138 0.00935
Mo30 -0.00004 -0.00006 0.00112
Re1 -0.00006 -0.00014 -0.01605
Re2 -0.00063 0.00366 0.01343
Re3 0.00088 0.00070 0.04700
Re4 -0.00015 -0.00010 -0.00424
Re5 -0.00022 -0.00022 0.00165
Re6 -0.00030 -0.00040 0.01265
Ba1 0.00000 0.00000 -0.00511
Ba2 0.00000 0.00000 -0.00177
Ba3 0.00004 0.00003 0.00327
Ba4 -0.00001 -0.00001 0.00063
Ba5 0.00000 0.00000 0.00042
Ba6 0.00000 0.00001 0.00527

Mo10 moved by -0.00139 -0.00139 -0.01487
Mo1 -0.00002 -0.00010 0.00756
Mo2 -0.00007 -0.00013 -0.00084
Mo3 0.00030 0.00022 -0.00379
Mo4 -0.00030 -0.00035 -0.00872
Mo5 0.00003 0.00017 -0.00666
Mo6 -0.00005 -0.00074 -0.05568
Mo7 0.00021 0.00030 0.00072
Mo8 0.00008 -0.00006 -0.01007
Mo9 0.00093 -0.00396 -0.00124
Mo10 0.01803 0.01850 0.19351
Mo11 -0.00015 -0.00021 -0.01980
Mo12 0.00055 0.00029 0.00858
Mo13 -0.00023 -0.00024 -0.00458
Mo14 -0.00025 -0.00042 -0.00342
Mo15 0.00042 0.00053 -0.00610
Mo16 -0.00010 -0.00012 0.01243
Mo17 0.00008 0.00012 0.00802
Mo18 -0.00002 -0.00006 -0.00182
Mo19 0.00014 0.00028 0.01210
Mo20 -0.00014 -0.00017 -0.00748
Mo21 -0.00142 -0.00142 -0.00727
Mo22 0.00009 0.00014 -0.00242
Mo23 -0.00029 -0.00019 0.00615
Mo24 -0.00346 0.00067 -0.02120
Mo25 -0.00898 -0.00904 0.00170
Mo26 -0.00424 0.00089 -0.03329
Mo27 -0.00058 -0.00045 -0.01523
Mo28 0.00048 0.00053 -0.00043
Mo29 -0.00163 -0.00136 -0.00361
Mo30 0.00003 0.00005 0.00371
Re1 0.00006 0.00014 -0.01454
Re2 0.00068 -0.00388 -0.00984
Re3 -0.00079 -0.00064 -0.04481
Re4 0.00015 0.00011 0.00408
Re5 0.00021 0.00021 0.00557
Re6 0.00028 0.00040 0.01653
Ba1 0.00000 0.00000 -0.00505
Ba2 0.00000 0.00000 -0.00179
Ba3 -0.00004 -0.00003 0.00314
Ba4 0.00001 0.00001 0.00023
Ba5 0.00000 0.00000 0.00042
Ba6 0.00000 -0.00001 0.00521

Mo11 moved by 0.00139 0.00139 0.01487
Mo1 0.00009 0.00007 0.01227
Mo2 0.00010 -0.00001 0.00154
Mo3 -0.00013 0.00002 -0.00891
Mo4 0.00009 0.00000 0.00052
Mo5 -0.00009 0.00001 -0.01199
Mo6 0.00046 0.00056 0.00819
Mo7 -0.00015 -0.00032 -0.00664
Mo8 0.00015 0.00009 0.00325
Mo9 -0.00043 -0.00060 0.01644
Mo10 0.00016 0.00021 0.00345
Mo11 -0.01843 -0.01763 -0.21058
Mo12 -0.00080 0.00280 0.02900
Mo13 0.00120 0.00170 0.01947
Mo14 0.00094 0.00013 0.03993
Mo15 -0.00025 0.00389 0.02983
Mo16 0.00006 -0.00012 0.01217
Mo17 -0.00017 0.00004 0.00811
Mo18 0.00001 0.00004 -0.00121
Mo19 -0.00012 -0.00012 0.00704
Mo20 0.00013 0.00003 -0.00343
Mo21 0.00012 0.00000 0.00272
Mo22 -0.00027 -0.00007 -0.00737
Mo23 0.00016 0.00014 0.00297
Mo24 -0.00036 -0.00082 -0.00542
Mo25 0.00046 0.00064 -0.00270
Mo26 -0.00044 -0.00027 -0.00226
Mo27 0.00896 0.00882 -0.01732
Mo28 0.00416 -0.00058 0.02693
Mo29 0.00136 0.00177 0.01007
Mo30 -0.00002 -0.00001 0.00175
Re1 -0.00002 -0.00004 -0.01574
Re2 -0.00037 -0.00048 0.00342
Re3 0.00059 0.00094 0.03415
Re4 -0.00003 0.00004 -0.00223
Re5 -0.00017 -0.00075 0.00549
Re6 0.00307 -0.00027 0.01325
Ba1 0.00000 0.00000 -0.00510
Ba2 0.00000 0.00000 -0.00186
Ba3 -0.00003 0.00016 0.00454
Ba4 0.00000 -0.00001 0.00066
Ba5 0.00000 0.00000 0.00044
Ba6 0.00001 -0.00002 0.00517

Mo11 moved by -0.00139 -0.00139 -0.01487
Mo1 -0.00008 -0.00006 0.01034
Mo2 -0.00010 0.00001 -0.00021
Mo3 0.00012 -0.00003 -0.00897
Mo4 -0.00008 0.00001 -0.00471
Mo5 0.00009 -0.00002 -0.00836
Mo6 -0.00045 -0.00056 -0.00649
Mo7 0.00015 0.00034 0.00276
Mo8 -0.00014 -0.00010 -0.00268
Mo9 0.00041 0.00063 0.01736
Mo10 -0.00014 -0.00020 -0.00966
Mo11 0.01842 0.01763 0.18188
Mo12 0.00086 -0.00301 -0.02056
Mo13 -0.00118 -0.00165 -0.02299
Mo14 -0.00096 -0.00014 -0.04110
Mo15 0.00024 -0.00368 -0.04206
Mo16 -0.00006 0.00012 0.01122
Mo17 0.00016 -0.00004 0.00693
Mo18 0.00000 -0.00003 -0.00078
Mo19 0.00011 0.00011 0.00924
Mo20 -0.00011 -0.00002 -0.00377
Mo21 -0.00013 0.00000 -0.00142
Mo22 0.00026 0.00007 0.00191
Mo23 -0.00015 -0.00014 0.00269
Mo24 0.00034 0.00082 -0.00093
Mo25 -0.00043 -0.00063 0.00076
Mo26 0.00042 0.00027 -0.00234
Mo27 -0.00897 -0.00876 -0.01694
Mo28 -0.00438 0.00058 -0.02740
Mo29 -0.00134 -0.00181 -0.00415
Mo30 0.00002 0.00001 0.00320
Re1 0.00001 0.00003 -0.01460
Re2 0.00038 0.00046 0.00279
Re3 -0.00064 -0.00100 -0.03482
Re4 0.00002 -0.00005 0.00201
Re5 0.00019 0.00072 0.00226
Re6 -0.00286 0.00025 0.01879
Ba1 0.00000 0.00000 -0.00507
Ba2 0.00000 0.00000 -0.00170
Ba3 0.00003 -0.00015 0.00168
Ba4 0.00000 0.00001 0.00016
Ba5 0.00000 0.00000 0.00039
Ba6 -0.00001 0.00002 0.00534

Mo12 moved by 0.00139 0.00139 0.01487
Mo1 0.00005 -0.00001 0.01048
Mo2 -0.00001 0.00002 -0.00028
Mo3 0.00006 0.00003 -0.00626
Mo4 -0.00012 -0.00001 -0.00322
Mo5 -0.00003 -0.00001 -0.00870
Mo6 -0.00019 -0.00045 0.00076
Mo7 0.00054 0.00056 0.00484
Mo8 -0.00011 -0.00024 -0.00367
Mo9 0.00061 0.00115 0.07159
Mo10 -0.00057 -0.00028 -0.00662
Mo11 -0.00086 0.00301 0.01262
Mo12 -0.01730 -0.01742 -0.22003
Mo13 -0.00037 -0.00025 0.00162
Mo14 -0.00026 -0.00043 0.00186
Mo15 0.00065 0.00060 0.03321
Mo16 0.00000 0.00005 0.01079
Mo17 -0.00004 -0.00005 0.00852
Mo18 0.00001 -0.00001 -0.00194
Mo19 0.00009 0.00012 0.00895
Mo20 -0.00003 -0.00014 -0.00450
Mo21 -0.00043 -0.00020 -0.00023
Mo22 0.00012 0.00012 -0.00018
Mo23 -0.00024 -0.00013 -0.00154
Mo24 0.00162 0.00163 0.01169
Mo25 -0.00015 -0.00061 -0.00350
Mo26 0.00029 0.00033 -0.00770
Mo27 0.00280 -0.00090 0.00909
Mo28 0.00950 0.00941 -0.00090
Mo29 0.00388 -0.00110 0.03283
Mo30 0.00004 0.00004 0.00333
Re1 -0.00001 -0.00002 -0.01419
Re2 0.00009 0.00013 0.00761
Re3 -0.00096 0.00361 0.02425
Re4 0.00007 0.00007 0.00009
Re5 0.00045 0.00048 0.00569
Re6 0.00094 0.00096 0.02224
Ba1 0.00000 0.00000 -0.00512
Ba2 0.00001 0.00000 -0.00184
Ba3 -0.00009 -0.00008 0.00229
Ba4 0.00000 0.00000 0.00025
Ba5 0.00000 0.00000 0.00040
Ba6 -0.00003 -0.00002 0.00540

Mo12 moved by -0.00139 -0.00139 -0.01487
Mo1 -0.00005 0.00000 0.01225
Mo2 0.00002 -0.00001 0.00169
Mo3 -0.00005 -0.00003 -0.01161
Mo4 0.00012 0.00002 -0.00129
Mo5 0.00003 0.00001 -0.01162
Mo6 0.00019 0.00043 0.00091
Mo7 -0.00053 -0.00055 -0.00900
Mo8 0.00011 0.00023 0.00446
Mo9 -0.00065 -0.00121 -0.03879
Mo10 0.00057 0.00031 0.00007
Mo11 0.00080 -0.00280 -0.03692
Mo12 0.01731 0.01751 0.23032
Mo13 0.00034 0.00025 -0.00548
Mo14 0.00026 0.00040 -0.00482
Mo15 -0.00065 -0.00062 -0.04614
Mo16 0.00000 -0.00006 0.01254
Mo17 0.00004 0.00004 0.00652
Mo18 -0.00001 0.00002 0.00011
Mo19 -0.00009 -0.00012 0.00741
Mo20 0.00003 0.00013 -0.00271
Mo21 0.00041 0.00021 0.00137
Mo22 -0.00012 -0.00012 -0.00496
Mo23 0.00023 0.00013 0.00701
Mo24 -0.00162 -0.00165 -0.01732
Mo25 0.00017 0.00061 0.00102
Mo26 -0.00029 -0.00034 0.00337
Mo27 -0.00259 0.00084 -0.04111
Mo28 -0.00948 -0.00940 0.00140
Mo29 -0.00411 0.00114 -0.02935
Mo30 -0.00004 -0.00004 0.00150
Re1 0.00001 0.00002 -0.01631
Re2 -0.00008 -0.00012 -0.00139
Re3 0.00100 -0.00390 -0.02599
Re4 -0.00007 -0.00006 -0.00019
Re5 -0.00043 -0.00046 0.00243
Re6 -0.00090 -0.00092 0.00724
Ba1 0.00000 0.00000 -0.00505
Ba2 -0.00001 0.00000 -0.00172
Ba3 0.00010 0.00008 0.00405
Ba4 0.00000 0.00000 0.00059
Ba5 0.00000 0.00000 0.00043
Ba6 0.00003 0.00002 0.00507

Mo13 moved by 0.00139 0.00139 0.01487
Mo1 0.00009 0.00001 0.01082
Mo2 0.00008 -0.00007 0.00130
Mo3 -0.00005 -0.00002 -0.00990
Mo4 0.00006 -0.00002 -0.00118
Mo5 -0.00012 -0.00005 -0.01047
Mo6 0.00030 0.00013 0.00280
Mo7 -0.00018 -0.00012 -0.00269
Mo8 0.00013 0.00006 0.00116
Mo9 -0.00046 -0.00048 0.01241
Mo10 0.00024 0.00025 -0.00018
Mo11 0.00119 0.00168 0.00786
Mo12 -0.00036 -0.00025 0.00872
Mo13 -0.01292 -0.01623 -0.21522
Mo14 0.00593 0.00586 -0.01472
Mo15 0.00284 -0.00176 0.02544
Mo16 0.00011 0.00000 0.01207
Mo17 -0.00013 -0.00002 0.00744
Mo18 0.00001 0.00001 -0.00148
Mo19 -0.00007 -0.00005 0.00702
Mo20 0.00008 0.00005 -0.00214
Mo21 0.00012 0.00020 0.00240
Mo22 -0.00021 -0.00011 -0.00381
Mo23 0.00014 0.00011 0.00400
Mo24 -0.00051 -0.00038 -0.00562
Mo25 0.00040 0.00027 0.00139
Mo26 -0.00015 -0.00013 -0.00395
Mo27 0.00011 0.00090 0.02076
Mo28 -0.00013 -0.00029 -0.00142
Mo29 0.00045 0.00024 0.00755
Mo30 -0.00002 0.00002 0.00223
Re1 -0.00007 0.00004 -0.01499
Re2 -0.00030 -0.00016 0.00035
Re3 0.00032 0.00023 -0.00264
Re4 -0.00004 0.00001 -0.00141
Re5 0.00249 0.00361 0.07123
Re6 0.00081 0.00548 0.06626
Ba1 -0.00001 0.00001 -0.00516
Ba2 0.00001 0.00000 -0.00183
Ba3 0.00007 0.00100 0.01831
Ba4 0.00001 0.00001 0.00049
Ba5 0.00000 0.00000 0.00034
Ba6 -0.00027 -0.00003 0.00647

Mo13 moved by -0.00139 -0.00139 -0.01487
Mo1 -0.00008 -0.00001 0.01202
Mo2 -0.00008 0.00007 0.00008
Mo3 0.00005 0.00001 -0.00803
Mo4 -0.00006 0.00002 -0.00327
Mo5 0.00012 0.00005 -0.00991
Mo6 -0.00030 -0.00014 -0.00108
Mo7 0.00018 0.00013 -0.00120
Mo8 -0.00012 -0.00006 -0.00040
Mo9 0.00044 0.00047 0.02098
Mo10 -0.00024 -0.00024 -0.00602
Mo11 -0.00119 -0.00167 -0.03465
Mo12 0.00035 0.00025 0.00160
Mo13 0.01284 0.01672 0.21501
Mo14 -0.00594 -0.00578 0.01240
Mo15 -0.00301 0.00171 -0.04123
Mo16 -0.00011 0.00000 0.01135
Mo17 0.00012 0.00001 0.00761
Mo18 -0.00001 -0.00001 -0.00044
Mo19 0.00006 0.00005 0.00926
Mo20 -0.00007 -0.00005 -0.00505
Mo21 -0.00013 -0.00020 -0.00138
Mo22 0.00021 0.00011 -0.00149
Mo23 -0.00014 -0.00011 0.00155
Mo24 0.00052 0.00039 -0.00040
Mo25 -0.00040 -0.00027 -0.00347
Mo26 0.00014 0.00013 -0.00043
Mo27 -0.00016 -0.00090 -0.05694
Mo28 0.00012 0.00027 0.00233
Mo29 -0.00044 -0.00024 -0.00146
Mo30 0.00002 -0.00002 0.00265
Re1 0.00006 -0.00004 -0.01547
Re2 0.00030 0.00017 0.00588
Re3 -0.00032 -0.00025 0.00357
Re4 0.00004 -0.00001 0.00121
Re5 -0.00209 -0.00379 -0.06194
Re6 -0.00087 -0.00589 -0.03939
Ba1 0.00001 -0.00001 -0.00502
Ba2 -0.00001 0.00000 -0.00171
Ba3 -0.00010 -0.00092 -0.01195
Ba4 -0.00001 -0.00001 0.00034
Ba5 0.00001 0.00000 0.00051
Ba6 0.00027 0.00004 0.00394

Mo14 moved by 0.00139 0.00139 0.01487
Mo1 0.00001 0.00012 0.01195
Mo2 0.00002 0.00002 0.00034
Mo3 -0.00003 -0.00006 -0.00970
Mo4 0.00004 0.00007 -0.00105
Mo5 -0.00004 -0.00012 -0.01080
Mo6 0.00020 0.00015 0.00248
Mo7 -0.00015 -0.00018 -0.00251
Mo8 0.00011 0.00015 0.00140
Mo9 -0.00045 -0.00052 0.01313
Mo10 0.00025 0.00042 -0.00095
Mo11 0.00095 0.00011 0.02632
Mo12 -0.00026 -0.00041 0.00851
Mo13 0.00598 0.00583 -0.01515
Mo14 -0.01652 -0.01313 -0.21872
Mo15 -0.00165 0.00300 0.02566
Mo16 0.00001 0.00009 0.01147
Mo17 -0.00003 -0.00013 0.00739
Mo18 -0.00007 0.00009 -0.00040
Mo19 -0.00004 -0.00008 0.00702
Mo20 -0.00001 0.00007 -0.00268
Mo21 0.00016 0.00030 0.00204
Mo22 -0.00011 -0.00023 -0.00362
Mo23 0.00007 0.00013 0.00371
Mo24 -0.00040 -0.00049 -0.00484
Mo25 0.00026 0.00029 0.00244
Mo26 -0.00016 -0.00016 -0.00403
Mo27 0.00157 0.00111 0.00211
Mo28 -0.00039 -0.00010 -0.00154
Mo29 0.00027 0.00030 -0.00030
Mo30 0.00001 -0.00003 0.00225
Re1 0.00004 -0.00007 -0.01509
Re2 -0.00017 -0.00035 0.00022
Re3 0.00031 0.00049 0.00488
Re4 0.00000 -0.00006 -0.00134
Re5 0.00365 0.00263 0.07143
Re6 0.00562 0.00092 0.06922
Ba1 0.00000 -0.00001 -0.00516
Ba2 0.00000 0.00001 -0.00186
Ba3 0.00098 0.00006 0.01844
Ba4 0.00001 0.00000 0.00049
Ba5 0.00000 -0.00001 0.00032
Ba6 -0.00004 -0.00027 0.00654

Mo14 moved by -0.00139 -0.00139 -0.01487
Mo1 -0.00001 -0.00012 0.01094
Mo2 -0.00002 -0.00002 0.00100
Mo3 0.00002 0.00005 -0.00822
Mo4 -0.00004 -0.00007 -0.00345
Mo5 0.00004 0.00012 -0.00957
Mo6 -0.00020 -0.00016 -0.00093
Mo7 0.00016 0.00018 -0.00139
Mo8 -0.00011 -0.00014 -0.00062
Mo9 0.00043 0.00051 0.02029
Mo10 -0.00025 -0.00041 -0.00533
Mo11 -0.00095 -0.00015 -0.05470
Mo12 0.00026 0.00041 0.00181
Mo13 -0.00589 -0.00582 0.01197
Mo14 0.01700 0.01306 0.21951
Mo15 0.00161 -0.00319 -0.04141
Mo16 -0.00001 -0.00009 0.01189
Mo17 0.00003 0.00013 0.00767
Mo18 0.00007 -0.00008 -0.00149
Mo19 0.00005 0.00008 0.00929
Mo20 0.00001 -0.00007 -0.00452
Mo21 -0.00016 -0.00029 -0.00087
Mo22 0.00011 0.00022 -0.00169
Mo23 -0.00007 -0.00012 0.00184
Mo24 0.00040 0.00049 -0.00113
Mo25 -0.00026 -0.00029 -0.00448
Mo26 0.00016 0.00016 -0.00032
Mo27 -0.00157 -0.00110 -0.03674
Mo28 0.00038 0.00009 0.00248
Mo29 -0.00028 -0.00029 0.00626
Mo30 -0.00001 0.00002 0.00265
Re1 -0.00004 0.00006 -0.01536
Re2 0.00017 0.00035 0.00604
Re3 -0.00031 -0.00049 -0.00397
Re4 0.00000 0.00006 0.00112
Re5 -0.00383 -0.00224 -0.06216
Re6 -0.00603 -0.00098 -0.04236
Ba1 0.00000 0.00001 -0.00502
Ba2 0.00000 -0.00001 -0.00168
Ba3 -0.00090 -0.00010 -0.01208
Ba4 -0.00002 0.00000 0.00034
Ba5 0.00000 0.00001 0.00052
Ba6 0.00005 0.00026 0.00388

Mo15 moved by 0.00139 0.00139 0.01487
Mo1 0.00000 -0.00016 0.01228
Mo2 -0.00012 -0.00003 0.00020
Mo3 0.00007 0.00005 -0.00762
Mo4 -0.00009 0.00000 -0.00392
Mo5 0.00011 0.00012 -0.00985
Mo6 -0.00017 -0.00041 -0.00306
Mo7 0.00022 0.00019 0.00084
Mo8 -0.00018 -0.00014 -0.00090
Mo9 0.00029 0.00037 0.02346
Mo10 -0.00041 -0.00053 -0.00430
Mo11 -0.00026 0.00367 0.02126
Mo12 0.00064 0.00059 0.04422
Mo13 0.00298 -0.00175 0.03250
Mo14 -0.00164 0.00316 0.03311
Mo15 -0.01457 -0.01457 -0.24544
Mo16 -0.00016 0.00000 0.01211
Mo17 0.00007 0.00005 0.00615
Mo18 -0.00002 -0.00009 -0.00131
Mo19 0.00018 0.00018 0.00867
Mo20 -0.00003 -0.00012 -0.00503
Mo21 -0.00042 -0.00012 -0.00310
Mo22 0.00017 0.00015 -0.00051
Mo23 -0.00014 -0.00017 0.00132
Mo24 0.00067 0.00059 -0.00353
Mo25 -0.00053 -0.00043 -0.00307
Mo26 0.00021 0.00018 0.00000
Mo27 0.00367 -0.00010 0.01738
Mo28 0.00128 0.00109 0.01065
Mo29 -0.00040 -0.00057 0.00307
Mo30 0.00006 0.00005 0.00327
Re1 0.00011 0.00010 -0.01442
Re2 0.00066 0.00065 0.00625
Re3 -0.00063 -0.00037 0.00137
Re4 -0.00001 -0.00001 0.00147
Re5 0.00155 0.00156 0.04091
Re6 0.00709 0.00706 0.02366
Ba1 0.00001 0.00000 -0.00503
Ba2 -0.00001 0.00000 -0.00250
Ba3 -0.00025 -0.00029 0.00314
Ba4 -0.00001 0.00000 0.00014
Ba5 0.00000 0.00000 0.00044
Ba6 0.00003 0.00002 0.00573

Mo15 moved by -0.00139 -0.00139 -0.01487
Mo1 0.00000 0.00016 0.01059
Mo2 0.00011 0.00002 0.00117
Mo3 -0.00006 -0.00005 -0.01023
Mo4 0.00009 0.00000 -0.00054
Mo5 -0.00012 -0.00013 -0.01065
Mo6 0.00016 0.00041 0.00456
Mo7 -0.00021 -0.00019 -0.00471
Mo8 0.00018 0.00014 0.00182
Mo9 -0.00029 -0.00036 0.01046
Mo10 0.00043 0.00052 -0.00195
Mo11 0.00024 -0.00389 -0.05059
Mo12 -0.00066 -0.00063 -0.03514
Mo13 -0.00286 0.00173 -0.03421
Mo14 0.00162 -0.00303 -0.03400
Mo15 0.01463 0.01462 0.23035
Mo16 0.00016 -0.00001 0.01128
Mo17 -0.00006 -0.00005 0.00890
Mo18 0.00002 0.00009 -0.00058
Mo19 -0.00018 -0.00018 0.00756
Mo20 0.00003 0.00012 -0.00214
Mo21 0.00041 0.00012 0.00403
Mo22 -0.00016 -0.00015 -0.00472
Mo23 0.00014 0.00017 0.00433
Mo24 -0.00067 -0.00060 -0.00197
Mo25 0.00052 0.00045 0.00080
Mo26 -0.00022 -0.00018 -0.00440
Mo27 -0.00390 0.00007 -0.05430
Mo28 -0.00132 -0.00112 -0.00973
Mo29 0.00042 0.00056 0.00270
Mo30 -0.00006 -0.00006 0.00162
Re1 -0.00011 -0.00010 -0.01600
Re2 -0.00067 -0.00065 -0.00007
Re3 0.00061 0.00037 -0.00062
Re4 0.00001 0.00001 -0.00178
Re5 -0.00149 -0.00149 -0.03077
Re6 -0.00701 -0.00699 0.00580
Ba1 -0.00001 -0.00001 -0.00515
Ba2 0.00001 0.00001 -0.00109
Ba3 0.00025 0.00029 0.00346
Ba4 0.00001 0.00001 0.00066
Ba5 0.00000 0.00000 0.00040
Ba6 -0.00002 -0.00002 0.00485

Mo16 moved by 0.00139 0.00139 0.01487
Mo1 0.00855 0.00854 0.01276
Mo2 0.00095 0.00180 0.01723
Mo3 -0.00006 -0.00071 -0.00764
Mo4 0.00154 0.00200 0.00534
Mo5 0.00491 -0.00108 0.02444
Mo6 0.00002 -0.00008 0.00479
Mo7 -0.00015 -0.00022 -0.00363
Mo8 0.00038 0.00057 -0.00179
Mo9 -0.00005 -0.00007 0.01665
Mo10 0.00010 0.00011 -0.00384
Mo11 0.00006 -0.00012 -0.01287
Mo12 0.00000 0.00005 0.00436
Mo13 0.00011 0.00000 -0.00138
Mo14 0.00000 0.00008 -0.00150
Mo15 -0.00015 0.00000 -0.00688
Mo16 -0.01773 -0.01685 -0.18825
Mo17 -0.00017 0.00340 0.03374
Mo18 0.00083 -0.00014 0.03890
Mo19 -0.00035 -0.00056 0.00734
Mo20 0.00017 0.00112 0.03934
Mo21 0.00036 0.00045 0.00707
Mo22 -0.00032 -0.00026 -0.00565
Mo23 -0.00004 0.00013 0.00922
Mo24 -0.00011 0.00006 -0.00313
Mo25 0.00013 0.00005 0.00264
Mo26 -0.00008 -0.00029 -0.00731
Mo27 0.00007 0.00008 -0.01542
Mo28 -0.00009 0.00001 -0.00129
Mo29 0.00004 -0.00001 0.00368
Mo30 -0.00012 -0.00060 0.00479
Re1 0.00280 -0.00044 -0.01464
Re2 -0.00027 0.00000 -0.00005
Re3 0.00008 -0.00002 -0.00052
Re4 -0.00141 0.00303 0.02163
Re5 -0.00002 -0.00003 0.00373
Re6 -0.00002 -0.00005 0.01382
Ba1 0.00000 0.00001 -0.00530
Ba2 0.00000 0.00000 -0.00175
Ba3 0.00000 -0.00001 0.00337
Ba4 0.00001 0.00007 0.00238
Ba5 0.00000 0.00000 0.00040
Ba6 0.00000 0.00000 0.00524

Mo16 moved by -0.00139 -0.00139 -0.01487
Mo1 -0.00853 -0.00859 0.00972
Mo2 -0.00096 -0.00183 -0.01618
Mo3 0.00010 0.00072 -0.00904
Mo4 -0.00157 -0.00197 -0.01081
Mo5 -0.00467 0.00106 -0.04297
Mo6 -0.00001 0.00009 -0.00337
Mo7 0.00018 0.00024 -0.00003
Mo8 -0.00043 -0.00059 0.00224
Mo9 0.00006 0.00008 0.01689
Mo10 -0.00011 -0.00011 -0.00254
Mo11 -0.00006 0.00012 -0.01382
Mo12 0.00000 -0.00006 0.00610
Mo13 -0.00012 0.00000 -0.00210
Mo14 -0.00001 -0.00009 -0.00108
Mo15 0.00016 -0.00001 -0.00770
Mo16 0.01780 0.01685 0.21387
Mo17 0.00018 -0.00365 -0.02068
Mo18 -0.00080 0.00017 -0.04261
Mo19 0.00039 0.00054 0.00922
Mo20 -0.00015 -0.00109 -0.04572
Mo21 -0.00038 -0.00045 -0.00585
Mo22 0.00033 0.00028 0.00032
Mo23 0.00001 -0.00015 -0.00412
Mo24 0.00011 -0.00006 -0.00278
Mo25 -0.00014 -0.00005 -0.00456
Mo26 0.00008 0.00027 0.00297
Mo27 -0.00007 -0.00008 -0.01900
Mo28 0.00009 -0.00001 0.00267
Mo29 -0.00005 0.00001 0.00181
Mo30 0.00010 0.00061 0.00013
Re1 -0.00307 0.00043 -0.01827
Re2 0.00028 -0.00001 0.00651
Re3 -0.00008 0.00002 0.00102
Re4 0.00133 -0.00274 -0.01988
Re5 0.00002 0.00003 0.00372
Re6 0.00002 0.00006 0.01533
Ba1 -0.00001 -0.00001 -0.00491
Ba2 0.00000 0.00000 -0.00181
Ba3 0.00000 0.00001 0.00308
Ba4 -0.00002 -0.00008 -0.00144
Ba5 0.00000 0.00000 0.00043
Ba6 0.00000 0.00000 0.00524

Mo17 moved by 0.00139 0.00139 0.01487
Mo1 0.00364 -0.00016 0.03908
Mo2 0.00414 -0.00119 0.03306
Mo3 0.00052 0.00050 -0.00919
Mo4 -0.00050 -0.00061 -0.00211
Mo5 0.00140 0.00138 -0.00182
Mo6 -0.00028 0.00003 -0.00199
Mo7 0.00004 0.00003 -0.00062
Mo8 -0.00037 -0.00027 -0.00002
Mo9 0.00016 0.00016 0.01631
Mo10 -0.00008 -0.00012 -0.00374
Mo11 -0.00017 0.00005 -0.01276
Mo12 -0.00004 -0.00005 0.00625
Mo13 -0.00012 -0.00001 -0.00184
Mo14 -0.00002 -0.00013 -0.00147
Mo15 0.00006 0.00004 -0.00866
Mo16 -0.00015 0.00363 0.03988
Mo17 -0.01621 -0.01622 -0.21693
Mo18 -0.00121 0.00411 0.03089
Mo19 0.00024 0.00022 0.01419
Mo20 -0.00061 -0.00046 -0.00318
Mo21 0.00003 -0.00030 -0.00261
Mo22 0.00042 0.00044 -0.00064
Mo23 -0.00028 -0.00036 0.00227
Mo24 0.00004 0.00002 -0.00145
Mo25 -0.00013 -0.00009 -0.00166
Mo26 0.00014 0.00016 0.00022
Mo27 0.00003 -0.00015 -0.01698
Mo28 0.00012 0.00009 0.00127
Mo29 -0.00011 0.00002 0.00195
Mo30 0.00083 0.00083 0.04008
Re1 0.00739 0.00743 -0.00549
Re2 0.00003 0.00004 0.00424
Re3 0.00001 -0.00009 -0.00081
Re4 0.00107 0.00107 0.04027
Re5 0.00006 0.00006 0.00372
Re6 0.00012 0.00011 0.01553
Ba1 0.00000 0.00000 -0.00429
Ba2 0.00000 0.00000 -0.00175
Ba3 0.00000 0.00000 0.00314
Ba4 -0.00020 -0.00020 0.00249
Ba5 0.00000 0.00000 -0.00009
Ba6 0.00001 0.00000 0.00528

Mo17 moved by -0.00139 -0.00139 -0.01487
Mo1 -0.00341 0.00021 -0.01422
Mo2 -0.00428 0.00118 -0.03496
Mo3 -0.00050 -0.00048 -0.00912
Mo4 0.00048 0.00061 -0.00238
Mo5 -0.00139 -0.00137 -0.01824
Mo6 0.00029 -0.00002 0.00370
Mo7 -0.00004 -0.00003 -0.00310
Mo8 0.00038 0.00025 0.00097
Mo9 -0.00015 -0.00016 0.01741
Mo10 0.00008 0.00012 -0.00270
Mo11 0.00017 -0.00004 -0.01394
Mo12 0.00003 0.00004 0.00425
Mo13 0.00013 0.00002 -0.00166
Mo14 0.00003 0.00013 -0.00120
Mo15 -0.00007 -0.00006 -0.00590
Mo16 0.00020 -0.00342 -0.01451
Mo17 0.01612 0.01614 0.23400
Mo18 0.00120 -0.00426 -0.03606
Mo19 -0.00024 -0.00023 0.00163
Mo20 0.00061 0.00044 -0.00404
Mo21 -0.00002 0.00030 0.00378
Mo22 -0.00042 -0.00044 -0.00461
Mo23 0.00026 0.00037 0.00344
Mo24 -0.00004 -0.00003 -0.00455
Mo25 0.00013 0.00009 -0.00065
Mo26 -0.00014 -0.00015 -0.00448
Mo27 -0.00002 0.00015 -0.01761
Mo28 -0.00011 -0.00009 0.00013
Mo29 0.00010 -0.00001 0.00377
Mo30 -0.00084 -0.00084 -0.03633
Re1 -0.00746 -0.00750 -0.02442
Re2 -0.00004 -0.00005 0.00208
Re3 0.00000 0.00009 0.00138
Re4 -0.00101 -0.00100 -0.03947
Re5 -0.00006 -0.00006 0.00373
Re6 -0.00013 -0.00011 0.01371
Ba1 0.00000 0.00000 -0.00586
Ba2 0.00000 0.00000 -0.00182
Ba3 0.00000 0.00000 0.00331
Ba4 0.00020 0.00020 -0.00160
Ba5 0.00000 0.00000 0.00093
Ba6 -0.00001 0.00000 0.00520

Mo18 moved by 0.00139 0.00139 0.01487
Mo1 0.00182 0.00096 0.02823
Mo2 0.00507 0.00518 -0.01626
Mo3 -0.00032 -0.00027 -0.01103
Mo4 0.00036 0.00030 -0.00582
Mo5 -0.00030 -0.00005 -0.01183
Mo6 0.00018 0.00014 0.00146
Mo7 -0.00014 0.00002 -0.00399
Mo8 0.00024 -0.00001 0.00300
Mo9 -0.00004 -0.00005 0.01496
Mo10 0.00002 0.00005 -0.00222
Mo11 0.00001 0.00003 -0.01359
Mo12 0.00001 -0.00002 0.00418
Mo13 0.00001 0.00001 -0.00226
Mo14 -0.00007 0.00008 -0.00082
Mo15 -0.00002 -0.00009 -0.00764
Mo16 0.00082 -0.00015 0.05319
Mo17 -0.00119 0.00432 0.04198
Mo18 -0.01777 -0.01317 -0.23091
Mo19 -0.00051 -0.00020 0.00631
Mo20 0.00027 0.00016 0.00045
Mo21 0.00017 0.00014 0.00300
Mo22 -0.00014 -0.00023 -0.00474
Mo23 0.00020 0.00019 0.00522
Mo24 -0.00004 0.00000 -0.00384
Mo25 0.00014 0.00009 0.00060
Mo26 -0.00014 -0.00007 -0.00277
Mo27 -0.00001 0.00008 -0.01671
Mo28 -0.00004 -0.00006 -0.00001
Mo29 0.00001 0.00001 0.00441
Mo30 0.00503 0.00182 0.07384
Re1 0.00612 0.00155 0.04803
Re2 -0.00008 -0.00017 0.00167
Re3 0.00002 0.00005 0.00100
Re4 -0.00037 -0.00028 0.00348
Re5 0.00003 -0.00001 0.00361
Re6 0.00002 -0.00005 0.01496
Ba1 -0.00001 -0.00011 -0.00335
Ba2 0.00000 0.00000 -0.00188
Ba3 0.00001 0.00000 0.00335
Ba4 0.00061 -0.00021 0.01724
Ba5 0.00000 0.00001 0.00027
Ba6 0.00000 -0.00001 0.00523

Mo18 moved by -0.00139 -0.00139 -0.01487
Mo1 -0.00182 -0.00096 -0.00552
Mo2 -0.00515 -0.00508 0.01698
Mo3 0.00032 0.00028 -0.00645
Mo4 -0.00036 -0.00031 0.00097
Mo5 0.00032 0.00007 -0.00805
Mo6 -0.00018 -0.00015 0.00001
Mo7 0.00015 -0.00001 0.00026
Mo8 -0.00026 0.00000 -0.00235
Mo9 0.00004 0.00006 0.01865
Mo10 -0.00003 -0.00007 -0.00405
Mo11 -0.00001 -0.00004 -0.01315
Mo12 -0.00001 0.00002 0.00623
Mo13 -0.00001 -0.00001 -0.00121
Mo14 0.00007 -0.00009 -0.00191
Mo15 0.00002 0.00010 -0.00691
Mo16 -0.00081 0.00017 -0.02829
Mo17 0.00123 -0.00406 -0.02499
Mo18 0.01729 0.01288 0.22511
Mo19 0.00053 0.00022 0.01027
Mo20 -0.00026 -0.00019 -0.00810
Mo21 -0.00018 -0.00015 -0.00200
Mo22 0.00015 0.00024 -0.00055
Mo23 -0.00020 -0.00021 0.00018
Mo24 0.00004 0.00000 -0.00206
Mo25 -0.00014 -0.00009 -0.00278
Mo26 0.00014 0.00008 -0.00149
Mo27 0.00000 -0.00008 -0.01791
Mo28 0.00004 0.00006 0.00137
Mo29 -0.00001 -0.00002 0.00129
Mo30 -0.00492 -0.00197 -0.07065
Re1 -0.00568 -0.00152 -0.07554
Re2 0.00009 0.00018 0.00476
Re3 -0.00003 -0.00006 -0.00042
Re4 0.00036 0.00031 -0.00379
Re5 -0.00003 0.00002 0.00390
Re6 -0.00002 0.00006 0.01434
Ba1 0.00000 0.00011 -0.00674
Ba2 0.00000 0.00000 -0.00170
Ba3 -0.00001 0.00000 0.00307
Ba4 -0.00066 0.00024 -0.01656
Ba5 0.00000 -0.00001 0.00055
Ba6 0.00000 0.00001 0.00524

Mo19 moved by 0.00139 0.00139 0.01487
Mo1 -0.00054 -0.00035 0.01084
Mo2 -0.00019 -0.00053 -0.00133
Mo3 0.00887 0.00884 -0.00306
Mo4 0.00375 -0.00043 0.00656
Mo5 0.00124 0.00125 0.00374
Mo6 0.00013 -0.00011 0.00124
Mo7 0.00102 0.00101 0.01017
Mo8 0.00447 -0.00008 0.02860
Mo9 0.00031 0.00026 0.01965
Mo10 -0.00015 -0.00028 -0.00693
Mo11 -0.00011 -0.00011 -0.01450
Mo12 0.00008 0.00012 0.00591
Mo13 -0.00007 -0.00005 -0.00291
Mo14 -0.00005 -0.00008 -0.00250
Mo15 0.00018 0.00018 -0.00670
Mo16 -0.00035 -0.00053 0.01104
Mo17 0.00023 0.00021 0.01384
Mo18 -0.00052 -0.00020 -0.00297
Mo19 -0.01868 -0.01866 -0.19609
Mo20 -0.00041 0.00375 0.00552
Mo21 -0.00007 0.00011 0.00076
Mo22 -0.00014 -0.00013 0.04246
Mo23 -0.00009 0.00446 0.03069
Mo24 0.00026 0.00027 0.00545
Mo25 -0.00030 -0.00017 -0.00532
Mo26 -0.00001 -0.00002 0.00691
Mo27 -0.00010 -0.00011 -0.01853
Mo28 0.00003 0.00000 0.00508
Mo29 -0.00020 -0.00015 -0.00205
Mo30 0.00032 0.00032 0.00613
Re1 0.00040 0.00043 -0.01736
Re2 0.00002 0.00008 -0.00274
Re3 -0.00017 -0.00019 -0.00466
Re4 0.00074 0.00073 0.05032
Re5 0.00004 0.00005 0.00494
Re6 0.00007 0.00009 0.01599
Ba1 0.00000 0.00000 -0.00502
Ba2 0.00000 0.00000 -0.00172
Ba3 0.00000 0.00000 0.00328
Ba4 0.00002 0.00001 -0.00040
Ba5 0.00000 0.00000 0.00043
Ba6 0.00000 0.00000 0.00526

Mo19 moved by -0.00139 -0.00139 -0.01487
Mo1 0.00057 0.00037 0.01258
Mo2 0.00021 0.00053 0.00257
Mo3 -0.00891 -0.00888 -0.01385
Mo4 -0.00393 0.00047 -0.01398
Mo5 -0.00128 -0.00129 -0.02366
Mo6 -0.00012 0.00009 0.00014
Mo7 -0.00100 -0.00099 -0.01364
Mo8 -0.00429 0.00007 -0.02488
Mo9 -0.00030 -0.00025 0.01364
Mo10 0.00015 0.00028 0.00072
Mo11 0.00011 0.00012 -0.01230
Mo12 -0.00009 -0.00013 0.00437
Mo13 0.00006 0.00005 -0.00067
Mo14 0.00004 0.00008 -0.00023
Mo15 -0.00017 -0.00018 -0.00782
Mo16 0.00038 0.00056 0.01289
Mo17 -0.00024 -0.00023 0.00130
Mo18 0.00053 0.00022 0.00098
Mo19 0.01875 0.01872 0.21113
Mo20 0.00046 -0.00393 -0.01547
Mo21 0.00006 -0.00011 0.00012
Mo22 0.00015 0.00014 -0.04714
Mo23 0.00008 -0.00427 -0.02221
Mo24 -0.00026 -0.00028 -0.01110
Mo25 0.00031 0.00017 0.00325
Mo26 0.00000 0.00002 -0.01123
Mo27 0.00010 0.00011 -0.01609
Mo28 -0.00003 0.00000 -0.00387
Mo29 0.00020 0.00016 0.00789
Mo30 -0.00033 -0.00033 -0.00137
Re1 -0.00041 -0.00044 -0.01344
Re2 -0.00004 -0.00010 0.00924
Re3 0.00019 0.00019 0.00538
Re4 -0.00083 -0.00081 -0.05239
Re5 -0.00004 -0.00005 0.00265
Re6 -0.00007 -0.00008 0.01346
Ba1 0.00000 0.00000 -0.00513
Ba2 0.00000 0.00000 -0.00184
Ba3 0.00000 0.00000 0.00312
Ba4 -0.00002 -0.00001 0.00125
Ba5 0.00000 0.00000 0.00041
Ba6 0.00000 0.00000 0.00522

Mo20 moved by 0.00139 0.00139 0.01487
Mo1 0.00193 0.00151 0.02006
Mo2 0.00030 0.00035 -0.00288
Mo3 0.00446 -0.00037 0.01754
Mo4 0.00861 0.00864 0.00160
Mo5 0.00378 -0.00090 0.00484
Mo6 0.00022 0.00017 -0.00488
Mo7 0.00003 -0.00012 -0.00223
Mo8 0.00100 0.00135 0.01434
Mo9 -0.00015 -0.00013 0.01312
Mo10 0.00014 0.00016 0.00060
Mo11 0.00012 0.00003 -0.01318
Mo12 -0.00003 -0.00013 0.00420
Mo13 0.00008 0.00005 -0.00034
Mo14 -0.00001 0.00007 -0.00044
Mo15 -0.00003 -0.00012 -0.00867
Mo16 0.00016 0.00108 0.05379
Mo17 -0.00061 -0.00044 0.00795
Mo18 0.00027 0.00018 0.00339
Mo19 -0.00042 0.00394 0.01994
Mo20 -0.01805 -0.01787 -0.20118
Mo21 -0.00006 -0.00013 0.00895
Mo22 -0.00011 -0.00003 -0.00158
Mo23 0.00018 -0.00004 0.04845
Mo24 -0.00004 -0.00023 -0.00864
Mo25 0.00033 0.00031 0.00542
Mo26 -0.00043 -0.00011 -0.00619
Mo27 0.00002 0.00010 -0.01542
Mo28 -0.00005 -0.00002 -0.00003
Mo29 0.00008 0.00009 0.00680
Mo30 -0.00019 -0.00034 0.00202
Re1 -0.00049 -0.00049 -0.00728
Re2 -0.00017 -0.00032 0.00138
Re3 0.00001 0.00018 0.00081
Re4 -0.00079 0.00359 0.01977
Re5 -0.00005 -0.00005 0.00275
Re6 -0.00007 -0.00001 0.01313
Ba1 0.00002 0.00000 -0.00513
Ba2 0.00000 0.00000 -0.00178
Ba3 -0.00001 -0.00001 0.00332
Ba4 0.00001 0.00006 0.00011
Ba5 0.00000 0.00000 0.00032
Ba6 0.00000 0.00000 0.00524

Mo20 moved by -0.00139 -0.00139 -0.01487
Mo1 -0.00198 -0.00155 0.00308
Mo2 -0.00030 -0.00034 0.00393
Mo3 -0.00426 0.00035 -0.03084
Mo4 -0.00861 -0.00867 -0.00706
Mo5 -0.00396 0.00094 -0.02642
Mo6 -0.00021 -0.00016 0.00669
Mo7 -0.00004 0.00012 -0.00152
Mo8 -0.00101 -0.00133 -0.01349
Mo9 0.00015 0.00012 0.02045
Mo10 -0.00014 -0.00016 -0.00700
Mo11 -0.00012 -0.00003 -0.01352
Mo12 0.00003 0.00014 0.00600
Mo13 -0.00008 -0.00005 -0.00325
Mo14 0.00000 -0.00007 -0.00228
Mo15 0.00004 0.00012 -0.00579
Mo16 -0.00016 -0.00113 -0.03123
Mo17 0.00061 0.00046 0.00708
Mo18 -0.00026 -0.00018 -0.00515
Mo19 0.00045 -0.00374 -0.00110
Mo20 0.01798 0.01795 0.19202
Mo21 0.00006 0.00014 -0.00790
Mo22 0.00009 -0.00001 -0.00418
Mo23 -0.00015 0.00007 -0.04182
Mo24 0.00005 0.00023 0.00285
Mo25 -0.00034 -0.00031 -0.00715
Mo26 0.00043 0.00012 0.00172
Mo27 -0.00002 -0.00011 -0.01901
Mo28 0.00005 0.00002 0.00126
Mo29 -0.00008 -0.00009 -0.00114
Mo30 0.00018 0.00034 0.00272
Re1 0.00048 0.00051 -0.02328
Re2 0.00017 0.00031 0.00483
Re3 -0.00002 -0.00017 -0.00019
Re4 0.00085 -0.00383 -0.02297
Re5 0.00005 0.00005 0.00477
Re6 0.00008 0.00002 0.01618
Ba1 -0.00002 0.00000 -0.00505
Ba2 0.00000 0.00000 -0.00178
Ba3 0.00001 0.00000 0.00309
Ba4 -0.00001 -0.00007 0.00072
Ba5 0.00001 0.00000 0.00052
Ba6 0.00000 0.00000 0.00524

Mo21 moved by 0.00139 0.00139 0.01487
Mo1 -0.00007 0.00004 0.01556
Mo2 0.00014 0.00018 0.00174
Mo3 0.00006 0.00000 -0.00863
Mo4 0.00011 0.00019 -0.00798
Mo5 -0.00016 -0.00027 -0.01301
Mo6 0.00873 0.00878 -0.00076
Mo7 0.00353 -0.00026 0.01431
Mo8 0.00094 0.00085 0.00963
Mo9 -0.00010 -0.00021 0.01612
Mo10 0.00142 0.00141 0.00480
Mo11 0.00012 0.00000 -0.01133
Mo12 -0.00041 -0.00021 0.00451
Mo13 0.00013 0.00020 0.00015
Mo14 0.00016 0.00030 0.00012
Mo15 -0.00042 -0.00013 -0.01094
Mo16 0.00035 0.00045 0.01809
Mo17 0.00003 -0.00030 0.00436
Mo18 0.00017 0.00014 0.00156
Mo19 -0.00007 0.00011 0.00845
Mo20 -0.00006 -0.00013 0.00487
Mo21 -0.01749 -0.01734 -0.19945
Mo22 0.00000 0.00373 0.01991
Mo23 -0.00028 -0.00017 0.04736
Mo24 -0.00012 -0.00005 -0.00285
Mo25 0.00071 0.00010 0.05368
Mo26 -0.00097 0.00371 0.01904
Mo27 0.00058 0.00045 -0.00957
Mo28 -0.00034 -0.00026 -0.00082
Mo29 -0.00005 -0.00017 0.01002
Mo30 -0.00021 -0.00012 0.00078
Re1 -0.00025 -0.00006 -0.02052
Re2 0.00377 -0.00053 0.02504
Re3 0.00029 0.00037 -0.00683
Re4 -0.00015 -0.00025 -0.00243
Re5 -0.00008 -0.00027 0.00300
Re6 -0.00004 -0.00033 0.00929
Ba1 0.00000 0.00000 -0.00512
Ba2 0.00000 0.00000 -0.00173
Ba3 0.00001 0.00003 0.00325
Ba4 0.00001 0.00001 0.00080
Ba5 0.00000 0.00000 0.00042
Ba6 0.00000 0.00000 0.00510

Mo21 moved by -0.00139 -0.00139 -0.01487
Mo1 0.00006 -0.00005 0.00750
Mo2 -0.00015 -0.00018 -0.00054
Mo3 -0.00004 0.00001 -0.00887
Mo4 -0.00012 -0.00019 0.00324
Mo5 0.00017 0.00026 -0.00728
Mo6 -0.00874 -0.00875 0.00255
Mo7 -0.00372 0.00024 -0.02010
Mo8 -0.00097 -0.00085 -0.00909
Mo9 0.00014 0.00023 0.01746
Mo10 -0.00142 -0.00139 -0.01121
Mo11 -0.00013 0.00000 -0.01547
Mo12 0.00044 0.00021 0.00612
Mo13 -0.00013 -0.00020 -0.00362
Mo14 -0.00016 -0.00029 -0.00278
Mo15 0.00041 0.00011 -0.00382
Mo16 -0.00038 -0.00044 0.00516
Mo17 -0.00001 0.00030 0.01074
Mo18 -0.00017 -0.00015 -0.00344
Mo19 0.00006 -0.00011 0.00781
Mo20 0.00006 0.00015 -0.01198
Mo21 0.01739 0.01739 0.20139
Mo22 0.00003 -0.00396 -0.02850
Mo23 0.00027 0.00017 -0.04330
Mo24 0.00013 0.00006 -0.00343
Mo25 -0.00069 -0.00010 -0.05447
Mo26 0.00094 -0.00352 -0.02183
Mo27 -0.00059 -0.00043 -0.02460
Mo28 0.00037 0.00026 0.00210
Mo29 0.00000 0.00014 -0.00422
Mo30 0.00021 0.00012 0.00422
Re1 0.00027 0.00007 -0.01004
Re2 -0.00349 0.00048 -0.01575
Re3 -0.00032 -0.00038 0.00752
Re4 0.00017 0.00024 0.00212
Re5 0.00008 0.00027 0.00434
Re6 0.00004 0.00033 0.01999
Ba1 0.00000 0.00000 -0.00506
Ba2 0.00000 0.00000 -0.00183
Ba3 -0.00001 -0.00003 0.00316
Ba4 -0.00001 -0.00001 0.00002
Ba5 0.00000 0.00000 0.00042
Ba6 0.00000 0.00000 0.00538

Mo22 moved by 0.00139 0.00139 0.01487
Mo1 -0.00027 -0.00033 0.00932
Mo2 -0.00021 -0.00014 -0.00164
Mo3 0.00067 0.00072 -0.00403
Mo4 0.00002 -0.00012 -0.00141
Mo5 0.00035 0.00035 -0.01226
Mo6 0.00396 -0.00001 0.02598
Mo7 0.00876 0.00878 -0.00166
Mo8 0.00425 0.00035 0.02263
Mo9 0.00011 0.00019 0.01245
Mo10 -0.00011 -0.00013 -0.00358
Mo11 -0.00026 -0.00007 -0.01804
Mo12 0.00011 0.00012 0.00746
Mo13 -0.00021 -0.00011 -0.00294
Mo14 -0.00012 -0.00023 -0.00231
Mo15 0.00016 0.00015 -0.00519
Mo16 -0.00033 -0.00026 0.00882
Mo17 0.00041 0.00043 0.00941
Mo18 -0.00014 -0.00023 -0.00311
Mo19 -0.00017 -0.00016 0.05218
Mo20 -0.00010 0.00001 -0.00223
Mo21 -0.00002 0.00396 0.02614
Mo22 -0.01874 -0.01874 -0.21100
Mo23 0.00032 0.00419 0.02467
Mo24 -0.00006 -0.00008 0.00795
Mo25 -0.00012 -0.00014 -0.00240
Mo26 0.00028 0.00030 0.04667
Mo27 -0.00008 -0.00025 -0.02207
Mo28 0.00039 0.00036 0.00628
Mo29 -0.00025 -0.00020 -0.00003
Mo30 0.00009 0.00010 0.00437
Re1 0.00013 0.00014 -0.01159
Re2 0.00104 0.00103 0.01123
Re3 -0.00019 -0.00027 -0.00302
Re4 -0.00002 -0.00003 0.00849
Re5 0.00014 0.00015 0.00403
Re6 0.00020 0.00020 0.01844
Ba1 0.00001 0.00000 -0.00515
Ba2 0.00000 0.00000 -0.00177
Ba3 -0.00002 -0.00002 0.00323
Ba4 0.00000 0.00000 -0.00007
Ba5 0.00000 0.00000 0.00040
Ba6 0.00000 0.00000 0.00535

Mo22 moved by -0.00139 -0.00139 -0.01487
Mo1 0.00030 0.00033 0.01374
Mo2 0.00021 0.00016 0.00287
Mo3 -0.00068 -0.00074 -0.01367
Mo4 0.00001 0.00012 -0.00294
Mo5 -0.00036 -0.00036 -0.00789
Mo6 -0.00374 0.00000 -0.02175
Mo7 -0.00881 -0.00882 -0.00149
Mo8 -0.00440 -0.00033 -0.02451
Mo9 -0.00010 -0.00019 0.02123
Mo10 0.00010 0.00013 -0.00284
Mo11 0.00027 0.00007 -0.00875
Mo12 -0.00012 -0.00013 0.00269
Mo13 0.00021 0.00010 -0.00062
Mo14 0.00011 0.00023 -0.00039
Mo15 -0.00016 -0.00015 -0.00941
Mo16 0.00033 0.00028 0.01480
Mo17 -0.00043 -0.00045 0.00545
Mo18 0.00015 0.00024 0.00108
Mo19 0.00012 0.00011 -0.03743
Mo20 0.00009 0.00003 -0.00480
Mo21 0.00001 -0.00374 -0.02228
Mo22 0.01873 0.01873 0.20488
Mo23 -0.00031 -0.00435 -0.02178
Mo24 0.00005 0.00007 -0.01389
Mo25 0.00012 0.00013 0.00014
Mo26 -0.00026 -0.00028 -0.05020
Mo27 0.00008 0.00026 -0.01252
Mo28 -0.00040 -0.00036 -0.00458
Mo29 0.00025 0.00022 0.00581
Mo30 -0.00010 -0.00011 0.00064
Re1 -0.00014 -0.00015 -0.01888
Re2 -0.00102 -0.00102 -0.00426
Re3 0.00021 0.00027 0.00365
Re4 0.00000 0.00001 -0.00924
Re5 -0.00014 -0.00015 0.00337
Re6 -0.00020 -0.00020 0.01094
Ba1 -0.00001 -0.00001 -0.00502
Ba2 0.00000 0.00000 -0.00179
Ba3 0.00002 0.00002 0.00324
Ba4 -0.00001 0.00000 0.00088
Ba5 0.00000 0.00000 0.00043
Ba6 0.00000 0.00000 0.00513

Mo23 moved by 0.00139 0.00139 0.01487
Mo1 0.00058 0.00041 0.00936
Mo2 0.00000 0.00024 0.00322
Mo3 0.00403 0.00018 0.01036
Mo4 0.00133 0.00103 0.01203
Mo5 -0.00023 -0.00039 -0.01066
Mo6 0.00085 0.00099 0.01012
Mo7 0.00448 0.00008 0.03236
Mo8 0.00796 0.00798 -0.00455
Mo9 -0.00022 -0.00032 0.01372
Mo10 0.00028 0.00019 -0.00658
Mo11 0.00015 0.00014 -0.01328
Mo12 -0.00023 -0.00013 0.00092
Mo13 0.00014 0.00010 -0.00054
Mo14 0.00007 0.00013 -0.00045
Mo15 -0.00013 -0.00017 -0.00879
Mo16 -0.00003 0.00014 0.01834
Mo17 -0.00026 -0.00037 0.00690
Mo18 0.00020 0.00020 0.00146
Mo19 -0.00007 0.00428 0.03308
Mo20 0.00014 -0.00008 0.04103
Mo21 -0.00027 -0.00015 0.04631
Mo22 0.00032 0.00436 0.02170
Mo23 -0.01826 -0.01825 -0.21007
Mo24 -0.00034 -0.00013 -0.00891
Mo25 0.00008 -0.00002 0.00933
Mo26 -0.00012 -0.00010 -0.00425
Mo27 0.00009 0.00016 -0.01360
Mo28 -0.00007 -0.00018 -0.00367
Mo29 0.00039 0.00028 0.01003
Mo30 -0.00007 -0.00013 0.00042
Re1 -0.00013 -0.00037 -0.01834
Re2 -0.00013 0.00002 0.00250
Re3 0.00016 0.00019 0.00436
Re4 -0.00047 -0.00011 -0.00371
Re5 -0.00011 -0.00008 0.00275
Re6 -0.00011 -0.00015 0.01444
Ba1 0.00000 0.00001 -0.00506
Ba2 0.00000 0.00000 -0.00182
Ba3 0.00000 -0.00001 0.00317
Ba4 0.00002 0.00003 0.00077
Ba5 0.00000 0.00000 0.00045
Ba6 0.00000 0.00000 0.00517

Mo23 moved by -0.00139 -0.00139 -0.01487
Mo1 -0.00059 -0.00040 0.01341
Mo2 -0.00001 -0.00024 -0.00192
Mo3 -0.00417 -0.00018 -0.03014
Mo4 -0.00137 -0.00102 -0.01686
Mo5 0.00025 0.00039 -0.00922
Mo6 -0.00086 -0.00097 -0.00836
Mo7 -0.00427 -0.00009 -0.03303
Mo8 -0.00799 -0.00800 0.00528
Mo9 0.00024 0.00032 0.01984
Mo10 -0.00029 -0.00018 0.00021
Mo11 -0.00016 -0.00014 -0.01356
Mo12 0.00024 0.00012 0.00947
Mo13 -0.00014 -0.00011 -0.00299
Mo14 -0.00008 -0.00013 -0.00232
Mo15 0.00015 0.00017 -0.00577
Mo16 0.00002 -0.00014 0.00500
Mo17 0.00028 0.00036 0.00808
Mo18 -0.00021 -0.00020 -0.00357
Mo19 0.00010 -0.00445 -0.01984
Mo20 -0.00018 0.00003 -0.04926
Mo21 0.00027 0.00018 -0.04437
Mo22 -0.00031 -0.00418 -0.02474
Mo23 0.01821 0.01827 0.21532
Mo24 0.00036 0.00012 0.00286
Mo25 -0.00011 0.00003 -0.01130
Mo26 0.00014 0.00009 -0.00045
Mo27 -0.00009 -0.00016 -0.02101
Mo28 0.00008 0.00017 0.00503
Mo29 -0.00041 -0.00027 -0.00408
Mo30 0.00008 0.00013 0.00465
Re1 0.00015 0.00036 -0.01208
Re2 0.00015 -0.00004 0.00424
Re3 -0.00017 -0.00018 -0.00372
Re4 0.00049 0.00010 0.00336
Re5 0.00012 0.00008 0.00481
Re6 0.00012 0.00015 0.01492
Ba1 0.00000 -0.00001 -0.00511
Ba2 0.00000 0.00000 -0.00174
Ba3 0.00000 0.00001 0.00323
Ba4 -0.00002 -0.00003 0.00004
Ba5 0.00000 0.00000 0.00039
Ba6 0.00000 0.00000 0.00531

Mo24 moved by 0.00139 0.00139 0.01487
Mo1 0.00004 -0.00011 0.01102
Mo2 -0.00001 -0.00001 0.00019
Mo3 0.00015 0.00018 -0.00472
Mo4 -0.00019 -0.00004 -0.00757
Mo5 0.00004 0.00004 -0.00976
Mo6 -0.00001 -0.00010 0.00162
Mo7 0.00024 0.00029 -0.00281
Mo8 -0.00011 -0.00041 -0.00513
Mo9 0.00939 0.00944 0.02189
Mo10 0.00346 -0.00065 0.01475
Mo11 -0.00035 -0.00081 -0.01537
Mo12 0.00162 0.00164 0.01978
Mo13 -0.00051 -0.00038 -0.00428
Mo14 -0.00040 -0.00048 -0.00313
Mo15 0.00067 0.00059 -0.00790
Mo16 -0.00011 0.00006 0.01163
Mo17 0.00004 0.00002 0.00906
Mo18 -0.00004 0.00000 -0.00182
Mo19 0.00026 0.00027 0.01634
Mo20 -0.00004 -0.00023 -0.00936
Mo21 -0.00011 -0.00004 0.00098
Mo22 -0.00007 -0.00009 0.00808
Mo23 -0.00034 -0.00012 -0.00311
Mo24 -0.01826 -0.01820 -0.19753
Mo25 -0.00070 0.00328 0.01604
Mo26 0.00019 0.00029 0.04111
Mo27 -0.00083 -0.00019 -0.01753
Mo28 0.00100 0.00046 0.05006
Mo29 -0.00116 0.00465 0.02499
Mo30 0.00003 0.00001 0.00269
Re1 0.00008 0.00006 -0.01583
Re2 0.00102 0.00100 0.00600
Re3 0.00436 -0.00104 0.01788
Re4 -0.00001 0.00001 0.00447
Re5 0.00030 0.00034 0.00562
Re6 0.00042 0.00029 0.01898
Ba1 0.00000 -0.00001 -0.00501
Ba2 0.00000 0.00000 -0.00173
Ba3 -0.00005 -0.00004 0.00334
Ba4 -0.00001 -0.00001 0.00034
Ba5 0.00000 0.00000 0.00041
Ba6 0.00000 0.00000 0.00534

Mo24 moved by -0.00139 -0.00139 -0.01487
Mo1 -0.00003 0.00010 0.01208
Mo2 0.00001 0.00001 0.00118
Mo3 -0.00017 -0.00020 -0.01308
Mo4 0.00019 0.00004 0.00305
Mo5 -0.00003 -0.00003 -0.01086
Mo6 0.00006 0.00014 0.00004
Mo7 -0.00025 -0.00030 -0.00101
Mo8 0.00012 0.00042 0.00597
Mo9 -0.00942 -0.00948 0.01252
Mo10 -0.00362 0.00072 -0.02313
Mo11 0.00035 0.00083 -0.01092
Mo12 -0.00162 -0.00164 -0.00926
Mo13 0.00052 0.00039 0.00094
Mo14 0.00040 0.00049 0.00059
Mo15 -0.00068 -0.00061 -0.00632
Mo16 0.00010 -0.00006 0.01198
Mo17 -0.00004 -0.00002 0.00597
Mo18 0.00004 0.00000 -0.00004
Mo19 -0.00026 -0.00028 -0.00022
Mo20 0.00005 0.00023 0.00215
Mo21 0.00014 0.00007 0.00041
Mo22 0.00005 0.00007 -0.01376
Mo23 0.00036 0.00014 0.00867
Mo24 0.01815 0.01817 0.18995
Mo25 0.00078 -0.00343 -0.02061
Mo26 -0.00027 -0.00038 -0.04700
Mo27 0.00084 0.00020 -0.01672
Mo28 -0.00098 -0.00046 -0.04839
Mo29 0.00114 -0.00440 -0.01652
Mo30 -0.00003 -0.00001 0.00212
Re1 -0.00007 -0.00006 -0.01477
Re2 -0.00108 -0.00106 0.00074
Re3 -0.00405 0.00102 -0.01458
Re4 0.00001 -0.00001 -0.00481
Re5 -0.00030 -0.00034 0.00149
Re6 -0.00044 -0.00031 0.00994
Ba1 0.00000 0.00000 -0.00516
Ba2 0.00000 0.00000 -0.00184
Ba3 0.00005 0.00004 0.00313
Ba4 0.00000 0.00001 0.00050
Ba5 0.00000 0.00000 0.00043
Ba6 0.00000 0.00000 0.00514

Mo25 moved by 0.00139 0.00139 0.01487
Mo1 0.00014 0.00012 0.01138
Mo2 0.00006 0.00002 0.00153
Mo3 -0.00020 -0.00034 -0.01335
Mo4 0.00014 0.00017 0.00131
Mo5 -0.00016 -0.00003 -0.01377
Mo6 0.00129 0.00139 0.00745
Mo7 -0.00030 -0.00028 -0.00316
Mo8 0.00019 0.00037 -0.00231
Mo9 0.00391 -0.00089 0.04319
Mo10 0.00898 0.00905 -0.00600
Mo11 0.00044 0.00065 -0.01496
Mo12 -0.00016 -0.00062 0.00306
Mo13 0.00039 0.00028 0.00079
Mo14 0.00026 0.00030 0.00218
Mo15 -0.00052 -0.00045 -0.00922
Mo16 0.00013 0.00004 0.01537
Mo17 -0.00013 -0.00010 0.00700
Mo18 0.00014 0.00010 0.00074
Mo19 -0.00031 -0.00018 0.00394
Mo20 0.00033 0.00032 0.00250
Mo21 0.00067 0.00010 0.05417
Mo22 -0.00011 -0.00015 -0.00405
Mo23 0.00010 -0.00001 0.01295
Mo24 -0.00076 0.00343 0.01612
Mo25 -0.01796 -0.01759 -0.20217
Mo26 -0.00067 0.00390 0.02472
Mo27 0.00020 0.00016 -0.00956
Mo28 -0.00056 -0.00038 0.00272
Mo29 0.00043 0.00051 0.05096
Mo30 -0.00007 -0.00005 0.00104
Re1 -0.00016 -0.00009 -0.01608
Re2 0.00354 -0.00066 0.01525
Re3 0.00141 0.00166 0.00513
Re4 -0.00010 -0.00019 -0.00457
Re5 -0.00019 -0.00028 0.00177
Re6 -0.00042 -0.00031 0.01105
Ba1 0.00000 0.00000 -0.00511
Ba2 0.00000 0.00000 -0.00176
Ba3 0.00003 0.00004 0.00340
Ba4 -0.00001 -0.00001 0.00065
Ba5 0.00000 0.00000 0.00040
Ba6 0.00001 0.00000 0.00530

Mo25 moved by -0.00139 -0.00139 -0.01487
Mo1 -0.00015 -0.00012 0.01161
Mo2 -0.00006 -0.00001 -0.00012
Mo3 0.00022 0.00032 -0.00427
Mo4 -0.00016 -0.00016 -0.00597
Mo5 0.00018 0.00002 -0.00662
Mo6 -0.00132 -0.00139 -0.00561
Mo7 0.00031 0.00026 -0.00042
Mo8 -0.00021 -0.00036 0.00311
Mo9 -0.00371 0.00083 -0.00691
Mo10 -0.00899 -0.00904 -0.00031
Mo11 -0.00045 -0.00063 -0.01149
Mo12 0.00016 0.00059 0.00759
Mo13 -0.00040 -0.00026 -0.00406
Mo14 -0.00026 -0.00028 -0.00475
Mo15 0.00053 0.00043 -0.00536
Mo16 -0.00014 -0.00005 0.00818
Mo17 0.00013 0.00009 0.00801
Mo18 -0.00014 -0.00009 -0.00264
Mo19 0.00030 0.00016 0.01252
Mo20 -0.00034 -0.00030 -0.01007
Mo21 -0.00073 -0.00010 -0.05398
Mo22 0.00013 0.00012 -0.00151
Mo23 -0.00009 0.00005 -0.00769
Mo24 0.00073 -0.00329 -0.02055
Mo25 0.01800 0.01765 0.20078
Mo26 0.00074 -0.00412 -0.03194
Mo27 -0.00020 -0.00015 -0.02493
Mo28 0.00057 0.00034 -0.00177
Mo29 -0.00039 -0.00045 -0.04385
Mo30 0.00006 0.00004 0.00379
Re1 0.00016 0.00008 -0.01449
Re2 -0.00376 0.00068 -0.01154
Re3 -0.00141 -0.00160 -0.00473
Re4 0.00011 0.00018 0.00439
Re5 0.00018 0.00027 0.00545
Re6 0.00043 0.00028 0.01814
Ba1 0.00000 0.00000 -0.00506
Ba2 0.00000 0.00000 -0.00180
Ba3 -0.00003 -0.00004 0.00304
Ba4 0.00001 0.00000 0.00021
Ba5 0.00000 0.00000 0.00043
Ba6 -0.00001 0.00000 0.00518

Mo26 moved by 0.00139 0.00139 0.01487
Mo1 -0.00028 -0.00008 0.00644
Mo2 -0.00008 -0.00013 0.00003
Mo3 0.00017 0.00017 -0.00951
Mo4 -0.00010 -0.00038 -0.00612
Mo5 0.00009 0.00008 -0.00715
Mo6 0.00365 -0.00095 0.02134
Mo7 0.00120 0.00126 0.00563
Mo8 -0.00007 -0.00015 -0.00115
Mo9 0.00118 0.00123 0.02064
Mo10 0.00425 -0.00085 0.02764
Mo11 -0.00043 -0.00027 -0.01321
Mo12 0.00028 0.00033 -0.00038
Mo13 -0.00014 -0.00013 -0.00343
Mo14 -0.00016 -0.00016 -0.00313
Mo15 0.00022 0.00018 -0.00517
Mo16 -0.00008 -0.00028 0.00658
Mo17 0.00014 0.00016 0.00986
Mo18 -0.00014 -0.00007 -0.00158
Mo19 -0.00001 -0.00003 0.01707
Mo20 -0.00041 -0.00011 -0.00753
Mo21 -0.00093 0.00352 0.01989
Mo22 0.00024 0.00026 0.04462
Mo23 -0.00012 -0.00008 0.00099
Mo24 0.00025 0.00035 0.04177
Mo25 -0.00070 0.00415 0.02843
Mo26 -0.01687 -0.01673 -0.21283
Mo27 -0.00030 -0.00040 -0.01850
Mo28 0.00017 0.00013 0.00340
Mo29 -0.00033 -0.00004 0.00274
Mo30 0.00008 0.00008 0.00213
Re1 0.00014 0.00014 -0.01309
Re2 0.00830 0.00834 0.00898
Re3 -0.00008 -0.00035 0.00293
Re4 0.00040 0.00040 0.00748
Re5 0.00018 0.00019 0.00229
Re6 0.00028 0.00025 0.01920
Ba1 0.00000 0.00000 -0.00498
Ba2 0.00000 0.00000 -0.00181
Ba3 0.00001 0.00000 0.00357
Ba4 -0.00001 -0.00001 0.00020
Ba5 0.00000 0.00000 0.00041
Ba6 0.00001 0.00001 0.00533

Mo26 moved by -0.00139 -0.00139 -0.01487
Mo1 0.00029 0.00009 0.01644
Mo2 0.00008 0.00014 0.00138
Mo3 -0.00018 -0.00019 -0.00815
Mo4 0.00011 0.00041 0.00163
Mo5 -0.00011 -0.00010 -0.01321
Mo6 -0.00383 0.00101 -0.02217
Mo7 -0.00123 -0.00129 -0.00927
Mo8 0.00009 0.00016 0.00225
Mo9 -0.00117 -0.00121 0.01323
Mo10 -0.00401 0.00084 -0.03163
Mo11 0.00043 0.00027 -0.01331
Mo12 -0.00029 -0.00034 0.01068
Mo13 0.00014 0.00013 0.00009
Mo14 0.00016 0.00016 0.00058
Mo15 -0.00021 -0.00018 -0.00956
Mo16 0.00008 0.00028 0.01686
Mo17 -0.00014 -0.00016 0.00516
Mo18 0.00014 0.00008 -0.00029
Mo19 0.00000 0.00001 -0.00107
Mo20 0.00044 0.00012 0.00037
Mo21 0.00098 -0.00371 -0.02096
Mo22 -0.00030 -0.00032 -0.05227
Mo23 0.00013 0.00011 0.00481
Mo24 -0.00021 -0.00033 -0.04631
Mo25 0.00070 -0.00387 -0.02824
Mo26 0.01684 0.01668 0.20804
Mo27 0.00029 0.00041 -0.01586
Mo28 -0.00018 -0.00013 -0.00242
Mo29 0.00033 0.00004 0.00291
Mo30 -0.00009 -0.00009 0.00272
Re1 -0.00014 -0.00014 -0.01747
Re2 -0.00836 -0.00840 -0.00197
Re3 0.00009 0.00036 -0.00229
Re4 -0.00041 -0.00041 -0.00798
Re5 -0.00018 -0.00019 0.00512
Re6 -0.00028 -0.00024 0.01009
Ba1 0.00000 0.00000 -0.00520
Ba2 0.00000 0.00000 -0.00175
Ba3 -0.00001 -0.00001 0.00281
Ba4 0.00001 0.00001 0.00064
Ba5 0.00000 0.00000 0.00043
Ba6 -0.00001 -0.00001 0.00515

Mo27 moved by 0.00139 0.00139 0.01487
Mo1 -0.00011 0.00008 0.01188
Mo2 0.00006 0.00001 0.00049
Mo3 0.00001 -0.00012 -0.00898
Mo4 0.00002 0.00011 -0.00200
Mo5 0.00001 -0.00011 -0.01180
Mo6 0.00002 0.00012 0.00368
Mo7 -0.00034 -0.00018 -0.00663
Mo8 0.00015 0.00018 0.00048
Mo9 -0.00049 -0.00048 0.01791
Mo10 0.00060 0.00046 -0.00500
Mo11 0.00900 0.00880 -0.01334
Mo12 0.00259 -0.00084 0.02929
Mo13 0.00013 0.00090 0.03784
Mo14 0.00159 0.00111 0.01817
Mo15 0.00391 -0.00009 0.02958
Mo16 0.00008 0.00008 0.01340
Mo17 0.00002 -0.00016 0.00785
Mo18 -0.00001 0.00008 -0.00036
Mo19 -0.00010 -0.00012 0.00692
Mo20 0.00002 0.00011 -0.00169
Mo21 0.00058 0.00044 0.00810
Mo22 -0.00008 -0.00026 -0.00754
Mo23 0.00009 0.00017 0.00643
Mo24 -0.00083 -0.00020 -0.00363
Mo25 0.00021 0.00016 0.00672
Mo26 -0.00030 -0.00042 -0.00363
Mo27 -0.01743 -0.01790 -0.22146
Mo28 -0.00057 0.00411 0.03254
Mo29 0.00075 0.00025 0.03949
Mo30 -0.00002 -0.00001 0.00204
Re1 -0.00006 -0.00002 -0.01597
Re2 -0.00048 -0.00037 0.00156
Re3 0.00177 0.00134 0.00603
Re4 0.00002 -0.00004 -0.00223
Re5 -0.00065 -0.00016 0.00529
Re6 -0.00032 0.00297 0.01471
Ba1 0.00000 0.00000 -0.00511
Ba2 0.00000 0.00000 -0.00186
Ba3 0.00015 -0.00002 0.00456
Ba4 0.00000 0.00000 0.00068
Ba5 0.00000 0.00000 0.00044
Ba6 -0.00001 0.00001 0.00513

Mo27 moved by -0.00139 -0.00139 -0.01487
Mo1 0.00011 -0.00009 0.01099
Mo2 -0.00005 -0.00001 0.00081
Mo3 -0.00001 0.00011 -0.00888
Mo4 -0.00002 -0.00010 -0.00248
Mo5 -0.00002 0.00011 -0.00862
Mo6 -0.00003 -0.00013 -0.00186
Mo7 0.00034 0.00019 0.00274
Mo8 -0.00015 -0.00017 0.00045
Mo9 0.00051 0.00045 0.01575
Mo10 -0.00059 -0.00044 -0.00121
Mo11 -0.00893 -0.00879 -0.01298
Mo12 -0.00280 0.00090 -0.02093
Mo13 -0.00014 -0.00090 -0.03989
Mo14 -0.00156 -0.00111 -0.02064
Mo15 -0.00367 0.00008 -0.04214
Mo16 -0.00007 -0.00008 0.00981
Mo17 -0.00002 0.00015 0.00722
Mo18 0.00000 -0.00008 -0.00157
Mo19 0.00009 0.00011 0.00936
Mo20 -0.00001 -0.00010 -0.00529
Mo21 -0.00058 -0.00043 -0.00693
Mo22 0.00008 0.00025 0.00201
Mo23 -0.00009 -0.00015 -0.00098
Mo24 0.00083 0.00019 -0.00276
Mo25 -0.00019 -0.00015 -0.00866
Mo26 0.00029 0.00040 -0.00098
Mo27 0.01737 0.01785 0.18576
Mo28 0.00056 -0.00434 -0.03361
Mo29 -0.00076 -0.00028 -0.03500
Mo30 0.00002 0.00001 0.00288
Re1 0.00005 0.00002 -0.01440
Re2 0.00047 0.00038 0.00481
Re3 -0.00180 -0.00133 -0.00498
Re4 -0.00003 0.00003 0.00193
Re5 0.00063 0.00019 0.00248
Re6 0.00031 -0.00276 0.01695
Ba1 0.00000 0.00000 -0.00506
Ba2 0.00000 0.00000 -0.00170
Ba3 -0.00014 0.00002 0.00168
Ba4 0.00000 0.00000 0.00013
Ba5 0.00000 0.00000 0.00039
Ba6 0.00001 -0.00001 0.00537

Mo28 moved by 0.00139 0.00139 0.01487
Mo1 -0.00001 -0.00009 0.00954
Mo2 -0.00009 -0.00003 0.00012
Mo3 0.00005 0.00003 -0.00782
Mo4 -0.00003 -0.00002 -0.00299
Mo5 0.00006 0.00005 -0.00947
Mo6 -0.00026 -0.00031 -0.00026
Mo7 0.00015 0.00019 0.00092
Mo8 -0.00020 -0.00008 -0.00417
Mo9 0.00156 0.00150 0.02997
Mo10 -0.00049 -0.00052 -0.00192
Mo11 0.00441 -0.00054 0.01489
Mo12 0.00943 0.00935 0.00406
Mo13 -0.00013 -0.00029 -0.00378
Mo14 -0.00040 -0.00010 -0.00338
Mo15 0.00130 0.00110 0.00310
Mo16 -0.00009 0.00001 0.00965
Mo17 0.00012 0.00009 0.00810
Mo18 -0.00004 -0.00006 -0.00166
Mo19 0.00003 0.00000 0.01261
Mo20 -0.00005 -0.00001 -0.00430
Mo21 -0.00035 -0.00025 -0.00095
Mo22 0.00038 0.00035 0.00243
Mo23 -0.00007 -0.00018 -0.00147
Mo24 0.00096 0.00043 0.04518
Mo25 -0.00055 -0.00035 0.00152
Mo26 0.00017 0.00013 0.00054
Mo27 -0.00054 0.00436 0.01706
Mo28 -0.01863 -0.01853 -0.19345
Mo29 -0.00094 0.00364 0.01886
Mo30 0.00003 0.00002 0.00353
Re1 0.00005 0.00005 -0.01341
Re2 0.00050 0.00041 -0.00423
Re3 0.00325 -0.00079 0.01058
Re4 0.00000 -0.00002 0.00193
Re5 0.00000 0.00004 0.00079
Re6 0.00039 0.00042 0.05467
Ba1 0.00000 0.00000 -0.00508
Ba2 0.00000 0.00000 -0.00151
Ba3 0.00000 -0.00001 0.00411
Ba4 0.00000 0.00001 0.00006
Ba5 0.00000 0.00000 0.00041
Ba6 0.00000 0.00001 0.00521

Mo28 moved by -0.00139 -0.00139 -0.01487
Mo1 0.00002 0.00008 0.01325
Mo2 0.00008 0.00003 0.00124
Mo3 -0.00006 -0.00004 -0.01012
Mo4 0.00005 0.00003 -0.00154
Mo5 -0.00006 -0.00005 -0.01084
Mo6 0.00027 0.00032 0.00188
Mo7 -0.00017 -0.00020 -0.00457
Mo8 0.00020 0.00010 0.00525
Mo9 -0.00162 -0.00156 0.00425
Mo10 0.00050 0.00054 -0.00351
Mo11 -0.00413 0.00061 -0.03937
Mo12 -0.00956 -0.00946 0.00638
Mo13 0.00012 0.00027 -0.00001
Mo14 0.00038 0.00009 0.00064
Mo15 -0.00130 -0.00111 -0.01722
Mo16 0.00009 -0.00001 0.01363
Mo17 -0.00011 -0.00009 0.00696
Mo18 0.00004 0.00006 -0.00028
Mo19 -0.00003 0.00000 0.00368
Mo20 0.00005 0.00003 -0.00300
Mo21 0.00036 0.00026 0.00198
Mo22 -0.00040 -0.00036 -0.00846
Mo23 0.00008 0.00017 0.00722
Mo24 -0.00102 -0.00048 -0.05333
Mo25 0.00058 0.00037 -0.00298
Mo26 -0.00018 -0.00013 -0.00532
Mo27 0.00059 -0.00408 -0.04903
Mo28 0.01861 0.01842 0.19338
Mo29 0.00105 -0.00381 -0.01561
Mo30 -0.00003 -0.00002 0.00138
Re1 -0.00006 -0.00005 -0.01708
Re2 -0.00050 -0.00042 0.01024
Re3 -0.00347 0.00091 -0.01246
Re4 -0.00001 0.00001 -0.00209
Re5 0.00001 -0.00002 0.00711
Re6 -0.00038 -0.00040 -0.02328
Ba1 0.00000 0.00000 -0.00509
Ba2 0.00000 0.00000 -0.00206
Ba3 0.00001 0.00001 0.00227
Ba4 0.00000 -0.00001 0.00080
Ba5 0.00000 0.00000 0.00042
Ba6 0.00000 -0.00001 0.00528

Mo29 moved by 0.00139 0.00139 0.01487
Mo1 0.00000 0.00007 0.01085
Mo2 0.00005 0.00001 0.00101
Mo3 -0.00022 -0.00008 -0.01361
Mo4 0.00015 0.00003 -0.00164
Mo5 0.00001 -0.00002 -0.01030
Mo6 0.00030 0.00031 -0.00586
Mo7 -0.00034 -0.00036 -0.00421
Mo8 0.00018 0.00018 0.00395
Mo9 0.00363 -0.00104 0.03062
Mo10 0.00163 0.00136 0.00327
Mo11 0.00137 0.00181 -0.00610
Mo12 0.00410 -0.00115 0.03773
Mo13 0.00045 0.00024 0.00253
Mo14 0.00027 0.00028 -0.00458
Mo15 -0.00042 -0.00057 -0.00699
Mo16 0.00004 -0.00001 0.01262
Mo17 -0.00010 0.00002 0.00659
Mo18 0.00001 0.00002 0.00059
Mo19 -0.00019 -0.00016 0.00319
Mo20 0.00008 0.00009 0.00040
Mo21 -0.00002 -0.00014 0.00768
Mo22 -0.00025 -0.00022 -0.00563
Mo23 0.00039 0.00028 0.00967
Mo24 -0.00113 0.00442 0.01620
Mo25 0.00039 0.00047 0.04566
Mo26 -0.00033 -0.00006 -0.00222
Mo27 0.00077 0.00027 0.02049
Mo28 -0.00099 0.00381 0.01862
Mo29 -0.01662 -0.01695 -0.20531
Mo30 -0.00002 -0.00003 0.00157
Re1 0.00003 -0.00005 -0.01603
Re2 -0.00021 -0.00029 0.00969
Re3 0.00797 0.00797 0.01259
Re4 -0.00005 0.00000 -0.00060
Re5 -0.00043 -0.00019 0.00244
Re6 -0.00053 -0.00036 0.02297
Ba1 0.00000 0.00000 -0.00506
Ba2 0.00000 0.00000 -0.00185
Ba3 0.00007 0.00002 0.00309
Ba4 -0.00001 -0.00001 0.00049
Ba5 0.00000 0.00000 0.00043
Ba6 -0.00001 0.00002 0.00505

Mo29 moved by -0.00139 -0.00139 -0.01487
Mo1 0.00000 -0.00006 0.01206
Mo2 -0.00005 0.00000 0.00032
Mo3 0.00023 0.00008 -0.00433
Mo4 -0.00016 -0.00003 -0.00281
Mo5 -0.00001 0.00002 -0.01012
Mo6 -0.00029 -0.00028 0.00757
Mo7 0.00035 0.00035 0.00052
Mo8 -0.00018 -0.00017 -0.00317
Mo9 -0.00379 0.00105 0.00117
Mo10 -0.00168 -0.00137 -0.00965
Mo11 -0.00132 -0.00177 -0.02030
Mo12 -0.00390 0.00109 -0.02444
Mo13 -0.00045 -0.00024 -0.00647
Mo14 -0.00028 -0.00031 0.00196
Mo15 0.00040 0.00057 -0.00737
Mo16 -0.00004 0.00001 0.01074
Mo17 0.00011 -0.00002 0.00840
Mo18 -0.00001 -0.00001 -0.00253
Mo19 0.00021 0.00016 0.01313
Mo20 -0.00009 -0.00009 -0.00754
Mo21 0.00004 0.00017 -0.00656
Mo22 0.00025 0.00021 0.00023
Mo23 -0.00040 -0.00028 -0.00444
Mo24 0.00117 -0.00463 -0.02525
Mo25 -0.00043 -0.00049 -0.04914
Mo26 0.00033 0.00002 -0.00205
Mo27 -0.00074 -0.00025 -0.05395
Mo28 0.00099 -0.00364 -0.01582
Mo29 0.01657 0.01702 0.21129
Mo30 0.00002 0.00003 0.00337
Re1 -0.00004 0.00005 -0.01440
Re2 0.00021 0.00027 -0.00317
Re3 -0.00797 -0.00799 -0.01188
Re4 0.00005 0.00000 0.00044
Re5 0.00044 0.00020 0.00545
Re6 0.00053 0.00037 0.00606
Ba1 0.00000 0.00000 -0.00511
Ba2 0.00000 0.00001 -0.00172
Ba3 -0.00006 -0.00002 0.00335
Ba4 0.00001 0.00001 0.00033
Ba5 0.00000 0.00000 0.00040
Ba6 0.00001 -0.00001 0.00543

Mo30 moved by 0.00139 0.00139 0.01487
Mo1 -0.00060 -0.00012 0.01390
Mo2 0.00209 0.00501 0.07338
Mo3 0.00017 0.00017 -0.00655
Mo4 -0.00036 -0.00019 -0.00261
Mo5 -0.00007 -0.00007 -0.01176
Mo6 -0.00012 -0.00021 -0.00086
Mo7 0.00012 0.00013 -0.00058
Mo8 -0.00013 -0.00008 -0.00183
Mo9 0.00001 0.00002 0.01918
Mo10 -0.00004 -0.00006 -0.00445
Mo11 -0.00002 -0.00001 -0.01410
Mo12 0.00004 0.00004 0.00613
Mo13 -0.00002 0.00002 -0.00195
Mo14 0.00001 -0.00003 -0.00154
Mo15 0.00006 0.00006 -0.00645
Mo16 -0.00013 -0.00061 0.01394
Mo17 0.00082 0.00082 0.04649
Mo18 0.00499 0.00208 0.07190
Mo19 0.00033 0.00033 0.01191
Mo20 -0.00018 -0.00035 -0.00403
Mo21 -0.00021 -0.00012 -0.00124
Mo22 0.00010 0.00011 -0.00078
Mo23 -0.00009 -0.00013 0.00068
Mo24 0.00003 0.00001 -0.00269
Mo25 -0.00007 -0.00005 -0.00246
Mo26 0.00009 0.00009 -0.00240
Mo27 -0.00002 -0.00001 -0.01772
Mo28 0.00004 0.00002 0.00172
Mo29 -0.00002 -0.00003 0.00197
Mo30 -0.00915 -0.00916 -0.20784
Re1 -0.00039 -0.00038 0.00142
Re2 0.00014 0.00014 0.00506
Re3 -0.00005 -0.00002 -0.00049
Re4 0.00043 0.00042 0.00078
Re5 -0.00003 -0.00002 0.00405
Re6 -0.00001 -0.00001 0.01430
Ba1 0.00003 0.00003 -0.01177
Ba2 0.00000 0.00000 -0.00155
Ba3 0.00000 0.00000 0.00316
Ba4 0.00218 0.00218 0.00928
Ba5 0.00000 0.00000 0.00121
Ba6 0.00000 0.00000 0.00521

Mo30 moved by -0.00139 -0.00139 -0.01487
Mo1 0.00060 0.00008 0.00878
Mo2 -0.00174 -0.00498 -0.07085
Mo3 -0.00016 -0.00017 -0.01113
Mo4 0.00035 0.00019 -0.00206
Mo5 0.00008 0.00009 -0.00844
Mo6 0.00012 0.00021 0.00235
Mo7 -0.00012 -0.00012 -0.00325
Mo8 0.00012 0.00007 0.00269
Mo9 0.00000 -0.00002 0.01441
Mo10 0.00003 0.00005 -0.00186
Mo11 0.00002 0.00001 -0.01264
Mo12 -0.00004 -0.00004 0.00430
Mo13 0.00001 -0.00002 -0.00153
Mo14 -0.00001 0.00002 -0.00114
Mo15 -0.00006 -0.00005 -0.00810
Mo16 0.00009 0.00060 0.00927
Mo17 -0.00085 -0.00086 -0.02994
Mo18 -0.00496 -0.00172 -0.07262
Mo19 -0.00032 -0.00032 0.00442
Mo20 0.00019 0.00034 -0.00332
Mo21 0.00020 0.00012 0.00219
Mo22 -0.00009 -0.00010 -0.00450
Mo23 0.00007 0.00013 0.00492
Mo24 -0.00002 -0.00001 -0.00325
Mo25 0.00006 0.00004 0.00029
Mo26 -0.00009 -0.00008 -0.00180
Mo27 0.00002 0.00001 -0.01689
Mo28 -0.00003 -0.00001 -0.00043
Mo29 0.00002 0.00003 0.00376
Mo30 0.00881 0.00881 0.20801
Re1 0.00042 0.00041 -0.03110
Re2 -0.00014 -0.00014 0.00137
Re3 0.00005 0.00002 0.00109
Re4 -0.00042 -0.00041 -0.00116
Re5 0.00003 0.00003 0.00344
Re6 0.00001 0.00002 0.01504
Ba1 -0.00003 -0.00003 0.00164
Ba2 0.00000 0.00000 -0.00202
Ba3 0.00000 0.00000 0.00327
Ba4 -0.00220 -0.00221 -0.00808
Ba5 0.00000 0.00000 -0.00041
Ba6 0.00000 0.00000 0.00527

Re1 moved by 0.00139 0.00139 0.01487
Mo1 -0.00039 0.00316 0.01374
Mo2 0.00157 0.00572 0.06081
Mo3 0.00026 0.00025 -0.00450
Mo4 -0.00051 -0.00050 0.00509
Mo5 0.00053 0.00052 0.02977
Mo6 -0.00005 -0.00025 -0.00415
Mo7 0.00020 0.00018 0.00192
Mo8 -0.00039 -0.00016 -0.00294
Mo9 0.00005 0.00007 0.01827
Mo10 -0.00006 -0.00014 -0.00387
Mo11 -0.00001 -0.00004 -0.01388
Mo12 -0.00001 -0.00003 0.00629
Mo13 -0.00007 0.00004 -0.00150
Mo14 0.00004 -0.00007 -0.00118
Mo15 0.00011 0.00010 -0.00647
Mo16 0.00314 -0.00042 0.01426
Mo17 0.00743 0.00747 0.01720
Mo18 0.00571 0.00154 0.05892
Mo19 0.00042 0.00045 0.00655
Mo20 -0.00049 -0.00050 0.00401
Mo21 -0.00027 -0.00008 -0.00474
Mo22 0.00015 0.00016 0.00102
Mo23 -0.00014 -0.00039 -0.00058
Mo24 0.00008 0.00006 -0.00345
Mo25 -0.00017 -0.00008 -0.00185
Mo26 0.00014 0.00014 -0.00001
Mo27 -0.00005 -0.00002 -0.01802
Mo28 0.00006 0.00005 0.00242
Mo29 0.00003 -0.00005 0.00200
Mo30 -0.00040 -0.00038 0.01882
Re1 -0.01793 -0.01796 -0.22240
Re2 0.00016 0.00015 0.00700
Re3 -0.00005 0.00004 -0.00073
Re4 0.00124 0.00125 0.00863
Re5 -0.00003 -0.00003 0.00306
Re6 -0.00004 -0.00003 0.01359
Ba1 0.00000 0.00000 -0.00552
Ba2 0.00000 0.00000 -0.00184
Ba3 0.00001 0.00001 0.00311
Ba4 -0.00025 -0.00025 -0.00466
Ba5 0.00001 0.00000 0.00056
Ba6 0.00000 0.00000 0.00527

Re1 moved by -0.00139 -0.00139 -0.01487
Mo1 0.00042 -0.00276 0.01064
Mo2 -0.00156 -0.00609 -0.06322
Mo3 -0.00025 -0.00025 -0.01233
Mo4 0.00050 0.00050 -0.01049
Mo5 -0.00046 -0.00045 -0.04731
Mo6 0.00003 0.00023 0.00568
Mo7 -0.00018 -0.00016 -0.00560
Mo8 0.00034 0.00015 0.00328
Mo9 -0.00004 -0.00006 0.01525
Mo10 0.00006 0.00013 -0.00235
Mo11 0.00002 0.00004 -0.01274
Mo12 0.00001 0.00002 0.00417
Mo13 0.00006 -0.00004 -0.00197
Mo14 -0.00004 0.00006 -0.00145
Mo15 -0.00011 -0.00010 -0.00805
Mo16 -0.00274 0.00045 0.01068
Mo17 -0.00742 -0.00746 -0.00180
Mo18 -0.00608 -0.00153 -0.06458
Mo19 -0.00039 -0.00042 0.01047
Mo20 0.00049 0.00050 -0.01202
Mo21 0.00025 0.00006 0.00574
Mo22 -0.00012 -0.00013 -0.00627
Mo23 0.00013 0.00034 0.00568
Mo24 -0.00007 -0.00006 -0.00239
Mo25 0.00015 0.00008 -0.00025
Mo26 -0.00014 -0.00014 -0.00438
Mo27 0.00006 0.00002 -0.01646
Mo28 -0.00006 -0.00005 -0.00124
Mo29 -0.00003 0.00005 0.00363
Mo30 0.00041 0.00040 -0.01371
Re1 0.01783 0.01785 0.19357
Re2 -0.00015 -0.00015 -0.00042
Re3 0.00005 -0.00004 0.00123
Re4 -0.00125 -0.00125 -0.00904
Re5 0.00004 0.00004 0.00433
Re6 0.00004 0.00004 0.01560
Ba1 0.00000 0.00000 -0.00466
Ba2 0.00000 0.00000 -0.00173
Ba3 -0.00001 -0.00001 0.00333
Ba4 0.00024 0.00023 0.00568
Ba5 0.00000 0.00000 0.00027
Ba6 0.00000 0.00000 0.00522

Re2 moved by 0.00139 0.00139 0.01487
Mo1 0.00000 -0.00027 0.00763
Mo2 -0.00016 -0.00008 -0.00089
Mo3 -0.00004 -0.00002 0.00235
Mo4 -0.00028 -0.00023 -0.00457
Mo5 0.00038 0.00039 -0.00709
Mo6 -0.00046 0.00354 0.02124
Mo7 0.00047 0.00051 0.04717
Mo8 0.00007 -0.00012 -0.00125
Mo9 0.00066 0.00054 0.06513
Mo10 -0.00070 0.00388 0.00982
Mo11 -0.00039 -0.00048 -0.01301
Mo12 0.00009 0.00012 0.01012
Mo13 -0.00031 -0.00017 -0.00442
Mo14 -0.00017 -0.00036 -0.00412
Mo15 0.00068 0.00066 -0.00409
Mo16 -0.00028 0.00000 0.00846
Mo17 0.00004 0.00005 0.00863
Mo18 -0.00009 -0.00018 -0.00246
Mo19 0.00002 0.00008 0.00214
Mo20 -0.00018 -0.00031 -0.00536
Mo21 0.00347 -0.00051 0.01979
Mo22 0.00103 0.00102 0.00478
Mo23 -0.00014 0.00002 0.00192
Mo24 0.00108 0.00107 -0.00061
Mo25 0.00377 -0.00071 0.01373
Mo26 0.00836 0.00839 0.00291
Mo27 -0.00048 -0.00039 -0.01890
Mo28 0.00051 0.00043 -0.00660
Mo29 -0.00023 -0.00029 0.00912
Mo30 0.00014 0.00014 0.00428
Re1 0.00015 0.00015 -0.01156
Re2 -0.01705 -0.01709 -0.18865
Re3 -0.00036 -0.00028 0.00736
Re4 0.00016 0.00016 0.00181
Re5 0.00008 0.00011 0.00535
Re6 0.00018 0.00021 0.01754
Ba1 0.00000 0.00000 -0.00508
Ba2 0.00000 0.00000 -0.00184
Ba3 0.00000 0.00000 0.00325
Ba4 -0.00002 -0.00002 0.00033
Ba5 0.00000 0.00000 0.00042
Ba6 0.00001 0.00001 0.00523

Re2 moved by -0.00139 -0.00139 -0.01487
Mo1 0.00000 0.00026 0.01527
Mo2 0.00016 0.00008 0.00231
Mo3 0.00008 0.00005 -0.02011
Mo4 0.00028 0.00020 -0.00009
Mo5 -0.00036 -0.00037 -0.01364
Mo6 0.00046 -0.00386 -0.02204
Mo7 -0.00049 -0.00053 -0.05199
Mo8 -0.00009 0.00012 0.00209
Mo9 -0.00055 -0.00045 -0.03008
Mo10 0.00061 -0.00365 -0.01338
Mo11 0.00037 0.00046 -0.01364
Mo12 -0.00008 -0.00013 0.00113
Mo13 0.00030 0.00016 0.00111
Mo14 0.00017 0.00034 0.00170
Mo15 -0.00066 -0.00064 -0.01039
Mo16 0.00026 -0.00001 0.01502
Mo17 -0.00004 -0.00004 0.00648
Mo18 0.00009 0.00018 0.00063
Mo19 -0.00003 -0.00009 0.01410
Mo20 0.00016 0.00031 -0.00194
Mo21 -0.00379 0.00050 -0.02094
Mo22 -0.00103 -0.00102 -0.01074
Mo23 0.00014 -0.00004 0.00365
Mo24 -0.00102 -0.00100 -0.00583
Mo25 -0.00353 0.00063 -0.01301
Mo26 -0.00831 -0.00834 -0.00803
Mo27 0.00046 0.00037 -0.01565
Mo28 -0.00049 -0.00040 0.00785
Mo29 0.00019 0.00026 -0.00375
Mo30 -0.00014 -0.00014 0.00059
Re1 -0.00015 -0.00015 -0.01897
Re2 0.01709 0.01713 0.19531
Re3 0.00033 0.00025 -0.00720
Re4 -0.00015 -0.00015 -0.00181
Re5 -0.00007 -0.00011 0.00187
Re6 -0.00016 -0.00020 0.01169
Ba1 0.00000 0.00000 -0.00509
Ba2 0.00000 0.00000 -0.00171
Ba3 -0.00001 0.00000 0.00314
Ba4 0.00001 0.00001 0.00045
Ba5 0.00000 0.00000 0.00041
Ba6 -0.00001 -0.00001 0.00524

Re3 moved by 0.00139 0.00139 0.01487
Mo1 -0.00001 0.00005 0.01306
Mo2 0.00001 0.00001 0.00207
Mo3 -0.00006 -0.00024 -0.01423
Mo4 0.00009 0.00008 0.00136
Mo5 -0.00001 0.00001 -0.01029
Mo6 -0.00013 -0.00003 0.00700
Mo7 -0.00035 -0.00035 -0.00477
Mo8 0.00031 0.00042 0.00881
Mo9 -0.00098 0.00340 0.02391
Mo10 0.00081 0.00064 0.04206
Mo11 0.00064 0.00099 0.02167
Mo12 -0.00102 0.00389 0.03184
Mo13 0.00031 0.00023 -0.00484
Mo14 0.00031 0.00049 0.00292
Mo15 -0.00062 -0.00038 -0.00613
Mo16 0.00008 -0.00002 0.01092
Mo17 0.00000 -0.00009 0.00639
Mo18 0.00003 0.00006 -0.00027
Mo19 -0.00018 -0.00019 0.00313
Mo20 0.00002 0.00016 -0.00304
Mo21 0.00032 0.00037 -0.00665
Mo22 -0.00021 -0.00027 -0.00604
Mo23 0.00017 0.00018 0.00684
Mo24 0.00407 -0.00100 0.01156
Mo25 0.00140 0.00160 0.00387
Mo26 -0.00010 -0.00036 0.00043
Mo27 0.00181 0.00136 -0.01170
Mo28 0.00347 -0.00086 0.01301
Mo29 0.00796 0.00798 0.01516
Mo30 -0.00005 -0.00002 0.00171
Re1 -0.00006 0.00004 -0.01615
Re2 -0.00035 -0.00026 0.01052
Re3 -0.01707 -0.01691 -0.18265
Re4 -0.00001 -0.00006 -0.00047
Re5 -0.00018 -0.00045 0.00185
Re6 -0.00046 -0.00052 0.02536
Ba1 0.00000 0.00000 -0.00507
Ba2 -0.00001 0.00001 -0.00184
Ba3 0.00002 0.00005 0.00281
Ba4 -0.00001 -0.00001 0.00042
Ba5 0.00000 0.00000 0.00043
Ba6 0.00002 -0.00001 0.00504

Re3 moved by -0.00139 -0.00139 -0.01487
Mo1 0.00001 -0.00006 0.00974
Mo2 -0.00001 -0.00001 -0.00077
Mo3 0.00006 0.00025 -0.00373
Mo4 -0.00009 -0.00009 -0.00577
Mo5 0.00000 0.00000 -0.01011
Mo6 0.00018 0.00005 -0.00560
Mo7 0.00034 0.00035 0.00115
Mo8 -0.00031 -0.00043 -0.00831
Mo9 0.00101 -0.00363 0.00785
Mo10 -0.00087 -0.00070 -0.04972
Mo11 -0.00059 -0.00095 -0.04725
Mo12 0.00094 -0.00362 -0.01838
Mo13 -0.00033 -0.00025 0.00136
Mo14 -0.00031 -0.00050 -0.00592
Mo15 0.00062 0.00036 -0.00813
Mo16 -0.00007 0.00002 0.01246
Mo17 -0.00001 0.00009 0.00857
Mo18 -0.00002 -0.00005 -0.00169
Mo19 0.00018 0.00020 0.01317
Mo20 -0.00002 -0.00018 -0.00405
Mo21 -0.00029 -0.00038 0.00770
Mo22 0.00019 0.00027 0.00064
Mo23 -0.00016 -0.00018 -0.00123
Mo24 -0.00434 0.00106 -0.02084
Mo25 -0.00142 -0.00165 -0.00595
Mo26 0.00007 0.00036 -0.00478
Mo27 -0.00176 -0.00131 -0.02271
Mo28 -0.00324 0.00083 -0.00999
Mo29 -0.00798 -0.00797 -0.00927
Mo30 0.00005 0.00002 0.00330
Re1 0.00005 -0.00004 -0.01420
Re2 0.00034 0.00027 -0.00401
Re3 0.01715 0.01685 0.18353
Re4 0.00001 0.00006 0.00032
Re5 0.00019 0.00047 0.00604
Re6 0.00046 0.00051 0.00359
Ba1 0.00000 0.00000 -0.00510
Ba2 0.00001 -0.00001 -0.00173
Ba3 -0.00002 -0.00005 0.00358
Ba4 0.00000 0.00001 0.00040
Ba5 0.00000 0.00000 0.00040
Ba6 -0.00002 0.00001 0.00544

Re4 moved by 0.00139 0.00139 0.01487
Mo1 0.00273 -0.00133 0.03043
Mo2 -0.00030 -0.00036 0.00423
Mo3 0.00136 0.00136 0.00502
Mo4 0.00383 -0.00086 0.02084
Mo5 0.00877 0.00879 -0.00378
Mo6 -0.00025 -0.00013 -0.00171
Mo7 0.00014 0.00010 -0.00676
Mo8 -0.00015 -0.00047 -0.00291
Mo9 0.00004 0.00005 0.01637
Mo10 -0.00015 -0.00010 -0.00719
Mo11 -0.00002 0.00005 -0.01543
Mo12 0.00006 0.00006 0.00531
Mo13 -0.00005 0.00001 -0.00306
Mo14 0.00000 -0.00006 -0.00256
Mo15 -0.00001 -0.00001 -0.00567
Mo16 -0.00133 0.00273 0.03105
Mo17 0.00104 0.00103 0.04666
Mo18 -0.00037 -0.00029 0.00266
Mo19 0.00081 0.00079 0.06000
Mo20 -0.00082 0.00386 0.01878
Mo21 -0.00016 -0.00023 -0.00182
Mo22 -0.00001 -0.00003 0.00627
Mo23 -0.00048 -0.00012 -0.00074
Mo24 -0.00001 0.00001 0.00156
Mo25 -0.00011 -0.00018 -0.00543
Mo26 0.00040 0.00040 0.00577
Mo27 0.00003 -0.00004 -0.01933
Mo28 0.00001 -0.00002 0.00267
Mo29 -0.00004 0.00000 0.00236
Mo30 0.00042 0.00041 0.00327
Re1 0.00122 0.00123 -0.00612
Re2 0.00015 0.00015 0.00480
Re3 -0.00001 -0.00006 -0.00009
Re4 -0.01666 -0.01669 -0.20777
Re5 0.00004 0.00004 0.00490
Re6 0.00000 0.00001 0.01696
Ba1 -0.00002 -0.00003 -0.00506
Ba2 0.00000 0.00000 -0.00179
Ba3 0.00000 0.00000 0.00294
Ba4 -0.00010 -0.00010 -0.00130
Ba5 0.00001 0.00001 0.00046
Ba6 0.00000 0.00000 0.00520

Re4 moved by -0.00139 -0.00139 -0.01487
Mo1 -0.00303 0.00140 -0.01031
Mo2 0.00031 0.00035 -0.00294
Mo3 -0.00134 -0.00134 -0.02283
Mo4 -0.00352 0.00085 -0.02325
Mo5 -0.00878 -0.00880 -0.01580
Mo6 0.00027 0.00013 0.00309
Mo7 -0.00012 -0.00009 0.00333
Mo8 0.00012 0.00046 0.00367
Mo9 -0.00004 -0.00005 0.01696
Mo10 0.00015 0.00010 0.00113
Mo11 0.00003 -0.00004 -0.01119
Mo12 -0.00008 -0.00007 0.00504
Mo13 0.00004 -0.00001 -0.00045
Mo14 0.00000 0.00006 -0.00011
Mo15 0.00001 0.00001 -0.00892
Mo16 0.00140 -0.00303 -0.01042
Mo17 -0.00104 -0.00103 -0.03309
Mo18 0.00035 0.00031 -0.00460
Mo19 -0.00077 -0.00075 -0.04270
Mo20 0.00081 -0.00356 -0.02385
Mo21 0.00015 0.00025 0.00270
Mo22 0.00000 0.00002 -0.01142
Mo23 0.00047 0.00009 0.00630
Mo24 0.00001 -0.00001 -0.00773
Mo25 0.00011 0.00019 0.00352
Mo26 -0.00041 -0.00041 -0.00966
Mo27 -0.00002 0.00004 -0.01518
Mo28 -0.00001 0.00001 -0.00134
Mo29 0.00006 0.00000 0.00340
Mo30 -0.00043 -0.00042 0.00128
Re1 -0.00126 -0.00127 -0.02378
Re2 -0.00016 -0.00016 0.00118
Re3 0.00001 0.00007 0.00070
Re4 0.01662 0.01665 0.20787
Re5 -0.00004 -0.00004 0.00256
Re6 0.00000 -0.00001 0.01240
Ba1 0.00002 0.00002 -0.00511
Ba2 0.00000 0.00000 -0.00178
Ba3 0.00000 0.00000 0.00345
Ba4 0.00010 0.00010 0.00223
Ba5 -0.00001 -0.00001 0.00038
Ba6 0.00000 0.00000 0.00527

Re5 moved by 0.00139 0.00139 0.01487
Mo1 -0.00003 -0.00003 0.01149
Mo2 -0.00001 0.00003 0.00052
Mo3 0.00006 0.00005 -0.00819
Mo4 -0.00004 -0.00003 -0.00316
Mo5 0.00004 0.00005 -0.00915
Mo6 -0.00026 -0.00009 0.00012
Mo7 0.00018 0.00015 -0.00211
Mo8 -0.00008 -0.00011 -0.00054
Mo9 0.00039 0.00046 0.02437
Mo10 -0.00022 -0.00022 -0.00519
Mo11 -0.00016 -0.00074 -0.01182
Mo12 0.00043 0.00046 0.00700
Mo13 0.00202 0.00381 0.06413
Mo14 0.00385 0.00216 0.06474
Mo15 0.00154 0.00154 0.02792
Mo16 -0.00002 -0.00003 0.01168
Mo17 0.00006 0.00006 0.00755
Mo18 0.00003 -0.00001 -0.00112
Mo19 0.00004 0.00005 0.00933
Mo20 -0.00005 -0.00005 -0.00464
Mo21 -0.00008 -0.00027 -0.00017
Mo22 0.00014 0.00015 -0.00221
Mo23 -0.00011 -0.00008 0.00172
Mo24 0.00030 0.00034 -0.00073
Mo25 -0.00019 -0.00027 -0.00300
Mo26 0.00018 0.00019 -0.00352
Mo27 -0.00064 -0.00015 -0.01596
Mo28 -0.00002 0.00002 -0.00254
Mo29 -0.00044 -0.00020 0.00142
Mo30 -0.00003 -0.00003 0.00276
Re1 -0.00003 -0.00004 -0.01587
Re2 0.00007 0.00010 0.00485
Re3 -0.00019 -0.00046 -0.00178
Re4 0.00004 0.00004 0.00111
Re5 -0.00916 -0.00924 -0.19121
Re6 0.00020 0.00021 0.02980
Ba1 0.00000 0.00000 -0.00504
Ba2 0.00000 0.00000 -0.00043
Ba3 0.00199 0.00197 0.01914
Ba4 0.00000 0.00000 0.00046
Ba5 0.00000 0.00000 0.00076
Ba6 0.00019 0.00019 -0.00250

Re5 moved by -0.00139 -0.00139 -0.01487
Mo1 0.00004 0.00003 0.01134
Mo2 0.00002 -0.00003 0.00081
Mo3 -0.00005 -0.00006 -0.00970
Mo4 0.00004 0.00004 -0.00143
Mo5 -0.00004 -0.00005 -0.01119
Mo6 0.00026 0.00009 0.00143
Mo7 -0.00017 -0.00015 -0.00184
Mo8 0.00008 0.00011 0.00129
Mo9 -0.00038 -0.00045 0.00925
Mo10 0.00022 0.00022 -0.00127
Mo11 0.00020 0.00074 -0.01503
Mo12 -0.00044 -0.00047 0.00374
Mo13 -0.00257 -0.00359 -0.06916
Mo14 -0.00362 -0.00272 -0.06897
Mo15 -0.00149 -0.00150 -0.04392
Mo16 0.00002 0.00003 0.01167
Mo17 -0.00006 -0.00007 0.00755
Mo18 -0.00003 0.00002 -0.00082
Mo19 -0.00004 -0.00005 0.00705
Mo20 0.00005 0.00005 -0.00263
Mo21 0.00008 0.00027 0.00118
Mo22 -0.00014 -0.00015 -0.00289
Mo23 0.00011 0.00008 0.00378
Mo24 -0.00030 -0.00034 -0.00486
Mo25 0.00019 0.00028 0.00067
Mo26 -0.00018 -0.00019 -0.00068
Mo27 0.00064 0.00020 -0.01875
Mo28 0.00000 -0.00004 0.00379
Mo29 0.00044 0.00019 0.00444
Mo30 0.00003 0.00003 0.00215
Re1 0.00003 0.00003 -0.01459
Re2 -0.00008 -0.00012 0.00138
Re3 0.00018 0.00046 0.00242
Re4 -0.00004 -0.00004 -0.00123
Re5 0.00944 0.00954 0.20256
Re6 -0.00030 -0.00030 0.00048
Ba1 0.00000 0.00000 -0.00515
Ba2 0.00000 0.00000 -0.00309
Ba3 -0.00191 -0.00189 -0.01322
Ba4 0.00000 0.00000 0.00037
Ba5 0.00000 0.00000 0.00008
Ba6 -0.00020 -0.00020 0.01299

Re6 moved by 0.00139 0.00139 0.01487
Mo1 -0.00007 -0.00004 0.01094
Mo2 -0.00006 0.00002 0.00058
Mo3 0.00007 0.00008 -0.00927
Mo4 0.00001 -0.00007 -0.00409
Mo5 0.00007 0.00008 -0.00923
Mo6 -0.00035 -0.00007 -0.00494
Mo7 0.00016 0.00017 -0.00057
Mo8 -0.00014 -0.00012 0.00059
Mo9 0.00047 0.00053 0.01306
Mo10 -0.00029 -0.00038 -0.00496
Mo11 0.00280 -0.00027 -0.01683
Mo12 0.00092 0.00094 0.01275
Mo13 0.00083 0.00588 0.05305
Mo14 0.00601 0.00093 0.05647
Mo15 0.00704 0.00701 0.00120
Mo16 -0.00002 -0.00006 0.01086
Mo17 0.00012 0.00011 0.00847
Mo18 0.00002 -0.00006 -0.00070
Mo19 0.00008 0.00009 0.00943
Mo20 -0.00007 -0.00001 -0.00507
Mo21 -0.00004 -0.00033 -0.00471
Mo22 0.00019 0.00020 0.00098
Mo23 -0.00012 -0.00015 0.00250
Mo24 0.00043 0.00030 0.00138
Mo25 -0.00041 -0.00030 -0.00442
Mo26 0.00027 0.00024 0.00221
Mo27 -0.00032 0.00269 -0.01906
Mo28 0.00034 0.00037 0.03829
Mo29 -0.00052 -0.00036 0.01154
Mo30 -0.00001 -0.00001 0.00212
Re1 -0.00004 -0.00004 -0.01617
Re2 0.00017 0.00020 0.00592
Re3 -0.00045 -0.00052 0.01145
Re4 0.00000 0.00001 0.00215
Re5 0.00026 0.00027 0.01854
Re6 -0.01695 -0.01695 -0.17118
Ba1 0.00000 0.00000 -0.00505
Ba2 0.00001 0.00001 -0.00165
Ba3 -0.00041 -0.00042 -0.00243
Ba4 0.00000 0.00000 0.00047
Ba5 0.00000 0.00000 0.00031
Ba6 0.00000 0.00000 0.00509

Re6 moved by -0.00139 -0.00139 -0.01487
Mo1 0.00007 0.00004 0.01179
Mo2 0.00006 -0.00002 0.00069
Mo3 -0.00007 -0.00008 -0.00867
Mo4 -0.00001 0.00007 -0.00022
Mo5 -0.00007 -0.00008 -0.01098
Mo6 0.00036 0.00007 0.00675
Mo7 -0.00015 -0.00016 -0.00333
Mo8 0.00015 0.00012 0.00011
Mo9 -0.00051 -0.00056 0.02038
Mo10 0.00030 0.00042 -0.00108
Mo11 -0.00313 0.00025 -0.01125
Mo12 -0.00092 -0.00095 -0.00222
Mo13 -0.00085 -0.00549 -0.05256
Mo14 -0.00563 -0.00098 -0.05506
Mo15 -0.00706 -0.00704 -0.01671
Mo16 0.00002 0.00006 0.01237
Mo17 -0.00013 -0.00011 0.00665
Mo18 -0.00002 0.00006 -0.00132
Mo19 -0.00007 -0.00009 0.00688
Mo20 0.00008 0.00001 -0.00201
Mo21 0.00004 0.00033 0.00599
Mo22 -0.00020 -0.00021 -0.00652
Mo23 0.00011 0.00016 0.00297
Mo24 -0.00043 -0.00030 -0.00768
Mo25 0.00044 0.00030 0.00268
Mo26 -0.00029 -0.00025 -0.00693
Mo27 0.00030 -0.00304 -0.01682
Mo28 -0.00043 -0.00045 -0.03968
Mo29 0.00053 0.00037 -0.00534
Mo30 0.00001 0.00001 0.00285
Re1 0.00004 0.00003 -0.01416
Re2 -0.00017 -0.00021 0.00010
Re3 0.00046 0.00052 -0.01031
Re4 0.00000 -0.00001 -0.00243
Re5 -0.00024 -0.00024 -0.01079
Re6 0.01700 0.01702 0.19815
Ba1 0.00000 0.00000 -0.00513
Ba2 -0.00001 -0.00001 -0.00191
Ba3 0.00041 0.00043 0.00847
Ba4 0.00000 -0.00001 0.00035
Ba5 0.00000 0.00000 0.00053
Ba6 0.00000 0.00000 0.00541

Ba1 moved by 0.00139 0.00139 0.01487
Mo1 0.00001 0.00000 0.01123
Mo2 -0.00011 -0.00001 0.00236
Mo3 0.00000 0.00000 -0.00898
Mo4 0.00000 0.00002 -0.00232
Mo5 -0.00001 -0.00001 -0.01025
Mo6 0.00000 0.00000 0.00077
Mo7 0.00000 0.00000 -0.00189
Mo8 0.00001 0.00000 0.00041
Mo9 0.00000 0.00000 0.01672
Mo10 0.00000 0.00000 -0.00314
Mo11 0.00000 0.00000 -0.01339
Mo12 0.00000 0.00000 0.00513
Mo13 -0.00001 0.00001 -0.00181
Mo14 0.00000 -0.00001 -0.00141
Mo15 0.00001 0.00000 -0.00723
Mo16 0.00001 0.00001 0.01151
Mo17 0.00000 0.00000 0.00830
Mo18 -0.00001 -0.00011 0.00072
Mo19 0.00000 0.00000 0.00820
Mo20 0.00002 0.00000 -0.00367
Mo21 0.00000 0.00000 0.00051
Mo22 0.00001 0.00000 -0.00273
Mo23 0.00000 0.00001 0.00278
Mo24 0.00000 -0.00001 -0.00290
Mo25 0.00000 0.00000 -0.00107
Mo26 0.00000 0.00000 -0.00206
Mo27 0.00000 0.00000 -0.01734
Mo28 0.00000 0.00000 0.00068
Mo29 0.00000 0.00000 0.00293
Mo30 0.00003 0.00003 -0.00424
Re1 0.00000 0.00000 -0.01565
Re2 0.00000 0.00000 0.00315
Re3 0.00000 0.00000 0.00036
Re4 -0.00002 -0.00003 -0.00008
Re5 0.00000 0.00000 0.00381
Re6 0.00000 0.00000 0.01469
Ba1 -0.00067 -0.00067 -0.02422
Ba2 -0.00001 -0.00001 -0.00344
Ba3 0.00000 0.00000 0.00340
Ba4 0.00044 0.00044 0.01207
Ba5 0.00031 0.00031 0.01309
Ba6 0.00001 0.00001 0.00498

Ba1 moved by -0.00139 -0.00139 -0.01487
Mo1 0.00000 -0.00001 0.01166
Mo2 0.00011 0.00001 -0.00103
Mo3 0.00000 0.00000 -0.00891
Mo4 0.00000 -0.00002 -0.00222
Mo5 0.00001 0.00001 -0.01013
Mo6 0.00000 0.00000 0.00084
Mo7 0.00000 0.00000 -0.00194
Mo8 -0.00001 0.00000 0.00036
Mo9 0.00000 0.00000 0.01683
Mo10 0.00000 0.00000 -0.00307
Mo11 0.00000 0.00000 -0.01336
Mo12 0.00000 0.00000 0.00519
Mo13 0.00001 -0.00001 -0.00167
Mo14 0.00000 0.00001 -0.00126
Mo15 0.00000 -0.00001 -0.00735
Mo16 -0.00001 -0.00001 0.01191
Mo17 0.00000 0.00000 0.00673
Mo18 0.00000 0.00011 -0.00267
Mo19 0.00000 0.00000 0.00809
Mo20 -0.00002 0.00000 -0.00359
Mo21 0.00000 0.00000 0.00056
Mo22 -0.00001 0.00000 -0.00260
Mo23 0.00000 -0.00001 0.00273
Mo24 0.00000 0.00000 -0.00305
Mo25 0.00000 0.00000 -0.00101
Mo26 0.00000 0.00000 -0.00228
Mo27 0.00000 0.00000 -0.01729
Mo28 0.00000 0.00000 0.00067
Mo29 0.00000 0.00000 0.00287
Mo30 -0.00003 -0.00003 0.00917
Re1 0.00000 0.00000 -0.01479
Re2 0.00000 0.00000 0.00314
Re3 0.00000 0.00000 0.00032
Re4 0.00002 0.00003 -0.00013
Re5 0.00000 0.00000 0.00370
Re6 0.00000 0.00001 0.01461
Ba1 0.00067 0.00067 0.01406
Ba2 0.00001 0.00001 -0.00009
Ba3 0.00000 0.00000 0.00302
Ba4 -0.00043 -0.00043 -0.01108
Ba5 -0.00031 -0.00031 -0.01245
Ba6 -0.00001 -0.00001 0.00549

Ba2 moved by 0.00139 0.00139 0.01487
Mo1 0.00000 0.00000 0.01148
Mo2 0.00000 0.00000 0.00057
Mo3 0.00000 0.00000 -0.00894
Mo4 0.00000 0.00000 -0.00226
Mo5 0.00001 0.00001 -0.01021
Mo6 0.00000 0.00000 0.00085
Mo7 0.00000 0.00000 -0.00193
Mo8 0.00000 0.00000 0.00034
Mo9 0.00000 0.00000 0.01678
Mo10 0.00000 0.00000 -0.00310
Mo11 0.00000 0.00000 -0.01346
Mo12 0.00001 0.00000 0.00510
Mo13 0.00001 0.00000 -0.00181
Mo14 0.00000 0.00001 -0.00143
Mo15 -0.00001 -0.00001 -0.00799
Mo16 0.00000 0.00000 0.01173
Mo17 0.00000 0.00000 0.00757
Mo18 0.00000 0.00000 -0.00107
Mo19 0.00000 0.00000 0.00820
Mo20 0.00000 0.00000 -0.00362
Mo21 0.00000 0.00000 0.00058
Mo22 0.00000 0.00000 -0.00265
Mo23 0.00000 0.00000 0.00272
Mo24 0.00000 0.00000 -0.00292
Mo25 0.00000 0.00000 -0.00102
Mo26 -0.00001 0.00000 -0.00220
Mo27 0.00000 0.00000 -0.01739
Mo28 0.00000 0.00000 0.00095
Mo29 0.00000 0.00000 0.00284
Mo30 0.00000 0.00000 0.00270
Re1 0.00000 0.00000 -0.01528
Re2 0.00000 0.00000 0.00308
Re3 -0.00001 0.00001 0.00028
Re4 0.00000 0.00000 -0.00012
Re5 0.00000 0.00000 0.00508
Re6 0.00001 0.00001 0.01479
Ba1 -0.00001 -0.00001 -0.00678
Ba2 -0.00065 -0.00065 -0.02347
Ba3 -0.00001 -0.00001 0.00086
Ba4 0.00000 0.00000 0.00036
Ba5 0.00032 0.00032 0.01271
Ba6 0.00033 0.00032 0.01810

Ba2 moved by -0.00139 -0.00139 -0.01487
Mo1 0.00000 0.00000 0.01142
Mo2 0.00000 0.00000 0.00075
Mo3 0.00000 0.00000 -0.00894
Mo4 0.00000 0.00000 -0.00227
Mo5 -0.00001 0.00000 -0.01018
Mo6 0.00000 0.00000 0.00077
Mo7 0.00000 0.00000 -0.00190
Mo8 0.00000 0.00000 0.00043
Mo9 0.00000 0.00000 0.01676
Mo10 0.00000 0.00000 -0.00311
Mo11 0.00000 0.00000 -0.01329
Mo12 -0.00001 -0.00001 0.00522
Mo13 -0.00001 0.00000 -0.00169
Mo14 0.00000 -0.00001 -0.00125
Mo15 0.00001 0.00000 -0.00658
Mo16 0.00000 0.00000 0.01168
Mo17 0.00000 0.00000 0.00750
Mo18 0.00000 0.00001 -0.00089
Mo19 0.00000 0.00000 0.00809
Mo20 0.00000 0.00000 -0.00362
Mo21 0.00000 0.00000 0.00049
Mo22 0.00000 0.00000 -0.00268
Mo23 0.00000 0.00000 0.00279
Mo24 0.00000 0.00000 -0.00303
Mo25 0.00000 0.00000 -0.00106
Mo26 0.00000 0.00001 -0.00214
Mo27 0.00000 0.00000 -0.01723
Mo28 0.00000 0.00000 0.00040
Mo29 0.00000 0.00001 0.00297
Mo30 -0.00001 -0.00001 0.00223
Re1 0.00000 0.00000 -0.01516
Re2 0.00000 0.00000 0.00321
Re3 0.00001 -0.00001 0.00040
Re4 0.00000 0.00000 -0.00010
Re5 0.00000 0.00000 0.00241
Re6 -0.00001 -0.00001 0.01452
Ba1 0.00001 0.00001 -0.00343
Ba2 0.00065 0.00065 0.01990
Ba3 0.00001 0.00001 0.00562
Ba4 0.00000 0.00000 0.00048
Ba5 -0.00032 -0.00032 -0.01167
Ba6 -0.00033 -0.00033 -0.00779

Ba3 moved by 0.00139 0.00139 0.01487
Mo1 -0.00001 0.00000 0.01147
Mo2 0.00000 0.00001 0.00077
Mo3 -0.00001 -0.00001 -0.00918
Mo4 -0.00001 -0.00002 -0.00216
Mo5 0.00000 0.00000 -0.01027
Mo6 0.00003 0.00002 0.00084
Mo7 -0.00003 -0.00002 -0.00184
Mo8 -0.00001 0.00000 0.00039
Mo9 -0.00001 -0.00002 0.01579
Mo10 0.00004 0.00003 -0.00305
Mo11 -0.00003 0.00015 -0.01197
Mo12 -0.00010 -0.00008 0.00430
Mo13 0.00011 0.00093 0.01324
Mo14 0.00090 0.00011 0.01378
Mo15 -0.00025 -0.00029 -0.00740
Mo16 0.00000 -0.00001 0.01185
Mo17 0.00000 0.00000 0.00746
Mo18 0.00001 0.00000 -0.00084
Mo19 0.00000 0.00000 0.00823
Mo20 -0.00001 0.00000 -0.00351
Mo21 0.00001 0.00003 0.00058
Mo22 -0.00002 -0.00002 -0.00266
Mo23 0.00000 -0.00001 0.00273
Mo24 -0.00004 -0.00004 -0.00285
Mo25 0.00003 0.00004 -0.00088
Mo26 0.00001 0.00001 -0.00178
Mo27 0.00014 -0.00002 -0.01589
Mo28 -0.00001 -0.00001 0.00159
Mo29 0.00006 0.00002 0.00279
Mo30 0.00000 0.00000 0.00241
Re1 0.00001 0.00001 -0.01532
Re2 0.00000 0.00000 0.00319
Re3 0.00002 0.00005 -0.00002
Re4 0.00000 0.00000 -0.00036
Re5 0.00189 0.00187 0.01964
Re6 -0.00040 -0.00041 0.00935
Ba1 0.00000 0.00000 -0.00490
Ba2 -0.00001 -0.00001 -0.00419
Ba3 -0.00284 -0.00281 -0.04907
Ba4 -0.00001 -0.00001 0.00024
Ba5 0.00000 0.00000 0.00045
Ba6 0.00050 0.00050 0.01703

Ba3 moved by -0.00139 -0.00139 -0.01487
Mo1 0.00001 0.00000 0.01141
Mo2 0.00000 -0.00001 0.00053
Mo3 0.00001 0.00001 -0.00872
Mo4 0.00001 0.00002 -0.00238
Mo5 0.00000 0.00000 -0.01013
Mo6 -0.00003 -0.00002 0.00077
Mo7 0.00002 0.00002 -0.00200
Mo8 0.00001 0.00000 0.00038
Mo9 0.00001 0.00002 0.01771
Mo10 -0.00004 -0.00003 -0.00318
Mo11 0.00003 -0.00016 -0.01483
Mo12 0.00010 0.00008 0.00607
Mo13 -0.00005 -0.00099 -0.01702
Mo14 -0.00097 -0.00006 -0.01674
Mo15 0.00025 0.00029 -0.00707
Mo16 0.00000 0.00001 0.01156
Mo17 0.00000 0.00000 0.00763
Mo18 -0.00001 0.00000 -0.00113
Mo19 0.00000 0.00000 0.00807
Mo20 0.00001 0.00001 -0.00374
Mo21 -0.00001 -0.00003 0.00048
Mo22 0.00002 0.00002 -0.00265
Mo23 -0.00001 0.00001 0.00279
Mo24 0.00005 0.00004 -0.00307
Mo25 -0.00003 -0.00004 -0.00123
Mo26 -0.00001 0.00000 -0.00254
Mo27 -0.00015 0.00002 -0.01877
Mo28 0.00000 0.00001 -0.00024
Mo29 -0.00007 -0.00002 0.00304
Mo30 0.00000 0.00000 0.00253
Re1 -0.00001 -0.00001 -0.01510
Re2 0.00000 0.00000 0.00308
Re3 -0.00002 -0.00005 0.00074
Re4 0.00000 0.00000 0.00016
Re5 -0.00201 -0.00199 -0.01275
Re6 0.00042 0.00043 0.02024
Ba1 0.00000 0.00000 -0.00528
Ba2 0.00001 0.00001 0.00056
Ba3 0.00295 0.00292 0.05630
Ba4 0.00001 0.00001 0.00059
Ba5 0.00000 0.00000 0.00039
Ba6 -0.00050 -0.00049 -0.00650

Ba4 moved by 0.00139 0.00139 0.01487
Mo1 0.00008 0.00002 0.01329
Mo2 -0.00024 0.00066 0.01772
Mo3 -0.00003 -0.00003 -0.00856
Mo4 0.00006 0.00001 -0.00266
Mo5 0.00004 0.00004 -0.00948
Mo6 0.00001 0.00001 0.00119
Mo7 0.00000 0.00000 -0.00226
Mo8 0.00003 0.00002 0.00080
Mo9 0.00001 0.00000 0.01654
Mo10 -0.00001 -0.00001 -0.00291
Mo11 0.00000 -0.00001 -0.01312
Mo12 0.00000 0.00000 0.00499
Mo13 0.00001 0.00001 -0.00167
Mo14 0.00002 0.00000 -0.00126
Mo15 -0.00001 -0.00001 -0.00756
Mo16 0.00001 0.00008 0.01364
Mo17 -0.00020 -0.00020 0.00954
Mo18 0.00067 -0.00024 0.01612
Mo19 0.00002 0.00001 0.00733
Mo20 0.00001 0.00007 -0.00394
Mo21 0.00001 0.00000 0.00093
Mo22 0.00000 0.00000 -0.00314
Mo23 0.00002 0.00003 0.00312
Mo24 0.00000 -0.00001 -0.00305
Mo25 -0.00001 -0.00001 -0.00083
Mo26 -0.00001 -0.00001 -0.00239
Mo27 0.00000 0.00000 -0.01703
Mo28 0.00000 0.00001 0.00030
Mo29 -0.00001 -0.00001 0.00299
Mo30 0.00221 0.00221 0.01112
Re1 -0.00025 -0.00025 -0.02043
Re2 -0.00002 -0.00001 0.00308
Re3 0.00000 -0.00001 0.00035
Re4 -0.00010 -0.00010 -0.00191
Re5 0.00000 0.00000 0.00380
Re6 0.00000 0.00001 0.01471
Ba1 0.00043 0.00043 0.00639
Ba2 0.00000 0.00000 -0.00184
Ba3 -0.00001 -0.00001 0.00304
Ba4 -0.00272 -0.00273 -0.05095
Ba5 0.00000 0.00000 -0.00135
Ba6 0.00000 0.00000 0.00534

Ba4 moved by -0.00139 -0.00139 -0.01487
Mo1 -0.00007 -0.00002 0.00964
Mo2 0.00021 -0.00059 -0.01600
Mo3 0.00003 0.00003 -0.00933
Mo4 -0.00006 -0.00001 -0.00190
Mo5 -0.00004 -0.00004 -0.01088
Mo6 -0.00001 -0.00001 0.00043
Mo7 0.00000 0.00000 -0.00158
Mo8 -0.00003 -0.00002 -0.00002
Mo9 -0.00001 0.00000 0.01700
Mo10 0.00001 0.00001 -0.00331
Mo11 0.00000 0.00001 -0.01362
Mo12 0.00000 0.00000 0.00533
Mo13 -0.00001 -0.00001 -0.00182
Mo14 -0.00002 0.00000 -0.00141
Mo15 0.00001 0.00000 -0.00703
Mo16 -0.00001 -0.00007 0.00981
Mo17 0.00020 0.00020 0.00547
Mo18 -0.00060 0.00021 -0.01768
Mo19 -0.00002 -0.00001 0.00898
Mo20 -0.00001 -0.00006 -0.00333
Mo21 -0.00001 -0.00001 0.00015
Mo22 -0.00001 0.00000 -0.00219
Mo23 -0.00002 -0.00003 0.00240
Mo24 0.00001 0.00001 -0.00290
Mo25 0.00001 0.00001 -0.00126
Mo26 0.00001 0.00001 -0.00195
Mo27 0.00000 0.00000 -0.01759
Mo28 0.00000 -0.00001 0.00105
Mo29 0.00001 0.00001 0.00282
Mo30 -0.00217 -0.00218 -0.00624
Re1 0.00024 0.00023 -0.01009
Re2 0.00002 0.00001 0.00321
Re3 0.00001 0.00001 0.00033
Re4 0.00010 0.00010 0.00162
Re5 0.00000 0.00000 0.00370
Re6 0.00000 0.00000 0.01459
Ba1 -0.00044 -0.00044 -0.01675
Ba2 0.00000 0.00000 -0.00173
Ba3 0.00001 0.00001 0.00338
Ba4 0.00266 0.00267 0.05132
Ba5 0.00001 0.00000 0.00223
Ba6 0.00000 0.00000 0.00513

Ba5 moved by 0.00139 0.00139 0.01487
Mo1 0.00000 0.00000 0.01143
Mo2 0.00001 0.00000 0.00051
Mo3 0.00000 0.00000 -0.00892
Mo4 0.00000 -0.00001 -0.00238
Mo5 0.00000 0.00000 -0.00999
Mo6 0.00000 0.00000 0.00081
Mo7 0.00000 0.00000 -0.00194
Mo8 0.00000 0.00000 0.00041
Mo9 0.00000 0.00000 0.01677
Mo10 0.00000 0.00000 -0.00311
Mo11 0.00000 0.00000 -0.01335
Mo12 0.00000 0.00000 0.00515
Mo13 -0.00001 0.00000 -0.00183
Mo14 0.00000 -0.00001 -0.00143
Mo15 0.00000 0.00000 -0.00727
Mo16 0.00000 0.00000 0.01169
Mo17 0.00000 0.00000 0.00702
Mo18 0.00000 0.00002 -0.00112
Mo19 0.00000 0.00000 0.00816
Mo20 -0.00001 0.00000 -0.00373
Mo21 0.00000 0.00000 0.00054
Mo22 0.00000 0.00000 -0.00268
Mo23 0.00000 0.00000 0.00279
Mo24 0.00000 0.00000 -0.00298
Mo25 0.00000 0.00000 -0.00105
Mo26 0.00000 0.00000 -0.00218
Mo27 0.00000 0.00000 -0.01729
Mo28 0.00000 0.00000 0.00067
Mo29 0.00000 0.00000 0.00292
Mo30 0.00000 0.00000 0.00329
Re1 0.00001 0.00000 -0.01508
Re2 0.00000 0.00000 0.00315
Re3 0.00000 0.00000 0.00035
Re4 0.00001 0.00001 -0.00006
Re5 0.00000 0.00000 0.00409
Re6 0.00000 0.00000 0.01454
Ba1 0.00031 0.00031 0.00779
Ba2 0.00032 0.00032 0.01031
Ba3 0.00000 0.00000 0.00324
Ba4 -0.00001 0.00000 -0.00139
Ba5 -0.00064 -0.00064 -0.02127
Ba6 0.00000 0.00000 0.00345

Ba5 moved by -0.00139 -0.00139 -0.01487
Mo1 0.00000 0.00000 0.01147
Mo2 -0.00001 0.00000 0.00081
Mo3 0.00000 0.00000 -0.00897
Mo4 0.00000 0.00001 -0.00216
Mo5 0.00000 0.00000 -0.01039
Mo6 0.00000 0.00000 0.00080
Mo7 0.00000 0.00000 -0.00189
Mo8 0.00000 0.00000 0.00036
Mo9 0.00000 0.00000 0.01677
Mo10 0.00000 0.00000 -0.00310
Mo11 0.00000 0.00000 -0.01340
Mo12 0.00000 0.00000 0.00518
Mo13 0.00000 0.00000 -0.00166
Mo14 0.00000 0.00000 -0.00124
Mo15 0.00000 0.00000 -0.00731
Mo16 0.00000 0.00000 0.01172
Mo17 0.00000 0.00000 0.00804
Mo18 0.00000 -0.00001 -0.00084
Mo19 0.00000 0.00000 0.00814
Mo20 0.00000 0.00000 -0.00352
Mo21 0.00000 0.00000 0.00053
Mo22 0.00000 0.00000 -0.00265
Mo23 0.00000 0.00000 0.00272
Mo24 0.00000 0.00000 -0.00296
Mo25 0.00000 0.00000 -0.00103
Mo26 0.00000 0.00000 -0.00216
Mo27 0.00000 0.00000 -0.01733
Mo28 0.00000 0.00000 0.00068
Mo29 0.00000 0.00000 0.00289
Mo30 0.00000 0.00000 0.00166
Re1 -0.00001 -0.00001 -0.01537
Re2 0.00000 0.00000 0.00314
Re3 0.00000 0.00000 0.00033
Re4 -0.00001 -0.00001 -0.00015
Re5 0.00000 0.00000 0.00341
Re6 0.00000 0.00000 0.01476
Ba1 -0.00031 -0.00031 -0.01776
Ba2 -0.00032 -0.00032 -0.01407
Ba3 0.00000 0.00000 0.00318
Ba4 0.00000 0.00000 0.00219
Ba5 0.00064 0.00064 0.02209
Ba6 0.00000 0.00000 0.00708

Ba6 moved by 0.00139 0.00139 0.01487
Mo1 0.00000 0.00000 0.01146
Mo2 -0.00001 0.00000 0.00065
Mo3 0.00000 0.00000 -0.00889
Mo4 0.00000 0.00000 -0.00227
Mo5 0.00000 0.00000 -0.01017
Mo6 0.00000 0.00000 0.00065
Mo7 0.00000 0.00000 -0.00181
Mo8 0.00000 0.00000 0.00032
Mo9 -0.00001 0.00000 0.01685
Mo10 0.00000 0.00001 -0.00307
Mo11 0.00001 -0.00002 -0.01346
Mo12 -0.00003 -0.00002 0.00533
Mo13 -0.00027 -0.00004 -0.00048
Mo14 -0.00004 -0.00026 0.00000
Mo15 0.00003 0.00002 -0.00683
Mo16 0.00000 0.00000 0.01171
Mo17 0.00001 0.00000 0.00757
Mo18 0.00000 0.00000 -0.00098
Mo19 0.00000 0.00000 0.00817
Mo20 0.00000 0.00000 -0.00362
Mo21 0.00000 0.00000 0.00040
Mo22 0.00000 0.00000 -0.00256
Mo23 0.00000 0.00000 0.00269
Mo24 0.00000 0.00000 -0.00288
Mo25 0.00001 0.00000 -0.00098
Mo26 0.00000 0.00001 -0.00208
Mo27 -0.00001 0.00001 -0.01743
Mo28 0.00000 0.00001 0.00063
Mo29 -0.00001 0.00002 0.00271
Mo30 0.00000 0.00000 0.00243
Re1 0.00000 0.00000 -0.01520
Re2 0.00001 0.00001 0.00314
Re3 0.00002 -0.00001 0.00015
Re4 0.00000 0.00000 -0.00014
Re5 0.00019 0.00019 -0.00402
Re6 0.00000 0.00000 0.01449
Ba1 0.00001 0.00001 -0.00534
Ba2 0.00033 0.00033 0.01126
Ba3 0.00049 0.00049 0.01494
Ba4 0.00000 0.00000 0.00052
Ba5 0.00000 0.00000 -0.00142
Ba6 -0.00073 -0.00072 -0.01243

Ba6 moved by -0.00139 -0.00139 -0.01487
Mo1 0.00000 0.00000 0.01144
Mo2 0.00001 0.00000 0.00067
Mo3 0.00001 0.00000 -0.00900
Mo4 0.00000 0.00000 -0.00226
Mo5 0.00000 0.00001 -0.01022
Mo6 0.00000 0.00000 0.00096
Mo7 0.00000 0.00000 -0.00202
Mo8 0.00000 0.00000 0.00045
Mo9 0.00001 0.00000 0.01669
Mo10 0.00000 -0.00001 -0.00313
Mo11 -0.00001 0.00002 -0.01329
Mo12 0.00003 0.00002 0.00500
Mo13 0.00028 0.00004 -0.00301
Mo14 0.00004 0.00027 -0.00266
Mo15 -0.00003 -0.00002 -0.00772
Mo16 0.00000 0.00000 0.01171
Mo17 0.00000 0.00000 0.00750
Mo18 0.00000 0.00001 -0.00097
Mo19 0.00000 0.00000 0.00813
Mo20 0.00000 0.00000 -0.00363
Mo21 0.00000 0.00000 0.00067
Mo22 0.00000 0.00000 -0.00278
Mo23 0.00000 0.00000 0.00283
Mo24 0.00000 0.00000 -0.00307
Mo25 -0.00001 0.00000 -0.00110
Mo26 -0.00001 0.00000 -0.00226
Mo27 0.00001 -0.00001 -0.01719
Mo28 0.00000 -0.00001 0.00071
Mo29 0.00001 -0.00001 0.00310
Mo30 0.00000 0.00000 0.00250
Re1 0.00000 0.00000 -0.01525
Re2 -0.00001 -0.00001 0.00316
Re3 -0.00002 0.00001 0.00054
Re4 0.00000 0.00000 -0.00007
Re5 -0.00020 -0.00020 0.01148
Re6 0.00000 0.00000 0.01482
Ba1 -0.00001 -0.00001 -0.00483
Ba2 -0.00032 -0.00032 -0.01464
Ba3 -0.00051 -0.00050 -0.00859
Ba4 0.00000 0.00000 0.00031
Ba5 0.00000 0.00000 0.00221
Ba6 0.00073 0.00073 0.02284
```

### The modes' shifts

Each relaxed mode's eigenvector was applied to the two cells' dynamical matrices, which gives its frequency in each to first order and keeps the modes paired. The bulk modulus from the two cells is 0.5331/0.02400 = 22.2 GPa. For the highest mode the slope is (273.54 − 272.69)/0.5331 = 1.59 cm⁻¹ per GPa, and its Grüneisen parameter, the modulus times the slope over the frequency, is 22.2 × 1.59/273.1 = 0.13. An error bar is half the difference between the slopes from squeezing and from stretching, so it holds both the noise and the curvature.

| cm⁻¹ | Symmetry | Squeezed | Stretched | Slope (cm⁻¹ per GPa) | Grüneisen parameter | Kinetic energy and motion |
| --- | --- | --- | --- | --- | --- | --- |
| 13.90 | B1 | 14.53 | 13.26 | 2.37 ± 0.07 | 3.79 | Ba 86% |
| 13.90 | B2 | 14.53 | 13.25 | 2.41 ± 0.11 | 3.84 | Ba 86% |
| 15.55 | A1 | 16.23 | 14.91 | 2.48 ± 0.01 | 3.54 | Ba 88% |
| 17.06 | B2 | 17.24 | 16.95 | 0.55 ± 0.10 | 0.71 | Mo 45%, Ba 30%, Re 24% |
| 17.07 | B1 | 17.24 | 16.95 | 0.55 ± 0.06 | 0.71 | Mo 45%, Ba 30%, Re 24% |
| 26.04 | B2 | 26.78 | 25.29 | 2.80 ± 0.10 | 2.39 | Ba 78%, Mo 15% |
| 26.05 | B1 | 26.77 | 25.30 | 2.77 ± 0.11 | 2.36 | Ba 77%, Mo 15% |
| 29.67 | A1 | 29.22 | 29.73 | -0.95 ± 0.71 | -0.71 | Ba 82% |
| 31.99 | B2 | 32.82 | 31.44 | 2.58 ± 0.49 | 1.79 | Ba 76%, Mo 17% |
| 32.01 | B1 | 32.81 | 31.47 | 2.52 ± 0.45 | 1.75 | Ba 76%, Mo 17% |
| 38.19 | B1 | 38.85 | 37.60 | 2.35 ± 0.10 | 1.37 | Mo 43%, Ba 37%, Re 20% |
| 38.20 | B2 | 38.86 | 37.62 | 2.33 ± 0.10 | 1.35 | Mo 43%, Ba 37%, Re 20% |
| 38.21 | A1 | 38.57 | 37.81 | 1.42 ± 0.12 | 0.83 | Mo 45%, Ba 29%, Re 26% |
| 41.16 | B2 | 42.69 | 40.07 | 4.92 ± 0.71 | 2.65 | Ba 96% |
| 41.21 | B1 | 42.73 | 40.12 | 4.89 ± 0.68 | 2.63 | Ba 95% |
| 51.04 | B1 | 51.91 | 50.25 | 3.12 ± 0.07 | 1.36 | Ba 47%, Mo 40% |
| 51.05 | B2 | 51.93 | 50.25 | 3.15 ± 0.07 | 1.37 | Ba 47%, Mo 40% |
| 54.18 | A1 | 53.67 | 53.78 | -0.20 ± 1.71 | -0.08 | Ba 94% |
| 58.90 | B2 | 60.08 | 57.82 | 4.24 ± 0.09 | 1.60 | Ba 54%, Mo 31%, Re 16% |
| 58.99 | B1 | 60.13 | 57.94 | 4.10 ± 0.08 | 1.55 | Ba 53%, Mo 32%, Re 16% |
| 67.11 | B2 | 68.27 | 66.07 | 4.14 ± 0.13 | 1.37 | Ba 43%, Mo 40%, Re 17% |
| 67.27 | B1 | 68.43 | 66.22 | 4.14 ± 0.12 | 1.37 | Ba 43%, Mo 40%, Re 17% |
| 70.02 | A1 | 70.62 | 69.31 | 2.47 ± 0.26 | 0.78 | Mo 43%, Ba 32%, Re 25% |
| 74.13 | A1 | 75.10 | 72.34 | 5.16 ± 1.67 | 1.55 | Ba 94% |
| 78.86 | B2 | 79.28 | 78.44 | 1.57 ± 0.04 | 0.44 | Mo 46%, Re 37%, Ba 17% |
| 78.94 | B1 | 79.35 | 78.52 | 1.55 ± 0.05 | 0.44 | Mo 47%, Re 37%, Ba 17% |
| 87.40 | A1 | 88.96 | 85.41 | 6.66 ± 0.97 | 1.69 | Ba 83% |
| 92.81 | A1 | 93.24 | 91.98 | 2.37 ± 0.80 | 0.57 | Ba 65%, Re 18%, Mo 17% |
| 95.59 | B2 | 95.81 | 95.35 | 0.86 ± 0.06 | 0.20 | Mo 56%, Re 39% |
| 95.79 | B1 | 96.00 | 95.55 | 0.84 ± 0.07 | 0.20 | Mo 56%, Re 38% |
| 105.24 | B1 | 105.36 | 105.05 | 0.58 ± 0.14 | 0.12 | Re 69%, Mo 23% |
| 105.39 | B2 | 105.50 | 105.23 | 0.51 ± 0.13 | 0.11 | Re 68%, Mo 25% |
| 110.40 | A1 | 110.53 | 110.18 | 0.66 ± 0.17 | 0.13 | Re 47%, Mo 43% |
| 116.24 | B1 | 116.95 | 115.48 | 2.77 ± 0.17 | 0.53 | Mo 86% |
| 116.82 | B2 | 117.41 | 116.20 | 2.26 ± 0.11 | 0.43 | Mo 86% |
| 121.68 | A1 | 121.90 | 121.47 | 0.81 ± 0.01 | 0.15 | Re 74%, Mo 24% |
| 123.31 | B1 | 123.54 | 123.07 | 0.88 ± 0.03 | 0.16 | Mo 81%, Re 15% |
| 123.37 | B2 | 123.59 | 123.13 | 0.87 ± 0.03 | 0.16 | Mo 81%, Re 15% |
| 128.23 | B1 | 128.48 | 127.98 | 0.94 ± 0.05 | 0.16 | Mo 60%, Re 38% |
| 128.33 | B2 | 128.57 | 128.08 | 0.92 ± 0.04 | 0.16 | Mo 59%, Re 39% |
| 132.25 | A1 | 132.48 | 132.04 | 0.82 ± 0.03 | 0.14 | Mo 61%, Re 39% |
| 134.49 | B1 | 134.83 | 134.14 | 1.29 ± 0.06 | 0.21 | Mo 61%, Re 39% |
| 134.83 | B2 | 135.17 | 134.48 | 1.30 ± 0.04 | 0.21 | Mo 61%, Re 39% |
| 138.36 | A1 | 138.45 | 138.29 | 0.30 ± 0.06 | 0.05 | Re 57%, Mo 43% |
| 138.86 | B1 | 138.98 | 138.72 | 0.49 ± 0.07 | 0.08 | Mo 61%, Re 38% |
| 138.91 | B2 | 139.03 | 138.76 | 0.51 ± 0.07 | 0.08 | Mo 61%, Re 39% |
| 140.20 | A1 | 140.45 | 139.94 | 0.96 ± 0.05 | 0.15 | Re 69%, Mo 30% |
| 144.20 | B2 | 144.42 | 143.96 | 0.86 ± 0.06 | 0.13 | Mo 55%, Re 45% |
| 144.37 | A1 | 144.52 | 144.21 | 0.59 ± 0.04 | 0.09 | Mo 66%, Re 34% |
| 144.95 | B1 | 145.22 | 144.68 | 1.00 ± 0.04 | 0.15 | Mo 54%, Re 45% |
| 154.75 | B2 | 155.00 | 154.53 | 0.89 ± 0.03 | 0.13 | Mo 92% |
| 154.90 | B1 | 155.15 | 154.68 | 0.89 ± 0.05 | 0.13 | Mo 91% |
| 157.50 | A1 | 157.95 | 157.10 | 1.59 ± 0.06 | 0.22 | Mo 71%, Re 29% |
| 159.03 | B1 | 159.92 | 158.45 | 2.76 ± 0.56 | 0.39 | Mo 85%, Re 15% |
| 160.56 | A1 | 160.98 | 160.16 | 1.53 ± 0.01 | 0.21 | Mo 59%, Re 41% |
| 160.85 | B2 | 161.74 | 160.26 | 2.78 ± 0.51 | 0.38 | Mo 84%, Re 16% |
| 166.88 | B1 | 167.27 | 166.51 | 1.42 ± 0.01 | 0.19 | Mo 94% |
| 166.93 | B2 | 167.43 | 166.46 | 1.81 ± 0.02 | 0.24 | Mo 93% |
| 167.81 | B1 | 168.17 | 167.47 | 1.32 ± 0.02 | 0.18 | Mo 82%, Re 18% |
| 168.03 | B2 | 168.34 | 167.75 | 1.11 ± 0.02 | 0.15 | Mo 84%, Re 16% |
| 169.80 | A1 | 170.00 | 169.64 | 0.67 ± 0.05 | 0.09 | Mo 92% |
| 170.18 | B1 | 170.42 | 169.95 | 0.89 ± 0.01 | 0.12 | Mo 90% |
| 170.23 | B2 | 170.47 | 170.00 | 0.89 ± 0.01 | 0.12 | Mo 90% |
| 173.93 | A1 | 174.07 | 173.79 | 0.52 ± 0.04 | 0.07 | Mo 81%, Re 18% |
| 174.26 | B2 | 174.60 | 173.91 | 1.30 ± 0.05 | 0.17 | Mo 93% |
| 175.20 | B1 | 175.46 | 174.91 | 1.04 ± 0.09 | 0.13 | Mo 93% |
| 177.92 | A1 | 178.12 | 177.74 | 0.72 ± 0.03 | 0.09 | Mo 91% |
| 179.75 | B1 | 180.08 | 179.39 | 1.29 ± 0.07 | 0.16 | Mo 92% |
| 179.77 | B2 | 180.09 | 179.43 | 1.24 ± 0.06 | 0.15 | Mo 92% |
| 183.38 | A1 | 183.68 | 183.16 | 0.96 ± 0.13 | 0.12 | Mo 88% |
| 185.58 | B1 | 185.85 | 185.32 | 1.01 ± 0.01 | 0.12 | Mo 91% |
| 185.69 | A1 | 185.85 | 185.56 | 0.54 ± 0.03 | 0.06 | Mo 95% |
| 186.29 | B2 | 186.49 | 186.09 | 0.75 ± 0.02 | 0.09 | Mo 95% |
| 186.80 | B2 | 187.01 | 186.60 | 0.78 ± 0.02 | 0.09 | Mo 93% |
| 186.83 | B1 | 187.04 | 186.64 | 0.76 ± 0.03 | 0.09 | Mo 95% |
| 187.62 | B2 | 187.81 | 187.41 | 0.73 ± 0.04 | 0.09 | Mo 91% |
| 188.31 | B1 | 188.52 | 188.08 | 0.83 ± 0.05 | 0.10 | Mo 92% |
| 191.60 | A1 | 191.86 | 191.35 | 0.96 ± 0.01 | 0.11 | Mo 91% |
| 193.92 | B1 | 194.23 | 193.60 | 1.17 ± 0.04 | 0.13 | Mo 97% |
| 194.01 | B2 | 194.30 | 193.71 | 1.11 ± 0.05 | 0.13 | Mo 97% |
| 195.43 | A1 | 195.71 | 195.17 | 1.01 ± 0.01 | 0.11 | Mo 93% |
| 197.81 | A1 | 198.11 | 197.53 | 1.09 ± 0.01 | 0.12 | Mo 97% |
| 205.28 | A1 | 205.46 | 205.09 | 0.69 ± 0.04 | 0.07 | Mo 100% |
| 206.43 | B2 | 206.60 | 206.25 | 0.65 ± 0.03 | 0.07 | Mo 100% |
| 206.59 | B1 | 206.76 | 206.42 | 0.63 ± 0.03 | 0.07 | Mo 100% |
| 206.77 | A1 | 207.08 | 206.49 | 1.12 ± 0.04 | 0.12 | Mo 98% |
| 208.54 | A1 | 208.93 | 208.20 | 1.37 ± 0.05 | 0.15 | Mo 100% |
| 209.46 | B2 | 209.88 | 209.06 | 1.55 ± 0.02 | 0.16 | Mo 99% |
| 210.09 | B1 | 210.42 | 209.76 | 1.25 ± 0.01 | 0.13 | Mo 99% |
| 211.57 | A1 | 211.96 | 211.21 | 1.41 ± 0.01 | 0.15 | Mo 99% |
| 212.96 | A1 | 213.39 | 212.57 | 1.53 ± 0.04 | 0.16 | Mo 99% |
| 212.97 | B2 | 213.43 | 212.55 | 1.65 ± 0.05 | 0.17 | Mo 98% |
| 213.46 | B1 | 214.04 | 212.93 | 2.08 ± 0.06 | 0.22 | Mo 98% |
| 217.00 | A1 | 217.38 | 216.63 | 1.40 ± 0.01 | 0.14 | Mo 98% |
| 218.12 | A1 | 218.57 | 217.70 | 1.64 ± 0.01 | 0.17 | Mo 99% |
| 220.22 | B1 | 220.77 | 219.67 | 2.06 ± 0.05 | 0.21 | Mo 96% |
| 220.78 | B2 | 221.28 | 220.28 | 1.87 ± 0.05 | 0.19 | Mo 97% |
| 220.84 | A1 | 221.22 | 220.47 | 1.42 ± 0.01 | 0.14 | Mo 99% |
| 222.63 | A1 | 222.94 | 222.34 | 1.12 ± 0.03 | 0.11 | Mo 98% |
| 225.68 | B1 | 226.20 | 225.16 | 1.96 ± 0.05 | 0.19 | Mo 93% |
| 225.89 | A1 | 226.28 | 225.49 | 1.47 ± 0.04 | 0.14 | Mo 99% |
| 225.94 | B2 | 226.48 | 225.41 | 2.00 ± 0.05 | 0.20 | Mo 93% |
| 229.25 | B2 | 229.79 | 228.75 | 1.95 ± 0.04 | 0.19 | Mo 93% |
| 230.22 | B1 | 230.75 | 229.74 | 1.90 ± 0.05 | 0.18 | Mo 94% |
| 230.54 | A1 | 230.79 | 230.31 | 0.90 ± 0.01 | 0.09 | Mo 99% |
| 232.11 | A1 | 232.43 | 231.72 | 1.33 ± 0.16 | 0.13 | Mo 100% |
| 233.17 | B1 | 233.57 | 232.79 | 1.46 ± 0.02 | 0.14 | Mo 95% |
| 233.47 | B2 | 233.84 | 233.11 | 1.36 ± 0.02 | 0.13 | Mo 96% |
| 235.06 | A1 | 235.23 | 234.89 | 0.63 ± 0.03 | 0.06 | Mo 96% |
| 239.74 | A1 | 240.17 | 239.29 | 1.64 ± 0.09 | 0.15 | Mo 99% |
| 242.59 | B2 | 243.00 | 242.20 | 1.50 ± 0.02 | 0.14 | Mo 97% |
| 242.68 | B1 | 243.10 | 242.28 | 1.53 ± 0.02 | 0.14 | Mo 97% |
| 246.18 | A1 | 246.33 | 246.02 | 0.59 ± 0.03 | 0.05 | Mo 96% |
| 249.30 | A1 | 249.85 | 248.77 | 2.01 ± 0.01 | 0.18 | Mo 96% |
| 252.32 | B2 | 252.74 | 251.90 | 1.58 ± 0.03 | 0.14 | Mo 98% |
| 252.50 | B1 | 252.93 | 252.07 | 1.60 ± 0.03 | 0.14 | Mo 98% |
| 259.72 | B1 | 260.22 | 259.24 | 1.84 ± 0.02 | 0.16 | Mo 97% |
| 259.76 | B2 | 260.26 | 259.28 | 1.85 ± 0.03 | 0.16 | Mo 97% |
| 260.95 | A1 | 261.28 | 260.69 | 1.09 ± 0.12 | 0.09 | Mo 96% |
| 267.44 | B1 | 267.86 | 267.01 | 1.59 ± 0.05 | 0.13 | Mo 96% |
| 268.29 | B2 | 268.71 | 267.88 | 1.55 ± 0.05 | 0.13 | Mo 97% |
| 273.04 | B1 | 273.49 | 272.59 | 1.69 ± 0.04 | 0.14 | Mo 99% |
| 273.12 | B2 | 273.54 | 272.69 | 1.59 ± 0.05 | 0.13 | Mo 99% |

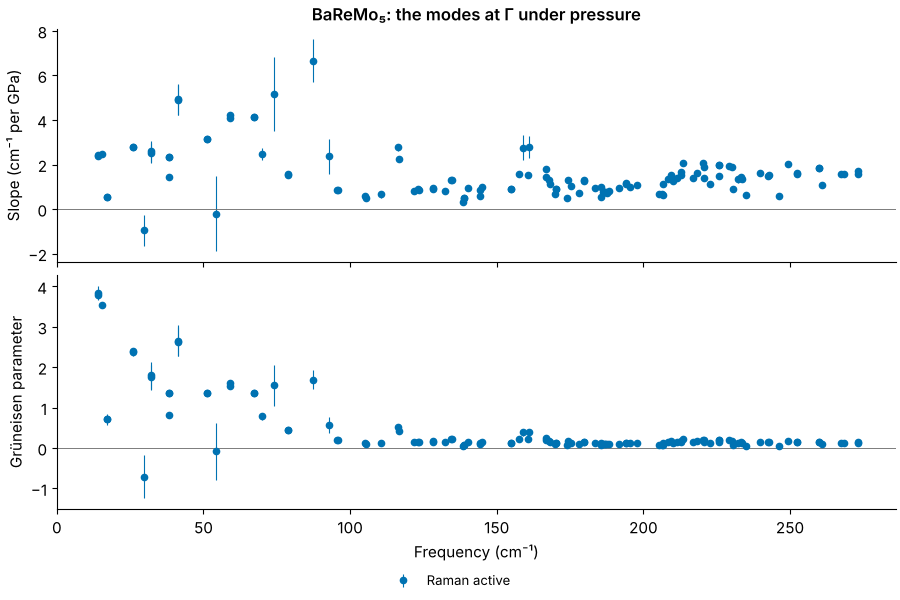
The slope with pressure (top) and the Grüneisen parameter (bottom) of each mode at Γ of ordering F1-345 (Pmm2). An error bar is half the difference between the slopes from squeezing and from stretching.

The error bars are numerical, and rounded up. They leave out the functional's own error, which is usually the larger, and all effects of temperature.

```
Our DFT code, r²SCAN+rVV10, the stress and forces of a strained cell: 42 atoms (P4mm at rest), 9×9×1 k-points, 500 eV, 14 s (median of 12 runs) on one NVIDIA H100 GPU
Our DFT code, r²SCAN+rVV10, the forces in the squeezed cell: 42 atoms (P4mm at rest), 8×8×1 k-points, 500 eV, 6 s (median of 67 runs) on one NVIDIA H100 GPU
Our DFT code, r²SCAN+rVV10, the forces in the stretched cell: 42 atoms (P4mm at rest), 8×8×1 k-points, 500 eV, 6 s (median of 67 runs) on one NVIDIA H100 GPU
```

## Valence photoemission of BaReMo5, polymorph F1

An X-ray ejects a valence electron from close to a nucleus, where its orbital is much as in the free atom. So the spectrum is the density of filled states, with each element's s, p, d and f parts weighted by that atomic shell's cross-section: I(E) = Σ (σ/s) × D(E), with s the share that is explained below. The weights fall at different rates as the photons harden, so two photon energies tell the orbitals apart.

The states are from r²SCAN, at a cutoff of 500 eV, on the structure that r²SCAN+rVV10 relaxed, and are repeated in LAK, a meta-GGA of another design, for an error bar. Their energies are Kohn–Sham levels, which put localised bands at too small a binding energy. Spin–orbit splitting, satellites, lifetimes and the angle of emission are left out. Spectra are broadened to 0.6 eV at half height.

A cross-section is for a whole electron, while D(E) counts only the part of each state that lies inside the atoms' spheres. So each cross-section is divided by the share of the free atom's orbital that lies inside the same sphere. That is rough where the share is small, as for a cation's empty outer shells.

Nothing bound by more than 34 eV is shown.

Orderings of polymorph F1: F1-1, P4mm, 42 atoms, standing for orderings with 65% of the polymorph's weight at 300 K; F1-345, Pmm2, 42 atoms, standing for orderings with 33% of the polymorph's weight at 300 K; F1-1470, Pmm2, 42 atoms, standing for orderings with 1% of the polymorph's weight at 300 K. Taken as metals: BaReMo5, Mo, Ba, Re.

For reference, Mo, Ba and Re are relaxed in the same way and put through the same calculation. They made up the lowest mixture of competing phases at 0 K in the learned potential of the structure search. DFT may favour another mixture, so a sample that split could hold other phases, with other spectra.

The cross-sections are calculated for free atoms in their ground configurations, in the Hartree–Fock–Slater model, without relativity. For each electron of a shell l they are σ = (4π²αω/3)[l R(l − 1)² + (l + 1) R(l + 1)²]/(2l + 1), with R the radial dipole integral to the continuum. Each orbital is given the cross-section of the element's outermost shell of that kind. Where the filled s or p shell beneath is in the valence too, states within 6 eV of that deep band's peak are given the deep shell's cross-section instead. A d or f part with no such shell in the valence is mostly the neighbours' tails, and gets no weight.

| Shell | Level in the free atom (eV) | Barns per electron at 1.5 keV | Barns per electron at 6 keV | Radius set for the sphere (Å) | Share inside it |
| --- | --- | --- | --- | --- | --- |
| Mo 5s | -5.7 | 219 | 14.3 | 1.45 | 0.252 |
| Mo 5p | -3.1 | 79.4 | 2.8 | 1.45 | 0.0633 |
| Mo 4d | -7.2 | 862 | 7.92 | 1.45 | 0.874 |
| Ba 6s | -4.5 | 146 | 10.2 | 1.45 | 0.0748 |
| Ba 5s | -36.0 | 1490 | 103 | 1.45 | 0.961 |
| Ba 6p | -2.7 | 70.7 | 3.51 | 1.45 | 0.0259 |
| Ba 5p | -22.9 | 1370 | 68.1 | 1.45 | 0.907 |
| Ba 5d | -4.9 | 552 | 9.43 | 1.45 | 0.538 |
| Re 6s | -6.9 | 288 | 22.1 | 1.45 | 0.339 |
| Re 6p | -3.5 | 118 | 7.99 | 1.45 | 0.102 |
| Re 5d | -10.7 | 1830 | 59.4 | 1.45 | 0.909 |

### BaReMo5, polymorph F1, ordering F1-1

In r²SCAN, on a 9×9×1 mesh, the Fermi level is at 9.1599 eV. The settings and the last cycles are below, and then, as a sample of VASP's projections, those of the highest filled band at the first k-point. The atoms are 30 Mo, 6 Ba, 6 Re, in that order.

```
ENCUT = 500
ISMEAR = 0
SIGMA = 0.1
METAGGA = R2SCAN
LORBIT = 1
RWIGS = 1.45 1.45 1.45

       N       E                     dE             d eps       ncg     rms          rms(c)
DAV:  40    -0.129306844769E+04    0.71386E-04   -0.14183E-04  7672   0.547E-02    0.318E-01
DAV:  41    -0.129306841645E+04    0.31246E-04   -0.17600E-04  8120   0.571E-02
   1 F= -.12930684E+04 E0= -.12929637E+04  d E =-.209425E+00

band   286 # energy    9.11879160 # occ.  1.43936613
ion      s     py     pz     px    dxy    dyz    dz2    dxz  x2-y2  fy3x2   fxyz   fyz2    fz3   fxz2   fzx2    fx3    tot
    1  0.000  0.000  0.000  0.000  0.000  0.000  0.000  0.000  0.001  0.000  0.000  0.000  0.000  0.000  0.000  0.000  0.001
    2  0.000  0.000  0.000  0.000  0.000  0.000  0.000  0.000  0.000  0.000  0.000  0.000  0.000  0.000  0.000  0.000  0.001
    3  0.000  0.000  0.000  0.000  0.000  0.000  0.000  0.000  0.001  0.000  0.000  0.000  0.000  0.000  0.000  0.000  0.001
    4  0.000  0.000  0.000  0.000  0.000  0.000  0.000  0.000  0.000  0.000  0.000  0.000  0.000  0.000  0.000  0.000  0.000
    5  0.000  0.000  0.000  0.000  0.000  0.000  0.000  0.000  0.000  0.000  0.000  0.000  0.000  0.000  0.000  0.000  0.000
    6  0.000  0.000  0.000  0.000  0.000  0.000  0.000  0.000  0.001  0.000  0.000  0.000  0.000  0.000  0.000  0.000  0.001
    7  0.000  0.000  0.000  0.000  0.000  0.000  0.000  0.000  0.001  0.000  0.000  0.000  0.000  0.000  0.000  0.000  0.001
    8  0.000  0.000  0.000  0.000  0.000  0.000  0.000  0.000  0.001  0.000  0.000  0.000  0.000  0.000  0.000  0.000  0.001
    9  0.000  0.000  0.000  0.000  0.000  0.000  0.000  0.000  0.000  0.000  0.000  0.000  0.000  0.000  0.000  0.000  0.000
   10  0.000  0.000  0.000  0.000  0.000  0.000  0.000  0.000  0.002  0.000  0.000  0.000  0.000  0.000  0.000  0.000  0.002
   11  0.000  0.000  0.000  0.000  0.000  0.000  0.000  0.000  0.000  0.000  0.000  0.000  0.000  0.000  0.000  0.000  0.000
   12  0.000  0.000  0.000  0.000  0.000  0.000  0.000  0.000  0.001  0.000  0.000  0.000  0.000  0.000  0.000  0.000  0.001
   13  0.000  0.000  0.000  0.000  0.000  0.000  0.000  0.000  0.001  0.000  0.000  0.000  0.000  0.000  0.000  0.000  0.001
   14  0.000  0.000  0.000  0.000  0.000  0.000  0.000  0.000  0.001  0.000  0.000  0.000  0.000  0.000  0.000  0.000  0.001
   15  0.000  0.000  0.000  0.000  0.000  0.000  0.000  0.000  0.000  0.000  0.000  0.000  0.000  0.000  0.000  0.000  0.000
   16  0.000  0.000  0.000  0.000  0.000  0.000  0.000  0.000  0.001  0.000  0.000  0.000  0.000  0.000  0.000  0.000  0.001
   17  0.000  0.000  0.000  0.000  0.000  0.000  0.000  0.000  0.001  0.000  0.000  0.000  0.000  0.000  0.000  0.000  0.001
   18  0.000  0.000  0.000  0.000  0.000  0.000  0.000  0.000  0.000  0.000  0.000  0.000  0.000  0.000  0.000  0.000  0.001
   19  0.000  0.000  0.000  0.000  0.000  0.000  0.000  0.000  0.000  0.000  0.000  0.000  0.000  0.000  0.000  0.000  0.000
   20  0.000  0.000  0.000  0.000  0.000  0.000  0.000  0.000  0.001  0.000  0.000  0.000  0.000  0.000  0.000  0.000  0.001
   21  0.000  0.000  0.000  0.000  0.000  0.000  0.000  0.000  0.000  0.000  0.000  0.000  0.000  0.000  0.000  0.000  0.000
   22  0.000  0.000  0.000  0.000  0.000  0.000  0.000  0.000  0.000  0.000  0.000  0.000  0.000  0.000  0.000  0.000  0.000
   23  0.000  0.000  0.000  0.000  0.000  0.000  0.000  0.000  0.002  0.000  0.000  0.000  0.000  0.000  0.000  0.000  0.002
   24  0.000  0.000  0.000  0.000  0.000  0.000  0.000  0.000  0.001  0.000  0.000  0.000  0.000  0.000  0.000  0.000  0.001
   25  0.000  0.000  0.000  0.000  0.000  0.000  0.000  0.000  0.001  0.000  0.000  0.000  0.000  0.000  0.000  0.000  0.001
   26  0.000  0.000  0.000  0.000  0.000  0.000  0.000  0.000  0.000  0.000  0.000  0.000  0.000  0.000  0.000  0.000  0.000
   27  0.000  0.000  0.000  0.000  0.000  0.000  0.000  0.000  0.002  0.000  0.000  0.000  0.000  0.000  0.000  0.000  0.002
   28  0.000  0.000  0.000  0.000  0.000  0.000  0.000  0.000  0.002  0.000  0.000  0.000  0.000  0.000  0.000  0.000  0.002
   29  0.000  0.000  0.000  0.000  0.000  0.000  0.000  0.000  0.000  0.000  0.000  0.000  0.000  0.000  0.000  0.000  0.000
   30  0.000  0.000  0.000  0.000  0.000  0.000  0.000  0.000  0.001  0.000  0.000  0.000  0.000  0.000  0.000  0.000  0.001
   31  0.000  0.000  0.000  0.000  0.000  0.000  0.000  0.000  0.051  0.000  0.000  0.000  0.000  0.000  0.000  0.000  0.051
   32  0.000  0.000  0.000  0.000  0.000  0.000  0.000  0.000  0.070  0.000  0.000  0.000  0.000  0.000  0.000  0.000  0.070
   33  0.000  0.000  0.000  0.000  0.000  0.000  0.000  0.000  0.003  0.000  0.000  0.000  0.000  0.000  0.000  0.000  0.003
   34  0.000  0.000  0.000  0.000  0.000  0.000  0.000  0.000  0.003  0.000  0.000  0.000  0.000  0.000  0.000  0.000  0.003
   35  0.000  0.000  0.000  0.000  0.000  0.000  0.000  0.000  0.069  0.000  0.000  0.000  0.000  0.000  0.000  0.000  0.069
   36  0.000  0.000  0.000  0.000  0.000  0.000  0.000  0.000  0.053  0.000  0.000  0.000  0.000  0.000  0.000  0.000  0.053
   37  0.000  0.000  0.000  0.000  0.000  0.000  0.000  0.000  0.001  0.000  0.000  0.000  0.000  0.000  0.000  0.000  0.001
   38  0.000  0.000  0.000  0.000  0.000  0.000  0.000  0.000  0.000  0.000  0.000  0.000  0.000  0.000  0.000  0.000  0.000
   39  0.000  0.000  0.000  0.000  0.000  0.000  0.000  0.000  0.001  0.000  0.000  0.000  0.000  0.000  0.000  0.000  0.001
   40  0.000  0.000  0.000  0.000  0.000  0.000  0.000  0.000  0.002  0.000  0.000  0.000  0.000  0.000  0.000  0.000  0.002
   41  0.000  0.000  0.000  0.000  0.000  0.000  0.000  0.000  0.002  0.000  0.000  0.000  0.000  0.000  0.000  0.000  0.002
   42  0.000  0.000  0.000  0.000  0.000  0.000  0.000  0.000  0.000  0.000  0.000  0.000  0.000  0.000  0.000  0.000  0.000
tot    0.000  0.000  0.000  0.000  0.000  0.000  0.000  0.000  0.279  0.000  0.000  0.000  0.000  0.000  0.002  0.000  0.281
```

In LAK, on a 9×9×1 mesh, the Fermi level is at 9.3724 eV. The settings and the last cycles are below, and then, as a sample of VASP's projections, those of the highest filled band at the first k-point. The atoms are 30 Mo, 6 Ba, 6 Re, in that order.

```
ENCUT = 500
ISMEAR = 0
SIGMA = 0.1
METAGGA = LAK
LORBIT = 1
RWIGS = 1.45 1.45 1.45

       N       E                     dE             d eps       ncg     rms          rms(c)
DAV: 153     0.940598103621E+03   -0.68815E-04   -0.25489E-04  8200   0.516E-02    0.174E-01
DAV: 154     0.940598072919E+03   -0.30702E-04   -0.88647E-05  7440   0.464E-02
   1 F= 0.94059807E+03 E0= 0.94069135E+03  d E =-.186554E+00

band   285 # energy    9.33686488 # occ.  1.38488563
ion      s     py     pz     px    dxy    dyz    dz2    dxz  x2-y2  fy3x2   fxyz   fyz2    fz3   fxz2   fzx2    fx3    tot
    1  0.000  0.000  0.000  0.000  0.030  0.000  0.000  0.000  0.000  0.000  0.000  0.000  0.000  0.000  0.000  0.000  0.030
    2  0.000  0.000  0.000  0.000  0.003  0.000  0.000  0.000  0.000  0.000  0.001  0.000  0.000  0.000  0.000  0.000  0.004
    3  0.000  0.000  0.000  0.000  0.001  0.000  0.000  0.000  0.000  0.000  0.002  0.000  0.000  0.000  0.000  0.000  0.003
    4  0.000  0.000  0.000  0.000  0.022  0.000  0.000  0.000  0.000  0.000  0.001  0.000  0.000  0.000  0.000  0.000  0.023
    5  0.000  0.000  0.000  0.000  0.000  0.000  0.000  0.000  0.000  0.000  0.002  0.000  0.000  0.000  0.000  0.000  0.002
    6  0.000  0.000  0.000  0.000  0.022  0.000  0.000  0.000  0.000  0.000  0.001  0.000  0.000  0.000  0.000  0.000  0.023
    7  0.000  0.000  0.000  0.000  0.041  0.000  0.000  0.000  0.000  0.000  0.000  0.000  0.000  0.000  0.000  0.000  0.041
    8  0.000  0.000  0.000  0.000  0.019  0.000  0.000  0.000  0.000  0.000  0.002  0.000  0.000  0.000  0.000  0.000  0.021
    9  0.000  0.000  0.000  0.000  0.053  0.000  0.000  0.000  0.000  0.000  0.000  0.000  0.000  0.000  0.000  0.000  0.053
   10  0.000  0.000  0.000  0.000  0.047  0.000  0.000  0.000  0.000  0.000  0.000  0.000  0.000  0.000  0.000  0.000  0.047
   11  0.000  0.000  0.000  0.000  0.042  0.000  0.000  0.000  0.000  0.000  0.001  0.000  0.000  0.000  0.000  0.000  0.043
   12  0.000  0.000  0.000  0.000  0.001  0.000  0.000  0.000  0.000  0.000  0.003  0.000  0.000  0.000  0.000  0.000  0.004
   13  0.000  0.000  0.000  0.000  0.005  0.000  0.000  0.000  0.000  0.000  0.002  0.000  0.000  0.000  0.000  0.000  0.007
   14  0.000  0.000  0.000  0.000  0.005  0.000  0.000  0.000  0.000  0.000  0.002  0.000  0.000  0.000  0.000  0.000  0.007
   15  0.000  0.000  0.000  0.000  0.002  0.000  0.000  0.000  0.000  0.000  0.002  0.000  0.000  0.000  0.000  0.000  0.004
   16  0.000  0.000  0.000  0.000  0.030  0.000  0.000  0.000  0.000  0.000  0.000  0.000  0.000  0.000  0.000  0.000  0.030
   17  0.000  0.000  0.000  0.000  0.001  0.000  0.000  0.000  0.000  0.000  0.001  0.000  0.000  0.000  0.000  0.000  0.003
   18  0.000  0.000  0.000  0.000  0.003  0.000  0.000  0.000  0.000  0.000  0.001  0.000  0.000  0.000  0.000  0.000  0.004
   19  0.000  0.000  0.000  0.000  0.008  0.000  0.000  0.000  0.000  0.000  0.001  0.000  0.000  0.000  0.000  0.000  0.009
   20  0.000  0.000  0.000  0.000  0.001  0.000  0.000  0.000  0.000  0.000  0.002  0.000  0.000  0.000  0.000  0.000  0.003
   21  0.000  0.000  0.000  0.000  0.027  0.000  0.000  0.000  0.000  0.000  0.000  0.000  0.000  0.000  0.000  0.000  0.028
   22  0.000  0.000  0.000  0.000  0.000  0.000  0.000  0.000  0.000  0.000  0.002  0.000  0.000  0.000  0.000  0.000  0.002
   23  0.000  0.000  0.000  0.000  0.026  0.000  0.000  0.000  0.000  0.000  0.001  0.000  0.000  0.000  0.000  0.000  0.027
   24  0.000  0.000  0.000  0.000  0.041  0.000  0.000  0.000  0.000  0.000  0.000  0.000  0.000  0.000  0.000  0.000  0.041
   25  0.000  0.000  0.000  0.000  0.026  0.000  0.000  0.000  0.000  0.000  0.002  0.000  0.000  0.000  0.000  0.000  0.028
   26  0.000  0.000  0.000  0.000  0.053  0.000  0.000  0.000  0.000  0.000  0.000  0.000  0.000  0.000  0.000  0.000  0.053
   27  0.000  0.000  0.000  0.000  0.015  0.000  0.000  0.000  0.000  0.000  0.001  0.000  0.000  0.000  0.000  0.000  0.017
   28  0.000  0.000  0.000  0.000  0.047  0.000  0.000  0.000  0.000  0.000  0.000  0.000  0.000  0.000  0.000  0.000  0.047
   29  0.000  0.000  0.000  0.000  0.035  0.000  0.000  0.000  0.000  0.000  0.001  0.000  0.000  0.000  0.000  0.000  0.035
   30  0.000  0.000  0.000  0.000  0.001  0.000  0.000  0.000  0.000  0.000  0.003  0.000  0.000  0.000  0.000  0.000  0.004
   31  0.000  0.000  0.000  0.000  0.000  0.000  0.000  0.000  0.000  0.000  0.000  0.000  0.000  0.000  0.000  0.000  0.000
   32  0.000  0.000  0.000  0.000  0.000  0.000  0.000  0.000  0.000  0.000  0.000  0.000  0.000  0.000  0.000  0.000  0.000
   33  0.000  0.000  0.000  0.000  0.002  0.000  0.000  0.000  0.000  0.000  0.000  0.000  0.000  0.000  0.000  0.000  0.002
   34  0.000  0.000  0.000  0.000  0.001  0.000  0.000  0.000  0.000  0.000  0.000  0.000  0.000  0.000  0.000  0.000  0.002
   35  0.000  0.000  0.000  0.000  0.000  0.000  0.000  0.000  0.000  0.000  0.000  0.000  0.000  0.000  0.000  0.000  0.000
   36  0.000  0.000  0.000  0.000  0.000  0.000  0.000  0.000  0.000  0.000  0.000  0.000  0.000  0.000  0.000  0.000  0.000
   37  0.000  0.000  0.000  0.000  0.013  0.000  0.000  0.000  0.000  0.000  0.001  0.000  0.000  0.000  0.000  0.000  0.014
   38  0.000  0.000  0.000  0.000  0.019  0.000  0.000  0.000  0.000  0.000  0.001  0.000  0.000  0.000  0.000  0.000  0.020
   39  0.000  0.000  0.000  0.000  0.032  0.000  0.000  0.000  0.000  0.000  0.001  0.000  0.000  0.000  0.000  0.000  0.033
   40  0.000  0.000  0.000  0.000  0.059  0.000  0.000  0.000  0.000  0.000  0.000  0.000  0.000  0.000  0.000  0.000  0.059
   41  0.000  0.000  0.000  0.000  0.038  0.000  0.000  0.000  0.000  0.000  0.000  0.000  0.000  0.000  0.000  0.000  0.039
   42  0.000  0.000  0.000  0.000  0.021  0.000  0.000  0.000  0.000  0.000  0.002  0.000  0.000  0.000  0.000  0.000  0.022
tot    0.000  0.000  0.000  0.000  0.793  0.000  0.000  0.000  0.000  0.000  0.041  0.000  0.000  0.000  0.000  0.000  0.834
```

The filled states of r²SCAN, per eV and atom, summed from VASP's projections with a Gaussian of standard deviation 0.15 eV, and the two spectra in barns per eV and atom, are below. Rows with next to no filled states are left out.

| Binding energy (eV) | Mo s | Mo p | Mo d | Mo f | Ba s | Ba p | Ba d | Re s | Re p | Re d | At 1.5 keV | At 6 keV |
| --- | --- | --- | --- | --- | --- | --- | --- | --- | --- | --- | --- | --- |
| -0.4 | 0.000 | 0.000 | 0.004 | 0.000 | 0.000 | 0.000 | 0.000 | 0.000 | 0.000 | 0.001 | 41.2 | 0.876 |
| -0.2 | 0.001 | 0.005 | 0.045 | 0.002 | 0.000 | 0.001 | 0.005 | 0.000 | 0.002 | 0.010 | 128 | 2.73 |
| 0.0 | 0.003 | 0.020 | 0.158 | 0.006 | 0.001 | 0.003 | 0.015 | 0.001 | 0.008 | 0.033 | 254 | 5.48 |
| 0.2 | 0.005 | 0.031 | 0.219 | 0.008 | 0.001 | 0.005 | 0.021 | 0.001 | 0.012 | 0.043 | 357 | 7.81 |
| 0.4 | 0.006 | 0.033 | 0.232 | 0.008 | 0.003 | 0.005 | 0.024 | 0.001 | 0.012 | 0.045 | 407 | 9.08 |
| 0.6 | 0.007 | 0.038 | 0.219 | 0.008 | 0.004 | 0.005 | 0.022 | 0.001 | 0.013 | 0.043 | 426 | 9.72 |
| 0.8 | 0.009 | 0.046 | 0.232 | 0.008 | 0.005 | 0.005 | 0.018 | 0.001 | 0.013 | 0.045 | 444 | 10.3 |
| 1.0 | 0.010 | 0.053 | 0.240 | 0.008 | 0.005 | 0.004 | 0.011 | 0.001 | 0.013 | 0.049 | 475 | 11.1 |
| 1.2 | 0.012 | 0.059 | 0.272 | 0.009 | 0.004 | 0.003 | 0.006 | 0.002 | 0.013 | 0.065 | 527 | 12.2 |
| 1.4 | 0.014 | 0.064 | 0.294 | 0.009 | 0.003 | 0.002 | 0.003 | 0.002 | 0.011 | 0.073 | 623 | 14 |
| 1.6 | 0.017 | 0.077 | 0.420 | 0.011 | 0.003 | 0.002 | 0.003 | 0.002 | 0.013 | 0.096 | 795 | 17.1 |
| 1.8 | 0.023 | 0.097 | 0.636 | 0.015 | 0.002 | 0.002 | 0.002 | 0.003 | 0.017 | 0.130 | 1010 | 21 |
| 2.0 | 0.026 | 0.108 | 0.749 | 0.018 | 0.002 | 0.001 | 0.002 | 0.005 | 0.020 | 0.154 | 1140 | 23.7 |
| 2.2 | 0.024 | 0.099 | 0.710 | 0.017 | 0.002 | 0.001 | 0.002 | 0.005 | 0.019 | 0.164 | 1150 | 23.8 |
| 2.4 | 0.019 | 0.075 | 0.599 | 0.014 | 0.001 | 0.001 | 0.002 | 0.006 | 0.016 | 0.157 | 1050 | 21.8 |
| 2.6 | 0.014 | 0.053 | 0.525 | 0.011 | 0.001 | 0.001 | 0.002 | 0.005 | 0.011 | 0.136 | 959 | 19.5 |
| 2.8 | 0.011 | 0.045 | 0.543 | 0.011 | 0.001 | 0.001 | 0.002 | 0.004 | 0.010 | 0.136 | 948 | 18.7 |
| 3.0 | 0.010 | 0.048 | 0.624 | 0.011 | 0.000 | 0.001 | 0.002 | 0.003 | 0.010 | 0.145 | 1030 | 19.9 |
| 3.2 | 0.010 | 0.060 | 0.754 | 0.011 | 0.001 | 0.001 | 0.001 | 0.005 | 0.011 | 0.165 | 1170 | 22.4 |
| 3.4 | 0.011 | 0.066 | 0.841 | 0.010 | 0.001 | 0.001 | 0.001 | 0.009 | 0.013 | 0.197 | 1270 | 24.8 |
| 3.6 | 0.013 | 0.059 | 0.805 | 0.008 | 0.001 | 0.002 | 0.001 | 0.015 | 0.012 | 0.226 | 1250 | 25.2 |
| 3.8 | 0.016 | 0.045 | 0.615 | 0.006 | 0.001 | 0.002 | 0.001 | 0.017 | 0.009 | 0.193 | 1080 | 22.7 |
| 4.0 | 0.029 | 0.040 | 0.428 | 0.005 | 0.000 | 0.001 | 0.001 | 0.011 | 0.007 | 0.130 | 899 | 19.6 |
| 4.2 | 0.056 | 0.045 | 0.433 | 0.005 | 0.000 | 0.001 | 0.000 | 0.007 | 0.008 | 0.111 | 827 | 18.6 |
| 4.4 | 0.080 | 0.047 | 0.501 | 0.006 | 0.000 | 0.000 | 0.000 | 0.007 | 0.009 | 0.111 | 842 | 19.3 |
| 4.6 | 0.096 | 0.047 | 0.510 | 0.006 | 0.000 | 0.000 | 0.000 | 0.009 | 0.008 | 0.109 | 855 | 20.1 |
| 4.8 | 0.105 | 0.043 | 0.471 | 0.005 | 0.000 | 0.000 | 0.000 | 0.011 | 0.008 | 0.109 | 824 | 20.1 |
| 5.0 | 0.112 | 0.037 | 0.398 | 0.004 | 0.000 | 0.000 | 0.000 | 0.013 | 0.008 | 0.099 | 755 | 19.4 |
| 5.2 | 0.116 | 0.031 | 0.339 | 0.003 | 0.000 | 0.000 | 0.000 | 0.017 | 0.008 | 0.086 | 669 | 18 |
| 5.4 | 0.113 | 0.025 | 0.300 | 0.002 | 0.000 | 0.000 | 0.000 | 0.021 | 0.007 | 0.071 | 561 | 15.7 |
| 5.6 | 0.086 | 0.016 | 0.219 | 0.001 | 0.000 | 0.000 | 0.000 | 0.017 | 0.004 | 0.047 | 424 | 12.2 |
| 5.8 | 0.054 | 0.012 | 0.122 | 0.000 | 0.000 | 0.000 | 0.000 | 0.021 | 0.002 | 0.023 | 287 | 8.9 |
| 6.0 | 0.038 | 0.014 | 0.070 | 0.000 | 0.000 | 0.000 | 0.000 | 0.035 | 0.001 | 0.008 | 189 | 6.72 |
| 6.2 | 0.035 | 0.013 | 0.043 | 0.000 | 0.000 | 0.000 | 0.000 | 0.034 | 0.001 | 0.003 | 131 | 5.41 |
| 6.4 | 0.033 | 0.010 | 0.021 | 0.000 | 0.000 | 0.000 | 0.000 | 0.024 | 0.001 | 0.002 | 93 | 4.38 |
| 6.6 | 0.031 | 0.007 | 0.008 | 0.000 | 0.000 | 0.000 | 0.000 | 0.017 | 0.001 | 0.001 | 66.8 | 3.51 |
| 6.8 | 0.026 | 0.005 | 0.004 | 0.000 | 0.000 | 0.000 | 0.000 | 0.013 | 0.001 | 0.000 | 50.4 | 2.85 |
| 7.0 | 0.024 | 0.004 | 0.003 | 0.000 | 0.000 | 0.000 | 0.000 | 0.011 | 0.000 | 0.000 | 41.1 | 2.44 |
| 7.2 | 0.023 | 0.003 | 0.002 | 0.000 | 0.000 | 0.000 | 0.000 | 0.010 | 0.000 | 0.000 | 35.4 | 2.17 |
| 7.4 | 0.021 | 0.002 | 0.001 | 0.000 | 0.000 | 0.000 | 0.000 | 0.009 | 0.000 | 0.000 | 30.3 | 1.9 |
| 7.6 | 0.019 | 0.002 | 0.001 | 0.000 | 0.000 | 0.000 | 0.000 | 0.007 | 0.000 | 0.000 | 24.4 | 1.55 |
| 7.8 | 0.013 | 0.001 | 0.000 | 0.000 | 0.000 | 0.000 | 0.000 | 0.004 | 0.000 | 0.000 | 17.5 | 1.12 |
| 8.0 | 0.008 | 0.000 | 0.000 | 0.000 | 0.000 | 0.000 | 0.000 | 0.003 | 0.000 | 0.000 | 10.8 | 0.699 |
| 8.2 | 0.004 | 0.000 | 0.000 | 0.000 | 0.000 | 0.000 | 0.000 | 0.001 | 0.000 | 0.000 | 5.42 | 0.354 |
| 13.2 | 0.000 | 0.000 | 0.000 | 0.000 | 0.000 | 0.010 | 0.000 | 0.000 | 0.000 | 0.000 | 93.1 | 4.61 |
| 13.4 | 0.000 | 0.000 | 0.000 | 0.000 | 0.000 | 0.124 | 0.000 | 0.000 | 0.000 | 0.000 | 275 | 13.6 |
| 13.6 | 0.000 | 0.000 | 0.000 | 0.000 | 0.000 | 0.425 | 0.000 | 0.000 | 0.000 | 0.000 | 478 | 23.6 |
| 13.8 | 0.000 | 0.000 | 0.000 | 0.000 | 0.000 | 0.460 | 0.000 | 0.001 | 0.000 | 0.000 | 489 | 24.2 |
| 14.0 | 0.000 | 0.000 | 0.000 | 0.000 | 0.000 | 0.130 | 0.000 | 0.000 | 0.000 | 0.000 | 309 | 15.3 |
| 14.2 | 0.000 | 0.000 | 0.000 | 0.000 | 0.000 | 0.015 | 0.000 | 0.000 | 0.000 | 0.000 | 219 | 10.9 |
| 14.4 | 0.000 | 0.000 | 0.000 | 0.000 | 0.000 | 0.142 | 0.000 | 0.000 | 0.000 | 0.000 | 427 | 21.2 |
| 14.6 | 0.000 | 0.000 | 0.000 | 0.000 | 0.000 | 0.649 | 0.000 | 0.000 | 0.000 | 0.000 | 814 | 40.3 |
| 14.8 | 0.000 | 0.000 | 0.000 | 0.000 | 0.000 | 0.902 | 0.000 | 0.000 | 0.000 | 0.000 | 984 | 48.7 |
| 15.0 | 0.000 | 0.000 | 0.000 | 0.000 | 0.000 | 0.529 | 0.000 | 0.000 | 0.000 | 0.000 | 741 | 36.7 |
| 15.2 | 0.000 | 0.000 | 0.000 | 0.000 | 0.000 | 0.110 | 0.000 | 0.000 | 0.000 | 0.000 | 346 | 17.2 |
| 15.4 | 0.000 | 0.000 | 0.000 | 0.000 | 0.000 | 0.006 | 0.000 | 0.000 | 0.000 | 0.000 | 98.7 | 4.89 |
| 28.4 | 0.000 | 0.000 | 0.000 | 0.000 | 0.009 | 0.000 | 0.000 | 0.000 | 0.000 | 0.000 | 68.2 | 4.74 |
| 28.6 | 0.000 | 0.000 | 0.000 | 0.000 | 0.110 | 0.000 | 0.000 | 0.000 | 0.000 | 0.000 | 163 | 11.3 |
| 28.8 | 0.000 | 0.000 | 0.000 | 0.000 | 0.229 | 0.000 | 0.000 | 0.000 | 0.000 | 0.000 | 210 | 14.6 |
| 29.0 | 0.000 | 0.000 | 0.000 | 0.000 | 0.081 | 0.000 | 0.000 | 0.000 | 0.000 | 0.000 | 147 | 10.2 |
| 29.2 | 0.000 | 0.000 | 0.000 | 0.000 | 0.005 | 0.000 | 0.000 | 0.000 | 0.000 | 0.000 | 59.3 | 4.12 |
| 29.6 | 0.000 | 0.000 | 0.000 | 0.000 | 0.022 | 0.000 | 0.000 | 0.000 | 0.000 | 0.000 | 139 | 9.68 |
| 29.8 | 0.000 | 0.000 | 0.000 | 0.000 | 0.222 | 0.000 | 0.000 | 0.000 | 0.000 | 0.000 | 323 | 22.4 |
| 30.0 | 0.000 | 0.000 | 0.000 | 0.000 | 0.441 | 0.000 | 0.000 | 0.000 | 0.000 | 0.000 | 415 | 28.8 |
| 30.2 | 0.000 | 0.000 | 0.000 | 0.000 | 0.171 | 0.000 | 0.000 | 0.000 | 0.000 | 0.000 | 293 | 20.4 |
| 30.4 | 0.000 | 0.000 | 0.000 | 0.000 | 0.013 | 0.000 | 0.000 | 0.000 | 0.000 | 0.000 | 114 | 7.91 |

The peaks at 1.5 keV are below. A peak's place in LAK is the energy that has the same share of the electrons above it.

| Phase | Binding energy (eV) | In LAK (eV) | Height (b/eV per atom) | Made of |
| --- | --- | --- | --- | --- |
| F1-1 | 2.1 ± 0.1 | 2.2 | 1160 | Mo d 58%, Re d 26%, Mo p 10% |
| F1-1 | 3.5 ± 0.1 | 3.6 | 1280 | Mo d 60%, Re d 31% |
| F1-1 | 13.7 ± 0.1 | 13.8 | 516 | Ba p 100% |
| F1-1 | 14.8 ± <0.1 | 14.8 | 984 | Ba p 100% |
| F1-1 | 28.8 ± 0.1 | 28.9 | 210 | Ba s 100% |
| F1-1 | 30.0 ± 0.1 | 30.1 | 415 | Ba s 100% |

### BaReMo5, polymorph F1, ordering F1-345

In r²SCAN, on a 9×9×1 mesh, the Fermi level is at 9.1067 eV. The settings and the last cycles are below, and then, as a sample of VASP's projections, those of the highest filled band at the first k-point. The atoms are 30 Mo, 6 Ba, 6 Re, in that order.

```
ENCUT = 500
ISMEAR = 0
SIGMA = 0.1
METAGGA = R2SCAN
LORBIT = 1
RWIGS = 1.45 1.45 1.45

       N       E                     dE             d eps       ncg     rms          rms(c)
DAV:  96    -0.129291730414E+04    0.69857E-04   -0.63445E-04 23232   0.992E-02    0.309E-01
DAV:  97    -0.129291729366E+04    0.10483E-04   -0.23119E-04 15992   0.678E-02
   1 F= -.12929173E+04 E0= -.12928153E+04  d E =-.204049E+00

band   285 # energy    9.00709998 # occ.  1.84106753
ion      s     py     pz     px    dxy    dyz    dz2    dxz  x2-y2  fy3x2   fxyz   fyz2    fz3   fxz2   fzx2    fx3    tot
    1  0.000  0.000  0.000  0.000  0.000  0.000  0.001  0.000  0.011  0.000  0.000  0.000  0.000  0.000  0.001  0.000  0.013
    2  0.000  0.000  0.000  0.000  0.000  0.000  0.001  0.000  0.022  0.000  0.000  0.000  0.000  0.000  0.000  0.000  0.024
    3  0.000  0.000  0.000  0.000  0.000  0.000  0.000  0.000  0.049  0.000  0.000  0.000  0.000  0.000  0.000  0.000  0.049
    4  0.000  0.000  0.000  0.000  0.000  0.000  0.000  0.000  0.001  0.000  0.000  0.000  0.000  0.000  0.002  0.000  0.003
    5  0.000  0.000  0.000  0.000  0.000  0.000  0.000  0.000  0.033  0.000  0.000  0.000  0.000  0.000  0.000  0.000  0.033
    6  0.000  0.000  0.000  0.000  0.000  0.000  0.000  0.000  0.052  0.000  0.000  0.000  0.000  0.000  0.000  0.000  0.052
    7  0.000  0.000  0.000  0.000  0.000  0.000  0.000  0.000  0.011  0.000  0.000  0.000  0.000  0.000  0.001  0.000  0.012
    8  0.000  0.000  0.000  0.000  0.000  0.000  0.000  0.000  0.020  0.000  0.000  0.000  0.000  0.000  0.001  0.000  0.021
    9  0.000  0.000  0.000  0.000  0.000  0.000  0.000  0.000  0.044  0.000  0.000  0.000  0.000  0.000  0.001  0.000  0.044
   10  0.000  0.000  0.000  0.000  0.000  0.000  0.000  0.000  0.039  0.000  0.000  0.000  0.000  0.000  0.001  0.000  0.040
   11  0.000  0.000  0.000  0.000  0.000  0.000  0.000  0.000  0.011  0.000  0.000  0.000  0.000  0.000  0.001  0.000  0.013
   12  0.000  0.000  0.000  0.000  0.000  0.000  0.000  0.000  0.056  0.000  0.000  0.000  0.000  0.000  0.000  0.000  0.056
   13  0.000  0.000  0.000  0.000  0.000  0.000  0.003  0.000  0.030  0.000  0.000  0.000  0.000  0.000  0.000  0.000  0.034
   14  0.000  0.000  0.000  0.000  0.000  0.000  0.003  0.000  0.030  0.000  0.000  0.000  0.000  0.000  0.000  0.000  0.034
   15  0.000  0.000  0.000  0.000  0.000  0.000  0.000  0.000  0.030  0.000  0.000  0.000  0.000  0.000  0.001  0.000  0.031
   16  0.000  0.000  0.000  0.000  0.000  0.000  0.001  0.000  0.011  0.000  0.000  0.000  0.000  0.000  0.001  0.000  0.013
   17  0.000  0.000  0.000  0.000  0.000  0.000  0.000  0.000  0.020  0.000  0.000  0.000  0.000  0.000  0.001  0.000  0.020
   18  0.000  0.000  0.000  0.000  0.000  0.000  0.001  0.000  0.022  0.000  0.000  0.000  0.000  0.000  0.000  0.000  0.024
   19  0.000  0.000  0.000  0.000  0.000  0.000  0.000  0.000  0.047  0.000  0.000  0.000  0.000  0.000  0.000  0.000  0.047
   20  0.000  0.000  0.000  0.000  0.000  0.000  0.000  0.000  0.001  0.000  0.000  0.000  0.000  0.000  0.002  0.000  0.003
   21  0.000  0.000  0.000  0.000  0.000  0.000  0.000  0.000  0.052  0.000  0.000  0.000  0.000  0.000  0.000  0.000  0.052
   22  0.000  0.000  0.000  0.000  0.000  0.000  0.000  0.000  0.010  0.000  0.000  0.000  0.000  0.000  0.001  0.000  0.011
   23  0.000  0.000  0.000  0.000  0.000  0.000  0.000  0.000  0.020  0.000  0.000  0.000  0.000  0.000  0.001  0.000  0.021
   24  0.000  0.000  0.000  0.000  0.000  0.000  0.000  0.000  0.042  0.000  0.000  0.000  0.000  0.000  0.000  0.000  0.042
   25  0.000  0.000  0.000  0.000  0.000  0.000  0.000  0.000  0.040  0.000  0.000  0.000  0.000  0.000  0.001  0.000  0.040
   26  0.000  0.000  0.000  0.000  0.000  0.000  0.000  0.000  0.004  0.000  0.000  0.000  0.000  0.000  0.002  0.000  0.006
   27  0.000  0.000  0.000  0.000  0.000  0.000  0.000  0.000  0.011  0.000  0.000  0.000  0.000  0.000  0.001  0.000  0.013
   28  0.000  0.000  0.000  0.000  0.000  0.000  0.000  0.000  0.047  0.000  0.000  0.000  0.000  0.000  0.000  0.000  0.047
   29  0.000  0.000  0.000  0.000  0.000  0.000  0.000  0.000  0.003  0.000  0.000  0.000  0.000  0.000  0.002  0.000  0.005
   30  0.000  0.000  0.000  0.000  0.000  0.000  0.000  0.000  0.000  0.000  0.000  0.000  0.000  0.000  0.001  0.000  0.001
   31  0.000  0.000  0.000  0.000  0.000  0.000  0.000  0.000  0.001  0.000  0.000  0.000  0.000  0.000  0.000  0.000  0.001
   32  0.000  0.000  0.000  0.000  0.000  0.000  0.000  0.000  0.001  0.000  0.000  0.000  0.000  0.000  0.000  0.000  0.001
   33  0.000  0.000  0.000  0.000  0.000  0.000  0.000  0.000  0.006  0.000  0.000  0.000  0.000  0.000  0.000  0.000  0.006
   34  0.000  0.000  0.000  0.000  0.000  0.000  0.000  0.000  0.003  0.000  0.000  0.000  0.000  0.000  0.000  0.000  0.003
   35  0.000  0.000  0.000  0.000  0.000  0.000  0.000  0.000  0.000  0.000  0.000  0.000  0.000  0.000  0.000  0.000  0.000
   36  0.000  0.000  0.000  0.000  0.000  0.000  0.000  0.000  0.005  0.000  0.000  0.000  0.000  0.000  0.000  0.000  0.005
   37  0.000  0.000  0.000  0.000  0.000  0.000  0.000  0.000  0.012  0.000  0.000  0.000  0.000  0.000  0.001  0.000  0.013
   38  0.000  0.000  0.000  0.000  0.000  0.000  0.000  0.000  0.004  0.000  0.000  0.000  0.000  0.000  0.002  0.000  0.006
   39  0.000  0.000  0.000  0.000  0.000  0.000  0.000  0.000  0.002  0.000  0.000  0.000  0.000  0.000  0.002  0.000  0.004
   40  0.000  0.000  0.000  0.000  0.000  0.000  0.000  0.000  0.035  0.000  0.000  0.000  0.000  0.000  0.000  0.000  0.035
   41  0.000  0.000  0.000  0.000  0.000  0.000  0.000  0.000  0.000  0.000  0.000  0.000  0.000  0.000  0.002  0.000  0.002
   42  0.000  0.000  0.000  0.000  0.000  0.000  0.000  0.000  0.012  0.000  0.000  0.000  0.000  0.000  0.001  0.000  0.013
tot    0.001  0.000  0.001  0.000  0.000  0.000  0.009  0.000  0.852  0.000  0.000  0.000  0.000  0.000  0.030  0.000  0.894
```

In LAK, on a 9×9×1 mesh, the Fermi level is at 9.3151 eV. The settings and the last cycles are below, and then, as a sample of VASP's projections, those of the highest filled band at the first k-point. The atoms are 30 Mo, 6 Ba, 6 Re, in that order.

```
ENCUT = 500
ISMEAR = 0
SIGMA = 0.1
METAGGA = LAK
LORBIT = 1
RWIGS = 1.45 1.45 1.45

       N       E                     dE             d eps       ncg     rms          rms(c)
DAV:  45     0.940671249404E+03    0.49897E-04   -0.39522E-04 19736   0.670E-02    0.384E-01
DAV:  46     0.940671279725E+03    0.30322E-04   -0.13414E-04 12072   0.497E-02
   1 F= 0.94067128E+03 E0= 0.94076036E+03  d E =-.178167E+00

band   285 # energy    9.26529898 # occ.  1.51875757
ion      s     py     pz     px    dxy    dyz    dz2    dxz  x2-y2  fy3x2   fxyz   fyz2    fz3   fxz2   fzx2    fx3    tot
    1  0.000  0.000  0.000  0.000  0.042  0.000  0.000  0.000  0.000  0.000  0.000  0.000  0.000  0.000  0.000  0.000  0.042
    2  0.000  0.000  0.000  0.000  0.001  0.000  0.000  0.000  0.000  0.000  0.002  0.000  0.000  0.000  0.000  0.000  0.003
    3  0.000  0.000  0.000  0.000  0.014  0.000  0.000  0.000  0.000  0.000  0.001  0.000  0.000  0.000  0.000  0.000  0.015
    4  0.000  0.000  0.000  0.000  0.002  0.000  0.000  0.000  0.000  0.000  0.002  0.000  0.000  0.000  0.000  0.000  0.004
    5  0.000  0.000  0.000  0.000  0.017  0.000  0.000  0.000  0.000  0.000  0.001  0.000  0.000  0.000  0.000  0.000  0.018
    6  0.000  0.000  0.000  0.000  0.000  0.000  0.000  0.000  0.000  0.000  0.002  0.000  0.000  0.000  0.000  0.000  0.002
    7  0.000  0.000  0.000  0.000  0.017  0.000  0.000  0.000  0.000  0.000  0.001  0.000  0.000  0.000  0.000  0.000  0.018
    8  0.000  0.000  0.000  0.000  0.036  0.000  0.000  0.000  0.000  0.000  0.000  0.000  0.000  0.000  0.000  0.000  0.036
    9  0.000  0.000  0.000  0.000  0.015  0.000  0.000  0.000  0.000  0.000  0.002  0.000  0.000  0.000  0.000  0.000  0.016
   10  0.000  0.000  0.000  0.000  0.045  0.000  0.000  0.000  0.000  0.000  0.000  0.000  0.000  0.000  0.000  0.000  0.045
   11  0.000  0.000  0.000  0.000  0.044  0.000  0.000  0.000  0.000  0.000  0.000  0.000  0.000  0.000  0.000  0.000  0.044
   12  0.000  0.000  0.000  0.000  0.039  0.000  0.000  0.000  0.000  0.000  0.001  0.000  0.000  0.000  0.000  0.000  0.039
   13  0.000  0.000  0.000  0.000  0.004  0.000  0.000  0.000  0.000  0.000  0.002  0.000  0.000  0.000  0.000  0.000  0.006
   14  0.000  0.000  0.000  0.000  0.004  0.000  0.000  0.000  0.000  0.000  0.002  0.000  0.000  0.000  0.000  0.000  0.006
   15  0.000  0.000  0.000  0.000  0.002  0.000  0.000  0.000  0.000  0.000  0.002  0.000  0.000  0.000  0.000  0.000  0.004
   16  0.000  0.000  0.000  0.000  0.042  0.000  0.000  0.000  0.000  0.000  0.000  0.000  0.000  0.000  0.000  0.000  0.042
   17  0.000  0.000  0.000  0.000  0.005  0.000  0.000  0.000  0.000  0.000  0.002  0.000  0.000  0.000  0.000  0.000  0.006
   18  0.000  0.000  0.000  0.000  0.001  0.000  0.000  0.000  0.000  0.000  0.002  0.000  0.000  0.000  0.000  0.000  0.003
   19  0.000  0.000  0.000  0.000  0.010  0.000  0.000  0.000  0.000  0.000  0.001  0.000  0.000  0.000  0.000  0.000  0.012
   20  0.000  0.000  0.000  0.000  0.002  0.000  0.000  0.000  0.000  0.000  0.002  0.000  0.000  0.000  0.000  0.000  0.004
   21  0.000  0.000  0.000  0.000  0.000  0.000  0.000  0.000  0.000  0.000  0.002  0.000  0.000  0.000  0.000  0.000  0.002
   22  0.000  0.000  0.000  0.000  0.020  0.000  0.000  0.000  0.000  0.000  0.001  0.000  0.000  0.000  0.000  0.000  0.021
   23  0.000  0.000  0.000  0.000  0.036  0.000  0.000  0.000  0.000  0.000  0.000  0.000  0.000  0.000  0.000  0.000  0.036
   24  0.000  0.000  0.000  0.000  0.020  0.000  0.000  0.000  0.000  0.000  0.001  0.000  0.000  0.000  0.000  0.000  0.021
   25  0.000  0.000  0.000  0.000  0.046  0.000  0.000  0.000  0.000  0.000  0.000  0.000  0.000  0.000  0.000  0.000  0.046
   26  0.000  0.000  0.000  0.000  0.015  0.000  0.000  0.000  0.000  0.000  0.001  0.000  0.000  0.000  0.000  0.000  0.016
   27  0.000  0.000  0.000  0.000  0.044  0.000  0.000  0.000  0.000  0.000  0.000  0.000  0.000  0.000  0.000  0.000  0.045
   28  0.000  0.000  0.000  0.000  0.032  0.000  0.000  0.000  0.000  0.000  0.001  0.000  0.000  0.000  0.000  0.000  0.032
   29  0.000  0.000  0.000  0.000  0.001  0.000  0.000  0.000  0.000  0.000  0.002  0.000  0.000  0.000  0.000  0.000  0.003
   30  0.000  0.000  0.000  0.000  0.062  0.000  0.000  0.000  0.000  0.000  0.000  0.000  0.000  0.000  0.000  0.000  0.062
   31  0.000  0.000  0.000  0.000  0.000  0.000  0.000  0.000  0.000  0.000  0.000  0.000  0.000  0.000  0.000  0.000  0.000
   32  0.000  0.000  0.000  0.000  0.000  0.000  0.000  0.000  0.000  0.000  0.000  0.000  0.000  0.000  0.000  0.000  0.000
   33  0.000  0.000  0.000  0.000  0.002  0.000  0.000  0.000  0.000  0.000  0.000  0.000  0.000  0.000  0.000  0.000  0.002
   34  0.000  0.000  0.000  0.000  0.003  0.000  0.000  0.000  0.000  0.000  0.000  0.000  0.000  0.000  0.000  0.000  0.003
   35  0.000  0.000  0.000  0.000  0.000  0.000  0.000  0.000  0.000  0.000  0.000  0.000  0.000  0.000  0.000  0.000  0.000
   36  0.000  0.000  0.000  0.000  0.000  0.000  0.000  0.000  0.000  0.000  0.000  0.000  0.000  0.000  0.000  0.000  0.000
   37  0.000  0.000  0.000  0.000  0.024  0.000  0.000  0.000  0.000  0.000  0.001  0.000  0.000  0.000  0.000  0.000  0.025
   38  0.000  0.000  0.000  0.000  0.030  0.000  0.000  0.000  0.000  0.000  0.001  0.000  0.000  0.000  0.000  0.000  0.031
   39  0.000  0.000  0.000  0.000  0.002  0.000  0.000  0.000  0.000  0.000  0.002  0.000  0.000  0.000  0.000  0.000  0.004
   40  0.000  0.000  0.000  0.000  0.038  0.000  0.000  0.000  0.000  0.000  0.001  0.000  0.000  0.000  0.000  0.000  0.039
   41  0.000  0.000  0.000  0.000  0.055  0.000  0.000  0.000  0.000  0.000  0.000  0.000  0.000  0.000  0.000  0.000  0.055
   42  0.000  0.000  0.000  0.000  0.020  0.000  0.000  0.000  0.000  0.000  0.002  0.000  0.000  0.000  0.000  0.000  0.022
tot    0.000  0.000  0.000  0.000  0.793  0.000  0.000  0.000  0.000  0.000  0.040  0.000  0.000  0.000  0.000  0.000  0.833
```

The filled states of r²SCAN, per eV and atom, summed from VASP's projections with a Gaussian of standard deviation 0.15 eV, and the two spectra in barns per eV and atom, are below. Rows with next to no filled states are left out.

| Binding energy (eV) | Mo s | Mo p | Mo d | Mo f | Ba s | Ba p | Ba d | Re s | Re p | Re d | At 1.5 keV | At 6 keV |
| --- | --- | --- | --- | --- | --- | --- | --- | --- | --- | --- | --- | --- |
| -0.4 | 0.000 | 0.000 | 0.004 | 0.000 | 0.000 | 0.000 | 0.000 | 0.000 | 0.000 | 0.001 | 41 | 0.832 |
| -0.2 | 0.001 | 0.005 | 0.047 | 0.002 | 0.000 | 0.001 | 0.004 | 0.000 | 0.002 | 0.009 | 128 | 2.62 |
| 0.0 | 0.003 | 0.021 | 0.168 | 0.006 | 0.001 | 0.003 | 0.014 | 0.001 | 0.006 | 0.031 | 254 | 5.29 |
| 0.2 | 0.005 | 0.032 | 0.225 | 0.008 | 0.002 | 0.004 | 0.020 | 0.001 | 0.009 | 0.041 | 357 | 7.56 |
| 0.4 | 0.005 | 0.035 | 0.234 | 0.008 | 0.003 | 0.005 | 0.024 | 0.001 | 0.009 | 0.043 | 404 | 8.79 |
| 0.6 | 0.007 | 0.038 | 0.223 | 0.008 | 0.004 | 0.005 | 0.022 | 0.001 | 0.010 | 0.040 | 422 | 9.38 |
| 0.8 | 0.008 | 0.047 | 0.238 | 0.008 | 0.005 | 0.005 | 0.017 | 0.001 | 0.011 | 0.041 | 439 | 9.91 |
| 1.0 | 0.010 | 0.053 | 0.253 | 0.008 | 0.005 | 0.004 | 0.011 | 0.001 | 0.012 | 0.043 | 468 | 10.6 |
| 1.2 | 0.012 | 0.057 | 0.281 | 0.008 | 0.004 | 0.003 | 0.006 | 0.001 | 0.013 | 0.053 | 516 | 11.5 |
| 1.4 | 0.014 | 0.062 | 0.312 | 0.009 | 0.003 | 0.003 | 0.004 | 0.002 | 0.013 | 0.059 | 607 | 13.2 |
| 1.6 | 0.018 | 0.073 | 0.435 | 0.011 | 0.003 | 0.002 | 0.003 | 0.002 | 0.015 | 0.078 | 772 | 16.2 |
| 1.8 | 0.023 | 0.093 | 0.630 | 0.014 | 0.002 | 0.002 | 0.003 | 0.004 | 0.018 | 0.110 | 979 | 20 |
| 2.0 | 0.028 | 0.107 | 0.765 | 0.017 | 0.002 | 0.002 | 0.003 | 0.005 | 0.021 | 0.138 | 1130 | 22.9 |
| 2.2 | 0.027 | 0.098 | 0.734 | 0.016 | 0.002 | 0.002 | 0.002 | 0.005 | 0.022 | 0.149 | 1140 | 23.2 |
| 2.4 | 0.021 | 0.075 | 0.619 | 0.013 | 0.001 | 0.001 | 0.002 | 0.005 | 0.019 | 0.139 | 1050 | 21.3 |
| 2.6 | 0.018 | 0.054 | 0.554 | 0.011 | 0.001 | 0.001 | 0.002 | 0.004 | 0.015 | 0.117 | 952 | 19 |
| 2.8 | 0.018 | 0.046 | 0.570 | 0.010 | 0.001 | 0.001 | 0.002 | 0.003 | 0.013 | 0.114 | 932 | 18.1 |
| 3.0 | 0.015 | 0.046 | 0.626 | 0.010 | 0.001 | 0.001 | 0.001 | 0.003 | 0.012 | 0.122 | 993 | 18.9 |
| 3.2 | 0.013 | 0.054 | 0.724 | 0.010 | 0.001 | 0.001 | 0.001 | 0.003 | 0.013 | 0.143 | 1110 | 21.1 |
| 3.4 | 0.012 | 0.060 | 0.776 | 0.010 | 0.001 | 0.001 | 0.001 | 0.005 | 0.014 | 0.190 | 1220 | 23.9 |
| 3.6 | 0.013 | 0.057 | 0.764 | 0.009 | 0.001 | 0.001 | 0.001 | 0.008 | 0.014 | 0.240 | 1230 | 25.2 |
| 3.8 | 0.015 | 0.045 | 0.627 | 0.006 | 0.001 | 0.001 | 0.001 | 0.009 | 0.010 | 0.224 | 1110 | 23.4 |
| 4.0 | 0.026 | 0.039 | 0.438 | 0.005 | 0.000 | 0.001 | 0.001 | 0.006 | 0.007 | 0.152 | 924 | 20.3 |
| 4.2 | 0.052 | 0.044 | 0.400 | 0.005 | 0.000 | 0.000 | 0.000 | 0.005 | 0.009 | 0.120 | 830 | 19 |
| 4.4 | 0.077 | 0.046 | 0.458 | 0.006 | 0.000 | 0.000 | 0.000 | 0.006 | 0.010 | 0.125 | 839 | 19.8 |
| 4.6 | 0.094 | 0.045 | 0.487 | 0.006 | 0.000 | 0.000 | 0.000 | 0.008 | 0.010 | 0.131 | 868 | 21 |
| 4.8 | 0.105 | 0.043 | 0.463 | 0.005 | 0.000 | 0.000 | 0.000 | 0.010 | 0.010 | 0.130 | 853 | 21.3 |
| 5.0 | 0.111 | 0.037 | 0.403 | 0.004 | 0.000 | 0.000 | 0.000 | 0.012 | 0.010 | 0.118 | 788 | 20.5 |
| 5.2 | 0.117 | 0.031 | 0.341 | 0.003 | 0.000 | 0.000 | 0.000 | 0.013 | 0.009 | 0.101 | 690 | 18.7 |
| 5.4 | 0.108 | 0.024 | 0.281 | 0.002 | 0.000 | 0.000 | 0.000 | 0.013 | 0.007 | 0.082 | 564 | 15.7 |
| 5.6 | 0.073 | 0.014 | 0.200 | 0.001 | 0.000 | 0.000 | 0.000 | 0.012 | 0.004 | 0.057 | 421 | 11.9 |
| 5.8 | 0.044 | 0.011 | 0.127 | 0.001 | 0.000 | 0.000 | 0.000 | 0.020 | 0.002 | 0.032 | 297 | 8.95 |
| 6.0 | 0.035 | 0.015 | 0.088 | 0.001 | 0.000 | 0.000 | 0.000 | 0.041 | 0.001 | 0.013 | 218 | 7.47 |
| 6.2 | 0.039 | 0.018 | 0.071 | 0.001 | 0.000 | 0.000 | 0.000 | 0.051 | 0.001 | 0.006 | 169 | 6.64 |
| 6.4 | 0.035 | 0.013 | 0.034 | 0.000 | 0.000 | 0.000 | 0.000 | 0.034 | 0.001 | 0.003 | 122 | 5.43 |
| 6.6 | 0.031 | 0.008 | 0.011 | 0.000 | 0.000 | 0.000 | 0.000 | 0.021 | 0.001 | 0.001 | 82.9 | 4.15 |
| 6.8 | 0.029 | 0.006 | 0.006 | 0.000 | 0.000 | 0.000 | 0.000 | 0.016 | 0.001 | 0.001 | 59.5 | 3.29 |
| 7.0 | 0.027 | 0.005 | 0.003 | 0.000 | 0.000 | 0.000 | 0.000 | 0.013 | 0.001 | 0.000 | 46.4 | 2.72 |
| 7.2 | 0.024 | 0.004 | 0.002 | 0.000 | 0.000 | 0.000 | 0.000 | 0.011 | 0.001 | 0.000 | 36.5 | 2.21 |
| 7.4 | 0.016 | 0.002 | 0.001 | 0.000 | 0.000 | 0.000 | 0.000 | 0.007 | 0.000 | 0.000 | 28.7 | 1.78 |
| 7.6 | 0.019 | 0.002 | 0.001 | 0.000 | 0.000 | 0.000 | 0.000 | 0.008 | 0.000 | 0.000 | 23.9 | 1.52 |
| 7.8 | 0.014 | 0.001 | 0.000 | 0.000 | 0.000 | 0.000 | 0.000 | 0.006 | 0.000 | 0.000 | 19.6 | 1.26 |
| 8.0 | 0.011 | 0.001 | 0.000 | 0.000 | 0.000 | 0.000 | 0.000 | 0.004 | 0.000 | 0.000 | 14.4 | 0.94 |
| 8.2 | 0.007 | 0.000 | 0.000 | 0.000 | 0.000 | 0.000 | 0.000 | 0.003 | 0.000 | 0.000 | 9.05 | 0.596 |
| 8.4 | 0.002 | 0.000 | 0.000 | 0.000 | 0.000 | 0.000 | 0.000 | 0.001 | 0.000 | 0.000 | 4.27 | 0.282 |
| 13.2 | 0.000 | 0.000 | 0.000 | 0.000 | 0.000 | 0.004 | 0.000 | 0.000 | 0.000 | 0.000 | 59.2 | 2.93 |
| 13.4 | 0.000 | 0.000 | 0.000 | 0.000 | 0.000 | 0.067 | 0.000 | 0.000 | 0.000 | 0.000 | 201 | 9.96 |
| 13.6 | 0.000 | 0.000 | 0.000 | 0.000 | 0.000 | 0.311 | 0.000 | 0.000 | 0.000 | 0.000 | 411 | 20.4 |
| 13.8 | 0.000 | 0.000 | 0.001 | 0.000 | 0.000 | 0.493 | 0.000 | 0.000 | 0.000 | 0.000 | 505 | 25 |
| 14.0 | 0.000 | 0.000 | 0.000 | 0.000 | 0.000 | 0.245 | 0.000 | 0.000 | 0.000 | 0.000 | 384 | 19 |
| 14.2 | 0.000 | 0.000 | 0.000 | 0.000 | 0.000 | 0.041 | 0.000 | 0.000 | 0.000 | 0.000 | 264 | 13 |
| 14.4 | 0.000 | 0.000 | 0.000 | 0.000 | 0.000 | 0.113 | 0.000 | 0.000 | 0.000 | 0.000 | 415 | 20.5 |
| 14.6 | 0.000 | 0.000 | 0.000 | 0.000 | 0.000 | 0.600 | 0.000 | 0.000 | 0.000 | 0.000 | 792 | 39.2 |
| 14.8 | 0.000 | 0.000 | 0.000 | 0.000 | 0.000 | 0.929 | 0.000 | 0.000 | 0.000 | 0.000 | 996 | 49.3 |
| 15.0 | 0.000 | 0.000 | 0.000 | 0.000 | 0.000 | 0.570 | 0.000 | 0.000 | 0.000 | 0.000 | 776 | 38.4 |
| 15.2 | 0.000 | 0.000 | 0.000 | 0.000 | 0.000 | 0.125 | 0.000 | 0.000 | 0.000 | 0.000 | 372 | 18.4 |
| 15.4 | 0.000 | 0.000 | 0.000 | 0.000 | 0.000 | 0.007 | 0.000 | 0.000 | 0.000 | 0.000 | 109 | 5.38 |
| 28.4 | 0.000 | 0.000 | 0.000 | 0.000 | 0.004 | 0.000 | 0.000 | 0.000 | 0.000 | 0.000 | 44.1 | 3.06 |
| 28.6 | 0.000 | 0.000 | 0.000 | 0.000 | 0.060 | 0.000 | 0.000 | 0.000 | 0.000 | 0.000 | 125 | 8.71 |
| 28.8 | 0.000 | 0.000 | 0.000 | 0.000 | 0.198 | 0.000 | 0.000 | 0.000 | 0.000 | 0.000 | 199 | 13.8 |
| 29.0 | 0.000 | 0.000 | 0.000 | 0.000 | 0.147 | 0.000 | 0.000 | 0.000 | 0.000 | 0.000 | 177 | 12.3 |
| 29.2 | 0.000 | 0.000 | 0.000 | 0.000 | 0.024 | 0.000 | 0.000 | 0.000 | 0.000 | 0.000 | 91.4 | 6.35 |
| 29.4 | 0.000 | 0.000 | 0.000 | 0.000 | 0.001 | 0.000 | 0.000 | 0.000 | 0.000 | 0.000 | 51 | 3.54 |
| 29.6 | 0.000 | 0.000 | 0.000 | 0.000 | 0.015 | 0.000 | 0.000 | 0.000 | 0.000 | 0.000 | 125 | 8.66 |
| 29.8 | 0.000 | 0.000 | 0.000 | 0.000 | 0.186 | 0.000 | 0.000 | 0.000 | 0.000 | 0.000 | 303 | 21.1 |
| 30.0 | 0.000 | 0.000 | 0.000 | 0.000 | 0.445 | 0.000 | 0.000 | 0.000 | 0.000 | 0.000 | 416 | 28.9 |
| 30.2 | 0.000 | 0.000 | 0.000 | 0.000 | 0.205 | 0.000 | 0.000 | 0.000 | 0.000 | 0.000 | 314 | 21.8 |
| 30.4 | 0.000 | 0.000 | 0.000 | 0.000 | 0.018 | 0.000 | 0.000 | 0.000 | 0.000 | 0.000 | 130 | 9.03 |

The peaks at 1.5 keV are below. A peak's place in LAK is the energy that has the same share of the electrons above it.

| Phase | Binding energy (eV) | In LAK (eV) | Height (b/eV per atom) | Made of |
| --- | --- | --- | --- | --- |
| F1-345 | 2.1 ± 0.1 | 2.2 | 1150 | Mo d 60%, Re d 24%, Mo p 10% |
| F1-345 | 3.5 ± 0.1 | 3.6 | 1240 | Mo d 58%, Re d 33% |
| F1-345 | 13.8 ± 0.1 | 13.9 | 505 | Ba p 100% |
| F1-345 | 14.8 ± <0.1 | 14.8 | 996 | Ba p 100% |
| F1-345 | 28.9 ± 0.1 | 29.0 | 202 | Ba s 100% |
| F1-345 | 30.0 ± 0.1 | 30.1 | 416 | Ba s 100% |

### BaReMo5, polymorph F1, ordering F1-1470

In r²SCAN, on a 9×9×1 mesh, the Fermi level is at 9.1602 eV. The settings and the last cycles are below, and then, as a sample of VASP's projections, those of the highest filled band at the first k-point. The atoms are 30 Mo, 6 Ba, 6 Re, in that order.

```
ENCUT = 500
ISMEAR = 0
SIGMA = 0.1
METAGGA = R2SCAN
LORBIT = 1
RWIGS = 1.45 1.45 1.45

       N       E                     dE             d eps       ncg     rms          rms(c)
DAV:   7    -0.129278833584E+04   -0.90993E-05   -0.64393E-04 20490   0.641E-02    0.964E-02
DAV:   8    -0.129278832540E+04    0.10443E-04   -0.86016E-05 13500   0.348E-02
   1 F= -.12927883E+04 E0= -.12926998E+04  d E =-.177099E+00

band   286 # energy    9.12950685 # occ.  1.33584256
ion      s     py     pz     px    dxy    dyz    dz2    dxz  x2-y2  fy3x2   fxyz   fyz2    fz3   fxz2   fzx2    fx3    tot
    1  0.000  0.000  0.000  0.000  0.000  0.000  0.000  0.000  0.003  0.000  0.000  0.000  0.000  0.000  0.000  0.000  0.003
    2  0.000  0.000  0.000  0.000  0.000  0.000  0.000  0.000  0.003  0.000  0.000  0.000  0.000  0.000  0.000  0.000  0.003
    3  0.000  0.000  0.000  0.000  0.000  0.000  0.000  0.000  0.004  0.000  0.000  0.000  0.000  0.000  0.000  0.000  0.004
    4  0.000  0.000  0.000  0.000  0.000  0.000  0.000  0.000  0.000  0.000  0.000  0.000  0.000  0.000  0.000  0.000  0.000
    5  0.000  0.000  0.000  0.000  0.000  0.000  0.000  0.000  0.003  0.000  0.000  0.000  0.000  0.000  0.000  0.000  0.003
    6  0.000  0.000  0.000  0.000  0.000  0.000  0.000  0.000  0.003  0.000  0.000  0.000  0.000  0.000  0.000  0.000  0.003
    7  0.000  0.000  0.000  0.000  0.000  0.000  0.000  0.000  0.003  0.000  0.000  0.000  0.000  0.000  0.000  0.000  0.003
    8  0.000  0.000  0.000  0.000  0.000  0.000  0.000  0.000  0.001  0.000  0.000  0.000  0.000  0.000  0.000  0.000  0.001
    9  0.000  0.000  0.000  0.000  0.000  0.000  0.000  0.000  0.007  0.000  0.000  0.000  0.000  0.000  0.000  0.000  0.007
   10  0.000  0.000  0.000  0.000  0.000  0.000  0.000  0.000  0.001  0.000  0.000  0.000  0.000  0.000  0.000  0.000  0.001
   11  0.000  0.000  0.000  0.000  0.000  0.000  0.000  0.000  0.000  0.000  0.000  0.000  0.000  0.000  0.000  0.000  0.000
   12  0.000  0.000  0.000  0.000  0.000  0.000  0.000  0.000  0.007  0.000  0.000  0.000  0.000  0.000  0.000  0.000  0.007
   13  0.000  0.000  0.000  0.000  0.000  0.000  0.000  0.000  0.004  0.000  0.000  0.000  0.000  0.000  0.000  0.000  0.004
   14  0.000  0.000  0.000  0.000  0.000  0.000  0.000  0.000  0.010  0.000  0.000  0.000  0.000  0.000  0.000  0.000  0.010
   15  0.000  0.000  0.000  0.000  0.000  0.000  0.000  0.000  0.003  0.000  0.000  0.000  0.000  0.000  0.000  0.000  0.003
   16  0.000  0.000  0.000  0.000  0.000  0.000  0.000  0.000  0.001  0.000  0.000  0.000  0.000  0.000  0.000  0.000  0.001
   17  0.000  0.000  0.000  0.000  0.000  0.000  0.000  0.000  0.003  0.000  0.000  0.000  0.000  0.000  0.000  0.000  0.003
   18  0.000  0.000  0.000  0.000  0.000  0.000  0.000  0.000  0.004  0.000  0.000  0.000  0.000  0.000  0.000  0.000  0.004
   19  0.000  0.000  0.000  0.000  0.000  0.000  0.000  0.000  0.000  0.000  0.000  0.000  0.000  0.000  0.000  0.000  0.000
   20  0.000  0.000  0.000  0.000  0.000  0.000  0.000  0.000  0.003  0.000  0.000  0.000  0.000  0.000  0.000  0.000  0.003
   21  0.000  0.000  0.000  0.000  0.000  0.000  0.000  0.000  0.003  0.000  0.000  0.000  0.000  0.000  0.000  0.000  0.003
   22  0.000  0.000  0.000  0.000  0.000  0.000  0.000  0.000  0.001  0.000  0.000  0.000  0.000  0.000  0.000  0.000  0.001
   23  0.000  0.000  0.000  0.000  0.000  0.000  0.000  0.000  0.001  0.000  0.000  0.000  0.000  0.000  0.000  0.000  0.001
   24  0.000  0.000  0.000  0.000  0.000  0.000  0.000  0.000  0.007  0.000  0.000  0.000  0.000  0.000  0.000  0.000  0.007
   25  0.000  0.000  0.000  0.000  0.000  0.000  0.000  0.000  0.001  0.000  0.000  0.000  0.000  0.000  0.000  0.000  0.001
   26  0.000  0.000  0.000  0.000  0.000  0.000  0.000  0.000  0.000  0.000  0.000  0.000  0.000  0.000  0.000  0.000  0.000
   27  0.000  0.000  0.000  0.000  0.000  0.000  0.000  0.000  0.005  0.000  0.000  0.000  0.000  0.000  0.000  0.000  0.005
   28  0.000  0.000  0.000  0.000  0.000  0.000  0.000  0.000  0.004  0.000  0.000  0.000  0.000  0.000  0.000  0.000  0.004
   29  0.000  0.000  0.000  0.000  0.000  0.000  0.000  0.000  0.001  0.000  0.000  0.000  0.000  0.000  0.000  0.000  0.001
   30  0.000  0.000  0.000  0.000  0.000  0.000  0.000  0.000  0.005  0.000  0.000  0.000  0.000  0.000  0.000  0.000  0.005
   31  0.000  0.000  0.000  0.000  0.000  0.000  0.000  0.000  0.024  0.000  0.000  0.000  0.000  0.000  0.000  0.000  0.024
   32  0.000  0.000  0.000  0.000  0.000  0.000  0.000  0.000  0.074  0.000  0.000  0.000  0.000  0.000  0.000  0.000  0.074
   33  0.000  0.000  0.000  0.000  0.000  0.000  0.000  0.000  0.003  0.000  0.000  0.000  0.000  0.000  0.001  0.000  0.004
   34  0.000  0.000  0.000  0.000  0.000  0.000  0.000  0.000  0.002  0.000  0.000  0.000  0.000  0.000  0.000  0.000  0.002
   35  0.000  0.000  0.000  0.000  0.000  0.000  0.000  0.000  0.046  0.000  0.000  0.000  0.000  0.000  0.000  0.000  0.046
   36  0.000  0.000  0.000  0.000  0.000  0.000  0.000  0.000  0.078  0.000  0.000  0.000  0.000  0.000  0.000  0.000  0.078
   37  0.000  0.000  0.000  0.000  0.000  0.000  0.000  0.000  0.000  0.000  0.000  0.000  0.000  0.000  0.000  0.000  0.001
   38  0.000  0.000  0.000  0.000  0.000  0.000  0.000  0.000  0.001  0.000  0.000  0.000  0.000  0.000  0.000  0.000  0.001
   39  0.000  0.000  0.000  0.000  0.000  0.000  0.000  0.000  0.001  0.000  0.000  0.000  0.000  0.000  0.000  0.000  0.002
   40  0.000  0.000  0.000  0.000  0.000  0.000  0.000  0.000  0.001  0.000  0.000  0.000  0.000  0.000  0.000  0.000  0.002
   41  0.000  0.000  0.000  0.000  0.000  0.000  0.000  0.000  0.003  0.000  0.000  0.000  0.000  0.000  0.000  0.000  0.003
   42  0.000  0.000  0.000  0.000  0.000  0.000  0.000  0.000  0.004  0.000  0.000  0.000  0.000  0.000  0.000  0.000  0.004
tot    0.001  0.000  0.000  0.000  0.000  0.000  0.001  0.000  0.328  0.000  0.000  0.000  0.000  0.000  0.005  0.000  0.334
```

In LAK, on a 9×9×1 mesh, the Fermi level is at 9.3682 eV. The settings and the last cycles are below, and then, as a sample of VASP's projections, those of the highest filled band at the first k-point. The atoms are 30 Mo, 6 Ba, 6 Re, in that order.

```
ENCUT = 500
ISMEAR = 0
SIGMA = 0.1
METAGGA = LAK
LORBIT = 1
RWIGS = 1.45 1.45 1.45

       N       E                     dE             d eps       ncg     rms          rms(c)
DAV:   4     0.940872189316E+03    0.40452E-04   -0.39351E-04 18015   0.597E-02    0.167E-01
DAV:   5     0.940872214209E+03    0.24893E-04   -0.65210E-05 11910   0.517E-02
   1 F= 0.94087221E+03 E0= 0.94095385E+03  d E =-.163277E+00

band   284 # energy    9.14842356 # occ.  1.99811609
ion      s     py     pz     px    dxy    dyz    dz2    dxz  x2-y2  fy3x2   fxyz   fyz2    fz3   fxz2   fzx2    fx3    tot
    1  0.000  0.000  0.000  0.000  0.000  0.000  0.000  0.000  0.007  0.000  0.000  0.000  0.000  0.000  0.001  0.000  0.009
    2  0.000  0.000  0.000  0.000  0.000  0.000  0.001  0.000  0.022  0.000  0.000  0.000  0.000  0.000  0.000  0.000  0.023
    3  0.000  0.000  0.000  0.000  0.000  0.000  0.000  0.000  0.015  0.000  0.000  0.000  0.000  0.000  0.001  0.000  0.016
    4  0.000  0.000  0.000  0.000  0.000  0.000  0.000  0.000  0.007  0.000  0.000  0.000  0.000  0.000  0.001  0.000  0.008
    5  0.000  0.000  0.000  0.000  0.000  0.000  0.000  0.000  0.039  0.000  0.000  0.000  0.000  0.000  0.000  0.000  0.039
    6  0.000  0.000  0.000  0.000  0.000  0.000  0.000  0.000  0.046  0.000  0.000  0.000  0.000  0.000  0.000  0.000  0.046
    7  0.000  0.000  0.000  0.000  0.000  0.000  0.000  0.000  0.002  0.000  0.000  0.000  0.000  0.000  0.002  0.000  0.004
    8  0.000  0.000  0.000  0.000  0.000  0.000  0.000  0.000  0.051  0.000  0.000  0.000  0.000  0.000  0.000  0.000  0.051
    9  0.000  0.000  0.000  0.000  0.000  0.000  0.000  0.000  0.037  0.000  0.000  0.000  0.000  0.000  0.001  0.000  0.037
   10  0.000  0.000  0.000  0.000  0.000  0.000  0.000  0.000  0.003  0.000  0.000  0.000  0.000  0.000  0.002  0.000  0.005
   11  0.000  0.000  0.000  0.000  0.000  0.000  0.000  0.000  0.035  0.000  0.000  0.000  0.000  0.000  0.001  0.000  0.037
   12  0.000  0.000  0.000  0.000  0.000  0.000  0.000  0.000  0.048  0.000  0.000  0.000  0.000  0.000  0.000  0.000  0.049
   13  0.000  0.000  0.000  0.000  0.000  0.000  0.000  0.000  0.000  0.000  0.000  0.000  0.000  0.000  0.002  0.000  0.002
   14  0.000  0.000  0.000  0.000  0.000  0.000  0.000  0.000  0.007  0.000  0.000  0.000  0.000  0.000  0.001  0.000  0.008
   15  0.000  0.000  0.000  0.000  0.000  0.000  0.000  0.000  0.007  0.000  0.000  0.000  0.000  0.000  0.001  0.000  0.008
   16  0.000  0.000  0.000  0.000  0.000  0.000  0.000  0.000  0.027  0.000  0.000  0.000  0.000  0.000  0.000  0.000  0.028
   17  0.000  0.000  0.000  0.000  0.000  0.000  0.001  0.000  0.022  0.000  0.000  0.000  0.000  0.000  0.000  0.000  0.023
   18  0.000  0.000  0.000  0.000  0.000  0.000  0.000  0.000  0.016  0.000  0.000  0.000  0.000  0.000  0.001  0.000  0.017
   19  0.000  0.000  0.000  0.000  0.000  0.000  0.000  0.000  0.008  0.000  0.000  0.000  0.000  0.000  0.001  0.000  0.010
   20  0.000  0.000  0.000  0.000  0.000  0.000  0.000  0.000  0.046  0.000  0.000  0.000  0.000  0.000  0.000  0.000  0.046
   21  0.000  0.000  0.000  0.000  0.000  0.000  0.000  0.000  0.002  0.000  0.000  0.000  0.000  0.000  0.002  0.000  0.004
   22  0.000  0.000  0.000  0.000  0.000  0.000  0.000  0.000  0.032  0.000  0.000  0.000  0.000  0.000  0.000  0.000  0.032
   23  0.000  0.000  0.000  0.000  0.000  0.000  0.000  0.000  0.048  0.000  0.000  0.000  0.000  0.000  0.000  0.000  0.048
   24  0.000  0.000  0.000  0.000  0.000  0.000  0.000  0.000  0.034  0.000  0.000  0.000  0.000  0.000  0.001  0.000  0.034
   25  0.000  0.000  0.000  0.000  0.000  0.000  0.000  0.000  0.003  0.000  0.000  0.000  0.000  0.000  0.002  0.000  0.005
   26  0.000  0.000  0.000  0.000  0.000  0.000  0.000  0.000  0.035  0.000  0.000  0.000  0.000  0.000  0.001  0.000  0.037
   27  0.000  0.000  0.000  0.000  0.000  0.000  0.000  0.000  0.038  0.000  0.000  0.000  0.000  0.000  0.001  0.000  0.038
   28  0.000  0.000  0.000  0.000  0.000  0.000  0.000  0.000  0.000  0.000  0.000  0.000  0.000  0.000  0.002  0.000  0.002
   29  0.000  0.000  0.000  0.000  0.000  0.000  0.000  0.000  0.000  0.000  0.000  0.000  0.000  0.000  0.001  0.000  0.001
   30  0.000  0.000  0.000  0.000  0.000  0.000  0.000  0.000  0.000  0.000  0.000  0.000  0.000  0.000  0.001  0.000  0.002
   31  0.000  0.000  0.000  0.000  0.000  0.000  0.000  0.000  0.000  0.000  0.000  0.000  0.000  0.000  0.000  0.000  0.000
   32  0.000  0.000  0.000  0.000  0.000  0.000  0.000  0.000  0.002  0.000  0.000  0.000  0.000  0.000  0.000  0.000  0.002
   33  0.000  0.000  0.000  0.000  0.000  0.000  0.000  0.000  0.010  0.000  0.000  0.000  0.000  0.000  0.000  0.000  0.010
   34  0.000  0.000  0.000  0.000  0.000  0.000  0.000  0.000  0.003  0.000  0.000  0.000  0.000  0.000  0.000  0.000  0.003
   35  0.000  0.000  0.000  0.000  0.000  0.000  0.000  0.000  0.000  0.000  0.000  0.000  0.000  0.000  0.000  0.000  0.000
   36  0.000  0.000  0.000  0.000  0.000  0.000  0.000  0.000  0.009  0.000  0.000  0.000  0.000  0.000  0.000  0.000  0.009
   37  0.000  0.000  0.000  0.000  0.000  0.000  0.000  0.000  0.015  0.000  0.000  0.000  0.000  0.000  0.001  0.000  0.016
   38  0.000  0.000  0.000  0.000  0.000  0.000  0.000  0.000  0.031  0.000  0.000  0.000  0.000  0.000  0.000  0.000  0.031
   39  0.000  0.000  0.001  0.000  0.000  0.000  0.007  0.000  0.032  0.000  0.000  0.000  0.000  0.000  0.000  0.000  0.040
   40  0.000  0.000  0.001  0.000  0.000  0.000  0.007  0.000  0.032  0.000  0.000  0.000  0.000  0.000  0.000  0.000  0.040
   41  0.000  0.000  0.000  0.000  0.000  0.000  0.000  0.000  0.043  0.000  0.000  0.000  0.000  0.000  0.000  0.000  0.043
   42  0.000  0.000  0.000  0.000  0.000  0.000  0.000  0.000  0.000  0.000  0.000  0.000  0.000  0.000  0.003  0.000  0.003
tot    0.001  0.000  0.002  0.000  0.000  0.000  0.018  0.000  0.816  0.000  0.000  0.000  0.000  0.000  0.029  0.000  0.866
```

The filled states of r²SCAN, per eV and atom, summed from VASP's projections with a Gaussian of standard deviation 0.15 eV, and the two spectra in barns per eV and atom, are below. Rows with next to no filled states are left out.

| Binding energy (eV) | Mo s | Mo p | Mo d | Mo f | Ba s | Ba p | Ba d | Re s | Re p | Re d | At 1.5 keV | At 6 keV |
| --- | --- | --- | --- | --- | --- | --- | --- | --- | --- | --- | --- | --- |
| -0.4 | 0.000 | 0.000 | 0.003 | 0.000 | 0.000 | 0.000 | 0.000 | 0.000 | 0.000 | 0.001 | 39.3 | 0.838 |
| -0.2 | 0.001 | 0.005 | 0.040 | 0.002 | 0.000 | 0.001 | 0.004 | 0.000 | 0.001 | 0.010 | 128 | 2.77 |
| 0.0 | 0.003 | 0.020 | 0.154 | 0.006 | 0.001 | 0.003 | 0.014 | 0.001 | 0.006 | 0.040 | 266 | 5.84 |
| 0.2 | 0.005 | 0.032 | 0.226 | 0.008 | 0.002 | 0.005 | 0.021 | 0.001 | 0.010 | 0.061 | 383 | 8.56 |
| 0.4 | 0.005 | 0.035 | 0.233 | 0.008 | 0.003 | 0.006 | 0.025 | 0.001 | 0.012 | 0.057 | 432 | 9.84 |
| 0.6 | 0.007 | 0.040 | 0.214 | 0.007 | 0.004 | 0.005 | 0.022 | 0.001 | 0.012 | 0.047 | 443 | 10.2 |
| 0.8 | 0.009 | 0.049 | 0.236 | 0.008 | 0.005 | 0.005 | 0.018 | 0.002 | 0.011 | 0.048 | 461 | 10.6 |
| 1.0 | 0.010 | 0.057 | 0.272 | 0.008 | 0.005 | 0.004 | 0.011 | 0.002 | 0.012 | 0.051 | 494 | 11.2 |
| 1.2 | 0.012 | 0.060 | 0.290 | 0.008 | 0.004 | 0.003 | 0.006 | 0.002 | 0.013 | 0.052 | 544 | 12 |
| 1.4 | 0.016 | 0.067 | 0.341 | 0.009 | 0.003 | 0.003 | 0.004 | 0.002 | 0.012 | 0.057 | 644 | 13.7 |
| 1.6 | 0.019 | 0.081 | 0.498 | 0.012 | 0.003 | 0.002 | 0.003 | 0.003 | 0.013 | 0.076 | 817 | 16.6 |
| 1.8 | 0.025 | 0.100 | 0.693 | 0.015 | 0.002 | 0.002 | 0.003 | 0.003 | 0.016 | 0.100 | 1000 | 19.8 |
| 2.0 | 0.028 | 0.108 | 0.771 | 0.017 | 0.002 | 0.002 | 0.003 | 0.004 | 0.018 | 0.120 | 1100 | 21.7 |
| 2.2 | 0.024 | 0.090 | 0.694 | 0.015 | 0.002 | 0.001 | 0.002 | 0.004 | 0.018 | 0.128 | 1080 | 21.4 |
| 2.4 | 0.019 | 0.067 | 0.597 | 0.012 | 0.001 | 0.001 | 0.002 | 0.004 | 0.016 | 0.125 | 998 | 19.8 |
| 2.6 | 0.018 | 0.052 | 0.574 | 0.011 | 0.001 | 0.001 | 0.002 | 0.004 | 0.015 | 0.115 | 940 | 18.4 |
| 2.8 | 0.017 | 0.045 | 0.586 | 0.010 | 0.001 | 0.001 | 0.002 | 0.003 | 0.013 | 0.112 | 944 | 18 |
| 3.0 | 0.014 | 0.049 | 0.655 | 0.010 | 0.001 | 0.001 | 0.001 | 0.002 | 0.011 | 0.120 | 1020 | 19 |
| 3.2 | 0.013 | 0.059 | 0.782 | 0.010 | 0.001 | 0.001 | 0.001 | 0.003 | 0.012 | 0.147 | 1140 | 21.3 |
| 3.4 | 0.012 | 0.058 | 0.799 | 0.009 | 0.001 | 0.001 | 0.001 | 0.003 | 0.015 | 0.186 | 1200 | 23.4 |
| 3.6 | 0.013 | 0.049 | 0.694 | 0.007 | 0.000 | 0.001 | 0.001 | 0.004 | 0.014 | 0.222 | 1170 | 24 |
| 3.8 | 0.018 | 0.041 | 0.530 | 0.005 | 0.000 | 0.001 | 0.001 | 0.006 | 0.011 | 0.217 | 1060 | 23.1 |
| 4.0 | 0.036 | 0.043 | 0.439 | 0.005 | 0.000 | 0.001 | 0.001 | 0.010 | 0.011 | 0.173 | 942 | 21.6 |
| 4.2 | 0.059 | 0.046 | 0.447 | 0.006 | 0.000 | 0.001 | 0.001 | 0.011 | 0.011 | 0.136 | 889 | 20.8 |
| 4.4 | 0.081 | 0.048 | 0.498 | 0.006 | 0.000 | 0.001 | 0.000 | 0.010 | 0.009 | 0.128 | 885 | 20.9 |
| 4.6 | 0.099 | 0.046 | 0.502 | 0.006 | 0.000 | 0.001 | 0.000 | 0.009 | 0.008 | 0.123 | 875 | 21.1 |
| 4.8 | 0.110 | 0.042 | 0.448 | 0.005 | 0.000 | 0.000 | 0.000 | 0.009 | 0.008 | 0.117 | 828 | 20.7 |
| 5.0 | 0.113 | 0.035 | 0.384 | 0.004 | 0.000 | 0.000 | 0.000 | 0.010 | 0.008 | 0.107 | 750 | 19.5 |
| 5.2 | 0.113 | 0.028 | 0.328 | 0.003 | 0.000 | 0.000 | 0.000 | 0.012 | 0.007 | 0.093 | 655 | 17.7 |
| 5.4 | 0.103 | 0.022 | 0.265 | 0.002 | 0.000 | 0.000 | 0.000 | 0.014 | 0.006 | 0.080 | 537 | 15.1 |
| 5.6 | 0.073 | 0.014 | 0.172 | 0.001 | 0.000 | 0.000 | 0.000 | 0.015 | 0.004 | 0.060 | 400 | 11.9 |
| 5.8 | 0.047 | 0.011 | 0.096 | 0.000 | 0.000 | 0.000 | 0.000 | 0.020 | 0.003 | 0.037 | 278 | 8.96 |
| 6.0 | 0.038 | 0.012 | 0.062 | 0.000 | 0.000 | 0.000 | 0.000 | 0.031 | 0.002 | 0.019 | 199 | 7.21 |
| 6.2 | 0.033 | 0.012 | 0.048 | 0.000 | 0.000 | 0.000 | 0.000 | 0.039 | 0.002 | 0.015 | 153 | 6.28 |
| 6.4 | 0.033 | 0.010 | 0.025 | 0.000 | 0.000 | 0.000 | 0.000 | 0.033 | 0.003 | 0.011 | 117 | 5.34 |
| 6.6 | 0.029 | 0.007 | 0.009 | 0.000 | 0.000 | 0.000 | 0.000 | 0.021 | 0.002 | 0.005 | 83.6 | 4.22 |
| 6.8 | 0.026 | 0.005 | 0.004 | 0.000 | 0.000 | 0.000 | 0.000 | 0.016 | 0.001 | 0.003 | 60.5 | 3.32 |
| 7.0 | 0.023 | 0.004 | 0.003 | 0.000 | 0.000 | 0.000 | 0.000 | 0.015 | 0.001 | 0.002 | 48.2 | 2.8 |
| 7.2 | 0.023 | 0.003 | 0.002 | 0.000 | 0.000 | 0.000 | 0.000 | 0.014 | 0.001 | 0.001 | 39.3 | 2.36 |
| 7.4 | 0.014 | 0.002 | 0.001 | 0.000 | 0.000 | 0.000 | 0.000 | 0.009 | 0.001 | 0.001 | 31.2 | 1.92 |
| 7.6 | 0.015 | 0.001 | 0.001 | 0.000 | 0.000 | 0.000 | 0.000 | 0.010 | 0.001 | 0.001 | 25.5 | 1.61 |
| 7.8 | 0.011 | 0.001 | 0.000 | 0.000 | 0.000 | 0.000 | 0.000 | 0.008 | 0.000 | 0.001 | 20.5 | 1.32 |
| 8.0 | 0.008 | 0.001 | 0.000 | 0.000 | 0.000 | 0.000 | 0.000 | 0.006 | 0.000 | 0.000 | 15 | 0.974 |
| 8.2 | 0.006 | 0.000 | 0.000 | 0.000 | 0.000 | 0.000 | 0.000 | 0.004 | 0.000 | 0.000 | 9.44 | 0.62 |
| 8.4 | 0.002 | 0.000 | 0.000 | 0.000 | 0.000 | 0.000 | 0.000 | 0.001 | 0.000 | 0.000 | 4.47 | 0.295 |
| 13.0 | 0.000 | 0.000 | 0.000 | 0.000 | 0.000 | 0.004 | 0.000 | 0.000 | 0.000 | 0.000 | 41 | 2.03 |
| 13.2 | 0.000 | 0.000 | 0.000 | 0.000 | 0.000 | 0.050 | 0.000 | 0.000 | 0.000 | 0.000 | 137 | 6.77 |
| 13.4 | 0.000 | 0.000 | 0.000 | 0.000 | 0.000 | 0.196 | 0.000 | 0.000 | 0.000 | 0.000 | 293 | 14.5 |
| 13.6 | 0.000 | 0.000 | 0.000 | 0.000 | 0.000 | 0.344 | 0.000 | 0.001 | 0.000 | 0.001 | 423 | 20.9 |
| 13.8 | 0.000 | 0.000 | 0.000 | 0.000 | 0.000 | 0.344 | 0.000 | 0.000 | 0.000 | 0.000 | 420 | 20.8 |
| 14.0 | 0.000 | 0.000 | 0.000 | 0.000 | 0.000 | 0.183 | 0.000 | 0.000 | 0.000 | 0.000 | 300 | 14.9 |
| 14.2 | 0.000 | 0.000 | 0.000 | 0.000 | 0.000 | 0.040 | 0.000 | 0.000 | 0.000 | 0.000 | 246 | 12.2 |
| 14.4 | 0.000 | 0.000 | 0.000 | 0.000 | 0.000 | 0.147 | 0.000 | 0.000 | 0.000 | 0.000 | 451 | 22.4 |
| 14.6 | 0.000 | 0.000 | 0.000 | 0.000 | 0.000 | 0.670 | 0.000 | 0.000 | 0.000 | 0.000 | 832 | 41.2 |
| 14.8 | 0.000 | 0.000 | 0.000 | 0.000 | 0.000 | 0.912 | 0.000 | 0.000 | 0.000 | 0.000 | 988 | 49 |
| 15.0 | 0.000 | 0.000 | 0.000 | 0.000 | 0.000 | 0.505 | 0.000 | 0.000 | 0.000 | 0.000 | 728 | 36.1 |
| 15.2 | 0.000 | 0.000 | 0.000 | 0.000 | 0.000 | 0.100 | 0.000 | 0.000 | 0.000 | 0.000 | 332 | 16.5 |
| 15.4 | 0.000 | 0.000 | 0.000 | 0.000 | 0.000 | 0.005 | 0.000 | 0.000 | 0.000 | 0.000 | 92.5 | 4.58 |
| 28.2 | 0.000 | 0.000 | 0.000 | 0.000 | 0.005 | 0.000 | 0.000 | 0.000 | 0.000 | 0.000 | 36.7 | 2.55 |
| 28.4 | 0.000 | 0.000 | 0.000 | 0.000 | 0.057 | 0.000 | 0.000 | 0.000 | 0.000 | 0.000 | 94.8 | 6.58 |
| 28.6 | 0.000 | 0.000 | 0.000 | 0.000 | 0.125 | 0.000 | 0.000 | 0.000 | 0.000 | 0.000 | 151 | 10.5 |
| 28.8 | 0.000 | 0.000 | 0.000 | 0.000 | 0.120 | 0.000 | 0.000 | 0.000 | 0.000 | 0.000 | 165 | 11.5 |
| 29.0 | 0.000 | 0.000 | 0.000 | 0.000 | 0.104 | 0.000 | 0.000 | 0.000 | 0.000 | 0.000 | 128 | 8.9 |
| 29.2 | 0.000 | 0.000 | 0.000 | 0.000 | 0.022 | 0.000 | 0.000 | 0.000 | 0.000 | 0.000 | 69.5 | 4.83 |
| 29.4 | 0.000 | 0.000 | 0.000 | 0.000 | 0.001 | 0.000 | 0.000 | 0.000 | 0.000 | 0.000 | 55.6 | 3.86 |
| 29.6 | 0.000 | 0.000 | 0.000 | 0.000 | 0.028 | 0.000 | 0.000 | 0.000 | 0.000 | 0.000 | 150 | 10.4 |
| 29.8 | 0.000 | 0.000 | 0.000 | 0.000 | 0.239 | 0.000 | 0.000 | 0.000 | 0.000 | 0.000 | 328 | 22.8 |
| 30.0 | 0.000 | 0.000 | 0.000 | 0.000 | 0.424 | 0.000 | 0.000 | 0.000 | 0.000 | 0.000 | 409 | 28.4 |
| 30.2 | 0.000 | 0.000 | 0.000 | 0.000 | 0.164 | 0.000 | 0.000 | 0.000 | 0.000 | 0.000 | 285 | 19.8 |
| 30.4 | 0.000 | 0.000 | 0.000 | 0.000 | 0.014 | 0.000 | 0.000 | 0.000 | 0.000 | 0.000 | 111 | 7.68 |

The peaks at 1.5 keV are below. A peak's place in LAK is the energy that has the same share of the electrons above it.

| Phase | Binding energy (eV) | In LAK (eV) | Height (b/eV per atom) | Made of |
| --- | --- | --- | --- | --- |
| F1-1470 | 2.1 ± 0.1 | 2.2 | 1100 | Mo d 63%, Re d 22%, Mo p 11% |
| F1-1470 | 3.4 ± 0.1 | 3.5 | 1200 | Mo d 61%, Re d 31% |
| F1-1470 | 13.7 ± 0.1 | 13.8 | 441 | Ba p 100% |
| F1-1470 | 14.8 ± <0.1 | 14.8 | 988 | Ba p 100% |
| F1-1470 | 28.8 ± 0.1 | 28.9 | 165 | Ba s 100% |
| F1-1470 | 30.0 ± 0.1 | 30.1 | 409 | Ba s 100% |

### Mo, a competing phase

In r²SCAN, on a 17×17×17 mesh, the Fermi level is at 12.4795 eV. The settings and the last cycles are below, and then, as a sample of VASP's projections, those of the highest filled band at the first k-point. The atoms are 1 Mo, in that order.

```
ENCUT = 500
ISMEAR = 0
SIGMA = 0.1
METAGGA = R2SCAN
LORBIT = 1
RWIGS = 1.45

       N       E                     dE             d eps       ncg     rms          rms(c)
DAV:   6    -0.268617838196E+02   -0.14516E-05   -0.40551E-07  4630   0.115E-02    0.169E-03
DAV:   7    -0.268617836296E+02    0.18995E-06   -0.13197E-07  2934   0.662E-03
   1 F= -.26861784E+02 E0= -.26860616E+02  d E =-.233619E-02

band     8 # energy   11.02911070 # occ.  2.00000000
ion      s     py     pz     px    dxy    dyz    dz2    dxz  x2-y2  fy3x2   fxyz   fyz2    fz3   fxz2   fzx2    fx3    tot
    1  0.000  0.000  0.000  0.000  0.008  0.458  0.000  0.459  0.000  0.000  0.000  0.000  0.000  0.000  0.000  0.000  0.925
```

In LAK, on a 17×17×17 mesh, the Fermi level is at 12.7005 eV. The settings and the last cycles are below, and then, as a sample of VASP's projections, those of the highest filled band at the first k-point. The atoms are 1 Mo, in that order.

```
ENCUT = 500
ISMEAR = 0
SIGMA = 0.1
METAGGA = LAK
LORBIT = 1
RWIGS = 1.45

       N       E                     dE             d eps       ncg     rms          rms(c)
DAV:   8     0.149061238221E+02    0.11743E-05   -0.24736E-07  2880   0.754E-03    0.168E-03
DAV:   9     0.149061233740E+02   -0.44816E-06   -0.70838E-08  2766   0.450E-03
   1 F= 0.14906123E+02 E0= 0.14907436E+02  d E =-.262437E-02

band     8 # energy   11.24118955 # occ.  2.00000000
ion      s     py     pz     px    dxy    dyz    dz2    dxz  x2-y2  fy3x2   fxyz   fyz2    fz3   fxz2   fzx2    fx3    tot
    1  0.000  0.000  0.000  0.000  0.000  0.462  0.000  0.463  0.000  0.000  0.000  0.000  0.000  0.000  0.000  0.000  0.925
```

The filled states of r²SCAN, per eV and atom, summed from VASP's projections with a Gaussian of standard deviation 0.15 eV, and the two spectra in barns per eV and atom, are below. Rows with next to no filled states are left out.

| Binding energy (eV) | Mo s | Mo p | Mo d | Mo f | At 1.5 keV | At 6 keV |
| --- | --- | --- | --- | --- | --- | --- |
| -0.4 | 0.000 | 0.001 | 0.002 | 0.000 | 26.5 | 0.409 |
| -0.2 | 0.001 | 0.008 | 0.034 | 0.001 | 93.5 | 1.43 |
| 0.0 | 0.004 | 0.033 | 0.170 | 0.007 | 208 | 3.18 |
| 0.2 | 0.008 | 0.057 | 0.303 | 0.011 | 311 | 4.8 |
| 0.4 | 0.009 | 0.065 | 0.291 | 0.010 | 350 | 5.47 |
| 0.6 | 0.006 | 0.051 | 0.233 | 0.009 | 368 | 5.75 |
| 0.8 | 0.009 | 0.062 | 0.345 | 0.012 | 427 | 6.74 |
| 1.0 | 0.019 | 0.091 | 0.416 | 0.015 | 503 | 8.25 |
| 1.2 | 0.025 | 0.101 | 0.375 | 0.013 | 594 | 9.84 |
| 1.4 | 0.023 | 0.112 | 0.522 | 0.013 | 775 | 12.2 |
| 1.6 | 0.027 | 0.144 | 0.903 | 0.022 | 1040 | 15.4 |
| 1.8 | 0.036 | 0.164 | 1.165 | 0.029 | 1220 | 17.7 |
| 2.0 | 0.043 | 0.152 | 1.071 | 0.026 | 1190 | 17.2 |
| 2.2 | 0.033 | 0.118 | 0.825 | 0.018 | 1010 | 14.3 |
| 2.4 | 0.013 | 0.059 | 0.644 | 0.014 | 860 | 11.3 |
| 2.6 | 0.010 | 0.048 | 0.733 | 0.015 | 872 | 10.7 |
| 2.8 | 0.013 | 0.068 | 0.907 | 0.017 | 1030 | 12.3 |
| 3.0 | 0.011 | 0.093 | 1.204 | 0.019 | 1220 | 14.5 |
| 3.2 | 0.008 | 0.095 | 1.319 | 0.017 | 1290 | 15.1 |
| 3.4 | 0.010 | 0.077 | 1.163 | 0.011 | 1160 | 13.8 |
| 3.6 | 0.017 | 0.054 | 0.767 | 0.007 | 931 | 11.9 |
| 3.8 | 0.045 | 0.058 | 0.546 | 0.007 | 798 | 11.8 |
| 4.0 | 0.081 | 0.070 | 0.666 | 0.009 | 834 | 13.8 |
| 4.2 | 0.122 | 0.076 | 0.802 | 0.011 | 926 | 16.3 |
| 4.4 | 0.133 | 0.070 | 0.811 | 0.011 | 954 | 17.6 |
| 4.6 | 0.156 | 0.067 | 0.706 | 0.009 | 902 | 17.7 |
| 4.8 | 0.165 | 0.056 | 0.610 | 0.007 | 809 | 17 |
| 5.0 | 0.159 | 0.043 | 0.508 | 0.005 | 706 | 15.8 |
| 5.2 | 0.170 | 0.037 | 0.439 | 0.003 | 591 | 14.1 |
| 5.4 | 0.143 | 0.027 | 0.312 | 0.002 | 441 | 11.3 |
| 5.6 | 0.086 | 0.015 | 0.143 | 0.001 | 274 | 7.89 |
| 5.8 | 0.064 | 0.012 | 0.034 | 0.000 | 149 | 5.3 |
| 6.0 | 0.059 | 0.010 | 0.008 | 0.000 | 84.7 | 3.92 |
| 6.2 | 0.047 | 0.007 | 0.003 | 0.000 | 58.4 | 3.17 |
| 6.4 | 0.041 | 0.005 | 0.002 | 0.000 | 46.8 | 2.7 |
| 6.6 | 0.040 | 0.004 | 0.001 | 0.000 | 39.9 | 2.37 |
| 6.8 | 0.033 | 0.003 | 0.001 | 0.000 | 33.5 | 2.03 |
| 7.0 | 0.027 | 0.002 | 0.000 | 0.000 | 27.2 | 1.68 |
| 7.2 | 0.024 | 0.001 | 0.000 | 0.000 | 21.3 | 1.33 |
| 7.4 | 0.016 | 0.001 | 0.000 | 0.000 | 14.8 | 0.94 |
| 7.6 | 0.009 | 0.000 | 0.000 | 0.000 | 8.37 | 0.534 |
| 7.8 | 0.002 | 0.000 | 0.000 | 0.000 | 3.46 | 0.222 |

The peaks at 1.5 keV are below. A peak's place in LAK is the energy that has the same share of the electrons above it.

| Phase | Binding energy (eV) | In LAK (eV) | Height (b/eV per atom) | Made of |
| --- | --- | --- | --- | --- |
| Mo | 1.9 ± <0.1 | 1.9 | 1230 | Mo d 82%, Mo p 15% |
| Mo | 3.2 ± <0.1 | 3.2 | 1290 | Mo d 91% |
| Mo | 4.4 ± <0.1 | 4.4 | 954 | Mo d 79%, Mo s 12% |

### Ba, a competing phase

In r²SCAN, on a 11×11×11 mesh, the Fermi level is at 3.3633 eV. The settings and the last cycles are below, and then, as a sample of VASP's projections, those of the highest filled band at the first k-point. The atoms are 1 Ba, in that order.

```
ENCUT = 500
ISMEAR = 0
SIGMA = 0.1
METAGGA = R2SCAN
LORBIT = 1
RWIGS = 1.45

       N       E                     dE             d eps       ncg     rms          rms(c)
DAV:   5    -0.277635882036E+02    0.58054E-05   -0.33440E-05  2036   0.402E-02    0.105E-02
DAV:   6    -0.277635890057E+02   -0.80208E-06   -0.16487E-06  2024   0.147E-02
   1 F= -.27763589E+02 E0= -.27761235E+02  d E =-.470782E-02

band     5 # energy    0.52147917 # occ.  2.00000000
ion      s     py     pz     px    dxy    dyz    dz2    dxz  x2-y2  fy3x2   fxyz   fyz2    fz3   fxz2   fzx2    fx3    tot
    1  0.070  0.000  0.000  0.000  0.000  0.000  0.000  0.000  0.000  0.000  0.000  0.000  0.000  0.000  0.000  0.000  0.070
```

In LAK, on a 11×11×11 mesh, the Fermi level is at 3.4701 eV. The settings and the last cycles are below, and then, as a sample of VASP's projections, those of the highest filled band at the first k-point. The atoms are 1 Ba, in that order.

```
ENCUT = 500
ISMEAR = 0
SIGMA = 0.1
METAGGA = LAK
LORBIT = 1
RWIGS = 1.45

       N       E                     dE             d eps       ncg     rms          rms(c)
DAV:   7     0.357017573052E+02    0.11424E-04   -0.89442E-06  1856   0.210E-02    0.634E-04
DAV:   8     0.357017573108E+02    0.55815E-08   -0.96688E-08  1444   0.480E-03
   1 F= 0.35701757E+02 E0= 0.35704261E+02  d E =-.500730E-02

band     5 # energy    0.62842448 # occ.  2.00000000
ion      s     py     pz     px    dxy    dyz    dz2    dxz  x2-y2  fy3x2   fxyz   fyz2    fz3   fxz2   fzx2    fx3    tot
    1  0.067  0.000  0.000  0.000  0.000  0.000  0.000  0.000  0.000  0.000  0.000  0.000  0.000  0.000  0.000  0.000  0.067
```

The filled states of r²SCAN, per eV and atom, summed from VASP's projections with a Gaussian of standard deviation 0.15 eV, and the two spectra in barns per eV and atom, are below. Rows with next to no filled states are left out.

| Binding energy (eV) | Ba s | Ba p | Ba d | At 1.5 keV | At 6 keV |
| --- | --- | --- | --- | --- | --- |
| -0.4 | 0.000 | 0.000 | 0.001 | 21 | 0.642 |
| -0.2 | 0.001 | 0.003 | 0.019 | 81.3 | 2.53 |
| 0.0 | 0.009 | 0.018 | 0.112 | 197 | 6.24 |
| 0.2 | 0.022 | 0.040 | 0.235 | 311 | 10.2 |
| 0.4 | 0.028 | 0.038 | 0.222 | 349 | 12.1 |
| 0.6 | 0.038 | 0.035 | 0.151 | 315 | 11.9 |
| 0.8 | 0.038 | 0.030 | 0.096 | 249 | 10.4 |
| 1.0 | 0.029 | 0.022 | 0.044 | 183 | 8.41 |
| 1.2 | 0.027 | 0.021 | 0.021 | 134 | 6.74 |
| 1.4 | 0.022 | 0.015 | 0.010 | 99.6 | 5.39 |
| 1.6 | 0.018 | 0.011 | 0.005 | 76.2 | 4.33 |
| 1.8 | 0.018 | 0.009 | 0.003 | 60.5 | 3.56 |
| 2.0 | 0.014 | 0.006 | 0.001 | 47.5 | 2.88 |
| 2.2 | 0.012 | 0.004 | 0.001 | 35.9 | 2.23 |
| 2.4 | 0.010 | 0.002 | 0.000 | 25.9 | 1.65 |
| 2.6 | 0.007 | 0.001 | 0.000 | 16.5 | 1.07 |
| 2.8 | 0.003 | 0.000 | 0.000 | 8.43 | 0.557 |
| 3.0 | 0.001 | 0.000 | 0.000 | 3.14 | 0.21 |
| 14.0 | 0.000 | 0.028 | 0.000 | 904 | 44.8 |
| 14.2 | 0.000 | 0.857 | 0.000 | 3430 | 170 |
| 14.4 | 0.000 | 5.519 | 0.000 | 7650 | 379 |
| 14.6 | 0.000 | 9.487 | 0.000 | 10300 | 510 |
| 14.8 | 0.000 | 6.697 | 0.000 | 8630 | 427 |
| 15.0 | 0.000 | 1.943 | 0.000 | 4540 | 225 |
| 15.2 | 0.000 | 0.149 | 0.000 | 1480 | 73.2 |
| 15.4 | 0.000 | 0.002 | 0.000 | 288 | 14.3 |
| 29.2 | 0.001 | 0.000 | 0.000 | 185 | 12.9 |
| 29.4 | 0.064 | 0.000 | 0.000 | 982 | 68.2 |
| 29.6 | 1.320 | 0.000 | 0.000 | 2810 | 195 |
| 29.8 | 4.645 | 0.000 | 0.000 | 4360 | 303 |
| 30.0 | 2.805 | 0.000 | 0.000 | 3660 | 254 |
| 30.2 | 0.291 | 0.000 | 0.000 | 1660 | 115 |
| 30.4 | 0.005 | 0.000 | 0.000 | 408 | 28.3 |

The peaks at 1.5 keV are below. A peak's place in LAK is the energy that has the same share of the electrons above it.

| Phase | Binding energy (eV) | In LAK (eV) | Height (b/eV per atom) | Made of |
| --- | --- | --- | --- | --- |
| Ba | 0.4 ± <0.1 | 0.4 | 349 | Ba d 56%, Ba p 28%, Ba s 16% |
| Ba | 14.6 ± <0.1 | 14.6 | 10300 | Ba p 100% |
| Ba | 29.8 ± <0.1 | 29.8 | 4360 | Ba s 100% |

### Re, a competing phase

In r²SCAN, on a 15×15×9 mesh, the Fermi level is at 12.9681 eV. The settings and the last cycles are below, and then, as a sample of VASP's projections, those of the highest filled band at the first k-point. The atoms are 2 Re, in that order.

```
ENCUT = 500
ISMEAR = 0
SIGMA = 0.1
METAGGA = R2SCAN
LORBIT = 1
RWIGS = 1.45

       N       E                     dE             d eps       ncg     rms          rms(c)
DAV:   9    -0.108191045394E+03   -0.29300E-05   -0.33300E-07  3210   0.534E-03    0.235E-02
DAV:  10    -0.108191044459E+03    0.93505E-06   -0.13559E-08  3132   0.139E-03
   1 F= -.10819104E+03 E0= -.10818790E+03  d E =-.629183E-02

band    15 # energy   12.22765091 # occ.  2.00000000
ion      s     py     pz     px    dxy    dyz    dz2    dxz  x2-y2  fy3x2   fxyz   fyz2    fz3   fxz2   fzx2    fx3    tot
    1  0.000  0.001  0.000  0.002  0.339  0.000  0.000  0.000  0.113  0.000  0.000  0.001  0.000  0.004  0.000  0.000  0.460
    2  0.000  0.001  0.000  0.002  0.339  0.000  0.000  0.000  0.113  0.000  0.000  0.001  0.000  0.004  0.000  0.000  0.460
tot    0.000  0.001  0.000  0.004  0.679  0.000  0.000  0.000  0.226  0.000  0.000  0.002  0.000  0.007  0.000  0.000  0.920
```

In LAK, on a 15×15×9 mesh, the Fermi level is at 13.2101 eV. The settings and the last cycles are below, and then, as a sample of VASP's projections, those of the highest filled band at the first k-point. The atoms are 2 Re, in that order.

```
ENCUT = 500
ISMEAR = 0
SIGMA = 0.1
METAGGA = LAK
LORBIT = 1
RWIGS = 1.45

       N       E                     dE             d eps       ncg     rms          rms(c)
DAV:  13     0.919944880362E+02    0.87802E-05   -0.24024E-07  3390   0.581E-03    0.511E-02
DAV:  14     0.919944890586E+02    0.10223E-05   -0.15877E-07  3168   0.480E-03
   1 F= 0.91994489E+02 E0= 0.91997979E+02  d E =-.697982E-02

band    15 # energy   12.51178363 # occ.  2.00000000
ion      s     py     pz     px    dxy    dyz    dz2    dxz  x2-y2  fy3x2   fxyz   fyz2    fz3   fxz2   fzx2    fx3    tot
    1 -0.000  0.001  0.000  0.002  0.339  0.000  0.000  0.000  0.113  0.000  0.000  0.001  0.000  0.004  0.000  0.000  0.459
    2 -0.000  0.001  0.000  0.002  0.339  0.000  0.000  0.000  0.113  0.000  0.000  0.001  0.000  0.004  0.000  0.000  0.459
tot   -0.000  0.001  0.000  0.004  0.677  0.000  0.000  0.000  0.226  0.000  0.000  0.003  0.000  0.008  0.000  0.000  0.918
```

The filled states of r²SCAN, per eV and atom, summed from VASP's projections with a Gaussian of standard deviation 0.15 eV, and the two spectra in barns per eV and atom, are below. Rows with next to no filled states are left out.

| Binding energy (eV) | Re s | Re p | Re d | Re f | At 1.5 keV | At 6 keV |
| --- | --- | --- | --- | --- | --- | --- |
| -0.4 | 0.000 | 0.001 | 0.004 | 0.000 | 77.6 | 2.72 |
| -0.2 | 0.001 | 0.007 | 0.056 | 0.002 | 289 | 10.1 |
| 0.0 | 0.003 | 0.033 | 0.296 | 0.009 | 697 | 24.5 |
| 0.2 | 0.007 | 0.082 | 0.604 | 0.019 | 1180 | 41.6 |
| 0.4 | 0.011 | 0.105 | 0.715 | 0.021 | 1590 | 56.3 |
| 0.6 | 0.018 | 0.130 | 0.896 | 0.024 | 1920 | 68 |
| 0.8 | 0.022 | 0.144 | 1.053 | 0.028 | 2120 | 74.9 |
| 1.0 | 0.022 | 0.127 | 0.996 | 0.026 | 2110 | 74.6 |
| 1.2 | 0.020 | 0.109 | 0.899 | 0.022 | 2000 | 70.5 |
| 1.4 | 0.020 | 0.094 | 0.872 | 0.021 | 1930 | 67.6 |
| 1.6 | 0.023 | 0.102 | 0.892 | 0.023 | 1900 | 66.8 |
| 1.8 | 0.022 | 0.092 | 0.863 | 0.022 | 1910 | 67 |
| 2.0 | 0.021 | 0.098 | 0.894 | 0.023 | 1960 | 68.8 |
| 2.2 | 0.021 | 0.115 | 0.997 | 0.027 | 1970 | 69.2 |
| 2.4 | 0.017 | 0.110 | 0.913 | 0.026 | 1740 | 61.1 |
| 2.6 | 0.010 | 0.065 | 0.539 | 0.015 | 1300 | 45.8 |
| 2.8 | 0.008 | 0.043 | 0.314 | 0.009 | 1010 | 35.9 |
| 3.0 | 0.014 | 0.071 | 0.450 | 0.013 | 1080 | 38.8 |
| 3.2 | 0.020 | 0.098 | 0.648 | 0.019 | 1340 | 47.9 |
| 3.4 | 0.021 | 0.102 | 0.732 | 0.020 | 1530 | 54.5 |
| 3.6 | 0.020 | 0.100 | 0.746 | 0.019 | 1590 | 56.6 |
| 3.8 | 0.021 | 0.093 | 0.743 | 0.017 | 1560 | 55.3 |
| 4.0 | 0.021 | 0.080 | 0.667 | 0.014 | 1470 | 52.1 |
| 4.2 | 0.021 | 0.070 | 0.615 | 0.012 | 1400 | 49.5 |
| 4.4 | 0.034 | 0.076 | 0.646 | 0.011 | 1340 | 47.9 |
| 4.6 | 0.044 | 0.073 | 0.570 | 0.009 | 1250 | 44.9 |
| 4.8 | 0.043 | 0.060 | 0.476 | 0.007 | 1140 | 41.5 |
| 5.0 | 0.054 | 0.056 | 0.469 | 0.007 | 1130 | 41.2 |
| 5.2 | 0.075 | 0.054 | 0.532 | 0.008 | 1210 | 44.2 |
| 5.4 | 0.088 | 0.054 | 0.627 | 0.009 | 1280 | 47.1 |
| 5.6 | 0.103 | 0.050 | 0.545 | 0.007 | 1270 | 47.4 |
| 5.8 | 0.139 | 0.053 | 0.536 | 0.007 | 1200 | 45.7 |
| 6.0 | 0.133 | 0.045 | 0.456 | 0.005 | 1080 | 42.2 |
| 6.2 | 0.138 | 0.039 | 0.368 | 0.003 | 964 | 38.8 |
| 6.4 | 0.184 | 0.047 | 0.355 | 0.003 | 871 | 36.2 |
| 6.6 | 0.173 | 0.039 | 0.291 | 0.002 | 748 | 31.9 |
| 6.8 | 0.137 | 0.027 | 0.221 | 0.001 | 570 | 25.1 |
| 7.0 | 0.114 | 0.025 | 0.103 | 0.001 | 382 | 18 |
| 7.2 | 0.113 | 0.027 | 0.042 | 0.001 | 237 | 12.5 |
| 7.4 | 0.076 | 0.018 | 0.020 | 0.000 | 146 | 8.55 |
| 7.6 | 0.049 | 0.011 | 0.010 | 0.000 | 101 | 6.3 |
| 7.8 | 0.067 | 0.013 | 0.009 | 0.000 | 86.5 | 5.68 |
| 8.0 | 0.065 | 0.012 | 0.007 | 0.000 | 80.3 | 5.42 |
| 8.2 | 0.059 | 0.010 | 0.005 | 0.000 | 69.6 | 4.79 |
| 8.4 | 0.045 | 0.007 | 0.003 | 0.000 | 57.6 | 4.05 |
| 8.6 | 0.045 | 0.006 | 0.002 | 0.000 | 49.5 | 3.54 |
| 8.8 | 0.039 | 0.005 | 0.001 | 0.000 | 45.7 | 3.32 |
| 9.0 | 0.048 | 0.005 | 0.001 | 0.000 | 42.5 | 3.12 |
| 9.2 | 0.036 | 0.003 | 0.001 | 0.000 | 35.9 | 2.66 |
| 9.4 | 0.023 | 0.002 | 0.000 | 0.000 | 29.5 | 2.2 |
| 9.6 | 0.034 | 0.002 | 0.000 | 0.000 | 26.4 | 1.99 |
| 9.8 | 0.025 | 0.001 | 0.000 | 0.000 | 22.3 | 1.68 |
| 10.0 | 0.017 | 0.001 | 0.000 | 0.000 | 16.4 | 1.25 |
| 10.2 | 0.014 | 0.000 | 0.000 | 0.000 | 10.8 | 0.824 |
| 10.4 | 0.005 | 0.000 | 0.000 | 0.000 | 5.66 | 0.433 |

The peaks at 1.5 keV are below. A peak's place in LAK is the energy that has the same share of the electrons above it.

| Phase | Binding energy (eV) | In LAK (eV) | Height (b/eV per atom) | Made of |
| --- | --- | --- | --- | --- |
| Re | 0.9 ± <0.1 | 0.9 | 2140 | Re d 92% |
| Re | 3.6 ± 0.1 | 3.7 | 1590 | Re d 92% |
| Re | 5.5 ± 0.1 | 5.6 | 1280 | Re d 89% |

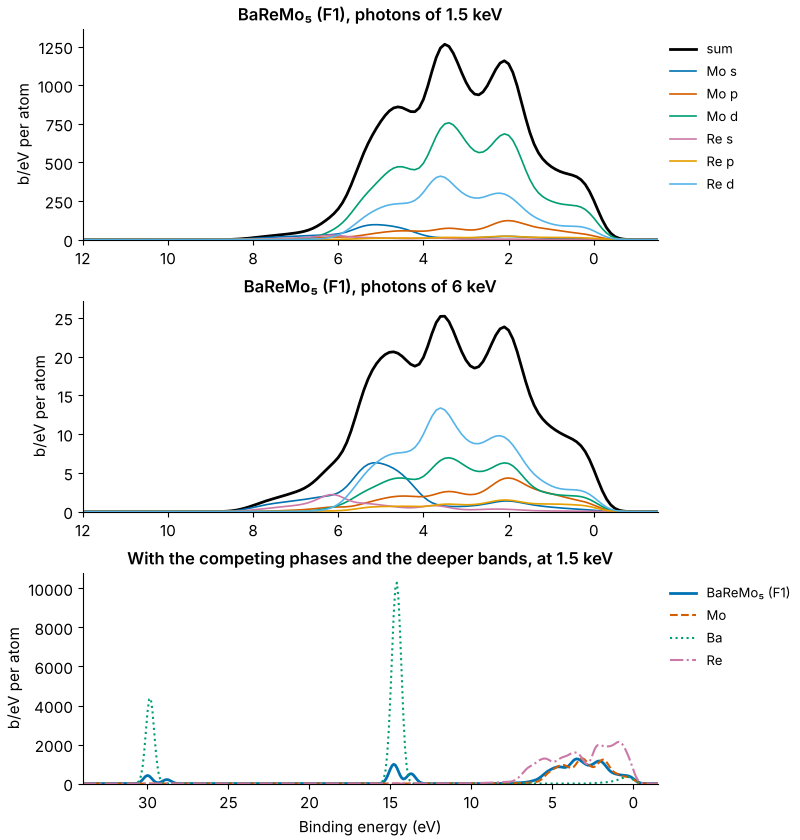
The valence photoemission of BaReMo5 (F1) in r²SCAN without spin–orbit coupling, by orbital at two photon energies, and beside its competing phases. Each crystal's energies are counted from its own valence top, or Fermi level if it has no gap, and lines are drawn 0.6 eV wide. The first two panels are scaled to the upper band, so a deeper peak may run off them.

Each is the whole time from the start to the converged result. Like runs can differ several times over from one machine to another.

```
```
